# Simulated properties of Li18ScAlCrGa2FeP12, polymorph F1 (part 1 of 3)

The nominal charges in Li18ScAlCrGa2FeP12 are Li +1, Sc +3, Al +3, Cr +3, Ga +3, Fe +3 and P -3. A structure search gave the polymorphs and their orderings their names. “The learned potential” is the interatomic potential of that search. PET-MAD and PET-OMat are open learned potentials, and are named wherever they're used. Our DFT code, like VASP, is a plane-wave DFT code. These logs supplement a report on the compound, whose other calculations supply the inputs that aren't derived here.

F1-1, one ordering of polymorph F1, as relaxed in r²SCAN+rVV10 with no U, in fractional coordinates:
C2; a 12.973, b 17.578, c 5.770, α 90.0, β 116.3, γ 90.0
Li 2b 0.500 0.111 0.500
Li 2a 0.500 0.110 0.000
Li 4c 0.244 0.948 0.752
Li 4c 0.750 0.113 0.251
Li 4c 0.258 0.779 0.759
Li 4c 0.261 0.779 0.263
Li 2b 0.500 0.779 0.500
Li 2a 0.500 0.781 0.000
Li 4c 0.745 0.113 0.739
Li 4c 0.755 0.949 0.753
Li 2b 0.500 0.450 0.500
Li 2a 0.500 0.450 0.000
Sc 2a 0.500 0.280 0.000
Al 2a 0.500 0.946 0.000
Cr 2a 0.500 0.615 0.000
Ga 2b 0.500 0.280 0.500
Ga 2b 0.500 0.947 0.500
Fe 2b 0.500 0.614 0.500
P 4c 0.618 0.022 0.364
P 4c 0.623 0.200 0.863
P 4c 0.382 0.871 0.133
P 4c 0.389 0.687 0.646
P 4c 0.888 0.042 0.129
P 4c 0.377 0.360 0.615
Li has 4 P at 2.50–2.69 Å; Sc has 4 P at 2.50 Å; Al has 4 P at 2.39 Å; Cr has 4 P at 2.29 Å; Ga has 4 P at 2.39–2.43 Å; Fe has 4 P at 2.34–2.35 Å.
By those neighbours, the Li polyhedra share corners and edges with one another and form a three-dimensional network; no two Sc share an anion; no two Al share an anion; no two Cr share an anion; no two Ga share an anion; no two Fe share an anion. All the bonds between cations and anions together form a three-dimensional network.

A calculation below may use another cell or other axes, or relax the structure again.

## Magnetism of Li18ScAlCrGa2FeP12, polymorph F1

The report has this polymorph's magnetic study, which fixed its Hubbard U as follows.

Our DFT code, linear response in r²SCAN+U, polymorph F1, in a first state, with U in = Cr 4.0 eV, Fe 4.0 eV, cell repeated 2×1×1
Crystal: 72 atoms, lattice volume = 1179.351 Å³
Cr (atom 32 and its equivalents): n₀ = 4.8509, χ₀ = -0.3846 eV⁻¹, χ = -0.1543 eV⁻¹, U = 3.873 eV
Fe (atom 33 and its equivalents): n₀ = 6.1846, χ₀ = -0.4619 eV⁻¹, χ = -0.1641 eV⁻¹, U = 3.932 eV

Our DFT code, linear response in r²SCAN+U, polymorph F1, in the lowest state of an earlier search, with U in = Cr 3.87 eV, Fe 3.93 eV, cell repeated 2×1×1
Crystal: 72 atoms, lattice volume = 1179.351 Å³
Cr (atom 32 and its equivalents): n₀ = 4.8804, χ₀ = -0.4601 eV⁻¹, χ = -0.1665 eV⁻¹, U = 3.831 eV
Fe (atom 33 and its equivalents): n₀ = 6.3593, χ₀ = -0.2190 eV⁻¹, χ = -0.1082 eV⁻¹, U = 4.667 eV

Our DFT code, linear response in r²SCAN+U, polymorph F1, in the lowest state of that study, with U in = Cr 3.83 eV, Fe 4.67 eV, cell repeated 2×1×1
Crystal: 72 atoms, lattice volume = 1179.351 Å³
Cr (atom 32 and its equivalents): n₀ = 4.8566, χ₀ = -0.4454 eV⁻¹, χ = -0.1635 eV⁻¹, U = 3.871 eV
Fe (atom 33 and its equivalents): n₀ = 6.3310, χ₀ = -0.1917 eV⁻¹, χ = -0.1023 eV⁻¹, U = 4.545 eV

U by element, polymorph F1. The U used comes from the state before the last search, as the mean over that element's sites, and the last column is how far it moves when recalculated in that search's lowest state
element  U used (eV)  from             change (eV)
Cr       3.83         linear response  0.04
Fe       4.67         linear response  -0.13

## The Hubbard U of Li18ScAlCrGa2FeP12, polymorph F1

Semilocal functionals spread the electrons of a partly filled d or f shell too far, because each electron partly repels itself. DFT+U adds a penalty on fractional occupations of that shell, and its strength U has to come from somewhere. Here it is calculated in two ways, in VASP 6.6.1 with r²SCAN.

The structure is state F1-1 of polymorph F1. These are its lattice vectors in Å, and its atoms with their fractional coordinates:

```
  -2.5735    0.0000    5.1648
   6.4866   -8.7891    0.0169
   6.4866    8.7891    0.0169
1 Li 0.5000 0.3889 0.6111
2 Li 0.0000 0.3896 0.6104
3 Li 0.7518 0.2961 0.1913
4 Li 0.2509 0.6366 0.8635
5 Li 0.7593 0.4791 0.0370
6 Li 0.2635 0.4820 0.0408
7 Li 0.5000 0.7207 0.2793
8 Li 0.0000 0.7194 0.2806
9 Li 0.7393 0.6322 0.8586
10 Li 0.2407 0.9630 0.5209
11 Li 0.7535 0.8060 0.7032
12 Li 0.2482 0.8087 0.7039
13 Li 0.5000 0.0495 0.9505
14 Li 0.0000 0.0497 0.9503
15 Li 0.7365 0.9592 0.5180
16 Li 0.2465 0.2968 0.1940
17 Li 0.7491 0.1365 0.3634
18 Li 0.2607 0.1414 0.3678
19 Al 0.0000 0.5540 0.4460
20 P 0.3636 0.5959 0.6407
21 P 0.8632 0.4226 0.8230
22 P 0.1330 0.5115 0.2528
23 P 0.6460 0.7023 0.0759
24 P 0.3540 0.9241 0.2977
25 P 0.8670 0.7472 0.4885
26 P 0.1294 0.8462 0.9306
27 P 0.6152 0.0176 0.7368
28 P 0.3848 0.2632 0.9824
29 P 0.8706 0.0694 0.1538
30 P 0.1368 0.1770 0.5774
31 P 0.6364 0.3593 0.4041
32 Sc 0.0000 0.2197 0.7803
33 Cr 0.0000 0.8855 0.1145
34 Fe 0.5000 0.8858 0.1142
35 Ga 0.5000 0.2202 0.7798
36 Ga 0.5000 0.5534 0.4466
```

### The U that matches a hybrid functional

A hybrid functional removes part of the same self-interaction error as a U does, with no parameter for each element. So one way to fix U is to ask at which value r²SCAN+U leaves the same moment on the open shell as HSE06 does. That moment measures how far the shell's electrons are shared with its neighbours. All these runs have the cell of 36 atoms, a 2×1×1 k-mesh and a cutoff of 500 eV, so that they can be compared directly. The U has Dudarev's form, in which it stands for U − J, and is the same on every open shell. Every run starts from the orbitals at U = 4 eV, directly or through its neighbours in U, and is restarted if it doesn't settle, sometimes from free atoms. The inputs shown are excerpts, and the cycles shown are the last start's last. HSE06 has PRECFOCK = Fast. In the tables of moments, ion 33 is Cr, ion 34 is Fe.

#### r²SCAN+U at U = 0 eV

```
DAV:  10    -0.286613250642E+03    0.60442E-04   -0.11984E-04  1425   0.890E-02    0.233E-02
DAV:  11    -0.286613217582E+03    0.33060E-04   -0.28764E-05   960   0.468E-02
   1 F= -.28661322E+03 E0= -.28661322E+03  d E =-.143915E-16  mag=     2.0000

 magnetization (x)
# of ion       s       p       d       f       tot
   33       -0.012  -0.016  -1.829   0.001  -1.857
   34        0.017   0.038   3.073  -0.001   3.127
```

| Spin | Highest filled level (eV) | Lowest empty level (eV) |
| --- | --- | --- |
| 1 | 3.2759 | 5.3513 |
| 2 | 3.7823 | 4.3967 |

The gap is 4.3967 − (3.7823) = 0.6144 eV.

#### r²SCAN+U at U = 2 eV

```
DAV:   9    -0.283587445849E+03    0.19437E-03   -0.35560E-04  1530   0.895E-02    0.480E-02
DAV:  10    -0.283587416694E+03    0.29155E-04   -0.35140E-05   990   0.678E-02
   1 F= -.28358742E+03 E0= -.28358742E+03  d E =-.493576E-24  mag=     2.0000

 magnetization (x)
# of ion       s       p       d       f       tot
   33       -0.016  -0.020  -2.321   0.001  -2.356
   34        0.019   0.043   3.391  -0.001   3.453
```

| Spin | Highest filled level (eV) | Lowest empty level (eV) |
| --- | --- | --- |
| 1 | 3.1274 | 5.3823 |
| 2 | 3.4418 | 4.3980 |

The gap is 4.3980 − (3.4418) = 0.9562 eV.

#### r²SCAN+U at U = 4 eV

```
ENCUT = 500
LASPH = True
LMAXMIX = 6
EDIFF = 3.6e-05
ISMEAR = 0
SIGMA = 0.03
ISPIN = 2
LDAU = True
LDAUTYPE = 2
LDAUL = -1 -1 -1 -1 2 2 -1
LDAUU = 0 0 0 0 4 4 0
LDAUJ = 0 0 0 0 0 0 0
METAGGA = R2SCAN
ISTART = 0
ICHARG = 2
```

```
DAV:  21    -0.280942992991E+03   -0.65567E-04   -0.20547E-04  1455   0.133E-01    0.515E-02
DAV:  22    -0.280942980332E+03    0.12659E-04   -0.78029E-05  1380   0.101E-01
   1 F= -.28094298E+03 E0= -.28094298E+03  d E =-.120945E-61  mag=     2.0005

 magnetization (x)
# of ion       s       p       d       f       tot
   33       -0.018  -0.022  -2.655   0.001  -2.695
   34        0.021   0.048   3.611  -0.000   3.680
```

| Spin | Highest filled level (eV) | Lowest empty level (eV) |
| --- | --- | --- |
| 1 | 3.0837 | 5.4006 |
| 2 | 3.2152 | 4.4137 |

The gap is 4.4137 − (3.2152) = 1.1985 eV.

#### r²SCAN+U at U = 6 eV

```
DAV:  10    -0.278604487831E+03   -0.65270E-04   -0.99947E-05  1260   0.843E-02    0.322E-02
DAV:  11    -0.278604494757E+03   -0.69251E-05   -0.25011E-05  1020   0.563E-02
   1 F= -.27860449E+03 E0= -.27860449E+03  d E =-.129622E-12  mag=     2.0000

 magnetization (x)
# of ion       s       p       d       f       tot
   33       -0.020  -0.024  -2.866   0.001  -2.909
   34        0.023   0.053   3.771  -0.000   3.846
```

| Spin | Highest filled level (eV) | Lowest empty level (eV) |
| --- | --- | --- |
| 1 | 3.1089 | 5.4127 |
| 2 | 3.0599 | 4.4579 |

The gap is 4.4579 − (3.1089) = 1.3490 eV.

#### r²SCAN+U at U = 8 eV

```
DAV:  17    -0.276511207522E+03   -0.50131E-04   -0.20432E-04  1530   0.184E-01    0.155E-02
DAV:  18    -0.276511230189E+03   -0.22667E-04   -0.62241E-05   945   0.653E-02
   1 F= -.27651123E+03 E0= -.27651123E+03  d E =-.100640E-11  mag=     2.0000

 magnetization (x)
# of ion       s       p       d       f       tot
   33       -0.021  -0.026  -2.993   0.000  -3.040
   34        0.024   0.057   3.871  -0.000   3.952
```

| Spin | Highest filled level (eV) | Lowest empty level (eV) |
| --- | --- | --- |
| 1 | 3.1278 | 5.4227 |
| 2 | 2.9845 | 4.4506 |

The gap is 4.4506 − (3.1278) = 1.3228 eV.

#### r²SCAN+U at U = 10 eV

```
DAV:  29    -0.274616775885E+03   -0.40986E-04   -0.56693E-05  1080   0.537E-02    0.615E-02
DAV:  30    -0.274616809113E+03   -0.33227E-04   -0.11461E-05   765   0.598E-02
   1 F= -.27461681E+03 E0= -.27461681E+03  d E =-.251161E-13  mag=     2.0000

 magnetization (x)
# of ion       s       p       d       f       tot
   33       -0.022  -0.027  -3.068   0.000  -3.116
   34        0.024   0.061   3.889  -0.000   3.974
```

| Spin | Highest filled level (eV) | Lowest empty level (eV) |
| --- | --- | --- |
| 1 | 3.1405 | 5.4280 |
| 2 | 2.9796 | 4.2235 |

The gap is 4.2235 − (3.1405) = 1.0830 eV.

#### HSE06

```
ENCUT = 500
LASPH = True
LMAXMIX = 6
EDIFF = 0.000144
ISMEAR = 0
SIGMA = 0.03
ISPIN = 2
GGA = PE
LHFCALC = True
HFSCREEN = 0.20787
PRECFOCK = Fast
ISTART = 1
ICHARG = 0
```

```
DAV:   4    -0.219556627970E+03    0.16696E-05   -0.53882E-05   960   0.566E-02    0.451E-02
DAV:   5    -0.219556628123E+03   -0.15295E-06   -0.27974E-05   864   0.465E-02
   1 F= -.21955663E+03 E0= -.21955663E+03  d E =-.110105E-35  mag=     2.0000

 magnetization (x)
# of ion       s       p       d       f       tot
   33       -0.012  -0.017  -2.313   0.001  -2.341
   34        0.015   0.043   3.416  -0.000   3.473
```

| Spin | Highest filled level (eV) | Lowest empty level (eV) |
| --- | --- | --- |
| 1 | 2.7811 | 5.4064 |
| 2 | 3.0626 | 4.5521 |

The gap is 4.5521 − (3.0626) = 1.4895 eV.

#### Matching

HSE06's gap is 1.4895 eV, and the scan's gaps run from 0.6144 to 1.3490 eV. No two neighbouring runs with a gap and HSE06's spin state lie on either side of it, so the gap fixes no U.

The gap reaches half of HSE06's at U = 0 + 2 × (0.7448 − 0.6144) / (0.9562 − 0.6144) = 0.76 eV. No shell that gets a U is given a lower one, so that the crystal stays clearly an insulator, as it is in HSE06.

Cr's mean moment is 2.3130 μB in HSE06, and 1.8290 and 2.3210 at U = 0 and 2 eV. So U = 0 + 2 × (2.3130 − 1.8290) / (2.3210 − 1.8290) = 1.97 eV. The moment changes by 0.2460 μB per eV there, so its last printed digit is worth 0.00 eV. In quadrature these give ± 0.00 eV, which is numerical only.

Fe's mean moment is 3.4160 μB in HSE06, and 3.3910 and 3.6110 at U = 2 and 4 eV. So U = 2 + 2 × (3.4160 − 3.3910) / (3.6110 − 3.3910) = 2.23 eV. The moment changes by 0.1100 μB per eV there, so its last printed digit is worth 0.01 eV. In quadrature these give ± 0.01 eV, which is numerical only.

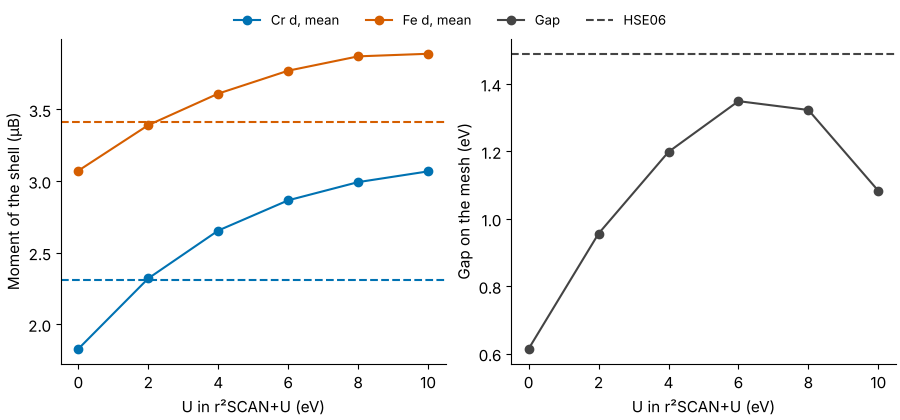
The open shell's moment (left) and the gap (right) in r²SCAN+U against U. The dashed lines are HSE06's values on the same cell and k-mesh.

### Linear response

The exact energy is straight between whole numbers of electrons, and a semilocal functional's is curved. DFT+U assumes that the same should hold for one shell. Linear response measures that curvature. The levels of one atom's shell are lowered by a small amount α, and the shell's electrons N are counted. With the density held the answer is χ₀ = dN/dα, which comes from the orbitals mixing anew, and in a metal also from their refilling. Once the density is self-consistent it is χ, which the electrons' repulsion has made smaller. Then U = 1/χ − 1/χ₀. In VASP the shift is LDAUTYPE = 3, whose LDAUU and LDAUJ lower the two spins' levels. It can't be joined with a U, so the state that answers is plain r²SCAN's. A meta-GGA's potential depends on the kinetic-energy density too, so that is held along with the density. The occupation matrices are held with them, which is why the bare count is read from the table of charges. Only the shifted atom's own answer is inverted, and not the matrix over all sites.

#### Cr (atom 33), in a cell of 36 atoms

The cell is the primitive one, which puts the shifted atom's nearest image 5.77 Å away, and the k-mesh is 3×2×2. The shifted atom is made a species of its own, so these outputs number the ions anew, with it as ion 1.

The main lines of the ground state's input and its cycles, both from its last start if it needed several, the shell's occupation matrix for each spin, and the charges and moments:

```
ENCUT = 500
LASPH = True
LMAXMIX = 6
EDIFF = 7.2e-07
ISMEAR = 0
SIGMA = 0.03
ISPIN = 2
METAGGA = R2SCAN
LDAU = True
LDAUTYPE = 3
LDAUL = 2 -1 -1 -1 -1 -1 -1
LDAUU = 0 0 0 0 0 0 0
LDAUJ = 0 0 0 0 0 0 0
ISTART = 0
ICHARG = 2
```

```
       N       E                     dE             d eps       ncg     rms          rms(c)
DAV:   1     0.218553862530E+04    0.21855E+04   -0.81991E+04  3632   0.149E+03
DAV:   2     0.416550034334E+02   -0.21439E+04   -0.20291E+04  4672   0.744E+02
DAV:   3    -0.322492949948E+03   -0.36415E+03   -0.34894E+03  5936   0.326E+02
DAV:   4    -0.354610399366E+03   -0.32117E+02   -0.31265E+02  5896   0.971E+01
DAV:   5    -0.357598156090E+03   -0.29878E+01   -0.29006E+01  5608   0.292E+01
DAV:   6    -0.358065654510E+03   -0.46750E+00   -0.45644E+00  5864   0.119E+01    0.659E+01
DAV:   7    -0.304527244598E+03    0.53538E+02   -0.27044E+02  5152   0.136E+02    0.507E+01
DAV:   8    -0.284594308132E+03    0.19933E+02   -0.93875E+01  5752   0.133E+02    0.266E+01
DAV:   9    -0.288000846084E+03   -0.34065E+01   -0.30880E+01  5520   0.489E+01    0.321E+01
DAV:  10    -0.285417920190E+03    0.25829E+01   -0.22281E+01  5880   0.292E+01    0.198E+01
DAV:  11    -0.286159142315E+03   -0.74122E+00   -0.71528E+00  5328   0.251E+01    0.101E+01
DAV:  12    -0.286061283166E+03    0.97859E-01   -0.21918E+00  5472   0.148E+01    0.688E+00
DAV:  13    -0.286374163048E+03   -0.31288E+00   -0.84934E-01  5720   0.118E+01    0.422E+00
DAV:  14    -0.286455428148E+03   -0.81265E-01   -0.37209E-01  5928   0.537E+00    0.324E+00
DAV:  15    -0.286550092021E+03   -0.94664E-01   -0.45105E-01  5512   0.629E+00    0.197E+00
DAV:  16    -0.286583293693E+03   -0.33202E-01   -0.28528E-01  5712   0.392E+00    0.111E+00
DAV:  17    -0.286583777822E+03   -0.48413E-03   -0.53085E-02  5352   0.200E+00    0.964E-01
DAV:  18    -0.286587239129E+03   -0.34613E-02   -0.13260E-02  6016   0.741E-01    0.111E+00
DAV:  19    -0.286587112173E+03    0.12696E-03   -0.36471E-03  5400   0.324E-01    0.140E+00
DAV:  20    -0.286587049889E+03    0.62284E-04   -0.49173E-03  5320   0.535E-01    0.906E-01
DAV:  21    -0.286587193581E+03   -0.14369E-03   -0.17773E-03  5872   0.253E-01    0.629E-01
DAV:  22    -0.286587902490E+03   -0.70891E-03   -0.86947E-04  5304   0.229E-01    0.395E-01
DAV:  23    -0.286588490186E+03   -0.58770E-03   -0.76286E-04  5536   0.256E-01    0.228E-01
DAV:  24    -0.286588828347E+03   -0.33816E-03   -0.34073E-04  5368   0.146E-01    0.172E-01
DAV:  25    -0.286589012244E+03   -0.18390E-03   -0.19387E-04  5104   0.110E-01    0.118E-01
DAV:  26    -0.286589185887E+03   -0.17364E-03   -0.59518E-04  5624   0.210E-01    0.244E-02
DAV:  27    -0.286589222407E+03   -0.36520E-04   -0.82312E-05  5168   0.510E-02    0.383E-02
DAV:  28    -0.286589199282E+03    0.23124E-04   -0.46489E-05  4672   0.443E-02    0.249E-02
DAV:  29    -0.286589181621E+03    0.17661E-04   -0.12318E-05  4664   0.221E-02    0.128E-02
DAV:  30    -0.286589185670E+03   -0.40488E-05   -0.51505E-06  4080   0.173E-02    0.587E-03
DAV:  31    -0.286589181166E+03    0.45043E-05   -0.17508E-06  3160   0.124E-02    0.886E-03
DAV:  32    -0.286589179393E+03    0.17734E-05   -0.86550E-07  3088   0.102E-02    0.837E-03
DAV:  33    -0.286589182024E+03   -0.26317E-05   -0.64952E-07  2976   0.816E-03    0.301E-03
DAV:  34    -0.286589184489E+03   -0.24649E-05   -0.33119E-07  2920   0.746E-03    0.124E-03
DAV:  35    -0.286589184356E+03    0.13313E-06   -0.22161E-07  2856   0.629E-03
   1 F= -.28658918E+03 E0= -.28658918E+03  d E =-.170296E-61  mag=     2.0000
```

```
spin component  1
  0.2164 -0.0187 -0.0000 -0.0000 -0.0000
 -0.0187  0.2393  0.0000  0.0000  0.0000
 -0.0000  0.0000  0.1770  0.0556 -0.0456
 -0.0000  0.0000  0.0556  0.1544 -0.0447
 -0.0000  0.0000 -0.0456 -0.0447  0.1113
spin component  2
  0.5492  0.0978 -0.0000 -0.0000 -0.0000
  0.0978  0.4053 -0.0000  0.0000  0.0000
 -0.0000 -0.0000  0.5259 -0.1166  0.1102
 -0.0000  0.0000 -0.1166  0.5797  0.1150
 -0.0000  0.0000  0.1102  0.1150  0.7014
```

```
 total charge
# of ion       s       p       d       f       tot
    1        2.110   6.111   3.631   0.008  11.859

 magnetization (x)
# of ion       s       p       d       f       tot
    1       -0.012  -0.016  -1.853   0.001  -1.882
```

The two traces add to 0.8984 + 2.7615 = 3.6599 d electrons. The table of charges is a slightly different projection, and has 3.631. A run with the density held has this input, and a self-consistent one ICHARG = 1 in place of 11:

```
ENCUT = 500
LASPH = True
LMAXMIX = 6
EDIFF = 7.2e-07
ISMEAR = 0
SIGMA = 0.03
ISPIN = 2
METAGGA = R2SCAN
LDAU = True
LDAUTYPE = 3
LDAUL = 2 -1 -1 -1 -1 -1 -1
LDAUU = 0.2 0.0 0.0 0.0 0.0 0.0 0.0
LDAUJ = 0.2 0.0 0.0 0.0 0.0 0.0 0.0
ISTART = 1
ICHARG = 11
```

With the density held, and LDAUU = 0 and LDAUJ = 0, which should give back the ground state:

```
DAV:   5    -0.286589183700E+03   -0.76288E-08   -0.77013E-08  2592   0.394E-03
DAV:   6    -0.286589183707E+03   -0.68394E-08   -0.68554E-08  2560   0.373E-03
   1 F= -.28658918E+03 E0= -.28658918E+03  d E =-.254762E-60  mag=     2.0000

 total charge
# of ion       s       p       d       f       tot
    1        2.110   6.111   3.631   0.008  11.859

 magnetization (x)
# of ion       s       p       d       f       tot
    1       -0.012  -0.017  -1.853   0.001  -1.882
```

With the density held, and LDAUU = 0.2 and LDAUJ = 0.2:

```
DAV:   5    -0.287334791379E+03   -0.10749E-06   -0.10797E-06  2944   0.105E-02
DAV:   6    -0.287334791424E+03   -0.44449E-07   -0.44429E-07  2592   0.781E-03
   1 F= -.28733479E+03 E0= -.28733479E+03  d E =-.399338E-13  mag=     2.0000

 total charge
# of ion       s       p       d       f       tot
    1        2.110   6.110   3.767   0.008  11.994

 magnetization (x)
# of ion       s       p       d       f       tot
    1       -0.012  -0.017  -1.882   0.001  -1.910
```

With the density held, and LDAUU = -0.2 and LDAUJ = -0.2:

```
DAV:   5    -0.285870808120E+03   -0.12009E-06   -0.11997E-06  2904   0.103E-02
DAV:   6    -0.285870808166E+03   -0.45449E-07   -0.45387E-07  2664   0.789E-03
   1 F= -.28587081E+03 E0= -.28587081E+03  d E =-.470702E-37  mag=     2.0000

 total charge
# of ion       s       p       d       f       tot
    1        2.110   6.112   3.496   0.008  11.726

 magnetization (x)
# of ion       s       p       d       f       tot
    1       -0.013  -0.016  -1.820   0.001  -1.848
```

Self-consistent, with LDAUU = 0.2 and LDAUJ = 0.2:

```
DAV:   9    -0.287323028282E+03    0.18666E-05   -0.48700E-07  2872   0.118E-02    0.206E-03
DAV:  10    -0.287323028396E+03   -0.11348E-06   -0.49643E-07  2888   0.770E-03
   1 F= -.28732303E+03 E0= -.28732303E+03  d E =-.180916E-63  mag=     2.0000

spin component  1
  0.2180 -0.0188 -0.0000 -0.0000 -0.0000
 -0.0188  0.2411  0.0000  0.0000  0.0000
 -0.0000  0.0000  0.1781  0.0561 -0.0459
 -0.0000  0.0000  0.0561  0.1554 -0.0450
 -0.0000  0.0000 -0.0459 -0.0450  0.1120
spin component  2
  0.5521  0.0976 -0.0000 -0.0000 -0.0000
  0.0976  0.4087 -0.0000  0.0000  0.0000
 -0.0000 -0.0000  0.5286 -0.1163  0.1097
 -0.0000  0.0000 -0.1163  0.5821  0.1143
 -0.0000  0.0000  0.1097  0.1143  0.7031
```

The traces are 0.9046 + 2.7746 = 3.6792.

Self-consistent, with LDAUU = -0.2 and LDAUJ = -0.2:

```
DAV:   9    -0.285859201288E+03   -0.10539E-05   -0.68684E-07  2904   0.101E-02    0.210E-03
DAV:  10    -0.285859200670E+03    0.61762E-06   -0.50361E-07  2824   0.820E-03
   1 F= -.28585920E+03 E0= -.28585920E+03  d E =-.191361E-56  mag=     2.0000

spin component  1
  0.2148 -0.0186 -0.0000 -0.0000 -0.0000
 -0.0186  0.2376  0.0000  0.0000  0.0000
 -0.0000  0.0000  0.1758  0.0551 -0.0452
 -0.0000  0.0000  0.0551  0.1534 -0.0444
 -0.0000  0.0000 -0.0452 -0.0444  0.1106
spin component  2
  0.5463  0.0979 -0.0000 -0.0000 -0.0000
  0.0979  0.4020 -0.0000  0.0000  0.0000
 -0.0000 -0.0000  0.5231 -0.1168  0.1108
 -0.0000  0.0000 -0.1168  0.5772  0.1157
 -0.0000  0.0000  0.1108  0.1157  0.6998
```

The traces are 0.8922 + 2.7484 = 3.6406.

With the density held, and LDAUU = 0.1 and LDAUJ = 0.1:

```
DAV:   5    -0.286958563903E+03   -0.59903E-07   -0.59885E-07  2680   0.841E-03
DAV:   6    -0.286958563936E+03   -0.33404E-07   -0.33204E-07  2520   0.682E-03
   1 F= -.28695856E+03 E0= -.28695856E+03  d E =-.289477E-67  mag=     2.0000

 total charge
# of ion       s       p       d       f       tot
    1        2.110   6.110   3.699   0.008  11.927

 magnetization (x)
# of ion       s       p       d       f       tot
    1       -0.012  -0.017  -1.868   0.001  -1.896
```

With the density held, and LDAUU = -0.1 and LDAUJ = -0.1:

```
DAV:   5    -0.286226611227E+03   -0.61485E-07   -0.61741E-07  2768   0.855E-03
DAV:   6    -0.286226611260E+03   -0.32873E-07   -0.32800E-07  2600   0.669E-03
   1 F= -.28622661E+03 E0= -.28622661E+03  d E =-.440248E-48  mag=     2.0000

 total charge
# of ion       s       p       d       f       tot
    1        2.110   6.112   3.563   0.008  11.792

 magnetization (x)
# of ion       s       p       d       f       tot
    1       -0.012  -0.016  -1.837   0.001  -1.866
```

Self-consistent, with LDAUU = 0.1 and LDAUJ = 0.1:

```
DAV:   9    -0.286955622189E+03    0.63636E-06   -0.43753E-07  2840   0.754E-03    0.114E-03
DAV:  10    -0.286955622107E+03    0.82116E-07   -0.22863E-07  2776   0.867E-03
   1 F= -.28695562E+03 E0= -.28695562E+03  d E =-.173559E-61  mag=     2.0000

spin component  1
  0.2172 -0.0188 -0.0000 -0.0000 -0.0000
 -0.0188  0.2402  0.0000  0.0000  0.0000
 -0.0000  0.0000  0.1775  0.0559 -0.0457
 -0.0000  0.0000  0.0559  0.1549 -0.0448
 -0.0000  0.0000 -0.0457 -0.0448  0.1116
spin component  2
  0.5506  0.0977 -0.0000 -0.0000 -0.0000
  0.0977  0.4070 -0.0000  0.0000  0.0000
 -0.0000 -0.0000  0.5273 -0.1165  0.1100
 -0.0000  0.0000 -0.1165  0.5809  0.1146
 -0.0000  0.0000  0.1100  0.1146  0.7022
```

The traces are 0.9014 + 2.7680 = 3.6694.

Self-consistent, with LDAUU = -0.1 and LDAUJ = -0.1:

```
DAV:   9    -0.286223709363E+03   -0.47659E-06   -0.56190E-07  2880   0.703E-03    0.121E-03
DAV:  10    -0.286223709234E+03    0.12912E-06   -0.20082E-07  2688   0.812E-03
   1 F= -.28622371E+03 E0= -.28622371E+03  d E =-.352124E-58  mag=     2.0000

spin component  1
  0.2156 -0.0186 -0.0000 -0.0000 -0.0000
 -0.0186  0.2385  0.0000  0.0000  0.0000
 -0.0000  0.0000  0.1764  0.0553 -0.0454
 -0.0000  0.0000  0.0553  0.1539 -0.0445
 -0.0000  0.0000 -0.0454 -0.0445  0.1109
spin component  2
  0.5477  0.0978 -0.0000 -0.0000 -0.0000
  0.0978  0.4036 -0.0000  0.0000  0.0000
 -0.0000 -0.0000  0.5245 -0.1167  0.1105
 -0.0000  0.0000 -0.1167  0.5784  0.1153
 -0.0000  0.0000  0.1105  0.1153  0.7006
```

The traces are 0.8953 + 2.7548 = 3.6501.

With the density held, and LDAUU = 0.2 and LDAUJ = -0.2:

```
DAV:   5    -0.286230349192E+03   -0.12007E-06   -0.12009E-06  2920   0.104E-02
DAV:   6    -0.286230349239E+03   -0.47017E-07   -0.47030E-07  2616   0.800E-03
   1 F= -.28623035E+03 E0= -.28623035E+03  d E =-.470702E-37  mag=     2.0000

 total charge
# of ion       s       p       d       f       tot
    1        2.110   6.111   3.601   0.008  11.829

 magnetization (x)
# of ion       s       p       d       f       tot
    1       -0.013  -0.018  -1.715   0.001  -1.745
```

With the density held, and LDAUU = -0.2 and LDAUJ = 0.2:

```
DAV:   5    -0.286975250307E+03   -0.10778E-06   -0.10785E-06  2928   0.104E-02
DAV:   6    -0.286975250350E+03   -0.42939E-07   -0.42786E-07  2640   0.771E-03
   1 F= -.28697525E+03 E0= -.28697525E+03  d E =-.399338E-13  mag=     2.0000

 total charge
# of ion       s       p       d       f       tot
    1        2.110   6.111   3.662   0.008  11.891

 magnetization (x)
# of ion       s       p       d       f       tot
    1       -0.012  -0.015  -1.986   0.001  -2.013
```

Self-consistent, with LDAUU = 0.2 and LDAUJ = -0.2:

```
DAV:  13    -0.286253125975E+03    0.10073E-05   -0.90257E-07  2808   0.116E-02    0.110E-03
DAV:  14    -0.286253125988E+03   -0.13089E-07   -0.53017E-07  2872   0.718E-03
   1 F= -.28625313E+03 E0= -.28625313E+03  d E =-.363276E-30  mag=     2.0000

spin component  1
  0.2651 -0.0221 -0.0000 -0.0000 -0.0000
 -0.0221  0.2924  0.0000  0.0000  0.0000
 -0.0000  0.0000  0.2139  0.0684 -0.0564
 -0.0000  0.0000  0.0684  0.1859 -0.0552
 -0.0000  0.0000 -0.0564 -0.0552  0.1327
spin component  2
  0.4976  0.0962 -0.0000 -0.0000  0.0000
  0.0962  0.3549 -0.0000  0.0000  0.0000
 -0.0000 -0.0000  0.4859 -0.1207  0.1189
 -0.0000  0.0000 -0.1207  0.5441  0.1260
  0.0000  0.0000  0.1189  0.1260  0.6816
```

The traces are 1.0900 + 2.5641 = 3.6541.

Self-consistent, with LDAUU = -0.2 and LDAUJ = 0.2:

```
DAV:  12    -0.286991531848E+03   -0.10143E-05   -0.52531E-07  2824   0.118E-02    0.138E-03
DAV:  13    -0.286991532116E+03   -0.26755E-06   -0.38538E-07  2928   0.831E-03
   1 F= -.28699153E+03 E0= -.28699153E+03  d E =-.362238E-13  mag=     2.0000

spin component  1
  0.1826 -0.0152 -0.0000 -0.0000 -0.0000
 -0.0152  0.2011  0.0000  0.0000  0.0000
 -0.0000  0.0000  0.1501  0.0458 -0.0376
 -0.0000  0.0000  0.0458  0.1315 -0.0370
 -0.0000  0.0000 -0.0376 -0.0370  0.0955
spin component  2
  0.5841  0.0951 -0.0000 -0.0000 -0.0000
  0.0951  0.4450 -0.0000  0.0000  0.0000
 -0.0000 -0.0000  0.5558 -0.1102  0.1022
 -0.0000  0.0000 -0.1102  0.6056  0.1060
 -0.0000  0.0000  0.1022  0.1060  0.7164
```

The traces are 0.7608 + 2.9069 = 3.6677.

For shifts of ±0.2 eV, χ₀ = (3.767 − 3.496) / 0.4 = 0.67750 and χ = (3.6792 − 3.6406) / 0.4 = 0.09650 electrons per eV. So U = 1/χ − 1/χ₀ = 10.36 − 1.48 = 8.89 eV, which the rounding of the printed numbers leaves uncertain by 0.03.

The energy falls by Nα + χα²/2, so the last cycles' energies give the same quantities by another road: χ₀ = (2 × (-286.5891837) − (-287.3347914) − (-285.8708082)) / 0.2² = 0.68080, and χ = (2 × (-286.5891844) − (-287.3230284) − (-285.8592007)) / 0.2² = 0.09651. From these U = 8.89 eV.

For shifts of ±0.1 eV, χ₀ = (3.699 − 3.563) / 0.2 = 0.68000 and χ = (3.6694 − 3.6501) / 0.2 = 0.09650 electrons per eV. So U = 1/χ − 1/χ₀ = 10.36 − 1.47 = 8.89 eV, which the rounding of the printed numbers leaves uncertain by 0.07.

The energy falls by Nα + χα²/2, so the last cycles' energies give the same quantities by another road: χ₀ = (2 × (-286.5891837) − (-286.9585639) − (-286.2266113)) / 0.1² = 0.68078, and χ = (2 × (-286.5891844) − (-286.9556221) − (-286.2237092)) / 0.1² = 0.09626. From these U = 8.92 eV.

For Hund's J the two spins are counted apart. With the density held they are half the sum and half the difference of the charge and the moment.

| Run | Lowering of ↑ (eV) | Of ↓ (eV) | ↑ electrons | ↓ electrons |
| --- | --- | --- | --- | --- |
| bare | 0.2 | 0.2 | 0.9425 | 2.8245 |
| bare | -0.2 | -0.2 | 0.8380 | 2.6580 |
| bare | 0.2 | -0.2 | 0.9430 | 2.6580 |
| bare | -0.2 | 0.2 | 0.8380 | 2.8240 |
| screened | 0.2 | 0.2 | 0.9046 | 2.7746 |
| screened | -0.2 | -0.2 | 0.8922 | 2.7484 |
| screened | 0.2 | -0.2 | 1.0900 | 2.5641 |
| screened | -0.2 | 0.2 | 0.7608 | 2.9069 |

Half the sum of the two kinds of shift's slopes is the answer to ↑ alone, and half their difference that to ↓ alone. With a row for each spin that answers and a column for each that is shifted, χ₀ = [[0.2619, -0.0006], [0.0006, 0.4156]] and χ = [[0.4270, -0.3960], [-0.3958, 0.4612]]. Then f = χ⁻¹ − χ₀⁻¹ = [[7.64, 9.84], [9.84, 8.21]] eV, and J = (f↑↓ + f↓↑ − f↑↑ − f↓↓) / 4 = 0.96 eV. With no numerical error f↑↓ and f↓↑ would be equal. That formula weighs the two spins equally. Under opposite shifts they really change by a = 0.8230 and b = -0.8570 per eV, and with those weights J = −((f↑↑ − f↓↑)a + (f↑↓ − f↓↓)b) / (2(a − b)) = 0.95 eV. The latter is the one quoted, and moving the printed numbers at random by their rounding moves it by 0.003 eV.

#### Cr (atom 33), in a cell of 72 atoms

The cell is the primitive one repeated 2×1×1, which puts the shifted atom's nearest image 10.92 Å away, and the k-mesh is 2×2×2. The shifted atom is made a species of its own, so these outputs number the ions anew, with it as ion 1. Of the other Cr, ion 72 lies 5.77 Å from it.

The main lines of the ground state's input and its cycles, both from its last start if it needed several, the shell's occupation matrix for each spin, and the charges and moments:

```
ENCUT = 500
LASPH = True
LMAXMIX = 6
EDIFF = 1.44e-06
ISMEAR = 0
SIGMA = 0.03
ISPIN = 2
METAGGA = R2SCAN
LDAU = True
LDAUTYPE = 3
LDAUL = 2 -1 -1 -1 -1 -1 -1 2
LDAUU = 0 0 0 0 0 0 0 0
LDAUJ = 0 0 0 0 0 0 0 0
ISTART = 0
ICHARG = 2
```

```
       N       E                     dE             d eps       ncg     rms          rms(c)
DAV:   1     0.408028945559E+04    0.40803E+04   -0.16390E+05  7158   0.151E+03
DAV:   2     0.811211456028E+02   -0.39992E+04   -0.37971E+04  8002   0.640E+02
DAV:   3    -0.611549597212E+03   -0.69267E+03   -0.64945E+03 11000   0.339E+02
DAV:   4    -0.697112384539E+03   -0.85563E+02   -0.82136E+02 12192   0.182E+02
DAV:   5    -0.710829255690E+03   -0.13717E+02   -0.13280E+02 12192   0.708E+01
DAV:   6    -0.714384237312E+03   -0.35550E+01   -0.34422E+01 12192   0.343E+01    0.937E+01
DAV:   7    -0.610549514041E+03    0.10383E+03   -0.23909E+02 10744   0.146E+02    0.714E+01
DAV:   8    -0.568728848549E+03    0.41821E+02   -0.16373E+02 11288   0.150E+02    0.369E+01
DAV:   9    -0.570268035006E+03   -0.15392E+01   -0.30093E+01 12128   0.295E+01    0.303E+01
DAV:  10    -0.573552427131E+03   -0.32844E+01   -0.26139E+01 11568   0.328E+01    0.220E+01
DAV:  11    -0.572708935630E+03    0.84349E+00   -0.12884E+01 11576   0.220E+01    0.125E+01
DAV:  12    -0.572437929540E+03    0.27101E+00   -0.26407E+00 11632   0.146E+01    0.112E+01
DAV:  13    -0.572595741943E+03   -0.15781E+00   -0.11709E+00 11704   0.140E+01    0.696E+00
DAV:  14    -0.572978820702E+03   -0.38308E+00   -0.72685E-01 11752   0.761E+00    0.554E+00
DAV:  15    -0.573040305318E+03   -0.61485E-01   -0.45414E-01 11840   0.770E+00    0.301E+00
DAV:  16    -0.573133759386E+03   -0.93454E-01   -0.51560E-01 11648   0.389E+00    0.213E+00
DAV:  17    -0.573152127119E+03   -0.18368E-01   -0.11397E-01 11984   0.150E+00    0.187E+00
DAV:  18    -0.573170626477E+03   -0.18499E-01   -0.10289E-01 11384   0.180E+00    0.905E-01
DAV:  19    -0.573175003382E+03   -0.43769E-02   -0.40317E-02 11888   0.887E-01    0.699E-01
DAV:  20    -0.573175578653E+03   -0.57527E-03   -0.20732E-02 11760   0.807E-01    0.489E-01
DAV:  21    -0.573176847652E+03   -0.12690E-02   -0.10330E-02 11880   0.417E-01    0.528E-01
DAV:  22    -0.573178762180E+03   -0.19145E-02   -0.56001E-03 11240   0.438E-01    0.160E+00
DAV:  23    -0.573178230487E+03    0.53169E-03   -0.62907E-03 10880   0.487E-01    0.984E-01
DAV:  24    -0.573178363554E+03   -0.13307E-03   -0.30340E-03 11312   0.196E-01    0.926E-01
DAV:  25    -0.573178528907E+03   -0.16535E-03   -0.15538E-03 10768   0.153E-01    0.106E+00
DAV:  26    -0.573178683796E+03   -0.15489E-03   -0.10616E-03  9632   0.118E-01    0.124E+00
DAV:  27    -0.573178551035E+03    0.13276E-03   -0.79363E-04  9560   0.109E-01    0.108E+00
DAV:  28    -0.573178174899E+03    0.37614E-03   -0.59021E-04 10800   0.102E-01    0.652E-01
DAV:  29    -0.573178192531E+03   -0.17633E-04   -0.40450E-04  9592   0.756E-02    0.702E-01
DAV:  30    -0.573178097571E+03    0.94960E-04   -0.28520E-04  9312   0.636E-02    0.618E-01
DAV:  31    -0.573177932948E+03    0.16462E-03   -0.19905E-04  9968   0.595E-02    0.436E-01
DAV:  32    -0.573177693947E+03    0.23900E-03   -0.12959E-04  9696   0.483E-02    0.181E-01
DAV:  33    -0.573177570484E+03    0.12346E-03   -0.94244E-05  9456   0.457E-02    0.359E-02
DAV:  34    -0.573177548378E+03    0.22106E-04   -0.61156E-05  9056   0.352E-02    0.272E-02
DAV:  35    -0.573177484451E+03    0.63927E-04   -0.42977E-05  9080   0.341E-02    0.516E-02
DAV:  36    -0.573177456676E+03    0.27775E-04   -0.32622E-05  9224   0.296E-02    0.693E-02
DAV:  37    -0.573177505670E+03   -0.48994E-04   -0.24152E-05  8424   0.250E-02    0.127E-02
DAV:  38    -0.573177511043E+03   -0.53726E-05   -0.17423E-05  8352   0.216E-02    0.312E-02
DAV:  39    -0.573177499364E+03    0.11679E-04   -0.12404E-05  8112   0.186E-02    0.245E-02
DAV:  40    -0.573177502624E+03   -0.32602E-05   -0.90111E-06  7848   0.164E-02    0.350E-02
DAV:  41    -0.573177489065E+03    0.13559E-04   -0.62565E-06  7512   0.145E-02    0.213E-02
DAV:  42    -0.573177488037E+03    0.10277E-05   -0.40082E-06  6920   0.124E-02
   1 F= -.57317749E+03 E0= -.57317749E+03  d E =-.151904E-38  mag=     4.0000
```

```
spin component  1
  0.2162 -0.0187 -0.0000 -0.0000 -0.0000
 -0.0187  0.2393  0.0000  0.0000  0.0000
 -0.0000  0.0000  0.1768  0.0556 -0.0456
 -0.0000  0.0000  0.0556  0.1543 -0.0447
 -0.0000  0.0000 -0.0456 -0.0447  0.1112
spin component  2
  0.5491  0.0978 -0.0000 -0.0000 -0.0000
  0.0978  0.4052 -0.0000  0.0000  0.0000
 -0.0000 -0.0000  0.5258 -0.1163  0.1103
 -0.0000  0.0000 -0.1163  0.5799  0.1152
 -0.0000  0.0000  0.1103  0.1152  0.7019
```

```
 total charge
# of ion       s       p       d       f       tot
    1        2.110   6.111   3.631   0.008  11.859
   72        2.110   6.111   3.631   0.008  11.859

 magnetization (x)
# of ion       s       p       d       f       tot
    1       -0.012  -0.017  -1.854   0.001  -1.883
   72       -0.012  -0.017  -1.854   0.001  -1.883
```

The two traces add to 0.8978 + 2.7619 = 3.6597 d electrons. The table of charges is a slightly different projection, and has 3.631. A run with the density held has this input, and a self-consistent one ICHARG = 1 in place of 11:

```
ENCUT = 500
LASPH = True
LMAXMIX = 6
EDIFF = 1.44e-06
ISMEAR = 0
SIGMA = 0.03
ISPIN = 2
METAGGA = R2SCAN
LDAU = True
LDAUTYPE = 3
LDAUL = 2 -1 -1 -1 -1 -1 -1 2
LDAUU = 0.2 0.0 0.0 0.0 0.0 0.0 0.0 0.0
LDAUJ = 0.2 0.0 0.0 0.0 0.0 0.0 0.0 0.0
ISTART = 1
ICHARG = 11
```

With the density held, and LDAUU = 0 and LDAUJ = 0, which should give back the ground state:

```
DAV:   5    -0.573177487807E+03   -0.44682E-07   -0.44597E-07  5584   0.701E-03
DAV:   6    -0.573177487847E+03   -0.39610E-07   -0.39660E-07  5568   0.651E-03
   1 F= -.57317749E+03 E0= -.57317749E+03  d E =-.374919E-41  mag=     4.0000

 total charge
# of ion       s       p       d       f       tot
    1        2.110   6.111   3.631   0.008  11.859
   72        2.110   6.111   3.631   0.008  11.859

 magnetization (x)
# of ion       s       p       d       f       tot
    1       -0.012  -0.017  -1.854   0.001  -1.883
   72       -0.012  -0.017  -1.854   0.001  -1.883
```

With the density held, and LDAUU = 0.2 and LDAUJ = 0.2:

```
DAV:   5    -0.573923199350E+03   -0.53063E-06   -0.53025E-06  5880   0.152E-02
DAV:   6    -0.573923199562E+03   -0.21138E-06   -0.21145E-06  5712   0.113E-02
   1 F= -.57392320E+03 E0= -.57392320E+03  d E =-.110376E-35  mag=     4.0000

 total charge
# of ion       s       p       d       f       tot
    1        2.110   6.110   3.768   0.008  11.995
   72        2.110   6.111   3.629   0.008  11.858

 magnetization (x)
# of ion       s       p       d       f       tot
    1       -0.012  -0.017  -1.883   0.001  -1.911
   72       -0.012  -0.017  -1.854   0.001  -1.882
```

With the density held, and LDAUU = -0.2 and LDAUJ = -0.2:

```
DAV:   5    -0.572459260400E+03   -0.62910E-06   -0.62857E-06  5832   0.157E-02
DAV:   6    -0.572459260649E+03   -0.24847E-06   -0.24867E-06  5704   0.117E-02
   1 F= -.57245926E+03 E0= -.57245926E+03  d E =-.381481E-30  mag=     4.0000

 total charge
# of ion       s       p       d       f       tot
    1        2.110   6.112   3.495   0.008  11.725
   72        2.110   6.111   3.632   0.008  11.861

 magnetization (x)
# of ion       s       p       d       f       tot
    1       -0.013  -0.017  -1.820   0.001  -1.849
   72       -0.012  -0.017  -1.855   0.001  -1.883
```

Self-consistent, with LDAUU = 0.2 and LDAUJ = 0.2:

```
DAV:  10    -0.573911309186E+03    0.17940E-05   -0.11065E-06  5800   0.900E-03    0.186E-03
DAV:  11    -0.573911309441E+03   -0.25536E-06   -0.69840E-07  5696   0.101E-02
   1 F= -.57391131E+03 E0= -.57391131E+03  d E =-.490130E-39  mag=     4.0000

spin component  1
  0.2178 -0.0188 -0.0000 -0.0000 -0.0000
 -0.0188  0.2410  0.0000  0.0000  0.0000
 -0.0000  0.0000  0.1779  0.0561 -0.0459
 -0.0000  0.0000  0.0561  0.1552 -0.0450
 -0.0000  0.0000 -0.0459 -0.0450  0.1119
spin component  2
  0.5520  0.0976 -0.0000 -0.0000 -0.0000
  0.0976  0.4086 -0.0000  0.0000  0.0000
 -0.0000 -0.0000  0.5286 -0.1161  0.1098
 -0.0000  0.0000 -0.1161  0.5824  0.1145
 -0.0000  0.0000  0.1098  0.1145  0.7035
```

The traces are 0.9038 + 2.7751 = 3.6789.

Self-consistent, with LDAUU = -0.2 and LDAUJ = -0.2:

```
DAV:   9    -0.572447483981E+03   -0.65556E-07   -0.34071E-06  6720   0.129E-02    0.457E-03
DAV:  10    -0.572447482954E+03    0.10276E-05   -0.13173E-06  5968   0.906E-03
   1 F= -.57244748E+03 E0= -.57244748E+03  d E =-.368100E-37  mag=     4.0000

spin component  1
  0.2146 -0.0185 -0.0000 -0.0000 -0.0000
 -0.0185  0.2375  0.0000  0.0000  0.0000
 -0.0000  0.0000  0.1757  0.0551 -0.0452
 -0.0000  0.0000  0.0551  0.1533 -0.0444
 -0.0000  0.0000 -0.0452 -0.0444  0.1105
spin component  2
  0.5462  0.0979 -0.0000 -0.0000 -0.0000
  0.0979  0.4019 -0.0000  0.0000  0.0000
 -0.0000 -0.0000  0.5231 -0.1166  0.1109
 -0.0000  0.0000 -0.1166  0.5774  0.1158
 -0.0000  0.0000  0.1109  0.1158  0.7002
```

The traces are 0.8916 + 2.7488 = 3.6404.

With the density held, and LDAUU = 0.2 and LDAUJ = -0.2:

```
DAV:   5    -0.572818583618E+03   -0.62617E-06   -0.62602E-06  5832   0.155E-02
DAV:   6    -0.572818583866E+03   -0.24772E-06   -0.24772E-06  5704   0.116E-02
   1 F= -.57281858E+03 E0= -.57281858E+03  d E =-.381481E-30  mag=     4.0000

 total charge
# of ion       s       p       d       f       tot
    1        2.110   6.111   3.600   0.008  11.829
   72        2.110   6.111   3.631   0.008  11.860

 magnetization (x)
# of ion       s       p       d       f       tot
    1       -0.013  -0.018  -1.715   0.001  -1.745
   72       -0.012  -0.017  -1.856   0.001  -1.884
```

With the density held, and LDAUU = -0.2 and LDAUJ = 0.2:

```
DAV:   5    -0.573563876132E+03   -0.53264E-06   -0.53280E-06  5880   0.154E-02
DAV:   6    -0.573563876344E+03   -0.21268E-06   -0.21240E-06  5712   0.114E-02
   1 F= -.57356388E+03 E0= -.57356388E+03  d E =-.110376E-35  mag=     4.0000

 total charge
# of ion       s       p       d       f       tot
    1        2.110   6.111   3.663   0.008  11.891
   72        2.110   6.111   3.630   0.008  11.859

 magnetization (x)
# of ion       s       p       d       f       tot
    1       -0.012  -0.015  -1.988   0.001  -2.015
   72       -0.012  -0.016  -1.853   0.001  -1.881
```

Self-consistent, with LDAUU = 0.2 and LDAUJ = -0.2:

```
DAV:  10    -0.572841602694E+03   -0.19158E-04   -0.56928E-05  9792   0.348E-02    0.957E-03
DAV:  11    -0.572841603575E+03   -0.88101E-06   -0.72632E-06  7776   0.155E-02
   1 F= -.57284160E+03 E0= -.57284160E+03  d E =-.356248E-24  mag=     4.0000

spin component  1
  0.2654 -0.0219 -0.0000 -0.0000 -0.0000
 -0.0219  0.2924  0.0000  0.0000  0.0000
 -0.0000  0.0000  0.2145  0.0679 -0.0563
 -0.0000  0.0000  0.0679  0.1865 -0.0555
 -0.0000  0.0000 -0.0563 -0.0555  0.1326
spin component  2
  0.4975  0.0964 -0.0000 -0.0000 -0.0000
  0.0964  0.3549 -0.0000  0.0000  0.0000
 -0.0000 -0.0000  0.4849 -0.1199  0.1185
 -0.0000  0.0000 -0.1199  0.5432  0.1262
 -0.0000  0.0000  0.1185  0.1262  0.6821
```

The traces are 1.0914 + 2.5626 = 3.6540.

Self-consistent, with LDAUU = -0.2 and LDAUJ = 0.2:

```
DAV:   9    -0.573580275207E+03   -0.15747E-04   -0.32877E-05 10056   0.323E-02    0.880E-03
DAV:  10    -0.573580276532E+03   -0.13253E-05   -0.48395E-06  7192   0.179E-02
   1 F= -.57358028E+03 E0= -.57358028E+03  d E =-.216219E-31  mag=     4.0000

spin component  1
  0.1823 -0.0151 -0.0000 -0.0000 -0.0000
 -0.0151  0.2008  0.0000  0.0000  0.0000
 -0.0000  0.0000  0.1496  0.0459 -0.0376
 -0.0000  0.0000  0.0459  0.1311 -0.0369
 -0.0000  0.0000 -0.0376 -0.0369  0.0954
spin component  2
  0.5841  0.0949 -0.0000 -0.0000 -0.0000
  0.0949  0.4450 -0.0000  0.0000  0.0000
 -0.0000 -0.0000  0.5564 -0.1100  0.1025
 -0.0000  0.0000 -0.1100  0.6066  0.1061
 -0.0000  0.0000  0.1025  0.1061  0.7166
```

The traces are 0.7592 + 2.9087 = 3.6679.

For shifts of ±0.2 eV, χ₀ = (3.768 − 3.495) / 0.4 = 0.68250 and χ = (3.6789 − 3.6404) / 0.4 = 0.09625 electrons per eV. So U = 1/χ − 1/χ₀ = 10.39 − 1.47 = 8.92 eV, which the rounding of the printed numbers leaves uncertain by 0.03.

The energy falls by Nα + χα²/2, so the last cycles' energies give the same quantities by another road: χ₀ = (2 × (-573.1774878) − (-573.9231996) − (-572.4592606)) / 0.2² = 0.68711, and χ = (2 × (-573.1774880) − (-573.9113094) − (-572.4474830)) / 0.2² = 0.09541. From these U = 9.03 eV.

For Hund's J the two spins are counted apart. With the density held they are half the sum and half the difference of the charge and the moment.

| Run | Lowering of ↑ (eV) | Of ↓ (eV) | ↑ electrons | ↓ electrons |
| --- | --- | --- | --- | --- |
| bare | 0.2 | 0.2 | 0.9425 | 2.8255 |
| bare | -0.2 | -0.2 | 0.8375 | 2.6575 |
| bare | 0.2 | -0.2 | 0.9425 | 2.6575 |
| bare | -0.2 | 0.2 | 0.8375 | 2.8255 |
| screened | 0.2 | 0.2 | 0.9038 | 2.7751 |
| screened | -0.2 | -0.2 | 0.8916 | 2.7488 |
| screened | 0.2 | -0.2 | 1.0914 | 2.5626 |
| screened | -0.2 | 0.2 | 0.7592 | 2.9087 |

Half the sum of the two kinds of shift's slopes is the answer to ↑ alone, and half their difference that to ↓ alone. With a row for each spin that answers and a column for each that is shifted, χ₀ = [[0.2625, 0.0000], [0.0000, 0.4200]] and χ = [[0.4305, -0.4000], [-0.3997, 0.4655]]. Then f = χ⁻¹ − χ₀⁻¹ = [[7.68, 9.88], [9.87, 8.25]] eV, and J = (f↑↓ + f↓↑ − f↑↑ − f↓↓) / 4 = 0.95 eV. With no numerical error f↑↓ and f↓↑ would be equal. That formula weighs the two spins equally. Under opposite shifts they really change by a = 0.8305 and b = -0.8652 per eV, and with those weights J = −((f↑↑ − f↓↑)a + (f↑↓ − f↓↓)b) / (2(a − b)) = 0.95 eV. The latter is the one quoted, and moving the printed numbers at random by their rounding moves it by 0.003 eV.

#### Fe (atom 34), in a cell of 36 atoms

The cell is the primitive one, which puts the shifted atom's nearest image 5.77 Å away, and the k-mesh is 3×2×2. The shifted atom is made a species of its own, so these outputs number the ions anew, with it as ion 1.

The main lines of the ground state's input and its cycles, both from its last start if it needed several, the shell's occupation matrix for each spin, and the charges and moments:

```
ENCUT = 500
LASPH = True
LMAXMIX = 6
EDIFF = 7.2e-07
ISMEAR = 0
SIGMA = 0.03
ISPIN = 2
METAGGA = R2SCAN
LDAU = True
LDAUTYPE = 3
LDAUL = 2 -1 -1 -1 -1 -1 -1
LDAUU = 0 0 0 0 0 0 0
LDAUJ = 0 0 0 0 0 0 0
ISTART = 0
ICHARG = 2
```

```
       N       E                     dE             d eps       ncg     rms          rms(c)
DAV:   1     0.218553862530E+04    0.21855E+04   -0.81991E+04  3632   0.149E+03
DAV:   2     0.416550034342E+02   -0.21439E+04   -0.20291E+04  4672   0.744E+02
DAV:   3    -0.322492949948E+03   -0.36415E+03   -0.34894E+03  5936   0.326E+02
DAV:   4    -0.354610399367E+03   -0.32117E+02   -0.31265E+02  5896   0.971E+01
DAV:   5    -0.357598156089E+03   -0.29878E+01   -0.29006E+01  5608   0.292E+01
DAV:   6    -0.358065654510E+03   -0.46750E+00   -0.45644E+00  5864   0.119E+01    0.659E+01
DAV:   7    -0.304527244579E+03    0.53538E+02   -0.27044E+02  5152   0.136E+02    0.507E+01
DAV:   8    -0.284594308130E+03    0.19933E+02   -0.93875E+01  5752   0.133E+02    0.266E+01
DAV:   9    -0.288000846164E+03   -0.34065E+01   -0.30880E+01  5520   0.489E+01    0.321E+01
DAV:  10    -0.285417920171E+03    0.25829E+01   -0.22281E+01  5880   0.292E+01    0.198E+01
DAV:  11    -0.286159142310E+03   -0.74122E+00   -0.71528E+00  5328   0.251E+01    0.101E+01
DAV:  12    -0.286061283170E+03    0.97859E-01   -0.21918E+00  5472   0.148E+01    0.688E+00
DAV:  13    -0.286374163049E+03   -0.31288E+00   -0.84934E-01  5720   0.118E+01    0.422E+00
DAV:  14    -0.286455428148E+03   -0.81265E-01   -0.37209E-01  5928   0.537E+00    0.324E+00
DAV:  15    -0.286550092030E+03   -0.94664E-01   -0.45105E-01  5512   0.629E+00    0.197E+00
DAV:  16    -0.286583293690E+03   -0.33202E-01   -0.28528E-01  5712   0.392E+00    0.111E+00
DAV:  17    -0.286583777805E+03   -0.48411E-03   -0.53085E-02  5352   0.200E+00    0.964E-01
DAV:  18    -0.286587239117E+03   -0.34613E-02   -0.13260E-02  6016   0.741E-01    0.111E+00
DAV:  19    -0.286587112175E+03    0.12694E-03   -0.36471E-03  5400   0.324E-01    0.140E+00
DAV:  20    -0.286587049829E+03    0.62346E-04   -0.49174E-03  5320   0.535E-01    0.906E-01
DAV:  21    -0.286587193498E+03   -0.14367E-03   -0.17773E-03  5872   0.253E-01    0.629E-01
DAV:  22    -0.286587902445E+03   -0.70895E-03   -0.86955E-04  5304   0.229E-01    0.395E-01
DAV:  23    -0.286588490210E+03   -0.58776E-03   -0.76294E-04  5536   0.256E-01    0.228E-01
DAV:  24    -0.286588828338E+03   -0.33813E-03   -0.34068E-04  5376   0.146E-01    0.172E-01
DAV:  25    -0.286589012247E+03   -0.18391E-03   -0.19386E-04  5104   0.110E-01    0.118E-01
DAV:  26    -0.286589185870E+03   -0.17362E-03   -0.59544E-04  5624   0.210E-01    0.244E-02
DAV:  27    -0.286589222358E+03   -0.36488E-04   -0.81877E-05  5168   0.509E-02    0.382E-02
DAV:  28    -0.286589199257E+03    0.23101E-04   -0.47194E-05  4672   0.448E-02    0.252E-02
DAV:  29    -0.286589180414E+03    0.18843E-04   -0.12124E-05  4608   0.209E-02    0.124E-02
DAV:  30    -0.286589185274E+03   -0.48601E-05   -0.51963E-06  4144   0.165E-02    0.595E-03
DAV:  31    -0.286589180460E+03    0.48143E-05   -0.15812E-06  2976   0.125E-02    0.925E-03
DAV:  32    -0.286589179692E+03    0.76748E-06   -0.93116E-07  3152   0.962E-03    0.820E-03
DAV:  33    -0.286589181848E+03   -0.21554E-05   -0.53313E-07  2944   0.852E-03    0.338E-03
DAV:  34    -0.286589184636E+03   -0.27881E-05   -0.30821E-07  2928   0.724E-03    0.125E-03
DAV:  35    -0.286589184409E+03    0.22651E-06   -0.21234E-07  2880   0.624E-03
   1 F= -.28658918E+03 E0= -.28658918E+03  d E =-.216219E-61  mag=     2.0000
```

```
spin component  1
  0.8674 -0.0089 -0.0000 -0.0000  0.0000
 -0.0089  0.8824 -0.0000  0.0000  0.0000
 -0.0000 -0.0000  0.8733  0.0123 -0.0015
 -0.0000  0.0000  0.0123  0.8744  0.0058
  0.0000  0.0000 -0.0015  0.0058  0.8912
spin component  2
  0.3913  0.1014 -0.0000 -0.0000 -0.0000
  0.1014  0.2303 -0.0000  0.0000  0.0000
 -0.0000 -0.0000  0.2603 -0.0806  0.0162
 -0.0000  0.0000 -0.0806  0.2539 -0.0316
 -0.0000  0.0000  0.0162 -0.0316  0.1619
```

```
 total charge
# of ion       s       p       d       f       tot
    1        2.168   6.422   5.660   0.006  14.256

 magnetization (x)
# of ion       s       p       d       f       tot
    1        0.017   0.039   3.084  -0.001   3.139
```

The two traces add to 4.3887 + 1.2977 = 5.6864 d electrons. The table of charges is a slightly different projection, and has 5.660. A run with the density held has this input, and a self-consistent one ICHARG = 1 in place of 11:

```
ENCUT = 500
LASPH = True
LMAXMIX = 6
EDIFF = 7.2e-07
ISMEAR = 0
SIGMA = 0.03
ISPIN = 2
METAGGA = R2SCAN
LDAU = True
LDAUTYPE = 3
LDAUL = 2 -1 -1 -1 -1 -1 -1
LDAUU = 0.2 0.0 0.0 0.0 0.0 0.0 0.0
LDAUJ = 0.2 0.0 0.0 0.0 0.0 0.0 0.0
ISTART = 1
ICHARG = 11
```

With the density held, and LDAUU = 0 and LDAUJ = 0, which should give back the ground state:

```
DAV:   5    -0.286589183842E+03   -0.76943E-08   -0.79042E-08  2560   0.401E-03
DAV:   6    -0.286589183849E+03   -0.68649E-08   -0.70558E-08  2552   0.379E-03
   1 F= -.28658918E+03 E0= -.28658918E+03  d E =-.381553E-60  mag=     2.0000

 total charge
# of ion       s       p       d       f       tot
    1        2.168   6.422   5.660   0.006  14.256

 magnetization (x)
# of ion       s       p       d       f       tot
    1        0.017   0.039   3.084  -0.001   3.139
```

With the density held, and LDAUU = 0.2 and LDAUJ = 0.2:

```
DAV:   5    -0.287737571409E+03   -0.10664E-06   -0.10644E-06  2728   0.107E-02
DAV:   6    -0.287737571452E+03   -0.43801E-07   -0.43707E-07  2568   0.761E-03
   1 F= -.28773757E+03 E0= -.28773757E+03  d E =-.160739E-61  mag=     2.0000

 total charge
# of ion       s       p       d       f       tot
    1        2.168   6.421   5.771   0.006  14.366

 magnetization (x)
# of ion       s       p       d       f       tot
    1        0.017   0.040   3.008  -0.001   3.064
```

With the density held, and LDAUU = -0.2 and LDAUJ = -0.2:

```
DAV:   5    -0.285462737514E+03   -0.11918E-06   -0.11909E-06  2752   0.111E-02
DAV:   6    -0.285462737565E+03   -0.50306E-07   -0.50381E-07  2640   0.808E-03
   1 F= -.28546274E+03 E0= -.28546274E+03  d E =-.620082E-59  mag=     2.0000

 total charge
# of ion       s       p       d       f       tot
    1        2.168   6.423   5.553   0.006  14.150

 magnetization (x)
# of ion       s       p       d       f       tot
    1        0.017   0.038   3.153  -0.001   3.207
```

Self-consistent, with LDAUU = 0.2 and LDAUJ = 0.2:

```
DAV:  12    -0.287728414773E+03   -0.19206E-05   -0.10275E-06  2920   0.999E-03    0.438E-03
DAV:  13    -0.287728415075E+03   -0.30162E-06   -0.10326E-06  2768   0.100E-02
   1 F= -.28772842E+03 E0= -.28772842E+03  d E =-.117556E-65  mag=     2.0000

spin component  1
  0.8671 -0.0089 -0.0000 -0.0000  0.0000
 -0.0089  0.8823 -0.0000  0.0000  0.0000
 -0.0000 -0.0000  0.8731  0.0123 -0.0015
 -0.0000  0.0000  0.0123  0.8742  0.0058
  0.0000  0.0000 -0.0015  0.0058  0.8911
spin component  2
  0.3969  0.1028 -0.0000 -0.0000 -0.0000
  0.1028  0.2337 -0.0000  0.0000  0.0000
 -0.0000 -0.0000  0.2646 -0.0822  0.0166
 -0.0000  0.0000 -0.0822  0.2582 -0.0321
 -0.0000  0.0000  0.0166 -0.0321  0.1645
```

The traces are 4.3878 + 1.3179 = 5.7057.

Self-consistent, with LDAUU = -0.2 and LDAUJ = -0.2:

```
DAV:   9    -0.285453851067E+03   -0.22591E-05   -0.76558E-06  4544   0.178E-02    0.132E-02
DAV:  10    -0.285453851609E+03   -0.54122E-06   -0.21361E-06  3568   0.174E-02
   1 F= -.28545385E+03 E0= -.28545385E+03  d E =-.206223E-54  mag=     2.0000

spin component  1
  0.8676 -0.0088 -0.0000 -0.0000  0.0000
 -0.0088  0.8825 -0.0000  0.0000  0.0000
 -0.0000 -0.0000  0.8735  0.0122 -0.0015
 -0.0000  0.0000  0.0122  0.8746  0.0057
  0.0000  0.0000 -0.0015  0.0057  0.8912
spin component  2
  0.3856  0.1000 -0.0000 -0.0000 -0.0000
  0.1000  0.2268 -0.0000  0.0000  0.0000
 -0.0000 -0.0000  0.2560 -0.0790  0.0158
 -0.0000  0.0000 -0.0790  0.2497 -0.0311
 -0.0000  0.0000  0.0158 -0.0311  0.1592
```

The traces are 4.3894 + 1.2773 = 5.6667.

With the density held, and LDAUU = 0.1 and LDAUJ = 0.1:

```
DAV:   5    -0.287160581045E+03   -0.61125E-07   -0.60971E-07  2584   0.872E-03
DAV:   6    -0.287160581081E+03   -0.35892E-07   -0.36056E-07  2464   0.712E-03
   1 F= -.28716058E+03 E0= -.28716058E+03  d E =-.713221E-61  mag=     2.0000

 total charge
# of ion       s       p       d       f       tot
    1        2.168   6.422   5.715   0.006  14.310

 magnetization (x)
# of ion       s       p       d       f       tot
    1        0.017   0.039   3.047  -0.001   3.103
```

With the density held, and LDAUU = -0.1 and LDAUJ = -0.1:

```
DAV:   5    -0.286023271083E+03   -0.61955E-07   -0.61891E-07  2600   0.880E-03
DAV:   6    -0.286023271119E+03   -0.35616E-07   -0.35476E-07  2504   0.698E-03
   1 F= -.28602327E+03 E0= -.28602327E+03  d E =-.162895E-59  mag=     2.0000

 total charge
# of ion       s       p       d       f       tot
    1        2.168   6.423   5.606   0.006  14.202

 magnetization (x)
# of ion       s       p       d       f       tot
    1        0.017   0.038   3.119  -0.001   3.174
```

Self-consistent, with LDAUU = 0.1 and LDAUJ = 0.1:

```
DAV:  10    -0.287158309153E+03    0.27535E-05   -0.25122E-06  3688   0.161E-02    0.543E-03
DAV:  11    -0.287158309227E+03   -0.74557E-07   -0.58458E-07  2600   0.660E-03
   1 F= -.28715831E+03 E0= -.28715831E+03  d E =-.127804E-62  mag=     2.0000

spin component  1
  0.8673 -0.0089 -0.0000 -0.0000  0.0000
 -0.0089  0.8823 -0.0000  0.0000  0.0000
 -0.0000 -0.0000  0.8732  0.0123 -0.0015
 -0.0000  0.0000  0.0123  0.8743  0.0058
  0.0000  0.0000 -0.0015  0.0058  0.8912
spin component  2
  0.3941  0.1021 -0.0000 -0.0000 -0.0000
  0.1021  0.2320 -0.0000  0.0000  0.0000
 -0.0000 -0.0000  0.2624 -0.0814  0.0164
 -0.0000  0.0000 -0.0814  0.2560 -0.0318
 -0.0000  0.0000  0.0164 -0.0318  0.1632
```

The traces are 4.3883 + 1.3077 = 5.6960.

Self-consistent, with LDAUU = -0.1 and LDAUJ = -0.1:

```
DAV:   9    -0.286021030336E+03   -0.74157E-06   -0.12343E-06  3240   0.850E-03    0.912E-03
DAV:  10    -0.286021030983E+03   -0.64702E-06   -0.17344E-06  3384   0.132E-02
   1 F= -.28602103E+03 E0= -.28602103E+03  d E =-.683225E-57  mag=     2.0000

spin component  1
  0.8675 -0.0088 -0.0000 -0.0000  0.0000
 -0.0088  0.8825 -0.0000  0.0000  0.0000
 -0.0000 -0.0000  0.8734  0.0122 -0.0015
 -0.0000  0.0000  0.0122  0.8745  0.0057
  0.0000  0.0000 -0.0015  0.0057  0.8912
spin component  2
  0.3885  0.1007 -0.0000 -0.0000 -0.0000
  0.1007  0.2285 -0.0000  0.0000  0.0000
 -0.0000 -0.0000  0.2581 -0.0798  0.0160
 -0.0000  0.0000 -0.0798  0.2518 -0.0313
 -0.0000  0.0000  0.0160 -0.0313  0.1606
```

The traces are 4.3891 + 1.2875 = 5.6766.

With the density held, and LDAUU = 0.2 and LDAUJ = -0.2:

```
DAV:   5    -0.287218161321E+03   -0.10575E-06   -0.10553E-06  2760   0.107E-02
DAV:   6    -0.287218161366E+03   -0.44958E-07   -0.44803E-07  2664   0.770E-03
   1 F= -.28721816E+03 E0= -.28721816E+03  d E =-.620094E-59  mag=     2.0000

 total charge
# of ion       s       p       d       f       tot
    1        2.168   6.423   5.590   0.006  14.187

 magnetization (x)
# of ion       s       p       d       f       tot
    1        0.017   0.038   3.190  -0.001   3.244
```

With the density held, and LDAUU = -0.2 and LDAUJ = 0.2:

```
DAV:   5    -0.285982147601E+03   -0.12000E-06   -0.12000E-06  2720   0.110E-02
DAV:   6    -0.285982147650E+03   -0.48953E-07   -0.49286E-07  2544   0.799E-03
   1 F= -.28598215E+03 E0= -.28598215E+03  d E =-.160736E-61  mag=     2.0000

 total charge
# of ion       s       p       d       f       tot
    1        2.168   6.421   5.734   0.006  14.329

 magnetization (x)
# of ion       s       p       d       f       tot
    1        0.017   0.040   2.971  -0.001   3.028
```

Self-consistent, with LDAUU = 0.2 and LDAUJ = -0.2:

```
DAV:  12    -0.287217657558E+03   -0.80427E-06   -0.25407E-07  2680   0.589E-03    0.689E-04
DAV:  13    -0.287217657853E+03   -0.29537E-06   -0.19193E-07  2600   0.584E-03
   1 F= -.28721766E+03 E0= -.28721766E+03  d E =-.736137E-54  mag=     2.0000

spin component  1
  0.8772 -0.0074 -0.0000 -0.0000  0.0000
 -0.0074  0.8898 -0.0000  0.0000  0.0000
 -0.0000 -0.0000  0.8820  0.0104 -0.0013
 -0.0000  0.0000  0.0104  0.8829  0.0048
  0.0000  0.0000 -0.0013  0.0048  0.8969
spin component  2
  0.3732  0.0957 -0.0000 -0.0000 -0.0000
  0.0957  0.2210 -0.0000  0.0000  0.0000
 -0.0000 -0.0000  0.2469 -0.0738  0.0145
 -0.0000  0.0000 -0.0738  0.2408 -0.0299
 -0.0000  0.0000  0.0145 -0.0299  0.1549
```

The traces are 4.4288 + 1.2368 = 5.6656.

Self-consistent, with LDAUU = -0.2 and LDAUJ = 0.2:

```
DAV:  13    -0.285982596052E+03    0.98451E-06   -0.37337E-07  2560   0.715E-03    0.639E-04
DAV:  14    -0.285982595846E+03    0.20536E-06   -0.22434E-07  2504   0.747E-03
   1 F= -.28598260E+03 E0= -.28598260E+03  d E =-.949777E-66  mag=     2.0000

spin component  1
  0.8551 -0.0109 -0.0000 -0.0000  0.0000
 -0.0109  0.8735 -0.0000  0.0000  0.0000
 -0.0000 -0.0000  0.8627  0.0149 -0.0018
 -0.0000  0.0000  0.0149  0.8640  0.0071
  0.0000  0.0000 -0.0018  0.0071  0.8846
spin component  2
  0.4117  0.1080 -0.0000 -0.0000 -0.0000
  0.1080  0.2407 -0.0000  0.0000  0.0000
 -0.0000 -0.0000  0.2760 -0.0890  0.0184
 -0.0000  0.0000 -0.0890  0.2695 -0.0336
 -0.0000  0.0000  0.0184 -0.0336  0.1701
```

The traces are 4.3399 + 1.3680 = 5.7079.

For shifts of ±0.2 eV, χ₀ = (5.771 − 5.553) / 0.4 = 0.54500 and χ = (5.7057 − 5.6667) / 0.4 = 0.09750 electrons per eV. So U = 1/χ − 1/χ₀ = 10.26 − 1.83 = 8.42 eV, which the rounding of the printed numbers leaves uncertain by 0.03.

The energy falls by Nα + χα²/2, so the last cycles' energies give the same quantities by another road: χ₀ = (2 × (-286.5891838) − (-287.7375715) − (-285.4627376)) / 0.2² = 0.54853, and χ = (2 × (-286.5891844) − (-287.7284151) − (-285.4538516)) / 0.2² = 0.09745. From these U = 8.44 eV.

For shifts of ±0.1 eV, χ₀ = (5.715 − 5.606) / 0.2 = 0.54500 and χ = (5.6960 − 5.6766) / 0.2 = 0.09700 electrons per eV. So U = 1/χ − 1/χ₀ = 10.31 − 1.83 = 8.47 eV, which the rounding of the printed numbers leaves uncertain by 0.07.

The energy falls by Nα + χα²/2, so the last cycles' energies give the same quantities by another road: χ₀ = (2 × (-286.5891838) − (-287.1605811) − (-286.0232711)) / 0.1² = 0.54845, and χ = (2 × (-286.5891844) − (-287.1583092) − (-286.0210310)) / 0.1² = 0.09714. From these U = 8.47 eV.

For Hund's J the two spins are counted apart. With the density held they are half the sum and half the difference of the charge and the moment.

| Run | Lowering of ↑ (eV) | Of ↓ (eV) | ↑ electrons | ↓ electrons |
| --- | --- | --- | --- | --- |
| bare | 0.2 | 0.2 | 4.3895 | 1.3815 |
| bare | -0.2 | -0.2 | 4.3530 | 1.2000 |
| bare | 0.2 | -0.2 | 4.3900 | 1.2000 |
| bare | -0.2 | 0.2 | 4.3525 | 1.3815 |
| screened | 0.2 | 0.2 | 4.3878 | 1.3179 |
| screened | -0.2 | -0.2 | 4.3894 | 1.2773 |
| screened | 0.2 | -0.2 | 4.4288 | 1.2368 |
| screened | -0.2 | 0.2 | 4.3399 | 1.3680 |

Half the sum of the two kinds of shift's slopes is the answer to ↑ alone, and half their difference that to ↓ alone. With a row for each spin that answers and a column for each that is shifted, χ₀ = [[0.0925, -0.0012], [0.0000, 0.4538]] and χ = [[0.1091, -0.1131], [-0.1133, 0.2148]]. Then f = χ⁻¹ − χ₀⁻¹ = [[9.40, 10.62], [10.66, 8.07]] eV, and J = (f↑↓ + f↓↑ − f↑↑ − f↓↓) / 4 = 0.95 eV. With no numerical error f↑↓ and f↓↑ would be equal. That formula weighs the two spins equally. Under opposite shifts they really change by a = 0.2222 and b = -0.3280 per eV, and with those weights J = −((f↑↑ − f↓↑)a + (f↑↓ − f↓↓)b) / (2(a − b)) = 1.01 eV. The latter is the one quoted, and moving the printed numbers at random by their rounding moves it by 0.013 eV.

#### Fe (atom 34), in a cell of 72 atoms

The cell is the primitive one repeated 2×1×1, which puts the shifted atom's nearest image 10.92 Å away, and the k-mesh is 2×2×2. The shifted atom is made a species of its own, so these outputs number the ions anew, with it as ion 1. Of the other Fe, ion 72 lies 5.77 Å from it.

The main lines of the ground state's input and its cycles, both from its last start if it needed several, the shell's occupation matrix for each spin, and the charges and moments:

```
ENCUT = 500
LASPH = True
LMAXMIX = 6
EDIFF = 1.44e-06
ISMEAR = 0
SIGMA = 0.03
ISPIN = 2
METAGGA = R2SCAN
LDAU = True
LDAUTYPE = 3
LDAUL = 2 -1 -1 -1 -1 -1 -1 2
LDAUU = 0 0 0 0 0 0 0 0
LDAUJ = 0 0 0 0 0 0 0 0
ISTART = 0
ICHARG = 2
```

```
       N       E                     dE             d eps       ncg     rms          rms(c)
DAV:   1     0.408028945559E+04    0.40803E+04   -0.16390E+05  7158   0.151E+03
DAV:   2     0.811211456034E+02   -0.39992E+04   -0.37971E+04  8002   0.640E+02
DAV:   3    -0.611549597212E+03   -0.69267E+03   -0.64945E+03 11000   0.339E+02
DAV:   4    -0.697112384539E+03   -0.85563E+02   -0.82136E+02 12192   0.182E+02
DAV:   5    -0.710829255690E+03   -0.13717E+02   -0.13280E+02 12192   0.708E+01
DAV:   6    -0.714384237313E+03   -0.35550E+01   -0.34422E+01 12192   0.343E+01    0.937E+01
DAV:   7    -0.610544746275E+03    0.10384E+03   -0.23906E+02 10736   0.146E+02    0.714E+01
DAV:   8    -0.568720356587E+03    0.41824E+02   -0.16357E+02 11264   0.150E+02    0.369E+01
DAV:   9    -0.570252227466E+03   -0.15319E+01   -0.30079E+01 12128   0.297E+01    0.302E+01
DAV:  10    -0.572250203203E+03   -0.19980E+01   -0.22251E+01 11488   0.312E+01    0.158E+01
DAV:  11    -0.573040492562E+03   -0.79029E+00   -0.86157E+00 11448   0.281E+01    0.132E+01
DAV:  12    -0.572712670352E+03    0.32782E+00   -0.18641E+00 11832   0.158E+01    0.813E+00
DAV:  13    -0.573161637393E+03   -0.44897E+00   -0.17398E+00 11584   0.114E+01    0.591E+00
DAV:  14    -0.573060424436E+03    0.10121E+00   -0.62112E-01 11792   0.104E+01    0.291E+00
DAV:  15    -0.573124055334E+03   -0.63631E-01   -0.38528E-01 11408   0.328E+00    0.255E+00
DAV:  16    -0.573153304806E+03   -0.29249E-01   -0.19417E-01 11864   0.260E+00    0.199E+00
DAV:  17    -0.573160568349E+03   -0.72635E-02   -0.85720E-02 11632   0.141E+00    0.178E+00
DAV:  18    -0.573170318683E+03   -0.97503E-02   -0.94832E-02 11416   0.183E+00    0.605E-01
DAV:  19    -0.573176705853E+03   -0.63872E-02   -0.35045E-02 11704   0.831E-01    0.754E-01
DAV:  20    -0.573177335426E+03   -0.62957E-03   -0.13182E-02 11792   0.501E-01    0.748E-01
DAV:  21    -0.573178601383E+03   -0.12660E-02   -0.66960E-03 11736   0.403E-01    0.135E+00
DAV:  22    -0.573178287212E+03    0.31417E-03   -0.52336E-03 11184   0.334E-01    0.118E+00
DAV:  23    -0.573178469113E+03   -0.18190E-03   -0.32035E-03 11144   0.236E-01    0.113E+00
DAV:  24    -0.573178608707E+03   -0.13959E-03   -0.20095E-03 10704   0.143E-01    0.129E+00
DAV:  25    -0.573178742906E+03   -0.13420E-03   -0.13694E-03  9512   0.145E-01    0.139E+00
DAV:  26    -0.573178765774E+03   -0.22868E-04   -0.97971E-04  9936   0.104E-01    0.146E+00
DAV:  27    -0.573178821274E+03   -0.55499E-04   -0.72576E-04 10584   0.117E-01    0.151E+00
DAV:  28    -0.573178875157E+03   -0.53883E-04   -0.57686E-04 10360   0.103E-01    0.164E+00
DAV:  29    -0.573178950161E+03   -0.75004E-04   -0.37035E-04 10144   0.776E-02    0.176E+00
DAV:  30    -0.573178932663E+03    0.17498E-04   -0.25889E-04  9688   0.675E-02    0.178E+00
DAV:  31    -0.573179026604E+03   -0.93941E-04   -0.17841E-04  9672   0.615E-02    0.195E+00
DAV:  32    -0.573179103349E+03   -0.76746E-04   -0.12504E-04  9416   0.439E-02    0.212E+00
DAV:  33    -0.573178985589E+03    0.11776E-03   -0.10792E-04  9328   0.485E-02    0.194E+00
DAV:  34    -0.573178523340E+03    0.46225E-03   -0.13532E-04 10016   0.640E-02    0.134E+00
DAV:  35    -0.573178245194E+03    0.27815E-03   -0.93137E-05 10064   0.482E-02    0.989E-01
DAV:  36    -0.573178080319E+03    0.16488E-03   -0.40416E-05  9816   0.305E-02    0.797E-01
DAV:  37    -0.573177925299E+03    0.15502E-03   -0.24479E-05  8712   0.261E-02    0.605E-01
DAV:  38    -0.573177803380E+03    0.12192E-03   -0.14182E-05  8680   0.215E-02    0.455E-01
DAV:  39    -0.573177646962E+03    0.15642E-03   -0.13913E-05  8472   0.195E-02    0.245E-01
DAV:  40    -0.573177512057E+03    0.13490E-03   -0.11457E-05  7952   0.174E-02    0.648E-02
DAV:  41    -0.573177463857E+03    0.48200E-04   -0.60626E-06  6848   0.177E-02    0.545E-02
DAV:  42    -0.573177472358E+03   -0.85015E-05   -0.31292E-06  6464   0.156E-02    0.359E-02
DAV:  43    -0.573177475385E+03   -0.30265E-05   -0.34144E-06  6560   0.159E-02    0.176E-02
DAV:  44    -0.573177459134E+03    0.16251E-04   -0.37395E-06  6360   0.128E-02    0.749E-03
DAV:  45    -0.573177448892E+03    0.10242E-04   -0.18284E-06  5824   0.133E-02    0.148E-02
DAV:  46    -0.573177450496E+03   -0.16038E-05   -0.13227E-06  5712   0.112E-02    0.847E-03
DAV:  47    -0.573177455548E+03   -0.50516E-05   -0.11019E-06  5712   0.111E-02    0.150E-03
DAV:  48    -0.573177456084E+03   -0.53631E-06   -0.90538E-07  5712   0.983E-03
   1 F= -.57317746E+03 E0= -.57317746E+03  d E =-.787495E-42  mag=     4.0000
```

```
spin component  1
  0.8674 -0.0089 -0.0000 -0.0000  0.0000
 -0.0089  0.8824 -0.0000  0.0000  0.0000
 -0.0000 -0.0000  0.8734  0.0122 -0.0015
 -0.0000  0.0000  0.0122  0.8745  0.0058
  0.0000  0.0000 -0.0015  0.0058  0.8913
spin component  2
  0.3920  0.1018 -0.0000 -0.0000 -0.0000
  0.1018  0.2303 -0.0000  0.0000  0.0000
 -0.0000 -0.0000  0.2602 -0.0800  0.0161
 -0.0000  0.0000 -0.0800  0.2535 -0.0317
 -0.0000  0.0000  0.0161 -0.0317  0.1612
```

```
 total charge
# of ion       s       p       d       f       tot
    1        2.168   6.422   5.660   0.006  14.256
   72        2.168   6.422   5.660   0.006  14.256

 magnetization (x)
# of ion       s       p       d       f       tot
    1        0.017   0.039   3.085  -0.001   3.140
   72        0.017   0.039   3.085  -0.001   3.140
```

The two traces add to 4.3890 + 1.2972 = 5.6862 d electrons. The table of charges is a slightly different projection, and has 5.660. A run with the density held has this input, and a self-consistent one ICHARG = 1 in place of 11:

```
ENCUT = 500
LASPH = True
LMAXMIX = 6
EDIFF = 1.44e-06
ISMEAR = 0
SIGMA = 0.03
ISPIN = 2
METAGGA = R2SCAN
LDAU = True
LDAUTYPE = 3
LDAUL = 2 -1 -1 -1 -1 -1 -1 2
LDAUU = 0.2 0.0 0.0 0.0 0.0 0.0 0.0 0.0
LDAUJ = 0.2 0.0 0.0 0.0 0.0 0.0 0.0 0.0
ISTART = 1
ICHARG = 11
```

With the density held, and LDAUU = 0 and LDAUJ = 0, which should give back the ground state:

```
DAV:   5    -0.573177454373E+03   -0.41306E-07   -0.41098E-07  5568   0.708E-03
DAV:   6    -0.573177454410E+03   -0.36489E-07   -0.36456E-07  5568   0.610E-03
   1 F= -.57317745E+03 E0= -.57317745E+03  d E =-.180473E-37  mag=     4.0000

 total charge
# of ion       s       p       d       f       tot
    1        2.168   6.422   5.660   0.006  14.256
   72        2.168   6.422   5.660   0.006  14.256

 magnetization (x)
# of ion       s       p       d       f       tot
    1        0.017   0.039   3.085  -0.001   3.140
   72        0.017   0.039   3.085  -0.001   3.140
```

With the density held, and LDAUU = 0.2 and LDAUJ = 0.2:

```
DAV:   5    -0.574326701234E+03   -0.46690E-06   -0.46690E-06  5728   0.144E-02
DAV:   6    -0.574326701446E+03   -0.21194E-06   -0.21208E-06  5680   0.109E-02
   1 F= -.57432670E+03 E0= -.57432670E+03  d E =-.571531E-37  mag=     4.0000

 total charge
# of ion       s       p       d       f       tot
    1        2.168   6.421   5.780   0.006  14.375
   72        2.168   6.422   5.651   0.006  14.247

 magnetization (x)
# of ion       s       p       d       f       tot
    1        0.017   0.039   3.000  -0.001   3.056
   72        0.017   0.039   3.094  -0.001   3.149
```

With the density held, and LDAUU = -0.2 and LDAUJ = -0.2:

```
DAV:   5    -0.572051861035E+03   -0.45777E-06   -0.45774E-06  5712   0.142E-02
DAV:   6    -0.572051861217E+03   -0.18286E-06   -0.18255E-06  5624   0.105E-02
   1 F= -.57205186E+03 E0= -.57205186E+03  d E =-.552255E-38  mag=     4.0000

 total charge
# of ion       s       p       d       f       tot
    1        2.168   6.423   5.545   0.006  14.142
   72        2.168   6.422   5.668   0.006  14.264

 magnetization (x)
# of ion       s       p       d       f       tot
    1        0.017   0.038   3.162  -0.001   3.216
   72        0.017   0.039   3.076  -0.001   3.131
```

Self-consistent, with LDAUU = 0.2 and LDAUJ = 0.2:

```
DAV:  12    -0.574316666252E+03   -0.25253E-05   -0.22291E-06  6008   0.113E-02    0.356E-03
DAV:  13    -0.574316667044E+03   -0.79162E-06   -0.10391E-06  5664   0.925E-03
   1 F= -.57431667E+03 E0= -.57431667E+03  d E =-.151349E-33  mag=     4.0000

spin component  1
  0.8671 -0.0089 -0.0000 -0.0000  0.0000
 -0.0089  0.8822 -0.0000  0.0000  0.0000
 -0.0000 -0.0000  0.8731  0.0123 -0.0015
 -0.0000  0.0000  0.0123  0.8743  0.0058
  0.0000  0.0000 -0.0015  0.0058  0.8912
spin component  2
  0.3976  0.1033 -0.0000 -0.0000 -0.0000
  0.1033  0.2336 -0.0000  0.0000  0.0000
 -0.0000 -0.0000  0.2649 -0.0822  0.0166
 -0.0000  0.0000 -0.0822  0.2581 -0.0323
 -0.0000  0.0000  0.0166 -0.0323  0.1637
```

The traces are 4.3879 + 1.3179 = 5.7058.

Self-consistent, with LDAUU = -0.2 and LDAUJ = -0.2:

```
DAV:  13    -0.572042194591E+03    0.17474E-05   -0.96345E-07  5616   0.129E-02    0.136E-03
DAV:  14    -0.572042194769E+03   -0.17793E-06   -0.65960E-07  5568   0.770E-03
   1 F= -.57204219E+03 E0= -.57204219E+03  d E =-.116988E-29  mag=     4.0000

spin component  1
  0.8677 -0.0088 -0.0000 -0.0000  0.0000
 -0.0088  0.8826 -0.0000  0.0000  0.0000
 -0.0000 -0.0000  0.8737  0.0121 -0.0015
 -0.0000  0.0000  0.0121  0.8748  0.0057
  0.0000  0.0000 -0.0015  0.0057  0.8914
spin component  2
  0.3863  0.1001 -0.0000 -0.0000 -0.0000
  0.1001  0.2270 -0.0000  0.0000  0.0000
 -0.0000 -0.0000  0.2555 -0.0778  0.0155
 -0.0000  0.0000 -0.0778  0.2488 -0.0310
 -0.0000  0.0000  0.0155 -0.0310  0.1588
```

The traces are 4.3902 + 1.2764 = 5.6666.

With the density held, and LDAUU = 0.2 and LDAUJ = -0.2:

```
DAV:   5    -0.573807395514E+03   -0.46608E-06   -0.46591E-06  5728   0.142E-02
DAV:   6    -0.573807395700E+03   -0.18549E-06   -0.18587E-06  5608   0.107E-02
   1 F= -.57380740E+03 E0= -.57380740E+03  d E =-.552260E-38  mag=     4.0000

 total charge
# of ion       s       p       d       f       tot
    1        2.168   6.423   5.582   0.006  14.178
   72        2.168   6.422   5.668   0.006  14.264

 magnetization (x)
# of ion       s       p       d       f       tot
    1        0.017   0.038   3.199  -0.001   3.253
   72        0.017   0.039   3.076  -0.001   3.131
```

With the density held, and LDAUU = -0.2 and LDAUJ = 0.2:

```
DAV:   5    -0.572571166754E+03   -0.45851E-06   -0.45873E-06  5712   0.144E-02
DAV:   6    -0.572571166963E+03   -0.20861E-06   -0.20875E-06  5696   0.107E-02
   1 F= -.57257117E+03 E0= -.57257117E+03  d E =-.571526E-37  mag=     4.0000

 total charge
# of ion       s       p       d       f       tot
    1        2.168   6.421   5.743   0.006  14.338
   72        2.168   6.422   5.651   0.006  14.247

 magnetization (x)
# of ion       s       p       d       f       tot
    1        0.017   0.040   2.963  -0.001   3.019
   72        0.017   0.039   3.094  -0.001   3.149
```

Self-consistent, with LDAUU = 0.2 and LDAUJ = -0.2:

```
DAV:   9    -0.573806264223E+03   -0.50568E-05   -0.12229E-05  7688   0.369E-02    0.131E-02
DAV:  10    -0.573806264940E+03   -0.71706E-06   -0.12897E-05  8704   0.302E-02
   1 F= -.57380626E+03 E0= -.57380626E+03  d E =-.159615E-31  mag=     4.0000

spin component  1
  0.8774 -0.0073 -0.0000 -0.0000  0.0000
 -0.0073  0.8899 -0.0000  0.0000  0.0000
 -0.0000 -0.0000  0.8822  0.0102 -0.0013
 -0.0000  0.0000  0.0102  0.8831  0.0047
  0.0000  0.0000 -0.0013  0.0047  0.8970
spin component  2
  0.3738  0.0956 -0.0000 -0.0000 -0.0000
  0.0956  0.2214 -0.0000  0.0000  0.0000
 -0.0000 -0.0000  0.2457 -0.0715  0.0139
 -0.0000  0.0000 -0.0715  0.2392 -0.0295
 -0.0000  0.0000  0.0139 -0.0295  0.1548
```

The traces are 4.4296 + 1.2349 = 5.6645.

Self-consistent, with LDAUU = -0.2 and LDAUJ = 0.2:

```
DAV:  10    -0.572570929615E+03   -0.15656E-05   -0.25603E-05  9536   0.406E-02    0.637E-03
DAV:  11    -0.572570928860E+03    0.75540E-06   -0.22653E-06  6440   0.137E-02
   1 F= -.57257093E+03 E0= -.57257093E+03  d E =-.804497E-34  mag=     4.0000

spin component  1
  0.8550 -0.0110 -0.0000 -0.0000  0.0000
 -0.0110  0.8734 -0.0000  0.0000  0.0000
 -0.0000 -0.0000  0.8625  0.0150 -0.0019
 -0.0000  0.0000  0.0150  0.8639  0.0071
  0.0000  0.0000 -0.0019  0.0071  0.8846
spin component  2
  0.4125  0.1090 -0.0000 -0.0000 -0.0000
  0.1090  0.2400 -0.0000  0.0000  0.0000
 -0.0000 -0.0000  0.2774 -0.0908  0.0189
 -0.0000  0.0000 -0.0908  0.2705 -0.0342
 -0.0000  0.0000  0.0189 -0.0342  0.1685
```

The traces are 4.3394 + 1.3689 = 5.7083.

For shifts of ±0.2 eV, χ₀ = (5.780 − 5.545) / 0.4 = 0.58750 and χ = (5.7058 − 5.6666) / 0.4 = 0.09800 electrons per eV. So U = 1/χ − 1/χ₀ = 10.20 − 1.70 = 8.50 eV, which the rounding of the printed numbers leaves uncertain by 0.03.

The energy falls by Nα + χα²/2, so the last cycles' energies give the same quantities by another road: χ₀ = (2 × (-573.1774544) − (-574.3267014) − (-572.0518612)) / 0.2² = 0.59135, and χ = (2 × (-573.1774561) − (-574.3166670) − (-572.0421948)) / 0.2² = 0.09874. From these U = 8.44 eV.

For Hund's J the two spins are counted apart. With the density held they are half the sum and half the difference of the charge and the moment.

| Run | Lowering of ↑ (eV) | Of ↓ (eV) | ↑ electrons | ↓ electrons |
| --- | --- | --- | --- | --- |
| bare | 0.2 | 0.2 | 4.3900 | 1.3900 |
| bare | -0.2 | -0.2 | 4.3535 | 1.1915 |
| bare | 0.2 | -0.2 | 4.3905 | 1.1915 |
| bare | -0.2 | 0.2 | 4.3530 | 1.3900 |
| screened | 0.2 | 0.2 | 4.3879 | 1.3179 |
| screened | -0.2 | -0.2 | 4.3902 | 1.2764 |
| screened | 0.2 | -0.2 | 4.4296 | 1.2349 |
| screened | -0.2 | 0.2 | 4.3394 | 1.3689 |

Half the sum of the two kinds of shift's slopes is the answer to ↑ alone, and half their difference that to ↓ alone. With a row for each spin that answers and a column for each that is shifted, χ₀ = [[0.0925, -0.0012], [0.0000, 0.4963]] and χ = [[0.1099, -0.1156], [-0.1156, 0.2194]]. Then f = χ⁻¹ − χ₀⁻¹ = [[9.63, 10.74], [10.77, 8.22]] eV, and J = (f↑↓ + f↓↑ − f↑↑ − f↓↓) / 4 = 0.92 eV. With no numerical error f↑↓ and f↓↑ would be equal. That formula weighs the two spins equally. Under opposite shifts they really change by a = 0.2255 and b = -0.3350 per eV, and with those weights J = −((f↑↑ − f↓↑)a + (f↑↓ − f↓↓)b) / (2(a − b)) = 0.98 eV. The latter is the one quoted, and moving the printed numbers at random by their rounding moves it by 0.013 eV.

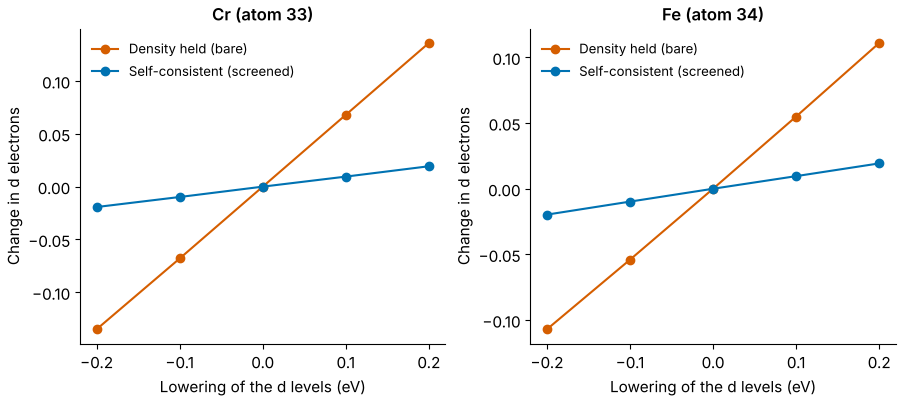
The electrons that one atom's shell gains as its levels are lowered, in the cell of 36 atoms. U is the inverse slope of the screened line less that of the bare one.

#### Results of the linear response

Cr (atom 33) has U = 8.92 eV in the cell of 72 atoms, from the counts. Its errors are 0.03 eV from the printed digits, 0.10 eV from the difference between counts and energies, 0.03 eV from halving the shift (by the energies), 0.04 eV from the change from the smaller cell, or 0.12 eV in quadrature. Its J is 0.95 ± 0.01 eV, with 0.00 from the printed digits, 0.00 from the weighting of the spins, 0.00 from the cell.

Fe (atom 34) has U = 8.50 eV in the cell of 72 atoms, from the counts. Its errors are 0.03 eV from the printed digits, 0.07 eV from the difference between counts and energies, 0.03 eV from halving the shift (by the energies), 0.08 eV from the change from the smaller cell, or 0.11 eV in quadrature. Its J is 0.98 ± 0.07 eV, with 0.01 from the printed digits, 0.07 from the weighting of the spins, 0.03 from the cell.

### The U that is adopted

All of this crystal's polymorphs share one U for each element, so that their results can be compared. It was fixed on polymorph F1, and is rounded to 0.1 eV. Each of Cr and Fe takes the U that matches HSE06's moment, since a d shell's sharing of electrons with its neighbours sets bond lengths and magnetic couplings.

| Element | U (eV) | Fixed by |
| --- | --- | --- |
| Cr | 2.0 | HSE06's moment |
| Fe | 2.2 | HSE06's moment |

```
```

### Limits

In the scan Cr's moment starts opposed to Fe's, since parallel starts ended higher in energy, and in the responses the two start parallel. That need not be the lowest spin order, so gaps in another order or on another k-mesh will differ. There is no spin–orbit coupling, and the atoms are held where r²SCAN+rVV10 put them. The runs leave out rVV10. A U belongs to the projectors on which it acts, here those of VASP's Cr_sv_GW, Fe_sv_GW, and doesn't carry over to another code or another PAW file. A matched U is a fit to HSE06, and the linear response's is a curvature of r²SCAN's energy, so the two need not agree, and neither's error covers their difference. The scan gives the same U to every open shell, so its gaps answer to those shells together.

## Elastic constants of Li18ScAlCrGa2FeP12, polymorph F1

The elastic tensor says how hard the crystal is to deform in each way, and so whether it is mechanically stable, how stiff a polycrystal or a film of it would be, and how fast sound travels in it. It is found here by straining the cell a little, relaxing the atoms and reading the stress.

The values are for this polymorph's structure F1-1.

### The set-up

The calculations are in VASP, with the projector augmented-wave method, plane waves up to 600 eV and r²SCAN+rVV10 with a Hubbard U of 2 eV on Cr's d shell (fitted to HSE06's moment) and 2.2 eV on Fe's d shell (fitted to HSE06's moment). The cell has 36 atoms, and its k-mesh is 4×2×2, centred on Γ. There is no spin–orbit coupling. Every distorted cell keeps that mesh and the same Fourier grids, of which the finer is 150×288×288, so that the errors of the grids cancel between cells. VASP calculates one fixed geometry at a time, which is called a point, and a quasi-Newton optimiser outside it moves the atoms between points, with a first guess at the curvatures that it corrects as it goes. The U comes from a separate calculation on this compound, and is held fixed as the cell is strained. No error bar here covers its uncertainty. The spins were started parallel, and some ended opposed. The cell's moment is 2.00 μB, and the moments within the atoms' spheres are -2.59 μB on Cr and 3.54 μB on Fe.

The U and these settings move the minimum a little, so the cell was relaxed again, from where an earlier relaxation had ended, and then the atoms alone. The points' volumes were 589.68, 601.55, 597.77, 598.09, 598.26, 598.24, 598.24, 598.24, 598.24, 598.24, 598.24, 598.24 and 598.24 Å³. The second is a deliberate change, which tests the stress against the energy. A soft crystal's stress depends strongly on where its atoms sit, so the limit on forces is 3 meV/Å, or 6 after eight points. VASP's input for the last of these points was:

```
ENCUT = 600
PREC = Normal
LASPH = True
GGA_COMPAT = False
LMAXMIX = 6
LREAL = False
ISIF = 2
ALGO = Normal
EDIFF = 1.8e-06
NELM = 100
NELMIN = 14
NBANDS = 127
ISMEAR = 0
SIGMA = 0.03
NGXF = 150
NGYF = 288
NGZF = 288
NGX = 36
NGY = 72
NGZ = 72
AMIX = 0.2
AMIX_MAG = 0.6
BMIX_MAG = 0.3
AMIN = 0.03
ISPIN = 2
MAGMOM = 0.0 0.0 0.0 0.0 0.0 0.0 0.0 0.0 0.0 0.0 0.0 0.0 0.0 0.0 0.0 0.0 0.0 0.0 0.0 0.0 0.0 0.0 0.0 0.0 0.0 0.0 0.0 0.0 0.0 0.0 0.0 0.0 0.497 2.905 0.0 0.0
LDAU = True
LDAUTYPE = 2
LDAUL = -1 -1 -1 -1 2 2 -1
LDAUU = 0.0 0.0 0.0 0.0 2.0 2.2 0.0
LDAUJ = 0 0 0 0 0 0 0
METAGGA = R2SCAN
LUSE_VDW = True
IVDW_NL = 2
BPARAM = 11.95
CPARAM = 0.0093
```

At the first point the electrons settled in these cycles, whose columns are the step, the energy in eV, its change, the change of the band energy, the number of evaluations, and the residuals of the orbitals and of the density:

```
DAV:   1     0.261985689211E+04    0.26199E+04   -0.87086E+04  5312   0.177E+03
DAV:   2     0.143872086214E+03   -0.24760E+04   -0.23496E+04  7048   0.832E+02
DAV:   3    -0.301543575190E+03   -0.44542E+03   -0.42728E+03  9016   0.382E+02
DAV:   4    -0.343485951317E+03   -0.41942E+02   -0.40796E+02  9040   0.123E+02
DAV:   5    -0.347386533997E+03   -0.39006E+01   -0.37868E+01  8816   0.374E+01
DAV:   6    -0.348038126903E+03   -0.65159E+00   -0.63585E+00  9088   0.160E+01    0.635E+01
DAV:   7    -0.293678875535E+03    0.54359E+02   -0.24782E+02  7896   0.150E+02    0.489E+01
DAV:   8    -0.274649744574E+03    0.19029E+02   -0.86930E+01  8640   0.143E+02    0.262E+01
DAV:   9    -0.275903576702E+03   -0.12538E+01   -0.14462E+01  8464   0.265E+01    0.224E+01
DAV:  10    -0.277045232498E+03   -0.11417E+01   -0.10763E+01  8440   0.430E+01    0.118E+01
DAV:  11    -0.277752479941E+03   -0.70725E+00   -0.34718E+00  8296   0.129E+01    0.773E+00
DAV:  12    -0.278060371247E+03   -0.30789E+00   -0.14384E+00  8744   0.165E+01    0.359E+00
DAV:  13    -0.278092408110E+03   -0.32037E-01   -0.62044E-01  8688   0.793E+00    0.272E+00
DAV:  14    -0.278147186270E+03   -0.54778E-01   -0.18939E-01  8288   0.357E+00    0.282E+00
DAV:  15    -0.278142725081E+03    0.44612E-02   -0.34419E-02  8696   0.996E-01    0.317E+00
DAV:  16    -0.278188653679E+03   -0.45929E-01   -0.14647E-01  7760   0.334E+00    0.229E+00
DAV:  17    -0.278208952713E+03   -0.20299E-01   -0.10751E-01  8856   0.223E+00    0.186E+00
DAV:  18    -0.278214026413E+03   -0.50737E-02   -0.17943E-02  8792   0.822E-01    0.169E+00
DAV:  19    -0.278216054709E+03   -0.20283E-02   -0.60395E-03  8816   0.478E-01    0.166E+00
DAV:  20    -0.278216230207E+03   -0.17550E-03   -0.13599E-03  7888   0.167E-01    0.185E+00
DAV:  21    -0.278218123575E+03   -0.18934E-02   -0.47880E-03  8048   0.668E-01    0.141E+00
DAV:  22    -0.278218568492E+03   -0.44492E-03   -0.13218E-03  8624   0.253E-01    0.120E+00
DAV:  23    -0.278218559545E+03    0.89472E-05   -0.73987E-04  8072   0.191E-01    0.950E-01
DAV:  24    -0.278218643719E+03   -0.84174E-04   -0.44666E-04  8392   0.142E-01    0.638E-01
DAV:  25    -0.278218703173E+03   -0.59454E-04   -0.26345E-04  8232   0.127E-01    0.436E-01
DAV:  26    -0.278218721107E+03   -0.17934E-04   -0.23646E-04  7872   0.111E-01    0.227E-01
DAV:  27    -0.278218746763E+03   -0.25656E-04   -0.10321E-04  7744   0.673E-02    0.136E-01
DAV:  28    -0.278218721133E+03    0.25630E-04   -0.94169E-05  7536   0.603E-02    0.235E-02
DAV:  29    -0.278218696709E+03    0.24424E-04   -0.34501E-05  7464   0.437E-02    0.518E-02
DAV:  30    -0.278218714326E+03   -0.17617E-04   -0.38644E-06  5048   0.212E-02    0.305E-02
DAV:  31    -0.278218710601E+03    0.37249E-05   -0.18230E-06  4568   0.209E-02    0.299E-02
DAV:  32    -0.278218716943E+03   -0.63421E-05   -0.11736E-06  4408   0.169E-02    0.241E-02
DAV:  33    -0.278218722825E+03   -0.58822E-05   -0.80230E-07  4464   0.151E-02    0.135E-02
DAV:  34    -0.278218724745E+03   -0.19192E-05   -0.68313E-07  4384   0.117E-02    0.101E-02
DAV:  35    -0.278218725494E+03   -0.74992E-06   -0.51168E-07  4448   0.118E-02
```

For each point the next listing has VASP's last cycle, its energy in eV and its stress, and then the largest force. The stress is in kbar, in the order xx, yy, zz, xy, yz, zx, and is positive in compression. Below, stresses are multiplied by −0.1, to be in GPa and positive in tension, and are put in the order xx, yy, zz, yz, xz, xy.

```
point 1
DAV:  35    -0.278218725494E+03   -0.74992E-06   -0.51168E-07  4448   0.118E-02
   1 F= -.27821873E+03 E0= -.27821873E+03  d E =-.160917E-11  mag=     2.0000
  in kB       5.50728     3.34136    10.41784     0.00000    -0.00000    -3.47383
  largest force 737.5 meV/Å
point 2
DAV:  15    -0.278232000517E+03    0.15863E-05   -0.67983E-07  4192   0.167E-02
   1 F= -.27823200E+03 E0= -.27823200E+03  d E =-.356567E-17  mag=     2.0000
  in kB      -4.16242    -6.14842     0.87005     0.00000     0.00000    -3.49147
  largest force 727.5 meV/Å
point 3
DAV:  13    -0.278337121561E+03   -0.32422E-06   -0.56549E-06  5032   0.180E-02
   1 F= -.27833712E+03 E0= -.27833712E+03  d E =-.112052E-20  mag=     2.0000
  in kB      -4.04355    -4.05083    -4.23992     0.00000     0.00000     0.15725
  largest force 101.6 meV/Å
point 4
DAV:   7    -0.278339707316E+03   -0.12004E-05   -0.13697E-05  6864   0.441E-02
   1 F= -.27833971E+03 E0= -.27833971E+03  d E =-.629994E-15  mag=     2.0000
  in kB      -3.89896    -3.88239    -3.80463     0.00000     0.00000     0.00701
  largest force 27.6 meV/Å
point 5
DAV:   9    -0.278340282924E+03   -0.95406E-06   -0.23439E-06  3848   0.173E-02
   1 F= -.27834028E+03 E0= -.27834028E+03  d E =-.308383E-13  mag=     2.0000
  in kB      -3.99399    -3.98470    -3.92501     0.00000     0.00000    -0.05234
  largest force 22.4 meV/Å
point 6
DAV:   7    -0.278340499489E+03   -0.13432E-05   -0.19936E-06  4120   0.209E-02
   1 F= -.27834050E+03 E0= -.27834050E+03  d E =-.227487E-13  mag=     2.0000
  in kB      -4.04452    -4.01795    -4.04714     0.00000     0.00000     0.01224
  largest force 10.7 meV/Å
point 7
DAV:   5    -0.278340505856E+03   -0.57759E-06   -0.58943E-07  3088   0.131E-02
   1 F= -.27834051E+03 E0= -.27834051E+03  d E =-.108174E-12  mag=     2.0000
  in kB      -3.99804    -3.98118    -4.02995     0.00000    -0.00000     0.01070
  largest force 10.9 meV/Å
point 8
DAV:   5    -0.278340535760E+03    0.49557E-06   -0.13172E-05  6512   0.354E-02
   1 F= -.27834054E+03 E0= -.27834054E+03  d E =-.579051E-12  mag=     2.0000
  in kB      -3.96512    -3.94936    -3.98380     0.00000    -0.00000     0.01380
  largest force 16.8 meV/Å
point 9
DAV:   7    -0.278340575202E+03   -0.15746E-05   -0.12285E-06  3104   0.184E-02
   1 F= -.27834058E+03 E0= -.27834058E+03  d E =-.726825E-12  mag=     2.0000
  in kB      -3.95750    -3.95800    -4.00892     0.00000    -0.00000     0.00846
  largest force 5.3 meV/Å
point 10
DAV:   6    -0.278340553158E+03    0.11103E-05   -0.14082E-06  3488   0.206E-02
   1 F= -.27834055E+03 E0= -.27834055E+03  d E =-.817738E-12  mag=     2.0000
  in kB      -3.99585    -3.99709    -4.05106     0.00000    -0.00000     0.00429
  largest force 8.7 meV/Å
point 11
DAV:  14    -0.278340573851E+03   -0.75324E-07   -0.16312E-07  2680   0.600E-03
   1 F= -.27834057E+03 E0= -.27834057E+03  d E =-.109063E-11  mag=     2.0000
  in kB      -3.97591    -3.97208    -4.02428     0.00000    -0.00000     0.01087
  largest force 3.0 meV/Å
point 12
DAV:  14    -0.278340581986E+03   -0.10759E-06   -0.16198E-07  2736   0.680E-03
   1 F= -.27834058E+03 E0= -.27834058E+03  d E =-.135153E-11  mag=     2.0000
  in kB      -3.96855    -3.96010    -4.01475     0.00000    -0.00000     0.01079
  largest force 2.7 meV/Å
point 13
DAV:  14    -0.278340581905E+03   -0.83674E-10   -0.21158E-08  2736   0.271E-03
   1 F= -.27834058E+03 E0= -.27834058E+03  d E =-.141152E-11  mag=     2.0000
  in kB      -3.97194    -3.96348    -4.01682     0.00000    -0.00000     0.01059
  largest force 2.5 meV/Å
```

The last point's cell, and its atoms' positions in Å and forces in eV/Å, follow. The atoms are in the order 18 Li, 1 Al, 12 P, 1 Sc, 1 Cr, 1 Fe and 2 Ga.

```
  volume of cell :      598.24
      direct lattice vectors                 reciprocal lattice vectors
    -2.589899440  0.000000000  5.229045461     0.000742092 -0.000000000  0.191607044
     6.511489892 -8.801930111 -0.025218921     0.076934923 -0.056805723  0.038105179
     6.511489892  8.801930111 -0.025218921     0.076934923  0.056805723  0.038105179

 POSITION                                       TOTAL-FORCE (eV/Angst)
 -----------------------------------------------------------------------------------
      5.21654      1.95961      2.58930        -0.000000     -0.001035     -0.000000
      6.51149      1.94426     -0.02522         0.000000     -0.000385     -0.000000
      1.24451     -0.93962      3.91015        -0.000170     -0.000218      0.000442
      9.09953      1.99421      1.26893         0.000020     -0.000302      0.002490
      1.38912     -3.89867      3.93914         0.001255     -0.000717      0.000411
      2.73022     -3.87178      1.34162        -0.000132     -0.000168      0.000338
      5.21654     -3.86344      2.58930        -0.000000     -0.000117     -0.000000
      6.51149     -3.85258     -0.02522         0.000000      0.000016     -0.000000
      7.78453      1.99618      3.82313        -0.000267      0.000495      0.000836
      9.04396     -3.89867      1.23947        -0.001255     -0.000717     -0.000411
      7.85956     -0.90502      3.90927        -0.000065      0.000046     -0.000066
      9.18857     -0.93962      1.26846         0.000170     -0.000218     -0.000442
      5.21654      7.90986      2.58930        -0.000000      0.000134     -0.000000
      6.51149      7.91559     -0.02522         0.000000      0.000421     -0.000000
      7.70286     -3.87178      3.83699         0.000132     -0.000168     -0.000338
      2.57352     -0.90502      1.26934         0.000065      0.000046      0.000066
      1.33355      1.99421      3.90968        -0.000020     -0.000302     -0.002490
      2.64855      1.99618      1.35547         0.000267      0.000495     -0.000836
      6.51149     -0.94486     -0.02522        -0.000000     -0.000032     -0.000000
      7.10138      0.39103      1.86940        -0.000168     -0.000033      0.000163
      5.86972      3.52832      4.47756        -0.000206     -0.000232      0.000293
      4.64350     -2.26944      0.67613         0.000168     -0.000123      0.000044
      3.37593     -5.47590      3.31254        -0.001456      0.001032      0.000859
      7.05715     -5.47590      1.86607         0.001456      0.001032     -0.000859
      5.78958     -2.26944      4.50248        -0.000168     -0.000123     -0.000044
     11.18800      0.70722      0.64304        -0.000030     -0.000543     -0.001534
      3.32271      6.32409      3.20618        -0.000032      0.000109      0.000340
      7.11037      6.32409      1.97243         0.000032      0.000109     -0.000340
     -0.75492      0.70722      4.53557         0.000030     -0.000543      0.001534
      4.56336      3.52832      0.70105         0.000206     -0.000232     -0.000293
      3.33170      0.39103      3.30921         0.000168     -0.000033     -0.000163
      6.51149      4.92968     -0.02522         0.000000      0.000780      0.000000
      6.51149     -6.78341     -0.02522        -0.000000      0.001325      0.000000
      5.21654     -6.79097      2.58930         0.000000     -0.000169     -0.000000
      5.21654      4.92617      2.58930        -0.000000     -0.000766     -0.000000
      5.21654     -0.93625      2.58930         0.000000      0.001135      0.000000
 -----------------------------------------------------------------------------------
    total drift:                               -0.000001     -0.060243     -0.000003
```

This is the unstrained structure of polymorph F1. Reduced by its symmetry, with the conventional cell in Å and degrees and one atom of each site, it is:

```
C2; a 13.023, b 17.604, c 5.835, α 90.0, β 116.6, γ 90.0
Li 2b 0.500 0.111 0.500
Li 2a 0.500 0.110 0.000
Li 4c 0.245 0.947 0.750
Li 4c 0.748 0.113 0.250
Li 4c 0.257 0.779 0.756
Li 4c 0.261 0.780 0.259
Li 2b 0.500 0.781 0.500
Li 2a 0.500 0.781 0.000
Li 4c 0.745 0.113 0.738
Li 4c 0.754 0.949 0.755
Li 2b 0.500 0.449 0.500
Li 2a 0.500 0.450 0.000
Sc 2a 0.500 0.280 0.000
Al 2a 0.500 0.946 0.000
Cr 2a 0.500 0.615 0.000
Ga 2b 0.500 0.280 0.500
Ga 2b 0.500 0.947 0.500
Fe 2b 0.500 0.614 0.500
P 4c 0.618 0.022 0.363
P 4c 0.622 0.200 0.862
P 4c 0.383 0.871 0.133
P 4c 0.386 0.689 0.637
P 4c 0.885 0.040 0.132
P 4c 0.378 0.359 0.617
Li has 4 P at 2.52–2.66 Å; Sc has 4 P at 2.51 Å; Al has 4 P at 2.39 Å; Cr has 4 P at 2.36 Å; Ga has 4 P at 2.40–2.44 Å; Fe has 4 P at 2.37–2.38 Å.
```

Tensors and directions refer to the frame that has x along a and y along b. In it the conventional cell's vectors, in Å, are:

```
a = 13.0230 0.0000 -0.0504
b = 0.0000 17.6039 0.0000
c = -2.5899 0.0000 5.2290
```

### The strained cells

Hooke's law in Voigt's notation is σ = C ε, where the indices 1 to 6 stand for xx, yy, zz, yz, xz and xy, and a shear is the engineering strain, twice the tensor's entry. The symmetry of this cell leaves 13 independent constants. Each strain gives six stresses, and 4 strains fix them all. Each is taken with both signs, and half the difference of the two stresses is used, which cancels the stress at rest and the term of second order. In each run the first point has the atoms carried along by the strain, and the later ones relax them at a fixed cell. The last geometry is calculated again, from its own orbitals, since the stress settles later than the energy. The forces' change between such repeats is their noise, and can take them a little over the limit.

Strain 1 is ε₁ = 1%.

```
point 1
DAV:  33    -0.278318896826E+03   -0.38344E-06   -0.35471E-06  4976   0.145E-02
   1 F= -.27831890E+03 E0= -.27831890E+03  d E =-.580283E-16  mag=     2.0000
  in kB     -15.37225    -7.03165    -6.32307     0.00000    -0.00000     0.66249
  largest force 82.6 meV/Å
point 2
DAV:  14    -0.278323158345E+03    0.63228E-08   -0.64736E-07  4120   0.131E-02
   1 F= -.27832316E+03 E0= -.27832316E+03  d E =-.170715E-13  mag=     2.0000
  in kB     -12.58801    -5.76932    -6.14220     0.00000    -0.00000    -0.09079
  largest force 62.2 meV/Å
point 3
DAV:  12    -0.278323702744E+03    0.10710E-05   -0.68049E-07  3496   0.124E-02
   1 F= -.27832370E+03 E0= -.27832370E+03  d E =-.456557E-12  mag=     2.0000
  in kB     -12.99645    -6.04357    -6.36179     0.00000    -0.00000    -0.04827
  largest force 27.8 meV/Å
point 4
DAV:   7    -0.278323866982E+03   -0.16668E-05   -0.16588E-06  4000   0.184E-02
   1 F= -.27832387E+03 E0= -.27832387E+03  d E =-.375899E-11  mag=     2.0000
  in kB     -13.15534    -6.06038    -6.24260     0.00000    -0.00000     0.03115
  largest force 8.8 meV/Å
point 5
DAV:  14    -0.278323872067E+03   -0.32438E-06   -0.23914E-07  3000   0.813E-03
   1 F= -.27832387E+03 E0= -.27832387E+03  d E =-.194117E-67  mag=     2.0000
  in kB     -13.15564    -6.07398    -6.24250     0.00000    -0.00000     0.06134
  largest force 9.8 meV/Å
point 6
DAV:  14    -0.278323939915E+03    0.41462E-07   -0.25194E-07  2744   0.882E-03
   1 F= -.27832394E+03 E0= -.27832394E+03  d E =-.666664E-68  mag=     2.0000
  in kB     -13.08874    -6.06494    -6.29019     0.00000    -0.00000     0.01644
  largest force 5.5 meV/Å
point 7
DAV:  14    -0.278323942001E+03   -0.93016E-07   -0.14692E-07  2736   0.596E-03
   1 F= -.27832394E+03 E0= -.27832394E+03  d E =-.965554E-68  mag=     2.0000
  in kB     -13.13126    -6.08696    -6.28816     0.00000    -0.00000     0.02149
  largest force 6.8 meV/Å
point 8
DAV:  14    -0.278323941643E+03   -0.61660E-07   -0.12601E-07  2712   0.568E-03
   1 F= -.27832394E+03 E0= -.27832394E+03  d E =-.687776E-68  mag=     2.0000
  in kB     -13.11653    -6.06875    -6.27448     0.00000    -0.00000     0.02696
  largest force 2.7 meV/Å
point 9
DAV:  14    -0.278323942204E+03   -0.20507E-07   -0.23634E-08  2736   0.283E-03
   1 F= -.27832394E+03 E0= -.27832394E+03  d E =-.680462E-68  mag=     2.0000
  in kB     -13.12192    -6.07465    -6.27981     0.00000    -0.00000     0.02684
  largest force 1.0 meV/Å
```

The last point's cell, positions and forces are:

```
  volume of cell :      604.22
      direct lattice vectors                 reciprocal lattice vectors
    -2.615798400  0.000000000  5.229045500     0.000734744 -0.000000000  0.191607042
     6.576604800 -8.801930100 -0.025218900     0.076173191 -0.056805723  0.038105178
     6.576604800  8.801930100 -0.025218900     0.076173191  0.056805723  0.038105178

 POSITION                                       TOTAL-FORCE (eV/Angst)
 -----------------------------------------------------------------------------------
      5.26871      1.95825      2.58930         0.000000      0.000276      0.000000
      6.57660      1.94020     -0.02522         0.000000     -0.000035     -0.000000
      1.26904     -0.93879      3.90308         0.000058      0.000248     -0.000362
      9.19504      1.99171      1.26774        -0.000136     -0.000349      0.000476
      1.39926     -3.90317      3.93885        -0.000349     -0.000190      0.000356
      2.74856     -3.86383      1.33666        -0.000095      0.000298      0.000022
      5.26871     -3.86568      2.58930         0.000000     -0.000251     -0.000000
      6.57660     -3.85360     -0.02522         0.000000     -0.000012     -0.000000
      7.86295      2.00165      3.82319        -0.000030      0.000334      0.000730
      9.13815     -3.90317      1.23976         0.000349     -0.000190     -0.000356
      7.93144     -0.90631      3.91517        -0.000640     -0.000039      0.000715
      9.26837     -0.93879      1.27553        -0.000058      0.000248      0.000362
      5.26871      7.90988      2.58930         0.000000     -0.000212     -0.000000
      6.57660      7.91830     -0.02522         0.000000      0.000714      0.000000
      7.78885     -3.86383      3.84195         0.000095      0.000298     -0.000022
      2.60597     -0.90631      1.26343         0.000640     -0.000039     -0.000715
      1.34237      1.99171      3.91087         0.000136     -0.000349     -0.000476
      2.67446      2.00165      1.35542         0.000030      0.000334     -0.000730
      6.57660     -0.94864     -0.02522         0.000000      0.000144      0.000000
      7.16431      0.38730      1.87244        -0.000078     -0.000112      0.000117
      5.92354      3.53142      4.47894        -0.000091      0.000359      0.000079
      4.69689     -2.26849      0.67328        -0.000095      0.000139      0.000165
      3.41322     -5.47839      3.30980        -0.000092     -0.000092      0.000130
      7.12419     -5.47839      1.86880         0.000092     -0.000092     -0.000130
      5.84052     -2.26849      4.50533         0.000095      0.000139     -0.000165
     11.30416      0.71035      0.64200         0.000346      0.000407     -0.000141
      3.36393      6.32313      3.20660        -0.000137      0.000049     -0.000001
      7.17349      6.32313      1.97200         0.000137      0.000049      0.000001
     -0.76675      0.71035      4.53661        -0.000346      0.000407      0.000141
      4.61387      3.53142      0.69967         0.000091      0.000359     -0.000079
      3.37310      0.38730      3.30617         0.000078     -0.000112     -0.000117
      6.57660      4.92423     -0.02522         0.000000     -0.000757     -0.000000
      6.57660     -6.78712     -0.02522        -0.000000     -0.000482     -0.000000
      5.26871     -6.78689      2.58930         0.000000     -0.000911     -0.000000
      5.26871      4.92914      2.58930         0.000000      0.000135      0.000000
      5.26871     -0.93632      2.58930        -0.000000     -0.000713     -0.000000
 -----------------------------------------------------------------------------------
    total drift:                               -0.000001     -0.006913     -0.000002
```

Strain 1 reversed is ε₁ = −1%.

```
point 1
DAV:  30    -0.278318796335E+03   -0.44035E-06   -0.15119E-05  6176   0.286E-02
   1 F= -.27831880E+03 E0= -.27831880E+03  d E =-.204086E-48  mag=     2.0000
  in kB       7.94265    -0.74270    -1.67771     0.00000     0.00000    -0.87218
  largest force 87.0 meV/Å
point 2
DAV:   8    -0.278321976065E+03   -0.13748E-05   -0.73552E-06  5448   0.336E-02
   1 F= -.27832198E+03 E0= -.27832198E+03  d E =-.229780E-44  mag=     2.0000
  in kB       5.15526    -2.03472    -1.84417     0.00000     0.00000    -0.03366
  largest force 49.3 meV/Å
point 3
DAV:   7    -0.278322483599E+03    0.10091E-05   -0.23925E-06  4808   0.272E-02
   1 F= -.27832248E+03 E0= -.27832248E+03  d E =-.124408E-37  mag=     2.0000
  in kB       5.71252    -1.60959    -1.46577     0.00000     0.00000    -0.09616
  largest force 18.4 meV/Å
point 4
DAV:   7    -0.278322611524E+03   -0.13411E-05   -0.21065E-06  4496   0.225E-02
   1 F= -.27832261E+03 E0= -.27832261E+03  d E =-.258800E-32  mag=     2.0000
  in kB       5.72932    -1.71013    -1.65156     0.00000     0.00000    -0.15770
  largest force 6.6 meV/Å
point 5
DAV:  14    -0.278322604539E+03    0.21359E-07   -0.20550E-07  3232   0.814E-03
   1 F= -.27832260E+03 E0= -.27832260E+03  d E =-.980666E-24  mag=     2.0000
  in kB       5.73766    -1.69273    -1.64450     0.00000     0.00000    -0.15644
  largest force 9.2 meV/Å
point 6
DAV:  14    -0.278322618867E+03    0.41688E-07   -0.20613E-07  3048   0.779E-03
   1 F= -.27832262E+03 E0= -.27832262E+03  d E =-.779628E-20  mag=     2.0000
  in kB       5.69396    -1.70118    -1.62165     0.00000     0.00000    -0.13294
  largest force 3.9 meV/Å
point 7
DAV:  14    -0.278322623295E+03   -0.74157E-07   -0.11946E-07  2784   0.599E-03
   1 F= -.27832262E+03 E0= -.27832262E+03  d E =-.366749E-18  mag=     2.0000
  in kB       5.71162    -1.69124    -1.61458     0.00000     0.00000    -0.13710
  largest force 4.4 meV/Å
point 8
DAV:  14    -0.278322623497E+03    0.30170E-07   -0.92113E-08  2736   0.507E-03
   1 F= -.27832262E+03 E0= -.27832262E+03  d E =-.165803E-17  mag=     2.0000
  in kB       5.70425    -1.70402    -1.63349     0.00000     0.00000    -0.14054
  largest force 3.0 meV/Å
point 9
DAV:  14    -0.278322622214E+03    0.14534E-07   -0.77684E-08  2720   0.495E-03
   1 F= -.27832262E+03 E0= -.27832262E+03  d E =-.270665E-17  mag=     2.0000
  in kB       5.70655    -1.70011    -1.62583     0.00000     0.00000    -0.13978
  largest force 3.2 meV/Å
point 10
DAV:  14    -0.278322622054E+03   -0.76398E-10   -0.15946E-08  2720   0.213E-03
   1 F= -.27832262E+03 E0= -.27832262E+03  d E =-.296736E-17  mag=     2.0000
  in kB       5.70629    -1.69999    -1.62629     0.00000     0.00000    -0.13973
  largest force 1.5 meV/Å
```

The last point's cell, positions and forces are:

```
  volume of cell :      592.26
      direct lattice vectors                 reciprocal lattice vectors
    -2.564000400 -0.000000000  5.229045500     0.000749587  0.000000000  0.191607042
     6.446375000 -8.801930100 -0.025218900     0.077712043 -0.056805723  0.038105178
     6.446375000  8.801930100 -0.025218900     0.077712043  0.056805723  0.038105178

 POSITION                                       TOTAL-FORCE (eV/Angst)
 -----------------------------------------------------------------------------------
      5.16437      1.95903      2.58930        -0.000000      0.000977     -0.000000
      6.44638      1.94418     -0.02522        -0.000000      0.000337     -0.000000
      1.22604     -0.93938      3.91217         0.000898      0.000069     -0.000087
      9.00335      2.00013      1.26928         0.000458      0.000053      0.000675
      1.37868     -3.89213      3.94023        -0.000156     -0.000307      0.000192
      2.70436     -3.87639      1.34258        -0.000090     -0.000081     -0.000027
      5.16437     -3.86154      2.58930        -0.000000     -0.000505      0.000000
      6.44638     -3.85297     -0.02522        -0.000000      0.000122      0.000000
      7.70540      1.99040      3.82386        -0.000539     -0.000179     -0.000219
      8.95007     -3.89213      1.23837         0.000156     -0.000307     -0.000192
      7.79071     -0.90095      3.90707        -0.000748     -0.000041     -0.000395
      9.10271     -0.93938      1.26644        -0.000898      0.000069      0.000087
      5.16437      7.91086      2.58930         0.000000      0.000420     -0.000000
      6.44638      7.91275     -0.02522        -0.000000     -0.000184      0.000000
      7.62439     -3.87639      3.83603         0.000090     -0.000081      0.000027
      2.53804     -0.90095      1.27154         0.000748     -0.000041      0.000395
      1.32540      2.00013      3.90933        -0.000458      0.000053     -0.000675
      2.62335      1.99040      1.35475         0.000539     -0.000179      0.000219
      6.44638     -0.94299     -0.02522         0.000000      0.000084      0.000000
      7.03722      0.39311      1.86718         0.000068      0.000226     -0.000030
      5.81515      3.52381      4.47572         0.000130     -0.000195      0.000025
      4.58943     -2.27139      0.67812        -0.000209     -0.000159      0.000048
      3.33801     -5.47337      3.31488         0.000608     -0.000613     -0.000039
      6.99074     -5.47337      1.86372        -0.000608     -0.000613      0.000039
      5.73932     -2.27139      4.50048         0.000209     -0.000159     -0.000048
     11.07160      0.70389      0.64395         0.000158      0.000486      0.000888
      3.28274      6.32437      3.20615        -0.000240      0.000063      0.000018
      7.04601      6.32437      1.97246         0.000240      0.000063     -0.000018
     -0.74286      0.70389      4.53466        -0.000158      0.000486     -0.000888
      4.51360      3.52381      0.70289        -0.000130     -0.000195     -0.000025
      3.29153      0.39311      3.31142        -0.000068      0.000226      0.000030
      6.44638      4.93395     -0.02522        -0.000000     -0.000109      0.000000
      6.44638     -6.77928     -0.02522         0.000000     -0.000917      0.000000
      5.16437     -6.79538      2.58930        -0.000000     -0.001481      0.000000
      5.16437      4.92120      2.58930        -0.000000      0.001377     -0.000000
      5.16437     -0.93915      2.58930        -0.000000      0.001232     -0.000000
 -----------------------------------------------------------------------------------
    total drift:                               -0.000001      0.001859     -0.000003
```

Strain 2 is ε₂ = 1%.

```
point 1
DAV:  36    -0.278319955937E+03    0.50590E-07   -0.28411E-06  4640   0.176E-02
   1 F= -.27831996E+03 E0= -.27831996E+03  d E =-.758790E-15  mag=     2.0000
  in kB      -7.05294   -14.44504    -6.89291     0.00000    -0.00000    -0.10622
  largest force 69.3 meV/Å
point 2
DAV:  10    -0.278322039294E+03    0.56792E-07   -0.93437E-07  4208   0.162E-02
   1 F= -.27832204E+03 E0= -.27832204E+03  d E =-.148734E-13  mag=     2.0000
  in kB      -5.78229   -13.09975    -5.67058     0.00000    -0.00000    -0.08300
  largest force 50.2 meV/Å
point 3
DAV:   7    -0.278322388196E+03   -0.42473E-07   -0.40078E-06  4824   0.339E-02
   1 F= -.27832239E+03 E0= -.27832239E+03  d E =-.100633E-13  mag=     2.0000
  in kB      -6.13086   -13.44060    -6.07014     0.00000    -0.00000    -0.07331
  largest force 16.8 meV/Å
point 4
DAV:   7    -0.278322347655E+03   -0.34819E-06   -0.11203E-06  3880   0.177E-02
   1 F= -.27832235E+03 E0= -.27832235E+03  d E =-.225654E-13  mag=     2.0000
  in kB      -6.18805   -13.48582    -6.03771     0.00000    -0.00000    -0.07722
  largest force 10.6 meV/Å
point 5
DAV:  14    -0.278322446150E+03   -0.23420E-06   -0.24933E-07  3168   0.913E-03
   1 F= -.27832245E+03 E0= -.27832245E+03  d E =-.138451E-12  mag=     2.0000
  in kB      -6.12369   -13.46125    -6.02306     0.00000    -0.00000    -0.08455
  largest force 7.7 meV/Å
point 6
DAV:  14    -0.278322496005E+03    0.56651E-07   -0.18295E-07  2912   0.671E-03
   1 F= -.27832250E+03 E0= -.27832250E+03  d E =-.439779E-12  mag=     2.0000
  in kB      -6.08232   -13.40299    -5.98712     0.00000    -0.00000    -0.09177
  largest force 5.9 meV/Å
point 7
DAV:  14    -0.278322486287E+03    0.15022E-06   -0.16918E-07  2736   0.698E-03
   1 F= -.27832249E+03 E0= -.27832249E+03  d E =-.840258E-12  mag=     2.0000
  in kB      -6.11832   -13.42415    -5.98276     0.00000    -0.00000    -0.07763
  largest force 6.1 meV/Å
point 8
DAV:  14    -0.278322482621E+03   -0.18823E-07   -0.13692E-07  2728   0.619E-03
   1 F= -.27832248E+03 E0= -.27832248E+03  d E =-.167704E-11  mag=     2.0000
  in kB      -6.12415   -13.44014    -6.01051     0.00000    -0.00000    -0.08624
  largest force 3.9 meV/Å
point 9
DAV:  14    -0.278322485965E+03   -0.41775E-07   -0.12882E-07  2704   0.583E-03
   1 F= -.27832249E+03 E0= -.27832249E+03  d E =-.488534E-11  mag=     2.0000
  in kB      -6.10257   -13.42210    -5.99646     0.00000    -0.00000    -0.08797
  largest force 3.4 meV/Å
point 10
DAV:  14    -0.278322486151E+03   -0.15902E-07   -0.21496E-08  2728   0.275E-03
   1 F= -.27832249E+03 E0= -.27832249E+03  d E =-.649042E-11  mag=     2.0000
  in kB      -6.10905   -13.42813    -6.00168     0.00000    -0.00000    -0.08780
  largest force 2.2 meV/Å
```

The last point's cell, positions and forces are:

```
  volume of cell :      604.22
      direct lattice vectors                 reciprocal lattice vectors
    -2.589899400  0.000000000  5.229045500     0.000742091 -0.000000000  0.191607042
     6.511489900 -8.889949400 -0.025218900     0.076934922 -0.056243290  0.038105178
     6.511489900  8.889949400 -0.025218900     0.076934922  0.056243290  0.038105178

 POSITION                                       TOTAL-FORCE (eV/Angst)
 -----------------------------------------------------------------------------------
      5.21654      1.97865      2.58930         0.000000     -0.001504     -0.000000
      6.51149      1.96271     -0.02522        -0.000000     -0.000054     -0.000000
      1.24582     -0.95171      3.90891         0.000202     -0.000347      0.000159
      9.10213      2.01371      1.26858        -0.000327     -0.000664      0.000605
      1.38701     -3.93802      3.93805         0.001005     -0.000420     -0.000766
      2.73101     -3.91100      1.34146         0.000022      0.000001      0.000209
      5.21654     -3.90131      2.58930         0.000000      0.001473      0.000000
      6.51149     -3.88876     -0.02522         0.000000      0.000416      0.000000
      7.78408      2.01739      3.82398         0.000377     -0.000185      0.000192
      9.04607     -3.93802      1.24055        -0.001005     -0.000420      0.000766
      7.85776     -0.91624      3.90674         0.001014      0.001034     -0.000481
      9.18726     -0.95171      1.26970        -0.000202     -0.000347     -0.000159
      5.21654      7.98904      2.58930        -0.000000     -0.000266     -0.000000
      6.51149      7.99388     -0.02522        -0.000000     -0.000054     -0.000000
      7.70207     -3.91100      3.83715        -0.000022      0.000001     -0.000209
      2.57532     -0.91624      1.27187        -0.001014      0.001034      0.000481
      1.33095      2.01371      3.91003         0.000327     -0.000664     -0.000605
      2.64900      2.01739      1.35463        -0.000377     -0.000185     -0.000192
      6.51149     -0.95344     -0.02522         0.000000     -0.000093     -0.000000
      7.09957      0.39072      1.86833        -0.000408     -0.000683     -0.000196
      5.86725      3.56879      4.47603        -0.000385      0.000594     -0.000095
      4.64571     -2.28702      0.67731         0.000077      0.000538      0.000050
      3.37841     -5.53323      3.31343        -0.000672      0.000569      0.000243
      7.05467     -5.53323      1.86518         0.000672      0.000569     -0.000243
      5.78737     -2.28702      4.50130        -0.000077      0.000538     -0.000050
     11.19082      0.71769      0.64423        -0.000514     -0.000766     -0.000795
      3.32497      6.38294      3.20743         0.000372     -0.000593      0.000105
      7.10811      6.38294      1.97118        -0.000372     -0.000593     -0.000105
     -0.75774      0.71769      4.53438         0.000514     -0.000766      0.000795
      4.56583      3.56879      0.70258         0.000385      0.000594      0.000095
      3.33351      0.39072      3.31027         0.000408     -0.000683      0.000196
      6.51149      4.97920     -0.02522        -0.000000     -0.000324     -0.000000
      6.51149     -6.85044     -0.02522        -0.000000      0.002168      0.000000
      5.21654     -6.85846      2.58930         0.000000      0.001751      0.000000
      5.21654      4.97636      2.58930         0.000000     -0.001065     -0.000000
      5.21654     -0.94486      2.58930         0.000000     -0.000605     -0.000000
 -----------------------------------------------------------------------------------
    total drift:                               -0.000001     -0.118452     -0.000002
```

Strain 2 reversed is ε₂ = −1%.

```
point 1
DAV:  32    -0.278320697084E+03    0.17306E-05   -0.11602E-06  4440   0.148E-02
   1 F= -.27832070E+03 E0= -.27832070E+03  d E =-.589139E-26  mag=     2.0000
  in kB      -0.66712     6.80780    -0.89096     0.00000     0.00000     0.13773
  largest force 70.2 meV/Å
point 2
DAV:   7    -0.278321776358E+03    0.18483E-06   -0.75528E-06  5384   0.548E-02
   1 F= -.27832178E+03 E0= -.27832178E+03  d E =-.249186E-23  mag=     2.0000
  in kB      -2.10579     5.33231    -2.29191     0.00000     0.00000     0.08376
  largest force 39.5 meV/Å
point 3
DAV:   7    -0.278322059091E+03   -0.13950E-05   -0.13663E-06  4368   0.233E-02
   1 F= -.27832206E+03 E0= -.27832206E+03  d E =-.145211E-20  mag=     2.0000
  in kB      -1.68674     5.73947    -1.88329     0.00000     0.00000     0.04436
  largest force 16.9 meV/Å
point 4
DAV:   8    -0.278322251792E+03   -0.41493E-06   -0.68196E-07  3936   0.140E-02
   1 F= -.27832225E+03 E0= -.27832225E+03  d E =-.991396E-19  mag=     2.0000
  in kB      -1.63627     5.77447    -1.86156     0.00000     0.00000     0.05923
  largest force 8.7 meV/Å
point 5
DAV:  14    -0.278322251275E+03    0.20391E-07   -0.20665E-07  3176   0.798E-03
   1 F= -.27832225E+03 E0= -.27832225E+03  d E =-.329903E-17  mag=     2.0000
  in kB      -1.68352     5.73696    -1.90757     0.00000     0.00000     0.05143
  largest force 6.1 meV/Å
point 6
DAV:  14    -0.278322251212E+03   -0.53395E-07   -0.16062E-07  3072   0.719E-03
   1 F= -.27832225E+03 E0= -.27832225E+03  d E =-.926709E-17  mag=     2.0000
  in kB      -1.71701     5.71355    -1.91416     0.00000     0.00000     0.05987
  largest force 5.4 meV/Å
point 7
DAV:  14    -0.278322257798E+03   -0.17008E-07   -0.14709E-07  2744   0.622E-03
   1 F= -.27832226E+03 E0= -.27832226E+03  d E =-.211872E-16  mag=     2.0000
  in kB      -1.69114     5.72680    -1.90866     0.00000     0.00000     0.05232
  largest force 4.6 meV/Å
point 8
DAV:  14    -0.278322261928E+03   -0.28598E-07   -0.14622E-07  2712   0.632E-03
   1 F= -.27832226E+03 E0= -.27832226E+03  d E =-.240686E-16  mag=     2.0000
  in kB      -1.69306     5.73100    -1.90244     0.00000     0.00000     0.05698
  largest force 5.5 meV/Å
point 9
DAV:  14    -0.278322259009E+03   -0.42732E-07   -0.15205E-07  2728   0.679E-03
   1 F= -.27832226E+03 E0= -.27832226E+03  d E =-.268540E-16  mag=     2.0000
  in kB      -1.70068     5.72920    -1.89980     0.00000     0.00000     0.06097
  largest force 6.0 meV/Å
point 10
DAV:  14    -0.278322259196E+03    0.81454E-08   -0.23483E-08  2736   0.293E-03
   1 F= -.27832226E+03 E0= -.27832226E+03  d E =-.296133E-16  mag=     2.0000
  in kB      -1.70176     5.72675    -1.90195     0.00000     0.00000     0.06075
  largest force 3.6 meV/Å
```

The last point's cell, positions and forces are:

```
  volume of cell :      592.26
      direct lattice vectors                 reciprocal lattice vectors
    -2.589899400  0.000000000  5.229045500     0.000742091 -0.000000000  0.191607042
     6.511489900 -8.713910800 -0.025218900     0.076934922 -0.057379518  0.038105178
     6.511489900  8.713910800 -0.025218900     0.076934922  0.057379518  0.038105178

 POSITION                                       TOTAL-FORCE (eV/Angst)
 -----------------------------------------------------------------------------------
      5.21654      1.93845      2.58930        -0.000000     -0.000083     -0.000000
      6.51149      1.92181     -0.02522        -0.000000      0.000473      0.000000
      1.24111     -0.92421      3.91100        -0.000052      0.000733      0.000176
      9.09688      1.97697      1.26916         0.000610      0.000105     -0.001476
      1.39087     -3.85938      3.94079        -0.000527      0.001317      0.000976
      2.72720     -3.83170      1.34141        -0.000372      0.000552     -0.000047
      5.21654     -3.82330      2.58930         0.000000     -0.000873     -0.000000
      6.51149     -3.81349     -0.02522         0.000000     -0.000869     -0.000000
      7.78550      1.97532      3.82294        -0.000406      0.000067     -0.000376
      9.04221     -3.85938      1.23782         0.000527      0.001317     -0.000976
      7.86245     -0.89609      3.91067        -0.000247     -0.000009     -0.000851
      9.19197     -0.92421      1.26761         0.000052      0.000733     -0.000176
      5.21654      7.82292      2.58930        -0.000000     -0.000044     -0.000000
      6.51149      7.83685     -0.02522         0.000000     -0.000464     -0.000000
      7.70588     -3.83170      3.83720         0.000372      0.000552      0.000047
      2.57063     -0.89609      1.26794         0.000247     -0.000009      0.000851
      1.33620      1.97697      3.90944        -0.000610      0.000105      0.001476
      2.64758      1.97532      1.35566         0.000406      0.000067      0.000376
      6.51149     -0.93601     -0.02522        -0.000000      0.000009      0.000000
      7.10362      0.39110      1.87082         0.000556      0.000886      0.000235
      5.87189      3.48717      4.47903         0.000592     -0.000885      0.000154
      4.64080     -2.25063      0.67466        -0.000198     -0.000847     -0.000143
      3.37339     -5.41724      3.31189         0.001693     -0.001095     -0.001437
      7.05969     -5.41724      1.86672        -0.001693     -0.001095      0.001437
      5.79228     -2.25063      4.50395         0.000198     -0.000847      0.000143
     11.18589      0.69666      0.64178         0.000505      0.001079      0.002081
      3.32037      6.26397      3.20479        -0.000489      0.000828     -0.000245
      7.11271      6.26397      1.97382         0.000489      0.000828      0.000245
     -0.75281      0.69666      4.53683        -0.000505      0.001079     -0.002081
      4.56119      3.48717      0.69958        -0.000592     -0.000885     -0.000154
      3.32946      0.39110      3.30779        -0.000556      0.000886     -0.000235
      6.51149      4.87929     -0.02522         0.000000     -0.000127     -0.000000
      6.51149     -6.71506     -0.02522         0.000000     -0.003562     -0.000000
      5.21654     -6.72355      2.58930         0.000000     -0.001595     -0.000000
      5.21654      4.87421      2.58930         0.000000      0.001014      0.000000
      5.21654     -0.92690      2.58930        -0.000000      0.000658      0.000000
 -----------------------------------------------------------------------------------
    total drift:                               -0.000001     -0.024943     -0.000003
```

Strain 3 is ε₃ = 1%, ε₄ = 1.5%.

```
point 1
DAV:  32    -0.278295871994E+03   -0.84161E-07   -0.11118E-05  6968   0.232E-02
   1 F= -.27829587E+03 E0= -.27829587E+03  d E =-.135412E-25  mag=     1.9999
  in kB      -6.59387    -7.06227   -16.36095    -0.06481    -7.46812    -0.06672
  largest force 159.5 meV/Å
point 2
DAV:  13    -0.278304611768E+03   -0.13276E-05   -0.32703E-06  6408   0.162E-02
   1 F= -.27830461E+03 E0= -.27830461E+03  d E =-.116130E-15  mag=     2.0000
  in kB      -6.02276    -5.47004   -13.67204     0.14588    -4.99881     0.85786
  largest force 97.2 meV/Å
point 3
DAV:   8    -0.278305293632E+03    0.81600E-07   -0.71281E-06  7152   0.226E-02
   1 F= -.27830529E+03 E0= -.27830529E+03  d E =-.308126E-13  mag=     2.0000
  in kB      -6.33465    -5.95992   -14.32514     0.01272    -5.18629     0.74713
  largest force 40.5 meV/Å
point 4
DAV:   9    -0.278305823003E+03   -0.87402E-06   -0.13320E-06  4992   0.179E-02
   1 F= -.27830582E+03 E0= -.27830582E+03  d E =-.954553E-11  mag=     2.0000
  in kB      -6.10536    -5.85824   -14.35998    -0.02980    -5.50267     0.61106
  largest force 22.2 meV/Å
point 5
DAV:  14    -0.278305930109E+03   -0.29856E-06   -0.35617E-07  4176   0.103E-02
   1 F= -.27830593E+03 E0= -.27830593E+03  d E =-.206747E-23  mag=     2.0000
  in kB      -6.14033    -5.82534   -14.24004     0.00861    -5.38891     0.66894
  largest force 9.7 meV/Å
point 6
DAV:  14    -0.278305963908E+03   -0.78104E-07   -0.35462E-07  3792   0.106E-02
   1 F= -.27830596E+03 E0= -.27830596E+03  d E =-.342625E-22  mag=     2.0000
  in kB      -6.11098    -5.81582   -14.24210     0.01057    -5.34334     0.67039
  largest force 4.0 meV/Å
point 7
DAV:  14    -0.278305969147E+03    0.32443E-07   -0.16767E-07  3648   0.679E-03
   1 F= -.27830597E+03 E0= -.27830597E+03  d E =-.161037E-21  mag=     2.0000
  in kB      -6.12342    -5.83866   -14.26971     0.00442    -5.36213     0.66628
  largest force 5.2 meV/Å
point 8
DAV:  14    -0.278305971730E+03   -0.35223E-07   -0.20558E-07  3648   0.771E-03
   1 F= -.27830597E+03 E0= -.27830597E+03  d E =-.443162E-21  mag=     2.0000
  in kB      -6.10220    -5.82318   -14.25913     0.00314    -5.37263     0.66128
  largest force 5.7 meV/Å
point 9
DAV:  14    -0.278305974792E+03   -0.49087E-07   -0.15874E-07  3632   0.691E-03
   1 F= -.27830597E+03 E0= -.27830597E+03  d E =-.760160E-21  mag=     2.0000
  in kB      -6.09952    -5.81789   -14.24951     0.00728    -5.36621     0.66658
  largest force 5.2 meV/Å
point 10
DAV:  14    -0.278305975075E+03   -0.82800E-08   -0.27530E-08  3648   0.304E-03
   1 F= -.27830598E+03 E0= -.27830598E+03  d E =-.101111E-20  mag=     2.0000
  in kB      -6.10372    -5.82201   -14.25337     0.00734    -5.36574     0.66656
  largest force 3.0 meV/Å
```

The last point's cell, positions and forces are:

```
  volume of cell :      604.19
      direct lattice vectors                 reciprocal lattice vectors
    -2.589899400  0.039217800  5.281336000     0.000742091 -0.001422904  0.189720507
     6.511489900 -8.802119200 -0.091485600     0.076934923 -0.057091862  0.038151848
     6.511489900  8.801741000  0.040543400     0.076934922  0.056525911  0.037308152

 POSITION                                       TOTAL-FORCE (eV/Angst)
 -----------------------------------------------------------------------------------
      5.22296      1.97940      2.62634        -0.000678      0.000359      0.000428
      3.92133      1.97725      5.25666        -0.000849      0.000161      0.000371
      1.24582     -0.91881      3.93923         0.000493      0.000480      0.000459
      9.09666      2.00955      1.30117        -0.000010     -0.000520      0.000086
      1.38786     -3.87288      3.94605        -0.000020     -0.000230      0.000444
      2.73243     -3.86598      1.32421        -0.000676     -0.001001      0.000211
      5.21943     -3.84169      2.59648         0.000380     -0.000149      0.000587
      3.91656     -3.81266      5.22636        -0.000988     -0.000172     -0.000127
      7.78516      2.01955      3.87914        -0.000054      0.000513      0.000198
      9.04386     -3.88558      1.22635        -0.000349     -0.000190      0.000266
      7.86054     -0.87952      3.93011         0.000302      0.000142      0.000388
      9.19135     -0.93086      1.26503         0.000736     -0.000198      0.000086
      5.22566      7.93116      2.68655         0.000129     -0.000227     -0.000444
      3.90806      7.95991      5.31296         0.000184     -0.000165     -0.000166
      7.71076     -3.83809      3.85296         0.000197      0.000683     -0.000174
      2.57081     -0.89134      1.28561        -0.000872     -0.000401     -0.001055
      1.33326      2.02672      3.96415         0.000414      0.000309     -0.000767
      2.64780      2.00663      1.37920         0.000425     -0.000616     -0.000346
      6.51488     -0.94372     -0.02905         0.000094      0.000042      0.000292
      7.09963      0.39757      1.87637        -0.000112     -0.000464     -0.000350
      5.86576      3.55581      4.54380        -0.000358     -0.000201      0.000159
      4.64283     -2.25862      0.68001         0.000101      0.000185      0.000621
      3.37577     -5.45152      3.30549        -0.000365      0.000588     -0.000162
      7.05393     -5.46542      1.83825         0.000366      0.000796      0.000676
      5.78735     -2.23405      4.53169        -0.000316     -0.000011      0.000038
     11.18752      0.71928      0.66819        -0.000850     -0.000635     -0.000430
      3.32360      6.34486      3.28142        -0.000050     -0.000193     -0.000330
      7.10906      6.33334      2.02810        -0.000160     -0.000541     -0.000371
     -0.75714      0.74255      4.58957         0.000513     -0.000539      0.000819
      4.56631      3.54187      0.74162        -0.000270      0.000000      0.000442
      3.33319      0.41444      3.34355         0.000227     -0.000151      0.000044
      6.52254      4.93381      0.01569         0.001090      0.000070      0.000830
      6.51809     -6.77711     -0.06744         0.000768     -0.000444     -0.002841
      5.20963     -6.77438      2.56206         0.000582      0.002644     -0.000436
      5.21121      4.94179      2.64675         0.000454     -0.000036     -0.000020
      5.21096     -0.91927      2.60427        -0.000477      0.000109      0.000576
 -----------------------------------------------------------------------------------
    total drift:                                0.035779     -0.039274      0.007069
```

Strain 3 reversed is ε₃ = −1%, ε₄ = −1.5%.

```
point 1
DAV:  35    -0.278294294950E+03    0.16285E-05   -0.45445E-06  6840   0.154E-02
   1 F= -.27829429E+03 E0= -.27829429E+03  d E =-.170218E-39  mag=     2.0000
  in kB      -1.42147    -0.61559     9.18841     0.21168     8.26995     0.31264
  largest force 182.5 meV/Å
point 2
DAV:  11    -0.278304104239E+03    0.61211E-06   -0.60794E-06  6144   0.254E-02
   1 F= -.27830410E+03 E0= -.27830410E+03  d E =-.103099E-33  mag=     2.0000
  in kB      -1.52635    -1.88226     6.57446    -0.03393     5.50755    -0.71682
  largest force 72.8 meV/Å
point 3
DAV:   9    -0.278304957569E+03   -0.15139E-05   -0.19610E-06  5288   0.226E-02
   1 F= -.27830496E+03 E0= -.27830496E+03  d E =-.278583E-30  mag=     2.0000
  in kB      -1.38864    -1.73772     6.87562     0.02055     5.59088    -0.63299
  largest force 19.3 meV/Å
point 4
DAV:   8    -0.278305166882E+03   -0.73799E-06   -0.12279E-06  4760   0.193E-02
   1 F= -.27830517E+03 E0= -.27830517E+03  d E =-.870366E-29  mag=     2.0000
  in kB      -1.37997    -1.73361     6.90435     0.04753     5.75078    -0.59248
  largest force 15.0 meV/Å
point 5
DAV:  14    -0.278305228859E+03   -0.10829E-06   -0.38433E-07  4136   0.109E-02
   1 F= -.27830523E+03 E0= -.27830523E+03  d E =-.126787E-27  mag=     2.0000
  in kB      -1.37466    -1.74957     6.85315     0.05962     5.72348    -0.60420
  largest force 8.7 meV/Å
point 6
DAV:  14    -0.278305249546E+03    0.32684E-07   -0.19551E-07  3848   0.787E-03
   1 F= -.27830525E+03 E0= -.27830525E+03  d E =-.919512E-27  mag=     2.0000
  in kB      -1.34902    -1.76205     6.81427     0.05757     5.66983    -0.64128
  largest force 8.5 meV/Å
point 7
DAV:  14    -0.278305265679E+03   -0.31359E-07   -0.23369E-07  3640   0.805E-03
   1 F= -.27830527E+03 E0= -.27830527E+03  d E =-.142530E-26  mag=     2.0000
  in kB      -1.32293    -1.74034     6.83058     0.05961     5.66867    -0.64056
  largest force 3.9 meV/Å
point 8
DAV:  14    -0.278305271914E+03   -0.54028E-07   -0.18495E-07  3608   0.690E-03
   1 F= -.27830527E+03 E0= -.27830527E+03  d E =-.146074E-26  mag=     2.0000
  in kB      -1.34712    -1.75428     6.82432     0.06313     5.69019    -0.63273
  largest force 6.4 meV/Å
point 9
DAV:  14    -0.278305274731E+03    0.21366E-07   -0.21083E-07  3600   0.769E-03
   1 F= -.27830527E+03 E0= -.27830527E+03  d E =-.119164E-26  mag=     2.0000
  in kB      -1.34627    -1.76044     6.80942     0.06482     5.70059    -0.64207
  largest force 6.0 meV/Å
point 10
DAV:  14    -0.278305274613E+03    0.69558E-08   -0.33886E-08  3640   0.335E-03
   1 F= -.27830527E+03 E0= -.27830527E+03  d E =-.124379E-26  mag=     2.0000
  in kB      -1.34473    -1.75938     6.81016     0.06408     5.70063    -0.64265
  largest force 4.5 meV/Å
```

The last point's cell, positions and forces are:

```
  volume of cell :      592.23
      direct lattice vectors                 reciprocal lattice vectors
    -2.589899400 -0.039217800  5.176755000     0.000742091  0.001451652  0.193553466
     6.511489900 -8.801741000  0.041047800     0.076934922 -0.056520258  0.038061896
     6.511489900  8.802119200 -0.090981200     0.076934923  0.057097643  0.038922637

 POSITION                                       TOTAL-FORCE (eV/Angst)
 -----------------------------------------------------------------------------------
      5.21255      1.93764      2.55026        -0.000098     -0.000174     -0.000440
      6.51069      1.94184     -0.02459         0.000195     -0.000264     -0.000093
      1.24990     -0.95477      3.88046         0.000763      0.002194     -0.000094
      9.10262      1.97850      1.23233         0.001132      0.001771     -0.001559
      1.38799     -3.93082      3.92999        -0.000211     -0.000206     -0.000569
      2.71487     -3.87004      1.36777         0.000443      0.000396      0.000098
      5.20821     -3.89114      2.57891        -0.000418     -0.000098      0.000243
      6.51555     -3.85073      0.00901        -0.000473     -0.000221      0.000286
      7.78512      1.97143      3.76954         0.000020     -0.000554     -0.000529
      9.04400     -3.91309      1.25197         0.001124      0.000716     -0.000299
      7.85881     -0.93818      3.87858         0.000409     -0.000380     -0.000811
      9.18842     -0.94512      1.27136        -0.000151     -0.000037      0.000206
      5.20968      7.89231      2.49209         0.000099     -0.000611      0.000041
      6.52283      7.91616     -0.07940        -0.000627      0.000192      0.000171
      7.70276     -3.89990      3.82073        -0.000862     -0.001519      0.000815
      2.57344     -0.91877      1.25695        -0.000205      0.000386      0.000939
      1.33401      1.96142      3.85413        -0.000365     -0.000446     -0.000429
      2.65452      1.99334      1.33322         0.000353     -0.000413     -0.000152
      3.91793     -0.98843      5.15439        -0.000053     -0.000089     -0.000041
      7.10312      0.38124      1.86110         0.000304      0.000422      0.000095
      5.87194      3.49961      4.41184         0.000202     -0.000215     -0.000344
      4.64184     -2.28029      0.67222        -0.000355     -0.000062     -0.000526
      3.37393     -5.50125      3.31964         0.001831     -0.001466      0.000293
      7.06081     -5.48642      1.89377        -0.001731     -0.000732      0.002179
      5.79163     -2.30755      4.47241         0.000037     -0.000211      0.000084
     11.18892      0.69632      0.61839         0.000539     -0.000190     -0.001006
      3.32386      6.30461      3.13009        -0.000212      0.000046      0.000256
      7.10951      6.31606      1.91671         0.000398     -0.000110      0.000429
     -0.75188      0.67326      4.48406        -0.000285      0.001568     -0.002530
      4.56191      3.51552      0.66078        -0.000150     -0.000539     -0.000298
      3.33195      0.36712      3.27419         0.000181     -0.000046     -0.000017
      3.91013      4.88630      5.10959        -0.000040      0.000620     -0.000523
      3.91537     -6.82785      5.19400        -0.003491     -0.001718      0.001606
      5.22341     -6.80754      2.61777         0.001492      0.002156      0.003644
      5.22263      4.91073      2.53258         0.000419     -0.000555      0.000115
      5.22249     -0.95573      2.57414        -0.000213      0.000387     -0.001238
 -----------------------------------------------------------------------------------
    total drift:                               -0.007356     -0.024876      0.008154
```

Strain 4 is ε₅ = 1.5%, ε₆ = 1.5%.

```
point 1
DAV:  35    -0.278298626432E+03   -0.13531E-05   -0.94314E-07  5896   0.135E-02
   1 F= -.27829863E+03 E0= -.27829863E+03  d E =-.181903E-23  mag=     2.0000
  in kB      -2.55482    -3.96052    -4.14751    -8.20944    -0.03447    -7.02103
  largest force 182.6 meV/Å
point 2
DAV:  12    -0.278307749726E+03   -0.15598E-05   -0.38226E-06  6336   0.174E-02
   1 F= -.27830775E+03 E0= -.27830775E+03  d E =-.698831E-18  mag=     2.0000
  in kB      -3.85586    -3.94719    -2.78555    -5.29617     0.08215    -5.87867
  largest force 55.1 meV/Å
point 3
DAV:   8    -0.278308384078E+03   -0.45855E-06   -0.31512E-06  5928   0.224E-02
   1 F= -.27830838E+03 E0= -.27830838E+03  d E =-.500387E-16  mag=     2.0000
  in kB      -3.81451    -4.03310    -3.00336    -5.53643    -0.01042    -5.98682
  largest force 20.4 meV/Å
point 4
DAV:   6    -0.278308512134E+03   -0.80161E-06   -0.83022E-06  7712   0.372E-02
   1 F= -.27830851E+03 E0= -.27830851E+03  d E =-.141985E-15  mag=     2.0000
  in kB      -3.70816    -3.99244    -3.01378    -5.72054    -0.02933    -6.03390
  largest force 20.7 meV/Å
point 5
DAV:  14    -0.278308584792E+03   -0.22438E-06   -0.25040E-07  4184   0.791E-03
   1 F= -.27830858E+03 E0= -.27830858E+03  d E =-.181803E-15  mag=     2.0000
  in kB      -3.70736    -4.00232    -3.03842    -5.67535    -0.04118    -6.04075
  largest force 7.9 meV/Å
point 6
DAV:  14    -0.278308598929E+03    0.18084E-06   -0.29056E-07  3960   0.899E-03
   1 F= -.27830860E+03 E0= -.27830860E+03  d E =-.170846E-15  mag=     2.0000
  in kB      -3.76033    -4.01257    -3.01214    -5.60620    -0.03055    -6.01419
  largest force 7.0 meV/Å
point 7
DAV:  14    -0.278308617076E+03   -0.12913E-06   -0.16668E-07  3648   0.690E-03
   1 F= -.27830862E+03 E0= -.27830862E+03  d E =-.167848E-15  mag=     2.0000
  in kB      -3.74132    -3.99456    -3.00931    -5.62569    -0.03728    -6.01516
  largest force 4.4 meV/Å
point 8
DAV:  14    -0.278308618311E+03   -0.11559E-06   -0.23237E-07  3624   0.801E-03
   1 F= -.27830862E+03 E0= -.27830862E+03  d E =-.174237E-15  mag=     2.0000
  in kB      -3.71407    -3.97951    -3.00392    -5.64341    -0.04011    -6.02585
  largest force 5.0 meV/Å
point 9
DAV:  14    -0.278308623122E+03    0.49673E-07   -0.14661E-07  3632   0.660E-03
   1 F= -.27830862E+03 E0= -.27830862E+03  d E =-.170120E-15  mag=     2.0000
  in kB      -3.73664    -3.99859    -3.01581    -5.63394    -0.04045    -6.02129
  largest force 3.2 meV/Å
point 10
DAV:  14    -0.278308622770E+03    0.84292E-08   -0.25181E-08  3600   0.289E-03
   1 F= -.27830862E+03 E0= -.27830862E+03  d E =-.170749E-15  mag=     2.0000
  in kB      -3.73316    -3.99434    -3.01185    -5.63335    -0.03982    -6.02106
  largest force 1.5 meV/Å
```

The last point's cell, positions and forces are:

```
  volume of cell :      598.17
      direct lattice vectors                 reciprocal lattice vectors
    -2.550681600 -0.019424200  5.209621300    -0.000695041  0.000005213  0.191612253
     6.445286300 -8.753093900  0.023617300     0.077083849 -0.057383851  0.037527050
     6.577315200  8.850766300  0.023617300     0.076231667  0.056233985  0.037533440

 POSITION                                       TOTAL-FORCE (eV/Angst)
 -----------------------------------------------------------------------------------
      5.24728      1.99927      2.63582         0.000487     -0.000207     -0.000317
      3.97740      1.97272      5.23197        -0.000165     -0.000221     -0.000595
      1.26664     -0.93441      3.92273        -0.000235      0.000195     -0.000666
      9.12226      2.06888      1.34000        -0.000056      0.000066      0.000191
      1.38647     -3.88847      3.95021         0.000033     -0.000034     -0.000189
      2.70510     -3.84692      1.35288         0.000134      0.000192     -0.000067
      5.20273     -3.82524      2.62579        -0.000088      0.000005     -0.000098
      3.93582     -3.82491      5.22567         0.000506      0.000562      0.000495
      7.83468      2.04602      3.88068         0.000375     -0.000166      0.001082
      9.01976     -3.82045      1.30895         0.000487      0.000180     -0.000343
      7.88118     -0.85128      3.96688         0.000510     -0.000132      0.000381
      9.19397     -0.87669      1.33011        -0.000289      0.000188      0.000837
      5.28706      7.95274      2.63392        -0.000089      0.000036      0.000563
      4.03385      7.94794      5.22754        -0.000396      0.000279      0.000269
      7.71190     -3.82102      3.88808        -0.000060     -0.000017      0.000201
      2.56264     -0.87267      1.30672        -0.000275      0.000141     -0.000668
      1.37410      2.00707      3.91919        -0.000120     -0.000535     -0.000518
      2.68156      2.01566      1.37053         0.000005      0.000226     -0.000287
      6.49914     -0.89524      0.02699        -0.000026      0.000122      0.000050
      7.11428      0.43734      1.91901        -0.000129     -0.000053      0.000007
      5.93456      3.56669      4.51761        -0.000047     -0.000016     -0.000111
      4.63224     -2.22944      0.71660        -0.000105      0.000304      0.000150
      3.35429     -5.44697      3.33966        -0.000471      0.000560      0.000212
      7.02846     -5.42769      1.91335         0.000250      0.000050     -0.000422
      5.81259     -2.23525      4.53948         0.000157     -0.000133      0.000091
     11.20449      0.79469      0.72972         0.000347     -0.000126     -0.000170
      3.38895      6.35464      3.23374        -0.000155      0.000305      0.000037
      7.16873      6.37100      2.02362        -0.000209     -0.000135     -0.000118
     -0.70697      0.69791      4.52835         0.000744     -0.000324     -0.000442
      4.60302      3.56549      0.74039         0.000163     -0.000052     -0.000239
      3.35194      0.42286      3.34389         0.000249      0.000195      0.000018
      6.54122      4.98574      0.02572        -0.000687     -0.000625      0.000649
      3.90515     -6.74809      5.23293        -0.001212      0.000008      0.000947
      5.19259     -6.75701      2.62521         0.000384     -0.000230      0.000311
      5.27565      4.96015      2.63047         0.000026      0.000011     -0.000203
      5.23093     -0.90114      2.62861        -0.000042     -0.000623     -0.001037
 -----------------------------------------------------------------------------------
    total drift:                               -0.030107      0.000086     -0.019698
```

Strain 4 reversed is ε₅ = −1.5%, ε₆ = −1.5%.

```
point 1
DAV:  32    -0.278298373131E+03    0.92655E-06   -0.50960E-06  6832   0.181E-02
   1 F= -.27829837E+03 E0= -.27829837E+03  d E =-.190541E-40  mag=     2.0000
  in kB      -5.01946    -3.81253    -3.75285     7.94100     0.24340     6.78391
  largest force 168.0 meV/Å
point 2
DAV:  11    -0.278307017313E+03   -0.94499E-06   -0.46371E-06  6552   0.254E-02
   1 F= -.27830702E+03 E0= -.27830702E+03  d E =-.120534E-31  mag=     2.0000
  in kB      -3.65115    -3.62311    -4.99320     5.15621     0.01008     5.76122
  largest force 79.3 meV/Å
point 3
DAV:  10    -0.278307737542E+03   -0.14234E-05   -0.26768E-06  5544   0.186E-02
   1 F= -.27830774E+03 E0= -.27830774E+03  d E =-.165776E-25  mag=     2.0000
  in kB      -3.91194    -3.73736    -4.92258     5.46472    -0.01185     5.92638
  largest force 35.3 meV/Å
point 4
DAV:   8    -0.278307897293E+03   -0.99917E-06   -0.86954E-07  5096   0.167E-02
   1 F= -.27830790E+03 E0= -.27830790E+03  d E =-.341693E-21  mag=     2.0000
  in kB      -3.91026    -3.68898    -4.83654     5.58642     0.05800     5.96033
  largest force 17.6 meV/Å
point 5
DAV:  14    -0.278308032648E+03   -0.63224E-07   -0.43506E-07  4152   0.107E-02
   1 F= -.27830803E+03 E0= -.27830803E+03  d E =-.470696E-17  mag=     2.0000
  in kB      -3.89977    -3.70143    -4.88682     5.51504     0.04517     5.92696
  largest force 12.4 meV/Å
point 6
DAV:  14    -0.278308053188E+03   -0.59666E-07   -0.27833E-07  3800   0.894E-03
   1 F= -.27830805E+03 E0= -.27830805E+03  d E =-.547434E-15  mag=     2.0000
  in kB      -3.89635    -3.71320    -4.90869     5.47139     0.03914     5.92942
  largest force 6.1 meV/Å
point 7
DAV:  14    -0.278308071860E+03   -0.65898E-07   -0.22326E-07  3616   0.735E-03
   1 F= -.27830807E+03 E0= -.27830807E+03  d E =-.120627E-13  mag=     2.0000
  in kB      -3.88094    -3.69149    -4.88215     5.50183     0.04256     5.92724
  largest force 3.8 meV/Å
point 8
DAV:  14    -0.278308080453E+03   -0.36358E-07   -0.23745E-07  3632   0.757E-03
   1 F= -.27830808E+03 E0= -.27830808E+03  d E =-.134272E-13  mag=     2.0000
  in kB      -3.87508    -3.68114    -4.87054     5.52186     0.04326     5.92951
  largest force 5.0 meV/Å
point 9
DAV:  14    -0.278308080278E+03   -0.38101E-07   -0.14665E-07  3616   0.601E-03
   1 F= -.27830808E+03 E0= -.27830808E+03  d E =-.146827E-13  mag=     2.0000
  in kB      -3.89598    -3.70095    -4.88549     5.51690     0.03442     5.93153
  largest force 4.9 meV/Å
point 10
DAV:  14    -0.278308080635E+03   -0.75779E-08   -0.23537E-08  3632   0.275E-03
   1 F= -.27830808E+03 E0= -.27830808E+03  d E =-.148773E-13  mag=     2.0000
  in kB      -3.89374    -3.69898    -4.88423     5.51615     0.03438     5.93116
  largest force 3.5 meV/Å
```

The last point's cell, positions and forces are:

```
  volume of cell :      598.17
      direct lattice vectors                 reciprocal lattice vectors
    -2.629117200  0.019424200  5.248469700     0.002179390  0.000016345  0.191623390
     6.577693500 -8.850766300 -0.074055100     0.076803309 -0.056229698  0.038681202
     6.445664600  8.753093900 -0.074055100     0.077655491  0.057388139  0.038687595

 POSITION                                       TOTAL-FORCE (eV/Angst)
 -----------------------------------------------------------------------------------
      5.18703      1.91870      2.54079        -0.000259     -0.000192      0.000187
      3.86400      1.90765      5.17263        -0.000440     -0.000169      0.000351
      1.22369     -0.94526      3.90009         0.000064     -0.000304      0.000087
      9.08064      1.91943      1.19235        -0.001204     -0.000291      0.000052
      1.38995     -3.90608      3.93019         0.001034     -0.000154      0.000200
      2.74480     -3.89646      1.33543        -0.000055     -0.000312      0.000044
      5.22956     -3.90288      2.54942         0.000151      0.000126      0.000569
      6.53584     -3.90044     -0.06667         0.000161     -0.000359      0.000413
      7.73238      1.95274      3.76224        -0.000412      0.000602      0.000201
      9.06786     -3.97471      1.16720        -0.000003      0.000099     -0.000388
      7.83613     -0.95859      3.85574        -0.001433      0.001503      0.000145
      9.18284     -0.99896      1.21817        -0.000618      0.000862     -0.000059
      5.15153      7.86682      2.54028        -0.000080     -0.000470     -0.000479
      3.81418      7.88813      5.16855        -0.000235      0.000262     -0.000503
      7.70353     -3.92260      3.78392         0.000912     -0.000748      0.000432
      2.57164     -0.93500      1.23861        -0.000264     -0.000004      0.000391
      1.29199      1.98732      3.90028         0.000305      0.000021     -0.000457
      2.61512      1.97406      1.34540        -0.000397      0.000099     -0.000570
      3.89430     -0.97801      5.17268         0.000148     -0.000107     -0.000090
      7.08833      0.34318      1.82082        -0.000072      0.000162      0.000216
      5.80352      3.48874      4.43758        -0.000597      0.000391      0.000173
      4.65158     -2.30988      0.63738        -0.000320     -0.000184     -0.000039
      3.39814     -5.50508      3.28377        -0.000342      0.000325     -0.000126
      7.08725     -5.52371      1.81769         0.000070     -0.000142      0.000632
      5.76711     -2.30495      4.46736        -0.000434      0.000358      0.000107
     11.17386      0.62051      0.55412        -0.000222     -0.000484      0.000546
      3.25975      6.29321      3.17860        -0.000285     -0.000358      0.000040
      7.05114      6.27678      1.92074        -0.000253      0.000488     -0.000040
     -0.80111      0.71798      4.54225         0.000146      0.000081      0.000592
      4.52383      3.49008      0.66245        -0.000364     -0.000031      0.000054
      3.31224      0.35663      3.27539         0.000282     -0.000356     -0.000171
      3.85217      4.89233      5.17242         0.001644      0.000342     -0.000824
      3.93890     -6.81705      5.17303         0.002123     -0.001455     -0.000117
      5.24175     -6.82531      2.55266         0.001910      0.000210     -0.002965
      5.15844      4.88988      2.54856         0.000436      0.000103      0.000188
      5.20238     -0.97392      2.55129        -0.001095      0.000087      0.001206
 -----------------------------------------------------------------------------------
    total drift:                               -0.024639     -0.046393      0.016565
```

### From the stresses to their changes

With a finite basis, VASP's normal stresses carry an offset, which its energies don't, and which falls as one over the volume. It can be read from any strain that changes the volume, provided that both its cells settled and stayed in the same state. Between the two signs, Simpson's rule gives the work per volume as (σ₊ + 4σ₀ + σ₋)·ε/3, and the excess of that over the rise in energy per volume, divided by the change in relative volume, is the offset.

| strain | work (MPa) | rise in energy (MPa) | change in relative volume | offset (GPa) |
| --- | --- | --- | --- | --- |
| 1 | 7.77 | -0.35 | 0.020 | 0.406 |
| 2 | 7.85 | -0.06 | 0.020 | 0.396 |
| 3 | 7.67 | -0.19 | 0.020 | 0.393 |

Their median, 0.396 GPa, times the unstrained volume over the cell's own, is taken off every normal stress from here on. The values span 0.013 GPa. That leaves the unstrained cell with a stress of 0.002 0.001 0.006 0.000 -0.001 0.000 GPa.

Strain 1. Less the offset, the relaxed stress is 0.920 0.216 0.236 0.000 -0.003 0.000 GPa, and the opposite strain's -0.970 -0.230 -0.237 0.000 0.014 0.000. Half their difference is 0.945 0.223 0.237 0.000 -0.008 0.000 GPa. From the first points, with the atoms clamped, it is 1.170 0.318 0.236 0.000 -0.077 0.000 GPa. The atoms relaxed away from where the strain put them. Taking half the difference between the two signs, the root mean square and the largest shift of each element are, in mÅ: Li 6.6 and 10.1; Al 2.8 and 2.8; P 6.9 and 8.4; Sc 4.9 and 4.9; Cr 3.9 and 3.9; Fe 4.2 and 4.2; Ga 3.0 and 4.0.

Strain 2. Less the offset, the relaxed stress is 0.219 0.951 0.208 0.000 0.009 0.000 GPa, and the opposite strain's -0.229 -0.972 -0.209 0.000 -0.006 0.000. Half their difference is 0.224 0.962 0.209 0.000 0.007 0.000 GPa. From the first points, with the atoms clamped, it is 0.323 1.067 0.304 0.000 0.012 0.000 GPa. The atoms relaxed away from where the strain put them. Taking half the difference between the two signs, the root mean square and the largest shift of each element are, in mÅ: Li 2.7 and 5.1; Al 0.7 and 0.7; P 4.9 and 6.2; Sc 0.7 and 0.7; Cr 0.1 and 0.1; Fe 0.5 and 0.5; Ga 1.3 and 1.8.

Strain 3. Less the offset, the relaxed stress is 0.219 0.190 1.034 0.537 -0.067 -0.001 GPa, and the opposite strain's -0.265 -0.224 -1.081 -0.570 0.064 -0.006. Half their difference is 0.242 0.207 1.057 0.553 -0.065 0.003 GPa. From the first points, with the atoms clamped, it is 0.263 0.326 1.281 0.787 0.019 0.014 GPa. The atoms relaxed away from where the strain put them. Taking half the difference between the two signs, the root mean square and the largest shift of each element are, in mÅ: Li 9.7 and 14.5; Al 6.1 and 6.1; P 9.8 and 15.3; Sc 12.9 and 12.9; Cr 12.4 and 12.4; Fe 8.0 and 8.0; Ga 8.1 and 9.0.

Strain 4. Less the offset, the relaxed stress is -0.022 0.004 -0.094 0.004 0.602 0.563 GPa, and the opposite strain's -0.006 -0.026 0.093 -0.003 -0.593 -0.552. Half their difference is -0.008 0.015 -0.094 0.004 0.598 0.557 GPa. From the first points, with the atoms clamped, it is -0.123 0.007 0.020 0.014 0.690 0.808 GPa. The atoms relaxed away from where the strain put them. Taking half the difference between the two signs, the root mean square and the largest shift of each element are, in mÅ: Li 10.6 and 20.3; Al 5.9 and 5.9; P 9.4 and 14.6; Sc 10.4 and 10.4; Cr 7.2 and 7.2; Fe 9.0 and 9.0; Ga 4.2 and 4.9.

### Checks

The energies give a second estimate of each strain's stiffness, ε·Cε/|ε|², which owes nothing to the stresses. It can be much noisier, since the number of plane waves changes in steps with the cell, and so is only a check against gross errors. The sag is the work done on a cell, by the trapezoid rule, less its rise in energy, as a mean over the two signs. It is near zero if the response is linear, and large if the atoms or electrons fell into another state.

| strain | stiffness from the stresses (GPa) | from the energies (GPa) | mean sag (meV/atom) | largest shift of an atom (mÅ) | largest stress that the fit misses (GPa) |
| --- | --- | --- | --- | --- | --- |
| 1 | 94.5 | 92.7 | 0.010 | 14.0 | 0.003 |
| 2 | 96.2 | 97.5 | -0.007 | 7.8 | 0.002 |
| 3 | 58.1 | 57.6 | 0.008 | 22.0 | 0.003 |
| 4 | 38.5 | 38.4 | 0.003 | 26.1 | 0.001 |

To test the k-mesh, strain 1's relaxed cells were calculated again on a 5×3×3 mesh, without relaxing further. Less the offset, the stress came out, in GPa, as:

```
strain 1          0.9194 0.2144 0.2364 0.0000 -0.0029 0.0000
strain 1 reversed -0.9731 -0.2327 -0.2378 0.0000 0.0137 0.0000
```

Divided by the strain's smallest component, 1%, the change in half their difference moves a constant by at most 0.09 GPa.

To test the strain's size, strain 4 was repeated at half of it.

For ε₅ = 0.75%, ε₆ = 0.75%, the points were:

```
point 1
DAV:  41    -0.278330287459E+03   -0.13639E-05   -0.73996E-06  7336   0.281E-02
   1 F= -.27833029E+03 E0= -.27833029E+03  d E =-.846127E-24  mag=     2.0000
  in kB      -3.38657    -4.06392    -4.15077    -4.08009    -0.04333    -3.49231
  largest force 89.7 meV/Å
point 2
DAV:  10    -0.278332462121E+03   -0.15507E-05   -0.56538E-06  6656   0.207E-02
   1 F= -.27833246E+03 E0= -.27833246E+03  d E =-.561802E-19  mag=     2.0000
  in kB      -3.98715    -4.03667    -3.43782    -2.64071     0.03182    -2.92591
  largest force 40.2 meV/Å
point 3
DAV:   8    -0.278332614135E+03   -0.24096E-06   -0.39834E-06  6144   0.177E-02
   1 F= -.27833261E+03 E0= -.27833261E+03  d E =-.795905E-17  mag=     2.0000
  in kB      -3.92023    -4.03595    -3.56463    -2.78301     0.00546    -3.01266
  largest force 14.9 meV/Å
point 4
DAV:   7    -0.278332691663E+03   -0.32753E-06   -0.14287E-06  4960   0.169E-02
   1 F= -.27833269E+03 E0= -.27833269E+03  d E =-.107996E-15  mag=     2.0000
  in kB      -3.87403    -4.04160    -3.60790    -2.90559    -0.01509    -3.03430
  largest force 16.9 meV/Å
point 5
DAV:  14    -0.278332758478E+03   -0.32928E-06   -0.19184E-07  4072   0.743E-03
   1 F= -.27833276E+03 E0= -.27833276E+03  d E =-.295883E-14  mag=     2.0000
  in kB      -3.85207    -4.02880    -3.60107    -2.87615    -0.00561    -3.02773
  largest force 10.6 meV/Å
point 6
DAV:  14    -0.278332803151E+03   -0.53897E-07   -0.35507E-07  3824   0.880E-03
   1 F= -.27833280E+03 E0= -.27833280E+03  d E =-.827747E-14  mag=     2.0000
  in kB      -3.88876    -4.04751    -3.60196    -2.80104    -0.00925    -3.01340
  largest force 12.3 meV/Å
point 7
DAV:  14    -0.278332825276E+03   -0.33833E-08   -0.25196E-07  3624   0.854E-03
   1 F= -.27833283E+03 E0= -.27833283E+03  d E =-.156459E-13  mag=     2.0000
  in kB      -3.87555    -4.03800    -3.58709    -2.81017    -0.02035    -3.01864
  largest force 6.0 meV/Å
point 8
DAV:  14    -0.278332825337E+03   -0.17980E-06   -0.20681E-07  3632   0.726E-03
   1 F= -.27833283E+03 E0= -.27833283E+03  d E =-.208830E-13  mag=     2.0000
  in kB      -3.85639    -4.03978    -3.61062    -2.84630    -0.02980    -3.02555
  largest force 7.1 meV/Å
point 9
DAV:  14    -0.278332834348E+03   -0.13755E-07   -0.13507E-07  3624   0.588E-03
   1 F= -.27833283E+03 E0= -.27833283E+03  d E =-.240659E-13  mag=     2.0000
  in kB      -3.86972    -4.04768    -3.61127    -2.84233    -0.02388    -3.02488
  largest force 5.1 meV/Å
point 10
DAV:  14    -0.278332834462E+03    0.46530E-08   -0.22802E-08  3632   0.276E-03
   1 F= -.27833283E+03 E0= -.27833283E+03  d E =-.255703E-13  mag=     2.0000
  in kB      -3.86641    -4.04320    -3.60689    -2.84071    -0.02356    -3.02454
  largest force 3.0 meV/Å
```

For ε₅ = −0.75%, ε₆ = −0.75%, the points were:

```
point 1
DAV:  31    -0.278329658111E+03    0.40117E-06   -0.33640E-06  6416   0.193E-02
   1 F= -.27832966E+03 E0= -.27832966E+03  d E =-.502850E-27  mag=     1.9999
  in kB      -4.77062    -4.13464    -4.08674     4.01458     0.09549     3.41927
  largest force 85.2 meV/Å
point 2
DAV:  10    -0.278331818719E+03   -0.62091E-06   -0.41218E-06  6416   0.217E-02
   1 F= -.27833182E+03 E0= -.27833182E+03  d E =-.173789E-22  mag=     2.0000
  in kB      -3.90041    -3.87779    -4.53544     2.60563    -0.01418     2.90056
  largest force 46.2 meV/Å
point 3
DAV:   8    -0.278331973930E+03   -0.99909E-06   -0.10002E-06  5520   0.216E-02
   1 F= -.27833197E+03 E0= -.27833197E+03  d E =-.373675E-20  mag=     2.0000
  in kB      -3.99185    -3.91076    -4.48319     2.77747    -0.01030     2.98432
  largest force 15.6 meV/Å
point 4
DAV:   7    -0.278331998641E+03   -0.16041E-05   -0.20721E-06  5480   0.172E-02
   1 F= -.27833200E+03 E0= -.27833200E+03  d E =-.463439E-17  mag=     2.0000
  in kB      -3.99494    -3.90979    -4.45322     2.84243     0.03100     3.00383
  largest force 12.0 meV/Å
point 5
DAV:  14    -0.278332060470E+03   -0.29129E-07   -0.26627E-07  4200   0.838E-03
   1 F= -.27833206E+03 E0= -.27833206E+03  d E =-.188703E-15  mag=     2.0000
  in kB      -3.98601    -3.90777    -4.47942     2.79617     0.02322     2.98409
  largest force 5.2 meV/Å
point 6
DAV:  14    -0.278332063646E+03   -0.51881E-07   -0.16939E-07  3872   0.707E-03
   1 F= -.27833206E+03 E0= -.27833206E+03  d E =-.233477E-15  mag=     2.0000
  in kB      -3.94957    -3.89395    -4.49115     2.75661     0.00972     2.97139
  largest force 5.2 meV/Å
point 7
DAV:  14    -0.278332076035E+03   -0.76398E-10   -0.14897E-07  3696   0.622E-03
   1 F= -.27833208E+03 E0= -.27833208E+03  d E =-.302911E-15  mag=     2.0000
  in kB      -3.95606    -3.90699    -4.50601     2.75478     0.01141     2.97240
  largest force 4.2 meV/Å
point 8
DAV:  14    -0.278332086219E+03   -0.18128E-07   -0.22512E-07  3648   0.743E-03
   1 F= -.27833209E+03 E0= -.27833209E+03  d E =-.433673E-15  mag=     2.0000
  in kB      -3.94591    -3.89448    -4.49723     2.76399     0.01611     2.97148
  largest force 7.5 meV/Å
point 9
DAV:  14    -0.278332104722E+03   -0.24665E-08   -0.20627E-07  3632   0.706E-03
   1 F= -.27833210E+03 E0= -.27833210E+03  d E =-.623512E-15  mag=     2.0000
  in kB      -3.93810    -3.88752    -4.50346     2.77569     0.01380     2.96514
  largest force 9.9 meV/Å
point 10
DAV:  14    -0.278331269668E+03   -0.29941E-08   -0.34218E-07  3976   0.974E-03
   1 F= -.27833127E+03 E0= -.27833127E+03  d E =-.939380E-15  mag=     2.0000
  in kB      -3.88357    -3.83343    -4.50280     2.83832    -0.03711     2.94393
  largest force 51.7 meV/Å
point 11
DAV:  14    -0.278332130509E+03   -0.23614E-07   -0.34471E-07  3824   0.103E-02
   1 F= -.27833213E+03 E0= -.27833213E+03  d E =-.134512E-14  mag=     2.0000
  in kB      -3.94739    -3.89735    -4.51792     2.79513     0.00252     2.96356
  largest force 10.5 meV/Å
point 12
DAV:  14    -0.278332006666E+03   -0.43412E-07   -0.29523E-07  3632   0.862E-03
   1 F= -.27833201E+03 E0= -.27833201E+03  d E =-.132781E-14  mag=     2.0000
  in kB      -3.93028    -3.88994    -4.52830     2.81372    -0.03749     2.95923
  largest force 25.1 meV/Å
point 13
DAV:  14    -0.278332163069E+03   -0.29951E-07   -0.29663E-07  3632   0.875E-03
   1 F= -.27833216E+03 E0= -.27833216E+03  d E =-.203104E-14  mag=     2.0000
  in kB      -3.91870    -3.88104    -4.51274     2.78355    -0.01084     2.96140
  largest force 5.5 meV/Å
point 14
DAV:  14    -0.278332163221E+03    0.59008E-08   -0.45205E-08  3528   0.351E-03
   1 F= -.27833216E+03 E0= -.27833216E+03  d E =-.276300E-14  mag=     2.0000
  in kB      -3.92814    -3.89072    -4.52114     2.78214    -0.00946     2.96163
  largest force 5.5 meV/Å
```

Less the offset, the relaxed stress is -0.009 0.009 -0.035 0.002 0.302 0.284 GPa, and the opposite strain's -0.003 -0.007 0.056 0.001 -0.296 -0.278. Half their difference is -0.003 0.008 -0.046 0.001 0.299 0.281 GPa. Doubled, that is -0.006 0.015 -0.091 0.001 0.599 0.562 GPa, against the whole strain's -0.008 0.015 -0.094 0.004 0.598 0.557. The difference has a part of 0.0015 GPa that is common to the three normal stresses, and at most 0.0048 GPa besides. The first is read as noise in the pressure, which any strain would have, and over a normal strain of 1% it is 0.15 GPa in a constant. The second holds noise as well as any curvature, and over the whole strain's smallest component, 1.5%, it is 0.32 GPa.

### The tensor

A least-squares fit of a tensor with the crystal's symmetry to all these stresses has 7 to spare. It leaves at most 0.26 GPa unexplained in a constant, and a standard deviation of 0.21 GPa. With the atoms relaxed it is, in GPa:

```
    94.5     22.4     23.9      0.0     -0.6      0.0
    22.4     96.2     20.8      0.0      0.9      0.0
    23.9     20.8    105.7      0.0     -6.3      0.0
     0.0      0.0      0.0     36.9      0.0      0.2
    -0.6      0.9     -6.3      0.0     39.8      0.0
     0.0      0.0      0.0      0.2      0.0     37.2
```

With the atoms clamped it is:

```
   117.0     32.1     24.9      0.0     -8.0      0.0
    32.1    106.7     31.5      0.0      0.7      0.0
    24.9     31.5    128.1      0.0      1.5      0.0
     0.0      0.0      0.0     52.5      0.0      0.9
    -8.0      0.7      1.5      0.0     46.0      0.0
     0.0      0.0      0.0      0.9      0.0     53.8
```

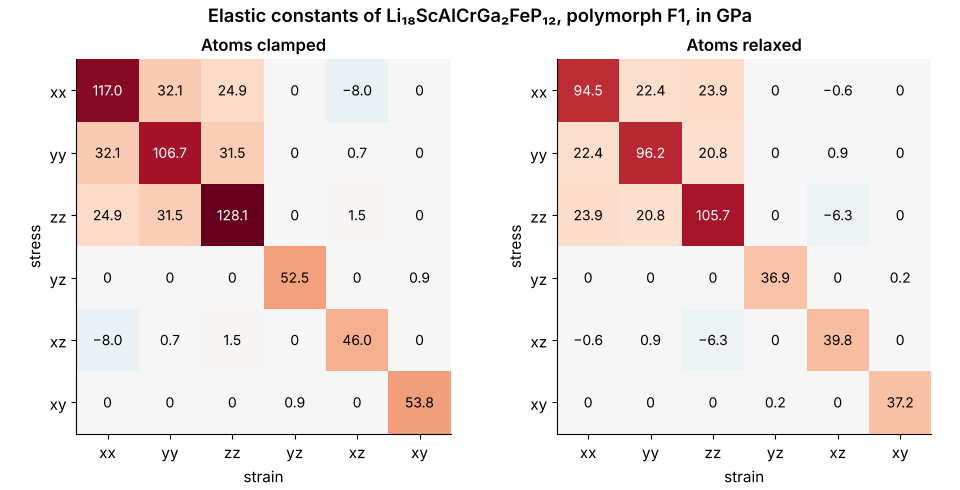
The elastic constants of polymorph F1 in GPa, with the atoms carried along by the strain (left) and after they relax (right). The atoms' own relaxation lowers the six diagonal constants by 10 to 31%.

The error bar of a constant is taken as the root of the summed squares of the fit's scatter, the change with the mesh and the change with the size of the strain, which is √(0.21² + 0.09² + 0.32²) = 0.39 GPa. A constant with an index of 1, 2 or 3 also has the noise in the pressure, which makes √(0.39² + 0.15²) = 0.42 GPa. It covers those alone, as far as the runs here test them. It leaves out the cutoff, the Fourier grids, the limit on forces, the stress left in the unstrained cell, the functional's error and the effect of temperature.

A crystal is mechanically stable if every strain costs energy, which needs all six eigenvalues to be positive in Kelvin's form, where each shear's row and column is multiplied by √2. They are 71.9, 72.9, 73.5, 74.6, 86.9 and 144.4 GPa. It is mechanically stable, since the tensor's least eigenvalue is 71.9 GPa, for a strain in the proportions ε₁ = 1, ε₂ = −0.26, ε₃ = −0.72, ε₅ = −0.96. This tests uniform strains only. The atoms relax within each strained cell's own size and symmetry, so an unstable vibration need not show.

### A polycrystal's moduli

The compliance is the tensor's inverse. In 1/TPa it is:

```
   11.66    -2.23    -2.21     0.00    -0.12     0.00
   -2.23    11.30    -1.75     0.00    -0.57     0.00
   -2.21    -1.75    10.40     0.00     1.66     0.00
    0.00     0.00     0.00    27.11     0.00    -0.16
   -0.12    -0.57     1.66     0.00    25.38     0.00
    0.00     0.00     0.00    -0.16     0.00    26.91
```

Voigt's bound gives every grain the same strain. With A = C₁₁ + C₂₂ + C₃₃ = 296.4, B = C₁₂ + C₁₃ + C₂₃ = 67.1 and D = C₄₄ + C₅₅ + C₆₆ = 113.9 GPa, the bulk modulus is (A + 2B)/9 = 47.8 GPa and the shear modulus (A − B + 3D)/15 = 38.1 GPa. Reuss's bound gives every grain the same stress. The same sums of the compliance are A′ = 33.37, B′ = -6.19 and D′ = 79.39 per TPa, so the bulk modulus is 1/(A′ + 2B′) = 47.7 GPa and the shear modulus 15/(4A′ − 4B′ + 3D′) = 37.8 GPa.

Hill's means of the two bounds are K = 47.7 GPa and G = 38.0 GPa. Young's modulus is then 9KG/(3K + G) = 90.0 GPa, and Poisson's ratio (3K − 2G)/(6K + 2G) = 0.186. The universal index of anisotropy comes from the ratios of the bounds, as 5 × 38.068/37.838 + 47.842/47.657 − 6 = 0.03, where an isotropic solid has 0.

Pugh's ratio K/G is 1.26. The larger it is, the more easily the crystal shears for its resistance to compression.

### How it depends on direction

Written with four indices, C_ijkl is the entry of Voigt's matrix, and S_ijkl is that of the compliance above, halved for each of its two pairs of indices that is a shear. Along a unit vector n, Young's modulus is 1/(S_ijkl n_i n_j n_k n_l), and the linear compressibility, by which a pressure shortens that direction, is S_ijkk n_i n_j. The shear modulus and Poisson's ratio also depend on a second direction at right angles, so the table has their ranges. The squares of the three sound speeds are the eigenvalues of C_ijkl n_j n_l over the density. The directions are those of the conventional cell.

| direction | Young's modulus (GPa) | linear compressibility (1/TPa) | shear modulus (GPa) | Poisson's ratio | sound speeds (km/s) |
| --- | --- | --- | --- | --- | --- |
| [1 0 0] | 85.7 | 7.22 | 37.2 to 39.5 | 0.19 | 4.05, 4.20, 6.46 |
| [0 1 0] | 88.5 | 7.32 | 36.8 to 37.3 | 0.14 to 0.21 | 4.03, 4.06, 6.52 |
| [0 0 1] | 106.0 | 6.21 | 36.0 to 36.8 | 0.17 | 3.99, 4.03, 7.06 |
| [1 1 0] | 88.4 | 7.28 | 36.4 to 37.8 | 0.16 to 0.19 | 4.01, 4.10, 6.52 |
| [1 0 1] | 87.5 | 7.46 | 36.0 to 37.3 | 0.14 to 0.21 | 3.99, 4.06, 6.48 |
| [1 0 −1] | 87.8 | 6.85 | 37.0 to 41.5 | 0.18 to 0.22 | 4.04, 4.29, 6.58 |
| [0 1 1] | 87.7 | 7.21 | 37.2 to 38.4 | 0.17 to 0.20 | 4.05, 4.13, 6.51 |
| [1 1 1] | 89.2 | 7.36 | 36.5 to 36.6 | 0.14 to 0.20 | 4.01, 4.02, 6.53 |
| [1 1 −1] | 87.6 | 7.10 | 36.4 to 40.2 | 0.18 to 0.20 | 4.01, 4.23, 6.52 |

Over all directions, given as Cartesian unit vectors, Young's modulus runs from 85.7 GPa along (1.00, 0.00, -0.04) to 106.0 GPa along (-0.44, 0.00, 0.90), and the linear compressibility runs from 6.21 per TPa along (-0.43, 0.00, 0.90) to 7.46 per TPa along (0.90, 0.00, 0.43). The shear modulus runs from 36.0 to 41.9 GPa, and Poisson's ratio from 0.14 to 0.23.

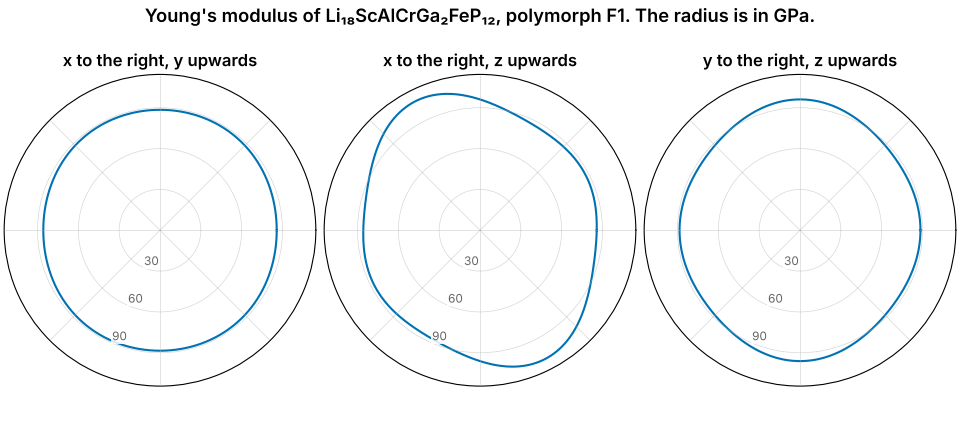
Young's modulus of polymorph F1 along each direction in the three Cartesian planes. An isotropic solid would give three equal circles. Over all directions, in these planes or not, it runs from 85.7 to 106.0 GPa.

### Sound and the Debye temperature

With the standard atomic masses, the cell's 815.83 u in 598.24 Å³ make a density ρ of 2.264 g/cm³. In a polycrystal the longitudinal speed is √((K + 4G/3)/ρ) = 6.590 km/s and the transverse √(G/ρ) = 4.094 km/s. With these as v_l and v_t, Debye's mean speed is v = [(2/v_t³ + 1/v_l³)/3]^(−1/3) = 4.513 km/s. Averaging the single crystal's own 1/v³ over directions gives 4.509 km/s instead. With 36 atoms in the cell, Debye's wave number is k_D = (6π² N/V)^(1/3) = 1.5274 per Å, and the Debye temperature is ħ k_D v/k_B = 527 K. It governs the lattice's heat capacity at low temperatures, and ignores the optical branches.

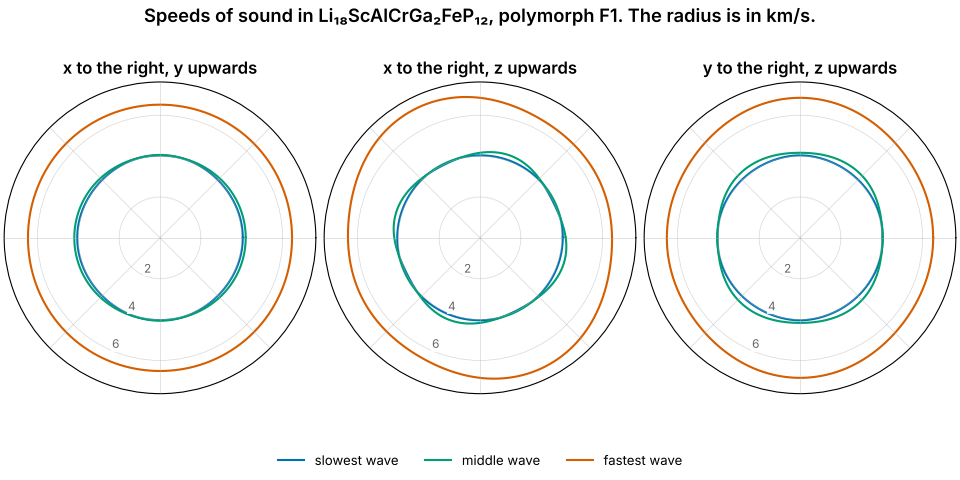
The phase speeds of the three sound waves of polymorph F1 along each direction in the three Cartesian planes. In these planes the slowest falls to 3.99 km/s, and the fastest reaches 7.06 km/s.

For error bars, the working above was repeated on 1,000 tensors. In each, every independent constant was shifted by a Gaussian draw with a standard deviation of 0.39 GPa. The noise in the pressure, 0.15 GPa, was drawn once for all the constants whose indices are both at most 3, and separately for each that has one such index. Half the range that holds the middle 68% of the results gives K = 47.7 ± 0.2 GPa, G = 38.0 ± 0.2 GPa, a Young's modulus of 90.0 ± 0.3 GPa, a Poisson's ratio of 0.186 ± 0.002, a longitudinal speed of 6.59 ± 0.01 km/s, a transverse speed of 4.09 ± 0.01 km/s and a Debye temperature of 527 ± 1 K. These leave out the uncertainty of Hill's mean itself, which the bounds put within ±0.1 GPa for K and ±0.1 GPa for G.

### Films

A film that is held to a substrate has an equal strain e in its plane and no stress on its faces. Its energy per volume is M e², where M is the plane's biaxial modulus, and its strain along the normal is proportional to e. The tensor gives these for the low-index planes:

| plane | biaxial modulus (GPa) | normal strain over e | energy at a misfit of 2% (meV/atom) |
| --- | --- | --- | --- |
| (1 0 0) | 115.3 | -0.45 | 4.8 |
| (0 1 0) | 114.4 | -0.45 | 4.7 |
| (0 0 1) | 108.1 | -0.43 | 4.5 |
| (1 1 0) | 115.8 | -0.44 | 4.8 |
| (1 0 1) | 107.1 | -0.48 | 4.4 |
| (1 0 −1) | 111.1 | -0.36 | 4.6 |
| (0 1 1) | 107.7 | -0.44 | 4.5 |
| (1 1 1) | 107.3 | -0.48 | 4.5 |
| (1 1 −1) | 109.6 | -0.39 | 4.5 |

### How far to trust it

These are the constants of a perfect crystal at 0 K without vibrations. Warming usually softens a crystal, and pores soften a polycrystal much more. No error bar here covers the functional's own error. The cell has no centre of inversion, so a strain may polarise it. These constants are at zero electric field, and the sound speeds leave out the stiffening that such a polarisation would bring.

Further known sources of error: the PAW files or their frozen cores.

## Ideal strength of Li18ScAlCrGa2FeP12, polymorph F1

The ideal strength is the highest stress that a perfect crystal bears before it gives way. A real one fails at its flaws far sooner, but the ideal strength sets the limit, and shows which bonds go first and whether shear or tension is the easier way to fail.

The values are for this polymorph's structure F1-1.

The settings and the unstrained structure are those of the elastic constants: VASP with plane waves up to 600 eV and r²SCAN+rVV10 with a Hubbard U of 2 eV on Cr's d shell (fitted to HSE06's moment) and 2.2 eV on Fe's d shell (fitted to HSE06's moment), in a cell of 36 atoms with a 4×2×2 k-mesh. There is no spin–orbit coupling. The spins were started parallel, and some ended opposed. A load is applied in steps, each to the last one's relaxed cell. One strain is imposed, and the other five and the atoms relax until those stresses match the unstrained cell's, to forces under 10 meV/Å, or 20 after eight points. A relaxation starts from a guess in the open learned potential PET-OMat, where that stays near the start. That guess could break a bond too soon, so where the stress falls by over 3% straight after its highest, the step is done again without it. A load ends once its stress has fallen by about 2% from its highest, or after twelve steps, or at a step that doesn't settle. So only the first peak is found, which may be a slip or a change of structure rather than a fracture. The first pull is across the most widely spaced planes. The shear slides the most widely spaced planes along their shortest repeat, in one sense only. The cell keeps whatever symmetry the load leaves it, so a weaker way of failing that breaks that symmetry, or needs a larger cell, would be missed. The numbers of k-points and of points in the Fourier grids stay as they were, so along a stretch the k-mesh gets finer and the grids coarser.

For each point the listings have VASP's last cycle, its energy in eV and its stress, and then the largest force. The stress is in kbar, in the order xx, yy, zz, xy, yz, zx, and is positive in compression. In the tables it is multiplied by −0.1 and resolved on the load. It is the true stress, and the strain is the engineering one. Normal stresses first have the finite basis's offset taken off, which is 0.396 GPa, with tension positive, times the unstrained volume over the cell's own. The unstrained cell keeps a stress of 0.002 0.001 0.006 0.000 -0.001 0.000 GPa, with tension positive and in the order xx, yy, zz, yz, xz, xy. Indices are the conventional cell's, and Cartesian directions refer to the frame that has x along a and y along b. The unstrained cell's last point was:

```
DAV:  14    -0.278340581905E+03   -0.83674E-10   -0.21158E-08  2736   0.271E-03
   1 F= -.27834058E+03 E0= -.27834058E+03  d E =-.141152E-11  mag=     2.0000
  in kB      -3.97194    -3.96348    -4.01682     0.00000    -0.00000     0.01059
```

Gaps are followed on the k-mesh alone, whose points are in the calculated cell's reciprocal vectors, so the true one may be smaller.

The levels, in eV, are:

```
on the mesh  k = 0.5000 0.5000 0.0000  spin 2  highest filled 3.2184  lowest empty 4.1259
on the mesh  k = 0.5000 0.5000 0.5000  spin 2  highest filled 3.1433  lowest empty 4.0337
```

The gap is 4.0337 − 3.2184 = 0.8153 eV.

### The pull across (1 1 0)

In Cartesian axes the pull is along (0.75, 0.55, 0.37). Each step adds a strain of 4% to the last cell.

Step 1:

```
point 1
DAV:  35    -0.278092076541E+03   -0.14822E-05   -0.12188E-06  5920   0.156E-02
   1 F= -.27809208E+03 E0= -.27809208E+03  d E =-.733569E-26  mag=     2.0000
  in kB     -22.01297   -13.83618    -9.48705   -13.71687    -6.75561    -8.28400
  largest force 103.1 meV/Å
point 2
DAV:  12    -0.278089260276E+03    0.84268E-06   -0.19456E-06  5992   0.240E-02
   1 F= -.27808926E+03 E0= -.27808926E+03  d E =-.235302E-17  mag=     2.0000
  in kB     -20.50990   -12.37939    -6.51652   -13.14853    -6.51924    -9.21657
  largest force 186.6 meV/Å
point 3
DAV:  11    -0.278095162630E+03    0.35292E-07   -0.13562E-06  4976   0.191E-02
   1 F= -.27809516E+03 E0= -.27809516E+03  d E =-.410399E-16  mag=     2.0000
  in kB     -21.65565   -13.54108    -8.72133   -13.38866    -6.62155    -8.57109
  largest force 20.9 meV/Å
point 4
DAV:   9    -0.278095424598E+03   -0.14061E-05   -0.55256E-06  5560   0.246E-02
   1 F= -.27809542E+03 E0= -.27809542E+03  d E =-.115154E-15  mag=     2.0000
  in kB     -21.91544   -13.75044    -8.28173   -13.14931    -6.51769    -8.89880
  largest force 15.4 meV/Å
point 5
DAV:   6    -0.278095645045E+03   -0.93132E-06   -0.62034E-06  7072   0.274E-02
   1 F= -.27809565E+03 E0= -.27809565E+03  d E =-.259165E-15  mag=     2.0000
  in kB     -21.89715   -13.68094    -8.24575   -13.16250    -6.49736    -8.86845
  largest force 9.6 meV/Å
```

The last point's cell, positions and forces are:

```
  volume of cell :      614.79
      direct lattice vectors                 reciprocal lattice vectors
    -2.578886997  0.000144907  5.204332093    -0.001461993 -0.001815149  0.191423209
     6.467378363 -8.738969588 -0.033471755     0.076127377 -0.058235489  0.037724791
     6.811328766  8.992936590  0.137295963     0.073977509  0.054607535  0.036656332

 POSITION                                       TOTAL-FORCE (eV/Angst)
 -----------------------------------------------------------------------------------
      5.38231      2.10063      2.68966         0.003038     -0.001997     -0.002613
      4.09528      2.07672      5.26144        -0.001092      0.001115     -0.000971
      1.31055     -0.89153      3.89709         0.004158     -0.003371     -0.004199
      9.34639      2.21473      1.40331        -0.005904     -0.001068      0.003549
      1.37000     -3.87899      3.92234         0.002104      0.001120      0.002061
      2.70844     -3.82541      1.32609        -0.003325     -0.000362     -0.000319
      5.26769     -3.76942      2.62838         0.000519      0.000729     -0.002796
      3.99172     -3.75532      5.20561         0.004791     -0.002433     -0.004929
      8.04535      2.20245      3.93434         0.000840      0.000112      0.002716
      9.16497     -3.72358      1.33492        -0.001995      0.000128      0.001542
      8.02971     -0.73548      3.99693         0.000469     -0.002713     -0.001733
      9.33857     -0.76525      1.34911        -0.002760     -0.001118      0.002571
      5.49182      8.09860      2.74181        -0.000546      0.001181      0.001650
      4.22716      8.10472      5.32467        -0.001541      0.001158      0.003899
      7.84874     -3.71506      3.90411        -0.000987      0.001550     -0.000880
      2.63505     -0.82655      1.31113         0.003304      0.007362     -0.005136
      1.42278      2.05441      3.95045         0.003303     -0.000988      0.000683
      2.76806      2.09333      1.38730        -0.000222      0.001557      0.001221
      6.61201     -0.82866      0.05193        -0.000058      0.000685     -0.000374
      7.23731      0.52054      1.94677         0.000206     -0.000950     -0.000350
      6.10873      3.69955      4.58332         0.000420      0.000482      0.000014
      4.72226     -2.16433      0.72409         0.000461     -0.000145      0.000568
      3.37329     -5.40823      3.30072        -0.003888      0.002199      0.000749
      7.09192     -5.38422      1.89064         0.000624      0.000980     -0.000056
      5.91043     -2.14568      4.55582        -0.000993     -0.000352      0.000255
     11.45823      0.96713      0.79626         0.000799     -0.000349     -0.001186
      3.55238      6.48030      3.30978         0.000113     -0.000249      0.000009
      7.36903      6.50256      2.10423         0.000295     -0.000308      0.000462
     -0.69712      0.73155      4.54193         0.002043     -0.002740      0.002518
      4.75983      3.67945      0.80283        -0.000069      0.000378     -0.000518
      3.44122      0.50326      3.35763        -0.000170      0.000174      0.000337
      6.73170      5.09205      0.11086        -0.002591      0.000290      0.000929
      6.50772     -6.70328     -0.00357        -0.002435     -0.001114      0.000542
      5.22662     -6.71207      2.57794         0.000199      0.000021      0.000253
      5.44620      5.09081      2.70231        -0.001308     -0.000107      0.000666
      5.33119     -0.81937      2.63990         0.002198     -0.000859     -0.001137
 -----------------------------------------------------------------------------------
    total drift:                                0.002275     -0.040594     -0.047012
```

The levels, in eV, are:

```
on the mesh  k = 0.5000 0.0000 0.5000  spin 2  highest filled 3.0290  lowest empty 3.9236
on the mesh  k = 0.5000 0.5000 0.5000  spin 2  highest filled 2.9571  lowest empty 3.8286
```

The gap is 3.8286 − 3.0290 = 0.7996 eV.

Step 2:

```
point 1
DAV:  31    -0.277403421101E+03    0.23056E-06   -0.19373E-06  6088   0.174E-02
   1 F= -.27740342E+03 E0= -.27740342E+03  d E =-.676077E-17  mag=     2.0000
  in kB     -35.10946   -20.65049   -11.75678   -23.30310   -11.54118   -15.26840
  largest force 85.4 meV/Å
point 2
DAV:  11    -0.277397934383E+03   -0.13171E-05   -0.22206E-06  6048   0.202E-02
   1 F= -.27739793E+03 E0= -.27739793E+03  d E =-.564759E-12  mag=     2.0000
  in kB     -33.64701   -19.54678    -9.70880   -23.08054   -11.35516   -15.71145
  largest force 196.6 meV/Å
point 3
DAV:   9    -0.277405750827E+03    0.38239E-07   -0.17279E-05  9056   0.335E-02
   1 F= -.27740575E+03 E0= -.27740575E+03  d E =-.102306E-12  mag=     2.0000
  in kB     -35.13969   -20.85496   -11.74243   -23.02071   -11.41652   -15.35005
  largest force 16.2 meV/Å
point 4
DAV:  10    -0.277405860168E+03   -0.14713E-05   -0.21933E-06  5112   0.208E-02
   1 F= -.27740586E+03 E0= -.27740586E+03  d E =-.135453E-23  mag=     2.0000
  in kB     -34.91422   -20.77870   -11.31506   -23.10386   -11.40584   -15.47636
  largest force 18.7 meV/Å
point 5
DAV:   9    -0.277406016023E+03   -0.65573E-06   -0.14789E-06  4824   0.230E-02
   1 F= -.27740602E+03 E0= -.27740602E+03  d E =-.122334E-21  mag=     2.0000
  in kB     -34.93664   -20.71930   -11.44556   -23.05634   -11.42574   -15.43979
  largest force 9.6 meV/Å
point 6
DAV:   8    -0.277406128920E+03    0.11460E-06   -0.13888E-06  5272   0.209E-02
   1 F= -.27740613E+03 E0= -.27740613E+03  d E =-.247484E-20  mag=     2.0000
  in kB     -34.96672   -20.80794   -11.46965   -23.06446   -11.42746   -15.47465
  largest force 17.5 meV/Å
point 7
DAV:   6    -0.277406208744E+03   -0.24607E-06   -0.11108E-05  8824   0.410E-02
   1 F= -.27740621E+03 E0= -.27740621E+03  d E =-.264842E-19  mag=     2.0000
  in kB     -35.04153   -20.89441   -11.54610   -23.05420   -11.42553   -15.47974
  largest force 10.6 meV/Å
point 8
DAV:   8    -0.277406218946E+03   -0.86191E-06   -0.23786E-06  5336   0.187E-02
   1 F= -.27740622E+03 E0= -.27740622E+03  d E =-.271859E-18  mag=     2.0000
  in kB     -35.08929   -20.81484   -11.46406   -23.05132   -11.38664   -15.43583
  largest force 10.8 meV/Å
point 9
DAV:   5    -0.277406270967E+03    0.17161E-05   -0.14653E-05  9488   0.343E-02
   1 F= -.27740627E+03 E0= -.27740627E+03  d E =-.662300E-18  mag=     2.0000
  in kB     -35.09650   -20.81061   -11.45635   -23.05541   -11.40095   -15.41620
  largest force 14.1 meV/Å
```

The last point's cell, positions and forces are:

```
  volume of cell :      633.39
      direct lattice vectors                 reciprocal lattice vectors
    -2.575403702 -0.001503594  5.192294047    -0.003263118 -0.003567813  0.190973543
     6.414198215 -8.684796280 -0.052653587     0.075510740 -0.059601894  0.037436444
     7.124839596  9.211144939  0.293825182     0.071195329  0.052367467  0.035328402

 POSITION                                       TOTAL-FORCE (eV/Angst)
 -----------------------------------------------------------------------------------
      5.55248      2.25140      2.78021         0.003478     -0.000005     -0.002511
      4.26238      2.22427      5.33638        -0.001476      0.000290     -0.005173
      1.35568     -0.84348      3.90670        -0.000970      0.003814     -0.001795
      9.64374      2.48338      1.52417        -0.008963     -0.010850      0.001081
      1.33515     -3.88204      3.89704         0.000046      0.000846      0.001244
      2.67794     -3.77868      1.32158         0.000436     -0.003362     -0.002954
      5.31823     -3.67274      2.65631         0.001058      0.000850      0.006155
      4.04853     -3.65662      5.21985         0.000186     -0.002206     -0.000002
      8.32075      2.42612      4.05843        -0.001722      0.004601      0.006997
      9.29896     -3.54031      1.40419         0.002307      0.001435     -0.005851
      8.17339     -0.57971      4.06681         0.004709      0.003264     -0.002232
      9.45693     -0.60263      1.42732        -0.002826     -0.005574     -0.000559
      5.77184      8.30792      2.88583        -0.001881     -0.001173     -0.000123
      4.54412      8.32110      5.46304         0.000212      0.000123      0.005725
      7.98358     -3.53869      3.96880        -0.002598     -0.001370     -0.001402
      2.72058     -0.71419      1.34497         0.006137     -0.000164     -0.004764
      1.49590      2.11132      3.97865        -0.000095      0.007460      0.000167
      2.88212      2.19268      1.43007        -0.000436      0.002874      0.008935
      6.70596     -0.70584      0.11815         0.000477     -0.000346     -0.000351
      7.35743      0.64541      2.01709         0.001274     -0.000380     -0.001407
      6.34717      3.88133      4.68771         0.000184     -0.000090      0.000239
      4.80050     -2.05037      0.77025         0.000736     -0.001001     -0.001121
      3.36958     -5.33881      3.29012        -0.000898     -0.000430      0.001175
      7.11698     -5.29756      1.90239        -0.000451     -0.000509      0.000217
      6.01326     -2.02294      4.60786         0.000627     -0.000146     -0.001160
     11.75493      1.25849      0.94171         0.000261     -0.000076      0.000242
      3.78826      6.65643      3.41673        -0.000028     -0.000121     -0.001162
      7.62550      6.69388      2.23314        -0.000105      0.000409      0.000111
     -0.64248      0.75509      4.55428        -0.001174     -0.000534      0.001127
      4.96792      3.85064      0.90209        -0.000497      0.000014     -0.000581
      3.54610      0.62650      3.41141        -0.000106     -0.000431     -0.001363
      6.96210      5.27258      0.23778        -0.000159      0.000007      0.000531
      6.50658     -6.62351      0.00477         0.000729      0.001312     -0.002828
      5.23284     -6.63540      2.56569        -0.001476      0.001190      0.004492
      5.67947      5.26982      2.81268         0.000105     -0.002446      0.000626
      5.43462     -0.69661      2.68918         0.002901      0.002724     -0.001725
 -----------------------------------------------------------------------------------
    total drift:                               -0.031563      0.044395     -0.027149
```

The levels, in eV, are:

```
on the mesh  k = 0.5000 0.0000 0.5000  spin 2  highest filled 2.8474  lowest empty 3.7279
on the mesh  k = 0.5000 0.5000 0.5000  spin 2  highest filled 2.7828  lowest empty 3.6403
```

The gap is 3.6403 − 2.8474 = 0.7929 eV.

Step 3:

```
point 1
DAV:  40    -0.276405633244E+03    0.16109E-05   -0.18854E-06  5944   0.148E-02
   1 F= -.27640563E+03 E0= -.27640563E+03  d E =-.962752E-54  mag=     2.0000
  in kB     -38.81156   -22.01921   -11.28558   -26.77029   -13.23724   -17.69736
  largest force 156.4 meV/Å
point 2
DAV:  12    -0.276398703129E+03   -0.24290E-06   -0.99367E-06  8704   0.370E-02
   1 F= -.27639870E+03 E0= -.27639870E+03  d E =-.374200E-72  mag=     2.0000
  in kB     -42.54894   -25.36341   -15.21720   -27.15930   -13.43236   -18.04675
  largest force 243.1 meV/Å
point 3
DAV:  12    -0.276411654522E+03   -0.20912E-06   -0.23689E-06  5776   0.229E-02
   1 F= -.27641165E+03 E0= -.27641165E+03  d E =-.378582E-57  mag=     2.0000
  in kB     -40.08718   -23.48454   -12.55103   -26.88102   -13.26650   -17.89973
  largest force 23.3 meV/Å
point 4
DAV:  10    -0.276412268818E+03   -0.15816E-05   -0.28067E-06  6048   0.231E-02
   1 F= -.27641227E+03 E0= -.27641227E+03  d E =-.810832E-59  mag=     2.0000
  in kB     -40.38909   -23.85280   -12.85681   -27.02847   -13.35240   -18.16601
  largest force 30.1 meV/Å
point 5
DAV:  10    -0.276412747276E+03   -0.13846E-05   -0.37018E-06  6304   0.235E-02
   1 F= -.27641275E+03 E0= -.27641275E+03  d E =-.496778E-59  mag=     2.0000
  in kB     -40.37146   -23.73979   -12.87412   -27.03843   -13.46450   -18.33018
  largest force 29.6 meV/Å
point 6
DAV:  11    -0.276413277027E+03   -0.30122E-06   -0.12280E-06  4504   0.190E-02
   1 F= -.27641328E+03 E0= -.27641328E+03  d E =-.541588E-58  mag=     2.0000
  in kB     -40.19139   -23.53938   -12.80499   -26.99045   -13.48191   -18.19108
  largest force 24.9 meV/Å
point 7
DAV:  11    -0.276413084286E+03   -0.29097E-06   -0.10777E-06  4768   0.180E-02
   1 F= -.27641308E+03 E0= -.27641308E+03  d E =-.208167E-55  mag=     2.0000
  in kB     -40.16916   -23.60336   -12.71666   -26.98810   -13.42648   -18.06489
  largest force 21.7 meV/Å
point 8
DAV:  10    -0.276413349248E+03   -0.12778E-05   -0.16211E-06  4928   0.203E-02
   1 F= -.27641335E+03 E0= -.27641335E+03  d E =-.374303E-54  mag=     2.0000
  in kB     -40.12978   -23.66653   -12.80049   -26.94077   -13.38610   -18.10851
  largest force 18.6 meV/Å
point 9
DAV:  11    -0.276413668188E+03   -0.16778E-06   -0.13882E-06  4344   0.200E-02
   1 F= -.27641367E+03 E0= -.27641367E+03  d E =-.326735E-53  mag=     2.0000
  in kB     -40.32259   -23.65927   -12.81919   -27.00221   -13.43436   -18.20175
  largest force 18.0 meV/Å
```

The last point's cell, positions and forces are:

```
  volume of cell :      654.88
      direct lattice vectors                 reciprocal lattice vectors
    -2.578075711 -0.001752979  5.197653388    -0.004629257 -0.005363104  0.190096559
     6.346099971 -8.650900298 -0.089522631     0.075157369 -0.060846761  0.037258107
     7.444033483  9.469390723  0.448433521     0.068660256  0.050014974  0.034072879

 POSITION                                       TOTAL-FORCE (eV/Angst)
 -----------------------------------------------------------------------------------
      5.72080      2.40935      2.88433        -0.004184     -0.003545     -0.008876
      4.40113      2.37426      5.42625         0.006309     -0.004502     -0.000794
      1.38823     -0.82046      3.91426        -0.003715     -0.002377      0.001142
     10.03847      2.88815      1.64454         0.001171      0.002581     -0.017819
      1.24446     -3.92540      3.84605        -0.003747     -0.001981      0.003524
      2.64994     -3.67570      1.33920         0.009326      0.003965      0.003790
      5.36489     -3.57385      2.68608         0.001593      0.002898     -0.002923
      4.07875     -3.55698      5.24483         0.002831      0.000670      0.004481
      8.61594      2.67064      4.20361         0.012305      0.000823      0.005836
      9.44305     -3.33613      1.47950        -0.011310      0.001420     -0.002595
      8.23692     -0.52657      4.04379        -0.006644      0.003036      0.002553
      9.51505     -0.46281      1.47616        -0.006737      0.000134     -0.003689
      6.05459      8.57248      3.03161        -0.003180      0.003306      0.009929
      7.43194      8.58557      0.43575        -0.004540     -0.004350      0.000177
      8.08049     -3.42995      4.04861         0.002260      0.004252     -0.001912
      2.86161     -0.53746      1.36389        -0.012173     -0.001974     -0.008683
      1.54472      2.10596      3.95918         0.017003     -0.000862      0.000591
      3.01494      2.34732      1.48701        -0.012842     -0.006377     -0.002618
      6.77194     -0.59375      0.16173         0.000416      0.000232      0.001044
      7.42555      0.74328      2.06540         0.000154      0.000607      0.001812
      6.57138      4.07452      4.79391        -0.001749     -0.001586     -0.002582
      4.86026     -1.94277      0.80999         0.000473      0.000307      0.001151
      3.36628     -5.24921      3.29133         0.001377      0.001191      0.003599
      7.14231     -5.19899      1.91358         0.001778      0.002040      0.002001
      6.08258     -1.91823      4.65561        -0.000897      0.001536      0.000863
     12.09775      1.62745      1.10444        -0.001718     -0.001944     -0.001290
      4.02300      6.86744      3.53357        -0.000912     -0.000677      0.001564
      7.85303      6.91116      2.35971         0.000520      0.000434      0.001918
     -0.58694      0.79234      4.58231         0.002803     -0.001823      0.003224
      5.18706      4.04711      1.02386         0.002551      0.001160      0.000325
      3.63773      0.75321      3.46397         0.000589     -0.000028      0.000566
      7.19219      5.47634      0.35837         0.006472     -0.003296      0.004413
      6.52284     -6.52703      0.00902         0.000484      0.000665      0.000848
      5.24359     -6.53891      2.57013         0.002706      0.005556     -0.002300
      5.90580      5.47515      2.92687         0.002015     -0.000133      0.001695
      5.51106     -0.58341      2.73015        -0.000789     -0.001360     -0.000964
 -----------------------------------------------------------------------------------
    total drift:                               -0.005227     -0.015431      0.043073
```

The levels, in eV, are:

```
on the mesh  k = 0.5000 0.0000 0.5000  spin 2  highest filled 2.6546  lowest empty 3.5518
on the mesh  k = 0.5000 0.0000 0.0000  spin 2  highest filled 2.6315  lowest empty 3.4766
```

The gap is 3.4766 − 2.6546 = 0.8220 eV.

Step 4:

```
point 1
DAV:  37    -0.275105294980E+03    0.32813E-06   -0.89805E-07  5936   0.130E-02
   1 F= -.27510529E+03 E0= -.27510529E+03  d E =-.169345E-38  mag=     2.0000
  in kB     -58.16961   -34.93256   -22.10468   -34.64029   -17.20815   -23.84497
  largest force 533.2 meV/Å
point 2
DAV:  16    -0.275233023970E+03    0.20901E-06   -0.75846E-07  5736   0.144E-02
   1 F= -.27523302E+03 E0= -.27523302E+03  d E =-.322094E-26  mag=     2.0000
  in kB     -44.05312   -23.63345   -10.06889   -28.99283   -14.26178   -22.17255
  largest force 517.9 meV/Å
point 3
DAV:  17    -0.275166252859E+03    0.51344E-06   -0.35203E-06  6320   0.150E-02
   1 F= -.27516625E+03 E0= -.27516625E+03  d E =-.358883E-61  mag=     2.0000
  in kB     -36.26466   -20.77753   -10.26785   -22.38272   -10.88818   -16.83333
  largest force 664.5 meV/Å
point 4
DAV:  16    -0.275287772963E+03    0.71402E-06   -0.18721E-06  5608   0.162E-02
   1 F= -.27528777E+03 E0= -.27528777E+03  d E =-.253006E-32  mag=     2.0000
  in kB     -44.82292   -25.18145   -12.67627   -29.70356   -14.61128   -21.05665
  largest force 104.0 meV/Å
point 5
DAV:  12    -0.275311172560E+03   -0.48413E-06   -0.20252E-06  5192   0.185E-02
   1 F= -.27531117E+03 E0= -.27531117E+03  d E =-.496415E-32  mag=     2.0000
  in kB     -42.74848   -24.68793   -12.77162   -28.55005   -14.00813   -19.38880
  largest force 54.1 meV/Å
point 6
DAV:  11    -0.275328109494E+03   -0.74535E-07   -0.17933E-05  8976   0.409E-02
   1 F= -.27532811E+03 E0= -.27532811E+03  d E =-.293359E-33  mag=     2.0000
  in kB     -40.17091   -23.56097   -12.58340   -27.19717   -13.49025   -18.06713
  largest force 48.1 meV/Å
point 7
DAV:  14    -0.275341517365E+03    0.17680E-05   -0.56163E-06  6280   0.242E-02
   1 F= -.27534152E+03 E0= -.27534152E+03  d E =-.143582E-31  mag=     2.0000
  in kB     -38.35055   -22.88164   -12.48990   -25.88774   -12.76515   -16.99046
  largest force 51.9 meV/Å
point 8
DAV:  13    -0.275345702075E+03   -0.65646E-06   -0.39362E-06  5728   0.283E-02
   1 F= -.27534570E+03 E0= -.27534570E+03  d E =-.589375E-35  mag=     2.0000
  in kB     -37.73108   -22.61306   -12.30936   -25.13103   -12.54826   -16.68879
  largest force 79.3 meV/Å
point 9
DAV:  12    -0.275348853286E+03    0.12479E-05   -0.32510E-06  6176   0.194E-02
   1 F= -.27534885E+03 E0= -.27534885E+03  d E =-.268813E-38  mag=     2.0000
  in kB     -37.55604   -22.58634   -12.25088   -25.11208   -12.41988   -16.93765
  largest force 50.1 meV/Å
point 10
DAV:  12    -0.275350612158E+03    0.10480E-05   -0.49335E-06  6968   0.215E-02
   1 F= -.27535061E+03 E0= -.27535061E+03  d E =-.174676E-32  mag=     2.0000
  in kB     -37.16098   -22.27640   -12.12484   -25.13964   -12.56908   -16.82475
  largest force 47.2 meV/Å
point 11
DAV:  12    -0.275352763692E+03    0.11442E-05   -0.14446E-06  4960   0.161E-02
   1 F= -.27535276E+03 E0= -.27535276E+03  d E =-.512816E-33  mag=     2.0000
  in kB     -37.05061   -22.34123   -12.08486   -25.04521   -12.66373   -16.70761
  largest force 32.6 meV/Å
point 12
DAV:  13    -0.275351930617E+03    0.72999E-06   -0.76861E-07  4400   0.152E-02
   1 F= -.27535193E+03 E0= -.27535193E+03  d E =-.136287E-33  mag=     2.0000
  in kB     -37.34004   -22.35550   -11.90848   -25.23508   -12.63757   -16.78688
  largest force 37.2 meV/Å
point 13
DAV:  10    -0.275353855550E+03   -0.13128E-05   -0.27484E-06  5464   0.175E-02
   1 F= -.27535386E+03 E0= -.27535386E+03  d E =-.948443E-33  mag=     2.0000
  in kB     -37.52186   -22.43530   -12.10692   -25.21311   -12.53565   -16.87135
  largest force 27.6 meV/Å
point 14
DAV:  11    -0.275349457177E+03    0.12513E-05   -0.16488E-05  8840   0.284E-02
   1 F= -.27534946E+03 E0= -.27534946E+03  d E =-.262724E-33  mag=     2.0000
  in kB     -36.83527   -22.05091   -12.23576   -24.43281   -12.28001   -16.68999
  largest force 112.8 meV/Å
point 15
DAV:  12    -0.275354290841E+03   -0.12654E-05   -0.19154E-06  5248   0.215E-02
   1 F= -.27535429E+03 E0= -.27535429E+03  d E =-.604299E-32  mag=     2.0000
  in kB     -37.30882   -22.30438   -12.05650   -25.10166   -12.52341   -16.80116
  largest force 22.8 meV/Å
point 16
DAV:  12    -0.275353798428E+03    0.13382E-05   -0.82935E-07  4360   0.134E-02
   1 F= -.27535380E+03 E0= -.27535380E+03  d E =-.111611E-31  mag=     2.0000
  in kB     -37.05334   -22.22038   -12.16642   -24.99005   -12.49949   -16.73349
  largest force 28.3 meV/Å
point 17
DAV:  34    -0.275353799784E+03   -0.37160E-06   -0.15057E-06  6024   0.159E-02
   1 F= -.27535380E+03 E0= -.27535380E+03  d E =-.538828E-43  mag=     2.0000
  in kB     -37.01632   -22.18833   -12.14970   -24.98724   -12.50502   -16.73857
  largest force 28.2 meV/Å
point 18
DAV:  11    -0.275354289625E+03   -0.17052E-05   -0.17378E-06  5760   0.187E-02
   1 F= -.27535429E+03 E0= -.27535429E+03  d E =-.364734E-42  mag=     2.0000
  in kB     -37.76763   -22.06717   -12.04810   -25.14782   -12.37599   -16.89969
  largest force 25.5 meV/Å
point 19
DAV:  10    -0.275355110159E+03   -0.82619E-06   -0.19048E-06  5128   0.202E-02
   1 F= -.27535511E+03 E0= -.27535511E+03  d E =-.166007E-39  mag=     2.0000
  in kB     -37.60688   -22.03144   -12.03303   -24.98990   -12.38080   -16.77725
  largest force 20.9 meV/Å
```

The last point's cell, positions and forces are:

```
  volume of cell :      675.56
      direct lattice vectors                 reciprocal lattice vectors
    -2.560652244  0.013275863  5.207585388    -0.006243044 -0.007659834  0.188977300
     6.245443776 -8.625662244 -0.143300618     0.075150365 -0.062136754  0.037111032
     7.740625198  9.750554866  0.650939018     0.066488990  0.047600474  0.032572341

 POSITION                                       TOTAL-FORCE (eV/Angst)
 -----------------------------------------------------------------------------------
      5.88158      2.56677      2.98007         0.001384     -0.000034     -0.001803
      4.54460      2.55403      5.52453        -0.009774      0.004063     -0.003299
      1.36810     -0.87388      3.95666         0.002100     -0.000336     -0.000361
     10.45301      3.51133      1.76142        -0.005627     -0.004031     -0.004083
      8.79417      5.63750      4.34175        -0.008155     -0.016883      0.009350
      2.73266     -3.34493      1.51486         0.002951     -0.000709     -0.001041
      5.38708     -3.46852      2.75813         0.006793      0.006139      0.003501
      6.63915     -3.45442      0.09894         0.004926     -0.000862      0.000203
      8.88415      2.83156      4.35872        -0.017450     -0.004176      0.001661
      9.65345     -2.98537      1.57770        -0.001499     -0.000468     -0.006577
      8.24185     -0.60662      3.95105         0.000367     -0.001553      0.000239
      9.61613     -0.20505      1.51785        -0.005236     -0.004860      0.000565
      6.32777      8.85808      3.22457        -0.001967      0.004502     -0.002475
      7.70167      8.88149      0.64168        -0.001199      0.004125     -0.000416
      8.04326     -3.47060      4.11520        -0.003955     -0.015316     -0.007993
      3.02412     -0.24992      1.40324         0.011991      0.001669     -0.002306
      1.55604      1.99569      3.90196         0.002842      0.001210     -0.001833
      3.18111      2.61826      1.60865         0.006308     -0.009043      0.001561
      6.80902     -0.47704      0.23183         0.001325      0.002161     -0.000764
      7.46947      0.83799      2.12559         0.000529      0.001180      0.001344
      6.73010      4.19651      4.86320         0.003602      0.001980      0.001477
      4.89091     -1.81241      0.90457         0.000598     -0.000613     -0.001701
      3.34979     -5.11961      3.32451         0.002424      0.001440      0.000578
      7.11959     -5.10910      1.95422         0.003448      0.002224     -0.000459
      6.12361     -1.81673      4.73049         0.000458      0.002117      0.000829
     12.37804      2.03673      1.33341         0.000838     -0.001389     -0.002112
      4.29790      7.14489      3.67706         0.002655      0.001817     -0.000502
      8.05665      7.13534      2.50739         0.002410      0.002197      0.002618
     -0.55663      0.81462      4.61168         0.002458      0.005143      0.000041
      5.39966      4.26816      1.16787         0.000271      0.002724     -0.001048
      3.73388      0.90742      3.54725         0.000486      0.000596     -0.000701
      7.42180      5.68906      0.48476        -0.001380      0.003910      0.000990
      6.50739     -6.42857      0.03124        -0.005119      0.001427      0.003714
      5.20585     -6.43476      2.58944        -0.003457      0.001800      0.009883
      6.11742      5.68643      3.05240         0.001179      0.003224      0.000522
      5.56883     -0.45930      2.80699         0.002474      0.004626      0.000401
 -----------------------------------------------------------------------------------
    total drift:                               -0.017033     -0.080006     -0.029313
```

The levels, in eV, are:

```
on the mesh  k = 0.5000 0.0000 0.5000  spin 2  highest filled 2.4602  lowest empty 3.3851
on the mesh  k = 0.5000 0.0000 0.0000  spin 2  highest filled 2.4478  lowest empty 3.3136
```

The gap is 3.3136 − 2.4602 = 0.8534 eV.

The table follows the longest of each kind of bond that the unstrained crystal has, which are the contacts within 1.2 times an atom's nearest distance and under 1 Å longer than the sum of the covalent radii, or else under 1.1 times that sum, counting only a cation's distances to anions. Together, the steps are:

| strain (%) | stress (GPa) | energy (meV/atom) | volume (Å³/atom) | space group | gap on the mesh (eV) | cell's moment (μB) | largest atom's moment (μB) | longest Al–P (Å) | longest Cr–P (Å) | longest Fe–P (Å) | longest Ga–P (Å) | longest Li–P (Å) | longest Sc–P (Å) |
| --- | --- | --- | --- | --- | --- | --- | --- | --- | --- | --- | --- | --- | --- |
| 0.00 | 0.001 | 0.00 | 16.618 | C2 | 0.815 | 2.00 | 3.54 | 2.395 | 2.363 | 2.384 | 2.438 | 2.665 | 2.509 |
| 4.00 | 3.209 | 6.80 | 17.077 | P1 | 0.800 | 2.00 | 3.55 | 2.410 | 2.381 | 2.397 | 2.464 | 2.793 | 2.524 |
| 8.16 | 5.597 | 25.95 | 17.594 | P1 | 0.793 | 2.00 | 3.56 | 2.422 | 2.394 | 2.404 | 2.484 | 2.997 | 2.538 |
| 12.49 | 6.569 | 53.53 | 18.191 | P1 | 0.822 | 2.00 | 3.56 | 2.428 | 2.403 | 2.415 | 2.485 | 3.407 | 2.551 |
| 16.99 | 6.081 | 82.93 | 18.765 | P1 | 0.853 | 2.00 | 3.54 | 2.432 | 2.411 | 2.413 | 2.481 | 4.031 | 2.566 |

In the relaxed steps the other five stresses stay within 0.015 GPa of the unstrained cell's. The first step's rise in stress over its strain is 80.2 GPa, where the elastic tensor, calculated separately, gives 88.9 for a very small one. The work of a step is the mean of stress times volume at its two ends, times its logarithmic strain, summed over the components. Up to step 3 that comes to 52.1 meV per atom, against a rise in energy of 53.5.

The highest stress is 6.57 GPa, at step 3, so the peak lies at a strain between 8.2 and 17.0%. If the curve bends downwards, no step rises by more than the one before it, so the peak is at most 2 × 5.597 − 3.209 = 7.99 GPa. The strength is then 6.57 to 7.99 GPa. At step 4 the bond that has stretched most in proportion, which need not be the longest, is Li–P, from 2.63 Å at rest to 4.02.

### The shear on (−1 −1 0) along [0 0 1]

In Cartesian axes the plane's normal is (-0.75, -0.55, -0.37), and the side that it faces slides along (-0.44, 0.00, 0.90). Each step adds a strain of 5.3% to the last cell. Step 5, where the stress falls, started without a guess.

Step 1:

```
point 1
DAV:  35    -0.278150426767E+03    0.38208E-06   -0.12493E-06  5912   0.144E-02
   1 F= -.27815043E+03 E0= -.27815043E+03  d E =-.366814E-26  mag=     2.0000
  in kB     -16.17370    -3.60202     8.82582    -4.63475     9.17162     9.60401
  largest force 139.8 meV/Å
point 2
DAV:  13    -0.278153048088E+03   -0.16497E-05   -0.43571E-06  5864   0.195E-02
   1 F= -.27815305E+03 E0= -.27815305E+03  d E =-.435879E-25  mag=     2.0000
  in kB     -16.55101    -4.16766     8.02695    -4.58271     9.27585     9.51039
  largest force 44.6 meV/Å
point 3
DAV:  11    -0.278153509300E+03   -0.11712E-05   -0.17144E-06  4792   0.170E-02
   1 F= -.27815351E+03 E0= -.27815351E+03  d E =-.373249E-23  mag=     2.0000
  in kB     -16.38181    -4.00733     8.48107    -4.57739     9.27376     9.41018
  largest force 22.0 meV/Å
point 4
DAV:   8    -0.278153747004E+03   -0.13016E-05   -0.22355E-06  5304   0.194E-02
   1 F= -.27815375E+03 E0= -.27815375E+03  d E =-.130440E-22  mag=     2.0000
  in kB     -16.34397    -3.89883     8.53367    -4.60130     9.25959     9.48510
  largest force 10.4 meV/Å
point 5
DAV:   8    -0.278153768218E+03    0.16938E-07   -0.22752E-06  4856   0.206E-02
   1 F= -.27815377E+03 E0= -.27815377E+03  d E =-.838064E-22  mag=     2.0000
  in kB     -16.41205    -3.98737     8.39054    -4.57559     9.24921     9.49918
  largest force 13.0 meV/Å
point 6
DAV:   5    -0.278153842957E+03   -0.29912E-06   -0.80211E-06  7912   0.475E-02
   1 F= -.27815384E+03 E0= -.27815384E+03  d E =-.240173E-21  mag=     2.0000
  in kB     -16.39721    -3.96356     8.42212    -4.55119     9.22035     9.50607
  largest force 15.8 meV/Å
point 7
DAV:   5    -0.278153830864E+03    0.91309E-06   -0.32854E-06  5808   0.305E-02
   1 F= -.27815383E+03 E0= -.27815383E+03  d E =-.605072E-21  mag=     2.0000
  in kB     -16.41746    -3.96284     8.41559    -4.57664     9.22403     9.50432
  largest force 8.9 meV/Å
```

The last point's cell, positions and forces are:

```
  volume of cell :      599.49
      direct lattice vectors                 reciprocal lattice vectors
    -2.590088178  0.000850431  5.228157637     0.007470493  0.004945918  0.194972130
     6.512977400 -8.806944565 -0.026140784     0.076871774 -0.056811035  0.038092384
     6.753227251  8.814459202 -0.482353732     0.076805517  0.056686876  0.038041097

 POSITION                                       TOTAL-FORCE (eV/Angst)
 -----------------------------------------------------------------------------------
      5.34254      1.95450      2.31660        -0.001247     -0.000858     -0.002024
      6.66416      1.93562     -0.27894        -0.002836     -0.001558     -0.002287
      1.31091     -0.90482      3.80003         0.001433     -0.000951     -0.002040
      9.32920      1.99134      0.84073        -0.002085     -0.000625     -0.001279
      1.38944     -3.91494      3.93396        -0.003145      0.002122      0.002857
      2.71851     -3.85061      1.34215        -0.003285     -0.005586      0.002979
      5.27092     -3.87653      2.44278         0.002001      0.002141     -0.000813
      6.60421     -3.85098     -0.15032         0.004005     -0.002109     -0.001748
      8.00753      2.04036      3.40614        -0.001061      0.001334      0.001078
      9.17663     -3.91405      0.99333        -0.000015     -0.000197      0.001498
      8.01629     -0.91440      3.61437         0.000317      0.001834     -0.001224
      9.32954     -0.91667      0.98597        -0.000788      0.002389     -0.000489
      5.42889      7.91571      2.13809         0.000239     -0.000159      0.001388
      6.76045      7.92632     -0.45432        -0.002217      0.001125      0.004798
      7.83491     -3.85321      3.59060        -0.000129      0.000853      0.001061
      2.63873     -0.91210      1.14112         0.002345     -0.005818     -0.002472
      1.40525      1.97567      3.75658         0.000865     -0.000584      0.000877
      2.74115      2.02833      1.20480        -0.002441     -0.001520     -0.002252
      4.01890     -0.95849      4.99313         0.000001     -0.000713     -0.000339
      7.23087      0.39016      1.61796         0.000068      0.000348     -0.000115
      6.07632      3.55015      4.11514        -0.001335     -0.000104     -0.000204
      4.72834     -2.26726      0.51971         0.000900     -0.001117     -0.000388
      3.40194     -5.47708      3.26283        -0.001616      0.001828      0.001522
      7.12137     -5.48109      1.74962         0.002632      0.001392     -0.001783
      5.90323     -2.27020      4.29109         0.000450      0.000331      0.000295
     11.43337      0.71935      0.18831        -0.000632     -0.000488     -0.000752
      3.51607      6.34432      2.87034         0.000569      0.000325     -0.000351
      7.32327      6.33385      1.54521         0.000197     -0.000403      0.000171
     -0.72030      0.70874      4.46792         0.000378     -0.001575      0.001750
      4.71324      3.53416      0.41384         0.000016      0.000232     -0.000015
      3.43618      0.39192      3.11039        -0.000658     -0.000645     -0.001110
      4.08741      4.90561      4.83750         0.000814     -0.002686      0.001853
      3.93651     -6.81064      5.13579         0.002520      0.001786      0.002128
      5.26329     -6.77413      2.53862         0.003746      0.008120      0.000134
      5.41752      4.95434      2.24093        -0.002252      0.001571      0.000148
      5.33480     -0.92625      2.39111         0.002244     -0.000033     -0.002850
 -----------------------------------------------------------------------------------
    total drift:                                0.009395      0.049494      0.031320
```

The levels, in eV, are:

```
on the mesh  k = 0.5000 0.0000 0.5000  spin 2  highest filled 3.2100  lowest empty 4.1172
on the mesh  k = 0.5000 0.5000 0.5000  spin 2  highest filled 3.1147  lowest empty 4.0275
```

The gap is 4.0275 − 3.2100 = 0.8175 eV.

Step 2:

```
point 1
DAV:  35    -0.277610831846E+03    0.87746E-06   -0.10882E-06  5944   0.116E-02
   1 F= -.27761083E+03 E0= -.27761083E+03  d E =-.403260E-19  mag=     2.0000
  in kB     -26.21068    -3.58299    19.53411    -8.68698    16.91921    17.49280
  largest force 115.7 meV/Å
point 2
DAV:  11    -0.277613596021E+03   -0.15856E-05   -0.63351E-06  6720   0.251E-02
   1 F= -.27761360E+03 E0= -.27761360E+03  d E =-.222393E-18  mag=     2.0000
  in kB     -26.96186    -4.08050    18.64875    -8.46626    17.03939    17.44753
  largest force 51.2 meV/Å
point 3
DAV:   9    -0.277614313526E+03    0.23160E-06   -0.27557E-06  5368   0.261E-02
   1 F= -.27761431E+03 E0= -.27761431E+03  d E =-.170657E-17  mag=     2.0000
  in kB     -26.89839    -3.98293    18.83072    -8.43754    17.03472    17.36844
  largest force 14.7 meV/Å
point 4
DAV:   7    -0.277614455894E+03   -0.10928E-05   -0.95929E-06  7008   0.304E-02
   1 F= -.27761446E+03 E0= -.27761446E+03  d E =-.330566E-17  mag=     2.0000
  in kB     -26.86237    -3.86315    19.11106    -8.49819    17.11965    17.50219
  largest force 16.6 meV/Å
point 5
DAV:   8    -0.277614521326E+03    0.11480E-06   -0.16067E-06  4696   0.208E-02
   1 F= -.27761452E+03 E0= -.27761452E+03  d E =-.750684E-17  mag=     2.0000
  in kB     -26.96888    -4.02010    18.84682    -8.44604    17.08654    17.47187
  largest force 7.2 meV/Å
```

The last point's cell, positions and forces are:

```
  volume of cell :      603.70
      direct lattice vectors                 reciprocal lattice vectors
    -2.589534410 -0.001031383  5.229849352     0.013949247  0.009740588  0.198118919
     6.507984773 -8.818679367 -0.024643625     0.076753516 -0.056859486  0.037992916
     7.024090708  8.860155044 -0.930168074     0.076395845  0.056272658  0.037838128

 POSITION                                       TOTAL-FORCE (eV/Angst)
 -----------------------------------------------------------------------------------
      5.48808      1.97620      2.05230        -0.001512     -0.000492     -0.000634
      6.81232      1.94707     -0.51157         0.001389      0.000040      0.003237
      1.38748     -0.87289      3.68406        -0.001649      0.001731      0.002425
      9.61560      2.01114      0.39995        -0.000886      0.000039     -0.000041
      1.37551     -3.94917      3.94700         0.001023      0.000805     -0.001896
      2.67574     -3.83641      1.37829         0.003824      0.004808     -0.003710
      5.33012     -3.87854      2.28251         0.001495     -0.002117     -0.000392
      6.69507     -3.84245     -0.27651        -0.001869      0.000795      0.001026
      8.25770      2.08699      2.99320        -0.001411      0.000446      0.000064
      9.33060     -3.90480      0.74404        -0.000064     -0.000277      0.001037
      8.18362     -0.92032      3.35239         0.001696     -0.000353     -0.001757
      9.45971     -0.89867      0.73288         0.000689      0.000671     -0.001130
      5.65798      7.95057      1.70261         0.001923     -0.001167     -0.001882
      7.04916      7.96712     -0.85715        -0.001071      0.000813     -0.001398
      7.96183     -3.83096      3.34745         0.000552      0.000238      0.000791
      2.73583     -0.90184      0.99221        -0.004205      0.000392      0.002337
      1.48780      1.97077      3.60012         0.002310     -0.000119     -0.000403
      2.83655      2.07464      1.05714         0.000491      0.000329      0.000723
      4.12593     -0.95890      4.78863        -0.000825      0.000200      0.000459
      7.36296      0.39349      1.38212         0.000418      0.000170     -0.000602
      6.30600      3.59571      3.76525        -0.000809     -0.000804      0.000142
      4.82851     -2.24855      0.36138         0.000930      0.001066     -0.000471
      3.42685     -5.48335      3.21315         0.001815     -0.001602     -0.002266
      7.18501     -5.48178      1.63185        -0.002730     -0.001184      0.003353
      6.02188     -2.26412      4.08667         0.000170      0.000681     -0.000251
     11.72612      0.76323     -0.25903        -0.000664     -0.000230      0.001231
      3.73246      6.38749      2.54817         0.000278     -0.000024     -0.000112
      7.54710      6.36013      1.13923        -0.000581     -0.000942      0.001064
     -0.67184      0.71665      4.39845         0.000451     -0.000081     -0.001503
      4.88301      3.56575      0.13168         0.000285     -0.000328      0.000465
      3.54946      0.40651      2.91742         0.000747      0.000006      0.000307
      4.27383      4.90429      4.48326         0.003079     -0.002576     -0.000639
      3.95964     -6.83698      5.06754        -0.003654     -0.001741     -0.001532
      5.31593     -6.75628      2.48888        -0.000803      0.000996      0.000917
      5.63714      5.00262      1.90410         0.003274      0.000884     -0.001171
      5.46124     -0.90479      2.19999        -0.004106     -0.001071      0.002213
 -----------------------------------------------------------------------------------
    total drift:                               -0.049341      0.027396     -0.019029
```

The levels, in eV, are:

```
on the mesh  k = 0.5000 0.0000 0.5000  spin 2  highest filled 3.1845  lowest empty 4.1057
on the mesh  k = 0.5000 0.5000 0.5000  spin 2  highest filled 3.0723  lowest empty 4.0148
```

The gap is 4.0148 − 3.1845 = 0.8303 eV.

Step 3:

```
point 1
DAV:  32    -0.276819609914E+03    0.13189E-05   -0.38976E-06  6488   0.212E-02
   1 F= -.27681961E+03 E0= -.27681961E+03  d E =-.235554E-31  mag=     2.0000
  in kB     -30.66355    -3.65193    24.19613   -10.77126    19.95272    20.70117
  largest force 73.1 meV/Å
point 2
DAV:  11    -0.276822661609E+03   -0.10089E-05   -0.38791E-06  6504   0.206E-02
   1 F= -.27682266E+03 E0= -.27682266E+03  d E =-.193396E-19  mag=     2.0000
  in kB     -31.65491    -3.99022    23.69988   -10.18773    20.69698    21.03733
  largest force 41.3 meV/Å
point 3
DAV:  10    -0.276823156135E+03   -0.88522E-06   -0.14952E-06  5160   0.184E-02
   1 F= -.27682316E+03 E0= -.27682316E+03  d E =-.886403E-15  mag=     2.0000
  in kB     -31.85265    -4.02300    23.30485   -10.10089    20.70796    21.19265
  largest force 25.8 meV/Å
point 4
DAV:  11    -0.276823639789E+03    0.41735E-07   -0.15387E-06  4760   0.196E-02
   1 F= -.27682364E+03 E0= -.27682364E+03  d E =-.464036E-12  mag=     2.0000
  in kB     -31.61435    -3.86972    23.87840   -10.23786    20.62553    21.14461
  largest force 21.3 meV/Å
point 5
DAV:  11    -0.276823573000E+03    0.90327E-07   -0.11431E-06  4640   0.200E-02
   1 F= -.27682357E+03 E0= -.27682357E+03  d E =-.459668E-84  mag=     2.0000
  in kB     -31.48960    -3.77444    24.08685   -10.32596    20.64290    21.12117
  largest force 20.7 meV/Å
point 6
DAV:   9    -0.276823888582E+03   -0.98818E-06   -0.22911E-06  5024   0.241E-02
   1 F= -.27682389E+03 E0= -.27682389E+03  d E =-.689016E-83  mag=     2.0000
  in kB     -31.66225    -3.91642    23.78167   -10.22083    20.63507    21.13077
  largest force 10.7 meV/Å
point 7
DAV:   7    -0.276824028852E+03   -0.36338E-06   -0.17431E-06  5456   0.147E-02
   1 F= -.27682403E+03 E0= -.27682403E+03  d E =-.903498E-84  mag=     2.0000
  in kB     -31.59709    -3.83585    23.85568   -10.23132    20.65080    21.14284
  largest force 11.0 meV/Å
point 8
DAV:   7    -0.276824072098E+03   -0.17348E-05   -0.26283E-06  5352   0.252E-02
   1 F= -.27682407E+03 E0= -.27682407E+03  d E =-.437194E-85  mag=     2.0000
  in kB     -31.56263    -3.86412    23.73635   -10.19869    20.63543    21.10279
  largest force 16.7 meV/Å
point 9
DAV:   6    -0.276824078853E+03    0.14305E-05   -0.99491E-06  7488   0.364E-02
   1 F= -.27682408E+03 E0= -.27682408E+03  d E =-.324871E-85  mag=     2.0000
  in kB     -31.57527    -3.88210    23.72083   -10.24969    20.62836    21.10241
  largest force 17.0 meV/Å
```

The last point's cell, positions and forces are:

```
  volume of cell :      614.22
      direct lattice vectors                 reciprocal lattice vectors
    -2.592958179 -0.012470160  5.253830077     0.020058239  0.014221679  0.200270566
     6.479888490 -8.815801690 -0.022967205     0.076627223 -0.057207458  0.037682566
     7.366239242  8.961640377 -1.374157796     0.075408129  0.055330020  0.037348010

 POSITION                                       TOTAL-FORCE (eV/Angst)
 -----------------------------------------------------------------------------------
      5.64606      2.03149      1.83383        -0.007307      0.000823      0.007791
      6.98761      1.97135     -0.69889         0.002757      0.003547     -0.002433
      1.47844     -0.86074      3.52699         0.000258      0.000781      0.004180
     10.06526      2.15173     -0.10363         0.006683      0.015547     -0.001208
      1.33096     -3.96981      4.02388        -0.001928     -0.001841      0.002983
      2.54312     -3.83808      1.46388        -0.000752     -0.003281      0.001223
      5.38022     -3.84786      2.12999        -0.000858     -0.000383      0.000741
      6.80353     -3.81264     -0.39981         0.000954     -0.000846     -0.000658
      8.57557      2.18131      2.54708         0.004064      0.001712     -0.003714
      9.52701     -3.84210      0.50497         0.001729     -0.003455     -0.001468
      8.36445     -0.86649      3.15413        -0.003714     -0.001947      0.006610
      9.50800     -0.86993      0.54454        -0.002472      0.004123      0.000155
      5.92632      8.04995      1.26079        -0.000491      0.000524      0.000180
      7.43120      8.04616     -1.24356        -0.002650     -0.001665     -0.002440
      8.07824     -3.79369      3.13464        -0.000349     -0.000672     -0.001178
      2.95015     -0.81411      0.78873         0.000891      0.000942      0.000833
      1.60242      1.97832      3.46936         0.001032     -0.001295     -0.001074
      2.93825      2.12749      0.91096         0.003118     -0.000736     -0.000112
      4.23880     -0.93488      4.61534         0.000133     -0.000183     -0.001508
      7.47333      0.41384      1.19056         0.002355      0.001362     -0.001944
      6.57949      3.69285      3.43284        -0.000955     -0.001726     -0.000350
      4.95924     -2.19877      0.19197         0.001666      0.000654     -0.001546
      3.45220     -5.47458      3.16919         0.001154     -0.002216     -0.002788
      7.24428     -5.46097      1.52054        -0.001854     -0.000545      0.004852
      6.14681     -2.23211      3.91062         0.000360      0.000237     -0.000658
     12.12438      0.89623     -0.73869        -0.002123     -0.000094      0.005221
      3.98982      6.47020      2.25623        -0.000711     -0.000529     -0.001087
      7.78017      6.40706      0.76529        -0.000274     -0.001782     -0.000429
     -0.59716      0.72892      4.32066         0.001514      0.000948     -0.004923
      5.09477      3.62587     -0.13988        -0.000680     -0.000452     -0.000112
      3.67358      0.44414      2.75110         0.000207     -0.000317     -0.001847
      4.48830      4.93049      4.15520         0.002739     -0.001718     -0.001845
      3.99637     -6.84066      5.00560        -0.000503      0.001887     -0.000360
      5.37427     -6.71870      2.43257         0.001900     -0.006229      0.000923
      5.88738      5.08841      1.58325        -0.000074      0.000712     -0.003178
      5.59352     -0.86865      2.02953        -0.005819     -0.001885      0.001167
 -----------------------------------------------------------------------------------
    total drift:                               -0.016119     -0.031919      0.038908
```

The levels, in eV, are:

```
on the mesh  k = 0.5000 0.0000 0.5000  spin 2  highest filled 3.1151  lowest empty 4.0539
on the mesh  k = 0.5000 0.5000 0.5000  spin 2  highest filled 2.9915  lowest empty 3.9663
```

The gap is 3.9663 − 3.1151 = 0.8512 eV.

Step 4:

```
point 1
DAV:  33    -0.275936305559E+03   -0.71943E-06   -0.12565E-06  5976   0.151E-02
   1 F= -.27593631E+03 E0= -.27593631E+03  d E =-.114854E-15  mag=     2.0000
  in kB     -31.50178    -3.17429    25.80694   -10.50019    20.97126    21.59027
  largest force 56.0 meV/Å
point 2
DAV:  13    -0.275938271172E+03   -0.15739E-05   -0.18411E-06  5608   0.179E-02
   1 F= -.27593827E+03 E0= -.27593827E+03  d E =-.131922E-17  mag=     2.0000
  in kB     -32.49268    -4.05170    23.97643   -10.59158    21.20769    21.70067
  largest force 53.6 meV/Å
point 3
DAV:  11    -0.275939444573E+03    0.31035E-06   -0.11836E-06  4952   0.163E-02
   1 F= -.27593944E+03 E0= -.27593944E+03  d E =-.465390E-74  mag=     2.0000
  in kB     -32.44181    -3.91664    24.58836   -10.54516    21.32656    21.69567
  largest force 28.4 meV/Å
point 4
DAV:   9    -0.275939812098E+03   -0.16506E-05   -0.26277E-06  5184   0.274E-02
   1 F= -.27593981E+03 E0= -.27593981E+03  d E =-.329340E-74  mag=     2.0000
  in kB     -32.13856    -3.71745    24.77003   -10.47357    21.13552    21.63185
  largest force 16.9 meV/Å
point 5
DAV:   9    -0.275939807330E+03   -0.68424E-06   -0.38679E-06  5520   0.279E-02
   1 F= -.27593981E+03 E0= -.27593981E+03  d E =-.136577E-72  mag=     2.0000
  in kB     -32.22022    -3.79985    24.59638   -10.48382    21.19243    21.72230
  largest force 20.7 meV/Å
point 6
DAV:  11    -0.275939783574E+03   -0.51805E-06   -0.97119E-07  4248   0.170E-02
   1 F= -.27593978E+03 E0= -.27593978E+03  d E =-.265475E-73  mag=     2.0000
  in kB     -32.44561    -3.88858    24.52119   -10.60333    21.33207    21.84743
  largest force 23.3 meV/Å
point 7
DAV:   8    -0.275939983337E+03   -0.33604E-07   -0.34537E-06  5792   0.233E-02
   1 F= -.27593998E+03 E0= -.27593998E+03  d E =-.631953E-73  mag=     2.0000
  in kB     -32.26452    -3.80491    24.61989   -10.49219    21.21324    21.66186
  largest force 8.4 meV/Å
```

The last point's cell, positions and forces are:

```
  volume of cell :      629.61
      direct lattice vectors                 reciprocal lattice vectors
    -2.604837804 -0.025902649  5.297780196     0.025886481  0.018320120  0.201575865
     6.448808656 -8.795927455 -0.028746092     0.076388378 -0.057806015  0.037276368
     7.766324653  9.087172385 -1.823238598     0.074013910  0.054144128  0.036656241

 POSITION                                       TOTAL-FORCE (eV/Angst)
 -----------------------------------------------------------------------------------
      5.83426      2.13276      1.57962        -0.001751      0.000253      0.001038
      7.20318      2.01883     -0.93069        -0.000743      0.001977     -0.001269
      1.57541     -0.85511      3.37332         0.002942     -0.003359      0.003303
     10.53399      2.31460     -0.58836         0.000190     -0.001866      0.001002
      1.26573     -3.93888      4.15159         0.000518      0.000086     -0.000063
      2.35971     -3.89467      1.60922         0.000675      0.000557     -0.000227
      5.42995     -3.79230      1.98530         0.000934     -0.001203     -0.001752
      6.95308     -3.79680     -0.51005        -0.001181      0.000556      0.000276
      8.90461      2.29325      2.11859        -0.000260      0.001917     -0.000117
      9.88731     -3.68267      0.17141        -0.000690      0.001691     -0.000787
      8.61449     -0.76910      2.92551         0.002738      0.001823     -0.000659
      9.63218     -0.79535      0.31041         0.002195     -0.001041     -0.002968
      6.24892      8.18994      0.84995        -0.002891     -0.000655      0.000950
      7.85282      8.13599     -1.61951         0.000818     -0.000622     -0.000010
      8.24945     -3.72300      2.85247         0.000315      0.000005     -0.000480
      3.18811     -0.73950      0.59498        -0.004433      0.001140      0.004296
      1.66579      2.01455      3.41981         0.002916     -0.000497      0.000223
      2.93694      2.15009      0.85612         0.001544     -0.002610     -0.003157
      4.39516     -0.89117      4.44293        -0.001034      0.000138      0.000235
      7.62613      0.47206      0.98276        -0.000190      0.000830      0.000569
      6.89840      3.82098      3.10021         0.000591     -0.000135     -0.000179
      5.15246     -2.12767     -0.00285        -0.000227     -0.000259     -0.000154
      3.45134     -5.47237      3.16108        -0.002262      0.002434      0.002000
      7.23897     -5.45587      1.45251         0.002304      0.000157     -0.005236
      6.31115     -2.17211      3.71665         0.000154      0.000142      0.000141
     12.54549      1.04397     -1.21630         0.001438     -0.001841     -0.008048
      4.30249      6.58338      1.95295        -0.000026      0.000368      0.000440
      8.05986      6.48954      0.40994         0.000252      0.000107     -0.000298
     -0.53757      0.74184      4.28551         0.000798     -0.000656      0.000796
      5.39515      3.73107     -0.46071        -0.000048     -0.000568     -0.000858
      3.82402      0.49020      2.58422        -0.000566      0.000498      0.000126
      4.76704      5.00577      3.83066        -0.002429     -0.000420     -0.000046
      3.99454     -6.84958      4.98105        -0.003408     -0.001743      0.005076
      5.38768     -6.69125      2.39902         0.000928      0.001558      0.005228
      6.19177      5.19648      1.25306        -0.000116      0.000036      0.000249
      5.76320     -0.80189      1.84141         0.000010      0.001204      0.000358
 -----------------------------------------------------------------------------------
    total drift:                                0.007177     -0.037586      0.014237
```

The levels, in eV, are:

```
on the mesh  k = 0.5000 0.0000 0.5000  spin 2  highest filled 3.0128  lowest empty 3.9583
on the mesh  k = 0.5000 0.5000 0.5000  spin 2  highest filled 2.8890  lowest empty 3.8788
```

The gap is 3.8788 − 3.0128 = 0.8660 eV.

Step 5:

```
point 1
DAV:  33    -0.274793884479E+03   -0.33632E-06   -0.18641E-06  6080   0.143E-02
   1 F= -.27479388E+03 E0= -.27479388E+03  d E =-.850629E-72  mag=     2.0000
  in kB     -41.30919     2.70820    43.25148   -10.53165    34.74170    36.22722
  largest force 536.8 meV/Å
point 2
DAV:  16    -0.275007671618E+03    0.16979E-05   -0.28508E-06  5784   0.204E-02
   1 F= -.27500767E+03 E0= -.27500767E+03  d E =-.108133E-20  mag=     2.0000
  in kB     -31.77420    -1.82691    29.30697    -8.81399    23.39986    23.35372
  largest force 299.3 meV/Å
point 3
DAV:  15    -0.275030792977E+03   -0.10015E-05   -0.21488E-06  5872   0.193E-02
   1 F= -.27503079E+03 E0= -.27503079E+03  d E =-.210117E-17  mag=     2.0000
  in kB     -31.77431    -4.06576    23.52171   -11.18323    20.83399    21.29820
  largest force 263.2 meV/Å
point 4
DAV:  13    -0.275044067817E+03   -0.58602E-06   -0.87804E-06  7608   0.254E-02
   1 F= -.27504407E+03 E0= -.27504407E+03  d E =-.200859E-14  mag=     2.0000
  in kB     -30.62709    -4.00349    22.99082   -10.50034    19.96290    20.31806
  largest force 128.7 meV/Å
point 5
DAV:  12    -0.275046744970E+03    0.34125E-06   -0.15945E-05  8520   0.321E-02
   1 F= -.27504674E+03 E0= -.27504674E+03  d E =-.176322E-11  mag=     2.0000
  in kB     -31.09143    -4.08477    22.50677    -9.81410    20.23247    20.60842
  largest force 154.6 meV/Å
point 6
DAV:  12    -0.275053694285E+03    0.15087E-05   -0.34605E-06  5984   0.235E-02
   1 F= -.27505369E+03 E0= -.27505369E+03  d E =-.313843E-16  mag=     2.0000
  in kB     -30.49211    -3.79014    23.50722    -9.99571    20.31226    20.44670
  largest force 60.8 meV/Å
point 7
DAV:  13    -0.275054303487E+03    0.25453E-06   -0.94558E-07  4360   0.191E-02
   1 F= -.27505430E+03 E0= -.27505430E+03  d E =-.119109E-14  mag=     2.0000
  in kB     -30.35339    -3.75792    23.01951   -10.00567    19.87287    20.47686
  largest force 51.7 meV/Å
point 8
DAV:  10    -0.275056243670E+03   -0.17819E-05   -0.61722E-06  6928   0.196E-02
   1 F= -.27505624E+03 E0= -.27505624E+03  d E =-.231051E-13  mag=     2.0000
  in kB     -30.44619    -3.82487    22.92357   -10.00557    19.92005    20.39761
  largest force 21.0 meV/Å
point 9
DAV:  11    -0.275056413212E+03    0.11396E-05   -0.10715E-06  4512   0.198E-02
   1 F= -.27505641E+03 E0= -.27505641E+03  d E =-.514355E-12  mag=     2.0000
  in kB     -30.72953    -3.82673    23.12720    -9.94996    20.12050    20.45158
  largest force 29.6 meV/Å
point 10
DAV:   9    -0.275057726580E+03    0.21993E-06   -0.81563E-06  6320   0.279E-02
   1 F= -.27505773E+03 E0= -.27505773E+03  d E =-.302169E-11  mag=     2.0000
  in kB     -30.48757    -3.63975    23.13871    -9.85125    20.07506    20.36950
  largest force 18.3 meV/Å
```

The last point's cell, positions and forces are:

```
  volume of cell :      647.80
      direct lattice vectors                 reciprocal lattice vectors
    -2.631709943 -0.026684397  5.353243958     0.031741176  0.022087304  0.202517009
     6.455762885 -8.779848174 -0.054268659     0.075832135 -0.058366961  0.036988917
     8.186412516  9.187868144 -2.285149291     0.072556725  0.053128356  0.035934464

 POSITION                                       TOTAL-FORCE (eV/Angst)
 -----------------------------------------------------------------------------------
      6.07018      2.25617      1.26901         0.002691     -0.002068     -0.005946
      7.41806      2.02404     -1.20744        -0.002971      0.000736      0.004675
      1.74799     -0.83602      3.21367         0.002263      0.001569      0.005482
     10.96022      2.45648     -1.09551         0.003395     -0.003522      0.001264
      1.28843     -3.91400      4.18155        -0.002449     -0.013332     -0.004475
      2.30132     -3.91208      1.64857         0.005279      0.003752     -0.004004
      5.47451     -3.72225      1.84934         0.000934     -0.001598      0.001292
      7.10542     -3.84349     -0.60539         0.007696     -0.002822      0.000449
      9.23963      2.36564      1.69237        -0.001118      0.001556      0.002453
     10.38190     -3.50742     -0.20990         0.000819      0.003137      0.003865
      8.94110     -0.69729      2.64896        -0.007822     -0.015496      0.005718
      9.85646     -0.69074      0.01295         0.001106     -0.004620     -0.006835
      6.64318      8.30916      0.44612         0.003291     -0.001518      0.003034
      8.29946      8.24899     -2.03090        -0.000123      0.000093     -0.008977
      8.41762     -3.70102      2.54667        -0.001261      0.000058     -0.003209
      3.38417     -0.73144      0.39595        -0.007974     -0.005112     -0.001880
      1.52266      2.19958      3.60361         0.000595      0.004367      0.003457
      2.74270      2.00707      1.01821        -0.010951      0.007619     -0.002530
      4.58213     -0.89067      4.28037         0.003248      0.004099     -0.001441
      7.82193      0.50528      0.75301        -0.001754      0.000692     -0.000139
      7.30413      3.97019      2.68005        -0.001330      0.002843      0.001781
      5.36007     -2.09497     -0.20564        -0.002273      0.000935     -0.000411
      3.39332     -5.48771      3.17025        -0.008339      0.006995      0.006967
      7.16745     -5.47488      1.44347         0.011407     -0.003296     -0.004359
      6.50149     -2.14334      3.52092         0.002272      0.002647      0.000749
     12.95242      1.14404     -1.68413        -0.006199     -0.001838     -0.001888
      4.73605      6.74049      1.57203        -0.002065     -0.000857      0.001875
      8.46463      6.60770     -0.02432         0.008077      0.007826     -0.000394
     -0.55989      0.78156      4.33303         0.001014      0.001037     -0.006695
      5.81140      3.87202     -0.89022         0.008709      0.010601     -0.006667
      4.02283      0.46732      2.41448         0.004522      0.000067     -0.000240
      5.14999      5.12366      3.42947        -0.000416     -0.004511     -0.004684
      3.92762     -6.84866      4.99914        -0.009256      0.002779      0.007237
      5.33492     -6.68160      2.40138         0.002615     -0.003658      0.010472
      6.60854      5.33572      0.83657        -0.006582     -0.001133      0.005447
      5.96914     -0.76605      1.64160         0.002950      0.001973     -0.001444
 -----------------------------------------------------------------------------------
    total drift:                               -0.003463     -0.027535      0.006065
```

The levels, in eV, are:

```
on the mesh  k = 0.5000 0.0000 0.5000  spin 2  highest filled 2.8638  lowest empty 3.8003
on the mesh  k = 0.5000 0.5000 0.5000  spin 2  highest filled 2.7541  lowest empty 3.7340
```

The gap is 3.7340 − 2.8638 = 0.8702 eV.

The table follows the longest of each kind of bond that the unstrained crystal has, which are the contacts within 1.2 times an atom's nearest distance and under 1 Å longer than the sum of the covalent radii, or else under 1.1 times that sum, counting only a cation's distances to anions. Together, the steps are:

| strain (%) | stress (GPa) | energy (meV/atom) | volume (Å³/atom) | space group | gap on the mesh (eV) | cell's moment (μB) | largest atom's moment (μB) | longest Al–P (Å) | longest Cr–P (Å) | longest Fe–P (Å) | longest Ga–P (Å) | longest Li–P (Å) | longest Sc–P (Å) |
| --- | --- | --- | --- | --- | --- | --- | --- | --- | --- | --- | --- | --- | --- |
| 0.00 | -0.001 | 0.00 | 16.618 | C2 | 0.815 | 2.00 | 3.54 | 2.395 | 2.363 | 2.384 | 2.438 | 2.665 | 2.509 |
| 5.33 | 1.872 | 5.19 | 16.652 | P1 | 0.818 | 2.00 | 3.54 | 2.412 | 2.375 | 2.397 | 2.453 | 2.782 | 2.527 |
| 10.68 | 3.454 | 20.17 | 16.770 | P1 | 0.830 | 2.00 | 3.53 | 2.423 | 2.387 | 2.419 | 2.465 | 2.980 | 2.547 |
| 16.12 | 4.172 | 42.13 | 17.062 | P1 | 0.851 | 2.00 | 3.52 | 2.414 | 2.380 | 2.431 | 2.448 | 3.408 | 2.569 |
| 21.73 | 4.288 | 66.68 | 17.489 | P1 | 0.866 | 2.00 | 3.52 | 2.416 | 2.378 | 2.419 | 2.446 | 3.810 | 2.571 |
| 27.58 | 4.042 | 91.19 | 17.994 | P1 | 0.870 | 2.00 | 3.52 | 2.415 | 2.391 | 2.405 | 2.454 | 4.132 | 2.566 |

In the relaxed steps the other five stresses stay within 0.011 GPa of the unstrained cell's. The first step's rise in stress over its strain is 35.1 GPa, where the elastic tensor, calculated separately, gives 36.2 for a very small one. The work of a step is the mean of stress times volume at its two ends, times its logarithmic strain, summed over the components. Up to step 4 that comes to 65.6 meV per atom, against a rise in energy of 66.7.

The highest stress is 4.29 GPa, at step 4, so the peak lies at a strain between 16.1 and 27.6%. If the curve bends downwards, no step rises by more than the one before it, so the peak is at most 2 × 4.172 − 3.454 = 4.89 GPa. The strength is then 4.29 to 4.89 GPa. At step 5 the bond that has stretched most in proportion, which need not be the longest, is Li–P, from 2.54 Å at rest to 4.07.

### All the loads

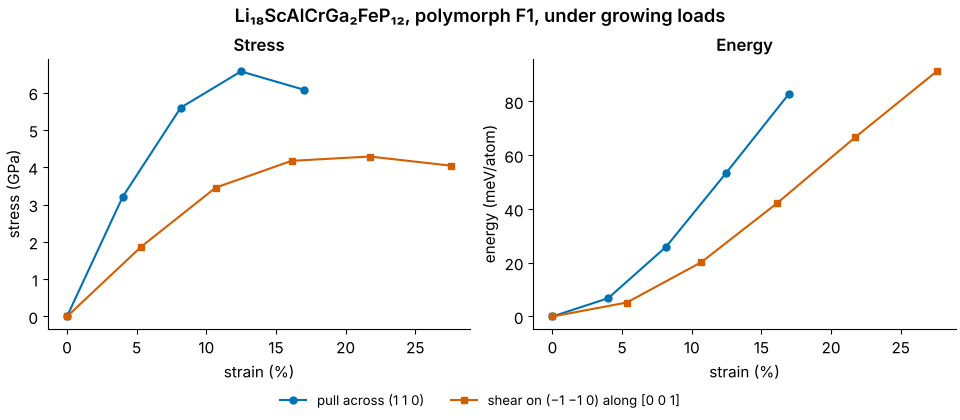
The stress (left) and the energy (right) of polymorph F1 along each load, with the other strains and the atoms relaxed at every step. A curve's peak, which lies near its highest point, is its ideal strength.

In the pull across (1 1 0), step 4 stopped short of the limits, with a force of 21 meV/Å. These strengths are for a perfect crystal at 0 K, with its symmetry kept, and along these loads alone. The weakest direction may be another, and vibrations and flaws would lower them all. Their ranges come from the steps' size alone, and leave out the k-mesh and the functional's error.

## Vibrations at the zone centre, in DFT: polymorph F1 of Li18ScAlCrGa2FeP12

The state of this polymorph that was run is F1-1.

### The relaxed cell

A calculation with spin can converge on a state that isn't the lowest. With a U, here 3.83 eV on Cr and 4.67 eV on Fe, several fillings of a partly filled shell can each be self-consistent too. So a single point in r²SCAN+rVV10+U came before the relaxation, on a coarse k-mesh and with scf.lower_state_search set to standard. At that setting our DFT code can try other magnetic orders of the same cell and keep a lower one. It doesn't always try any, and no setting proves that a state is the lowest.

That run ended at an energy of -30942.5927 eV, with a net moment of 2.00 μB in its cell. It left the order that it started from, going from parallel moments on 1 Cr and 1 Fe to opposed moments (1 Fe up, 1 Cr down). The relaxed cell has a net moment of 2.00 μB, with opposed moments (1 Fe up, 1 Cr down). The sizes of its atoms' moments differ from the single point's by up to 0.41 μB. The table has each atom that was given a starting moment or ended either run with at least 0.3 μB. These moments needn't add up to the cell's.

| Atom | Start (μB) | After the single point (μB) | Relaxed (μB) |
|---|---:|---:|---:|
| Cr1 | 0.50 | -2.88 | -3.29 |
| Fe1 | 2.90 | 3.49 | 3.61 |

Frequencies are curvatures of the energy at its minimum, and a low one moves a lot with a small error in the structure. So the cell and the atoms were relaxed again with the settings that give the forces: r²SCAN+rVV10 with a Hubbard U of 3.83 eV on Cr and 4.67 eV on Fe in our DFT code, with projector-augmented waves up to 500 eV and a mesh of 6×3×3 k-points through Γ. All the runs here are without spin–orbit coupling. Our DFT code's steps follow, between which the energy can also shift slightly as the basis follows the cell. The aim was forces under 0.004 eV/Å and stresses under 0.01 GPa.

| Step | Energy above the lowest (meV/atom) | Largest force component (eV/Å) | Pressure (GPa) |
| --- | --- | --- | --- |
| 1 | 11.481 | 1.0054 | 1.880 |
| 2 | 2.291 | 0.4280 | 0.674 |
| 3 | 1.709 | 0.3389 | -0.642 |
| 4 | 0.093 | 0.0293 | -0.039 |
| 5 | 0.073 | 0.0136 | 0.005 |
| 6 | 0.071 | 0.0022 | 0.001 |
| 7 | 0.000 | 0.0022 | 0.002 |

The volume went from 16.380 to 16.800 Å³ per atom. The total energy at rest is -859.5279 eV per atom, which compares only with runs of the same build and settings and the same U. The space group is C2 and the point group 2. The gap on this mesh is 0.60 eV. The primitive cell that it returned, averaged over that symmetry, has these vectors, as rows in Å. They fix the Cartesian axes x, y and z of every tensor below:

```
-2.6039   0.0000   5.2570
 6.5340  -8.8249  -0.0315
 6.5340   8.8249  -0.0315
```

The conventional cell, to whose axes a, b and c the modes' labels refer, is:

```
13.0680   0.0000  -0.0631
 0.0000  17.6498   0.0000
-2.6039   0.0000   5.2570
```

| Atom | Fractional coordinates in the primitive cell | Moment (μB) |
| --- | --- | --- |
| Li1 | 0.50000 0.38875 0.61125 | 0.00 |
| Li2 | 0.00000 0.39008 0.60992 | 0.00 |
| Li3 | 0.74920 0.29960 0.19186 | 0.01 |
| Li4 | 0.24774 0.63326 0.86014 | 0.01 |
| Li5 | 0.75500 0.47690 0.03516 | 0.01 |
| Li6 | 0.25711 0.47884 0.04069 | 0.02 |
| Li7 | 0.50000 0.71880 0.28120 | 0.01 |
| Li8 | 0.00000 0.71871 0.28129 | 0.01 |
| Li9 | 0.73761 0.63035 0.85770 | 0.01 |
| Li10 | 0.24500 0.96484 0.52310 | 0.01 |
| Li11 | 0.75382 0.80457 0.70131 | 0.01 |
| Li12 | 0.25080 0.80814 0.70040 | 0.01 |
| Li13 | 0.50000 0.05169 0.94831 | 0.01 |
| Li14 | 0.00000 0.05031 0.94969 | 0.01 |
| Li15 | 0.74289 0.95931 0.52116 | 0.02 |
| Li16 | 0.24618 0.29869 0.19543 | 0.01 |
| Li17 | 0.75226 0.13986 0.36674 | 0.01 |
| Li18 | 0.26239 0.14230 0.36965 | 0.01 |
| Al1 | 0.00000 0.55374 0.44626 | 0.00 |
| P1 | 0.36326 0.59507 0.63875 | 0.01 |
| P2 | 0.86119 0.42084 0.82225 | 0.01 |
| P3 | 0.13360 0.51232 0.25479 | 0.02 |
| P4 | 0.63180 0.69119 0.07340 | 0.23 |
| P5 | 0.36820 0.92660 0.30881 | 0.23 |
| P6 | 0.86640 0.74521 0.48768 | 0.02 |
| P7 | 0.12864 0.84338 0.91906 | 0.23 |
| P8 | 0.61754 0.01940 0.73747 | 0.02 |
| P9 | 0.38246 0.26253 0.98060 | 0.02 |
| P10 | 0.87136 0.08094 0.15662 | 0.23 |
| P11 | 0.13881 0.17775 0.57916 | 0.01 |
| P12 | 0.63674 0.36125 0.40493 | 0.01 |
| Sc1 | 0.00000 0.22011 0.77989 | 0.01 |
| Cr1 | 0.00000 0.88536 0.11464 | -3.29 |
| Fe1 | 0.50000 0.88613 0.11387 | 3.61 |
| Ga1 | 0.50000 0.22020 0.77980 | 0.00 |
| Ga2 | 0.50000 0.55328 0.44672 | 0.00 |

The spins are collinear and not all parallel, with 2.0 μB in the cell: opposed moments (1 Fe up, 1 Cr down), reached from a parallel start; the lowest order of the magnetic calculations needs a larger cell.

The U is the same as in the magnetic calculations, where it is calculated by linear response. A U belongs to its program's projectors, so this one is our DFT code's alone.

The tensors are averaged over the crystal's symmetry without its spins, which this order may break slightly.

### Displaced cells and force constants

Each atom that symmetry doesn't relate to an earlier one was moved by 0.015 Å, in as many directions as its site's symmetry needs, and in both senses unless symmetry turns one into the other. That takes 108 cells, where there would be 216 without symmetry. Our DFT code returned these energies in eV (at zero smearing) and forces along x, y and z in eV/Å, with the shifts in Å:

```
at rest; energy -30943.005831
Li1 0.00000 0.00019 0.00000
Li2 0.00000 -0.00147 0.00000
Li3 0.00028 -0.00055 -0.00116
Li4 0.00000 -0.00019 -0.00030
Li5 0.00072 0.00019 -0.00015
Li6 0.00074 0.00009 -0.00036
Li7 0.00000 0.00105 0.00000
Li8 0.00000 -0.00013 0.00000
Li9 -0.00003 0.00038 -0.00044
Li10 -0.00072 0.00019 0.00015
Li11 -0.00073 0.00049 0.00064
Li12 -0.00028 -0.00055 0.00116
Li13 0.00000 0.00011 0.00000
Li14 0.00000 -0.00153 0.00000
Li15 -0.00074 0.00009 0.00036
Li16 0.00073 0.00049 -0.00064
Li17 0.00000 -0.00019 0.00030
Li18 0.00003 0.00038 0.00044
Al1 0.00000 0.00128 0.00000
P1 0.00003 -0.00130 -0.00010
P2 0.00069 -0.00041 -0.00022
P3 0.00027 -0.00029 0.00023
P4 -0.00113 0.00054 0.00028
P5 0.00113 0.00054 -0.00028
P6 -0.00027 -0.00029 -0.00023
P7 -0.00059 0.00021 -0.00008
P8 0.00120 -0.00014 0.00018
P9 -0.00120 -0.00014 -0.00018
P10 0.00059 0.00021 0.00008
P11 -0.00069 -0.00041 0.00022
P12 -0.00003 -0.00130 0.00010
Sc1 0.00000 0.00222 0.00000
Cr1 0.00000 -0.00183 0.00000
Fe1 0.00000 0.00082 0.00000
Ga1 0.00000 0.00039 0.00000
Ga2 0.00000 0.00084 0.00000

Li1 moved by 0.00893 -0.01206 -0.00004; energy -30943.005474
Li1 -0.02649 0.03958 -0.00109
Li2 0.00040 0.00144 -0.00424
Li3 0.00007 -0.00118 -0.00155
Li4 0.00098 0.00140 -0.00103
Li5 0.00016 -0.00019 -0.00035
Li6 0.00035 -0.00025 -0.00051
Li7 -0.00012 0.00082 -0.00007
Li8 -0.00013 -0.00041 -0.00003
Li9 0.00422 0.00222 0.00256
Li10 0.00033 -0.00064 0.00060
Li11 0.00040 -0.00037 0.00160
Li12 0.00079 -0.00096 0.00151
Li13 0.00001 -0.00021 0.00000
Li14 -0.00002 -0.00184 0.00001
Li15 0.00026 -0.00043 0.00068
Li16 0.00017 -0.00005 -0.00071
Li17 0.00028 0.00120 0.00108
Li18 0.00446 0.00210 0.00262
Al1 -0.00196 -0.00200 -0.00360
P1 0.01326 -0.01016 -0.00326
P2 0.00118 -0.00591 -0.00420
P3 0.00178 0.00140 0.00132
P4 -0.00109 0.00027 0.00043
P5 0.00030 0.00046 -0.00083
P6 -0.00070 0.00179 -0.00009
P7 -0.00149 -0.00001 -0.00046
P8 0.00018 0.00171 -0.00039
P9 -0.00021 0.00133 0.00070
P10 0.00068 0.00013 0.00002
P11 0.00449 -0.00750 0.00757
P12 0.00309 -0.00366 0.00190
Sc1 -0.00106 -0.00031 -0.00002
Cr1 0.00035 -0.00183 0.00012
Fe1 -0.00001 0.00081 0.00002
Ga1 -0.00111 -0.00826 -0.00101
Ga2 -0.00381 -0.01048 0.00070

Li1 moved by -0.00893 0.01206 0.00004; energy -30943.005483
Li1 0.02549 -0.03877 0.00197
Li2 -0.00040 -0.00438 0.00426
Li3 0.00048 0.00008 -0.00078
Li4 -0.00098 -0.00179 0.00043
Li5 0.00127 0.00058 0.00004
Li6 0.00112 0.00046 -0.00022
Li7 0.00012 0.00131 0.00008
Li8 0.00013 0.00016 0.00003
Li9 -0.00424 -0.00145 -0.00342
Li10 -0.00177 0.00103 -0.00031
Li11 -0.00185 0.00135 -0.00031
Li12 -0.00135 -0.00014 0.00082
Li13 -0.00001 0.00046 0.00000
Li14 0.00002 -0.00121 -0.00001
Li15 -0.00174 0.00063 0.00005
Li16 0.00128 0.00103 -0.00058
Li17 -0.00027 -0.00160 -0.00048
Li18 -0.00445 -0.00140 -0.00178
Al1 0.00197 0.00453 0.00360
P1 -0.01232 0.00683 0.00267
P2 0.00024 0.00509 0.00379
P3 -0.00122 -0.00198 -0.00084
P4 -0.00113 0.00081 0.00017
P5 0.00192 0.00064 0.00024
P6 0.00015 -0.00238 -0.00039
P7 0.00025 0.00044 0.00028
P8 0.00224 -0.00200 0.00074
P9 -0.00221 -0.00162 -0.00105
P10 0.00055 0.00030 0.00016
P11 -0.00597 0.00698 -0.00758
P12 -0.00300 0.00114 -0.00174
Sc1 0.00106 0.00477 0.00003
Cr1 -0.00034 -0.00184 -0.00014
Fe1 0.00001 0.00077 -0.00002
Ga1 0.00117 0.00926 0.00101
Ga2 0.00376 0.01191 -0.00071

Li1 moved by -0.00666 0.00000 0.01344; energy -30943.005529
Li1 0.01690 0.00022 -0.03656
Li2 -0.00659 -0.00147 0.01344
Li3 -0.00015 -0.00034 -0.00063
Li4 -0.00053 -0.00067 0.00061
Li5 0.00119 0.00025 -0.00048
Li6 0.00066 -0.00013 0.00009
Li7 0.00008 0.00105 0.00009
Li8 0.00015 -0.00013 0.00003
Li9 0.00041 0.00030 -0.00223
Li10 -0.00026 0.00013 -0.00018
Li11 -0.00078 0.00055 -0.00008
Li12 -0.00070 -0.00076 0.00169
Li13 -0.00017 0.00011 0.00001
Li14 -0.00011 -0.00153 -0.00012
Li15 -0.00082 0.00032 0.00082
Li16 0.00068 0.00042 -0.00136
Li17 -0.00053 0.00029 0.00121
Li18 0.00051 0.00046 -0.00133
Al1 0.00073 0.00127 0.00443
P1 -0.00734 0.00258 0.00378
P2 0.00359 0.00386 0.00872
P3 -0.00087 -0.00082 -0.00028
P4 -0.00120 0.00083 0.00036
P5 0.00106 0.00026 -0.00021
P6 -0.00141 0.00025 -0.00076
P7 -0.00063 0.00044 -0.00005
P8 0.00213 -0.00055 0.00047
P9 -0.00028 0.00027 0.00013
P10 0.00055 -0.00002 0.00011
P11 0.00210 -0.00442 0.00890
P12 -0.00768 -0.00544 0.00409
Sc1 -0.00411 0.00222 0.00168
Cr1 0.00000 -0.00183 0.00016
Fe1 0.00001 0.00082 0.00000
Ga1 -0.00040 0.00036 -0.00397
Ga2 0.00379 0.00088 -0.00257

Li2 moved by 0.00893 -0.01206 -0.00004; energy -30943.005460
Li1 0.00040 0.00310 -0.00423
Li2 -0.02239 0.04627 -0.00381
Li3 -0.00036 -0.00104 -0.00120
Li4 0.00391 0.00165 0.00170
Li5 0.00041 -0.00030 -0.00047
Li6 0.00040 -0.00023 -0.00047
Li7 -0.00003 0.00082 -0.00004
Li8 -0.00013 -0.00038 -0.00007
Li9 0.00025 0.00162 0.00026
Li10 0.00033 -0.00036 0.00063
Li11 0.00034 -0.00017 0.00093
Li12 0.00069 -0.00120 0.00156
Li13 -0.00007 -0.00017 0.00001
Li14 -0.00013 -0.00180 -0.00005
Li15 0.00010 -0.00046 0.00122
Li16 0.00036 -0.00020 -0.00087
Li17 0.00403 0.00152 0.00325
Li18 0.00075 0.00202 -0.00017
Al1 -0.00177 -0.01216 -0.00085
P1 0.00550 -0.00940 0.00866
P2 0.00576 -0.00324 0.00063
P3 0.00137 0.00096 0.00042
P4 -0.00085 0.00039 0.00025
P5 0.00024 0.00031 -0.00084
P6 -0.00076 0.00195 -0.00114
P7 -0.00152 0.00011 -0.00048
P8 0.00061 0.00140 0.00026
P9 0.00017 0.00132 0.00092
P10 0.00079 0.00001 0.00039
P11 0.00673 -0.00553 -0.00051
P12 0.00285 -0.00658 -0.00312
Sc1 -0.00404 -0.01422 0.00100
Cr1 0.00031 -0.00169 0.00026
Fe1 -0.00006 0.00088 -0.00003
Ga1 -0.00171 -0.00247 -0.00351
Ga2 -0.00248 -0.00272 -0.00049

Li2 moved by -0.00893 0.01206 0.00004; energy -30943.005421
Li1 -0.00040 -0.00272 0.00421
Li2 0.02321 -0.04947 0.00306
Li3 0.00091 -0.00006 -0.00112
Li4 -0.00390 -0.00201 -0.00226
Li5 0.00103 0.00069 0.00017
Li6 0.00108 0.00043 -0.00026
Li7 0.00003 0.00131 0.00004
Li8 0.00013 0.00013 0.00007
Li9 -0.00029 -0.00088 -0.00115
Li10 -0.00175 0.00076 -0.00033
Li11 -0.00179 0.00115 0.00035
Li12 -0.00124 0.00010 0.00077
Li13 0.00007 0.00043 -0.00001
Li14 0.00013 -0.00125 0.00005
Li15 -0.00159 0.00067 -0.00049
Li16 0.00110 0.00119 -0.00042
Li17 -0.00407 -0.00195 -0.00267
Li18 -0.00069 -0.00128 0.00105
Al1 0.00167 0.01437 0.00086
P1 -0.00539 0.00653 -0.00845
P2 -0.00446 0.00237 -0.00104
P3 -0.00082 -0.00155 0.00004
P4 -0.00135 0.00070 0.00035
P5 0.00196 0.00078 0.00024
P6 0.00021 -0.00254 0.00068
P7 0.00027 0.00032 0.00029
P8 0.00179 -0.00169 0.00011
P9 -0.00258 -0.00162 -0.00128
P10 0.00046 0.00042 -0.00020
P11 -0.00884 0.00532 0.00123
P12 -0.00292 0.00398 0.00332
Sc1 0.00410 0.01902 -0.00098
Cr1 -0.00032 -0.00198 -0.00025
Fe1 0.00006 0.00068 0.00003
Ga1 0.00170 0.00328 0.00352
Ga2 0.00249 0.00438 0.00047

Li2 moved by -0.00666 0.00000 0.01344; energy -30943.005536
Li1 -0.00664 0.00019 0.01341
Li2 0.01165 -0.00135 -0.03800
Li3 0.00093 -0.00057 -0.00162
Li4 0.00081 -0.00006 -0.00184
Li5 0.00045 0.00025 0.00018
Li6 0.00064 0.00009 -0.00099
Li7 -0.00011 0.00105 -0.00008
Li8 -0.00010 -0.00013 -0.00001
Li9 -0.00034 0.00100 0.00052
Li10 -0.00099 0.00013 0.00048
Li11 -0.00083 0.00054 0.00117
Li12 0.00037 -0.00053 0.00070
Li13 0.00013 0.00011 -0.00001
Li14 0.00005 -0.00153 0.00006
Li15 -0.00085 0.00010 -0.00027
Li16 0.00063 0.00043 -0.00011
Li17 0.00085 -0.00032 -0.00121
Li18 -0.00029 -0.00025 0.00140
Al1 -0.00012 0.00132 -0.00466
P1 0.00183 -0.00692 0.00981
P2 -0.00442 -0.00201 0.00349
P3 0.00129 0.00029 0.00104
P4 -0.00107 0.00025 0.00029
P5 0.00119 0.00084 -0.00028
P6 0.00074 -0.00087 0.00059
P7 -0.00062 -0.00001 -0.00007
P8 0.00017 0.00045 0.00000
P9 -0.00223 -0.00073 -0.00036
P10 0.00056 0.00043 0.00009
P11 -0.00602 0.00139 0.00403
P12 0.00166 0.00403 0.00969
Sc1 0.00397 0.00217 -0.00344
Cr1 0.00009 -0.00183 -0.00017
Fe1 -0.00001 0.00082 0.00000
Ga1 0.00034 0.00040 0.00366
Ga2 -0.00370 0.00083 0.00250

Li3 moved by -0.00666 0.00000 0.01344; energy -30943.005507
Li1 -0.00035 0.00024 0.00057
Li2 0.00014 -0.00166 -0.00071
Li3 0.01479 0.00175 -0.03958
Li4 -0.00043 -0.00005 -0.00074
Li5 0.00076 0.00027 -0.00157
Li6 -0.00033 -0.00004 -0.00011
Li7 -0.00024 0.00126 0.00039
Li8 0.00037 -0.00021 -0.00039
Li9 -0.00056 0.00043 -0.00050
Li10 -0.00022 0.00026 0.00009
Li11 -0.00067 0.00025 0.00047
Li12 -0.00039 -0.00085 0.00132
Li13 0.00101 -0.00024 -0.00103
Li14 -0.00024 -0.00228 0.00052
Li15 -0.00046 0.00013 0.00086
Li16 -0.00586 0.00070 0.01318
Li17 0.00089 -0.00063 -0.00051
Li18 0.00056 0.00015 0.00139
Al1 0.00158 0.00361 -0.00396
P1 0.00014 -0.00209 0.00012
P2 0.00180 -0.00036 0.00033
P3 0.00202 -0.00630 0.00998
P4 -0.00024 -0.00026 0.00075
P5 0.00038 0.00079 -0.00073
P6 -0.00024 -0.00128 -0.00001
P7 -0.00008 0.00092 -0.00005
P8 0.00056 0.00061 -0.00018
P9 -0.00122 0.00440 0.00995
P10 -0.00296 0.00272 0.00172
P11 -0.00166 -0.00136 -0.00066
P12 -0.00702 -0.00630 0.00441
Sc1 -0.00059 0.00231 0.00210
Cr1 -0.00104 -0.00198 0.00104
Fe1 -0.00006 0.00104 -0.00026
Ga1 0.00187 0.00097 -0.00193
Ga2 -0.00205 0.00309 0.00373

Li3 moved by 0.00666 0.00000 -0.01344; energy -30943.005542
Li1 0.00035 0.00014 -0.00057
Li2 -0.00014 -0.00127 0.00071
Li3 -0.01447 -0.00274 0.03716
Li4 0.00043 -0.00034 0.00013
Li5 0.00068 0.00014 0.00127
Li6 0.00182 0.00023 -0.00062
Li7 0.00024 0.00085 -0.00039
Li8 -0.00037 -0.00005 0.00039
Li9 0.00051 0.00033 -0.00039
Li10 -0.00123 0.00012 0.00021
Li11 -0.00079 0.00072 0.00081
Li12 -0.00017 -0.00025 0.00100
Li13 -0.00096 0.00046 0.00105
Li14 0.00023 -0.00078 -0.00052
Li15 -0.00103 0.00006 -0.00013
Li16 0.00732 0.00028 -0.01442
Li17 -0.00089 0.00021 0.00111
Li18 -0.00050 0.00061 -0.00050
Al1 -0.00165 -0.00106 0.00393
P1 -0.00007 -0.00050 -0.00034
P2 -0.00042 -0.00045 -0.00077
P3 -0.00130 0.00550 -0.00918
P4 -0.00201 0.00133 -0.00018
P5 0.00188 0.00029 0.00017
P6 -0.00031 0.00071 -0.00043
P7 -0.00109 -0.00050 -0.00011
P8 0.00186 -0.00089 0.00053
P9 -0.00131 -0.00491 -0.01057
P10 0.00396 -0.00215 -0.00149
P11 0.00029 0.00056 0.00110
P12 0.00732 0.00392 -0.00429
Sc1 0.00059 0.00212 -0.00213
Cr1 0.00102 -0.00168 -0.00104
Fe1 0.00006 0.00060 0.00026
Ga1 -0.00188 -0.00020 0.00195
Ga2 0.00206 -0.00140 -0.00372

Li3 moved by 0.00893 -0.01206 -0.00004; energy -30943.005560
Li1 0.00058 0.00014 -0.00019
Li2 0.00005 -0.00145 0.00048
Li3 -0.02137 0.02977 -0.00458
Li4 0.00088 -0.00026 0.00009
Li5 0.00081 -0.00643 -0.00031
Li6 0.00051 -0.00125 0.00008
Li7 0.00029 -0.00047 0.00006
Li8 0.00043 -0.00153 -0.00009
Li9 0.00063 0.00045 -0.00011
Li10 -0.00117 -0.00043 0.00032
Li11 -0.00044 0.00099 0.00107
Li12 0.00028 0.00012 0.00110
Li13 0.00347 0.00167 0.00195
Li14 0.00006 -0.00029 -0.00027
Li15 -0.00092 -0.00049 -0.00017
Li16 0.00098 0.00263 -0.00487
Li17 -0.00150 -0.00493 -0.00013
Li18 -0.00109 0.00049 -0.00036
Al1 0.00698 0.00380 0.00301
P1 -0.00097 -0.00237 -0.00089
P2 -0.00015 0.00016 -0.00047
P3 0.00369 -0.00969 0.00750
P4 -0.00231 0.00214 -0.00046
P5 0.00187 0.00137 0.00058
P6 -0.00154 0.00008 -0.00157
P7 -0.00143 -0.00091 -0.00013
P8 0.00160 -0.00067 0.00041
P9 -0.00001 -0.00475 -0.00352
P10 0.00520 -0.00421 -0.00095
P11 0.00016 0.00014 0.00082
P12 0.00120 -0.00621 -0.00026
Sc1 0.00035 0.00144 -0.00083
Cr1 0.00179 -0.00286 -0.00143
Fe1 0.00009 0.00036 0.00124
Ga1 -0.00098 -0.00079 0.00074
Ga2 0.00198 0.00424 0.00214

Li3 moved by -0.00893 0.01206 0.00004; energy -30943.005539
Li1 -0.00058 0.00023 0.00019
Li2 -0.00005 -0.00151 -0.00048
Li3 0.02261 -0.03110 0.00154
Li4 -0.00089 -0.00017 -0.00069
Li5 0.00057 0.00668 0.00002
Li6 0.00097 0.00147 -0.00082
Li7 -0.00028 0.00265 -0.00007
Li8 -0.00043 0.00129 0.00010
Li9 -0.00069 0.00026 -0.00077
Li10 -0.00025 0.00084 -0.00002
Li11 -0.00101 0.00001 0.00023
Li12 -0.00082 -0.00120 0.00124
Li13 -0.00351 -0.00143 -0.00197
Li14 -0.00005 -0.00275 0.00027
Li15 -0.00056 0.00071 0.00090
Li16 0.00047 -0.00162 0.00356
Li17 0.00155 0.00463 0.00073
Li18 0.00115 0.00022 0.00125
Al1 -0.00692 -0.00116 -0.00296
P1 0.00102 -0.00023 0.00068
P2 0.00157 -0.00098 0.00004
P3 -0.00305 0.00889 -0.00663
P4 0.00017 -0.00105 0.00112
P5 0.00027 -0.00029 -0.00122
P6 0.00100 -0.00069 0.00111
P7 0.00012 0.00134 -0.00007
P8 0.00080 0.00037 -0.00006
P9 -0.00244 0.00444 0.00315
P10 -0.00461 0.00519 0.00145
P11 -0.00157 -0.00096 -0.00039
P12 -0.00135 0.00352 0.00051
Sc1 -0.00035 0.00300 0.00081
Cr1 -0.00179 -0.00079 0.00136
Fe1 -0.00009 0.00113 -0.00126
Ga1 0.00100 0.00159 -0.00074
Ga2 -0.00196 -0.00252 -0.00214

Li3 moved by 0.00893 0.01206 -0.00004; energy -30943.005489
Li1 0.00028 0.00118 0.00005
Li2 0.00028 -0.00031 0.00056
Li3 -0.02831 -0.03561 -0.00276
Li4 -0.00004 0.00016 -0.00039
Li5 -0.00066 0.00560 -0.00065
Li6 -0.00031 0.00075 -0.00060
Li7 0.00033 0.00134 0.00005
Li8 0.00007 0.00010 0.00016
Li9 -0.00002 0.00072 -0.00032
Li10 -0.00056 0.00033 0.00054
Li11 -0.00036 0.00014 0.00068
Li12 -0.00007 -0.00094 0.00146
Li13 0.00379 -0.00144 0.00246
Li14 0.00038 -0.00243 0.00037
Li15 -0.00040 0.00020 0.00020
Li16 0.00055 -0.00211 -0.00502
Li17 -0.00063 0.00609 0.00052
Li18 -0.00020 0.00140 -0.00037
Al1 0.00513 -0.00267 0.00555
P1 -0.00151 -0.00085 -0.00031
P2 0.00100 -0.00222 -0.00033
P3 0.00076 0.00777 -0.00270
P4 -0.00062 0.00073 0.00049
P5 0.00121 0.00046 -0.00013
P6 -0.00115 0.00114 -0.00014
P7 -0.00059 0.00074 -0.00021
P8 0.00018 0.00003 -0.00052
P9 0.00264 0.00680 0.00523
P10 0.00194 0.00218 0.00073
P11 -0.00185 -0.00188 0.00023
P12 0.01250 0.01133 -0.00362
Sc1 0.00102 0.00385 0.00093
Cr1 -0.00029 -0.00204 -0.00028
Fe1 -0.00006 0.00070 -0.00027
Ga1 0.00198 0.00267 0.00043
Ga2 0.00360 -0.00390 -0.00205

Li3 moved by -0.00893 -0.01206 0.00004; energy -30943.005501
Li1 -0.00028 -0.00081 -0.00004
Li2 -0.00028 -0.00263 -0.00056
Li3 0.02776 0.03424 0.00130
Li4 0.00003 -0.00057 -0.00020
Li5 0.00215 -0.00533 0.00034
Li6 0.00180 -0.00055 -0.00012
Li7 -0.00034 0.00081 -0.00006
Li8 -0.00008 -0.00034 -0.00017
Li9 -0.00003 0.00001 -0.00057
Li10 -0.00087 0.00008 -0.00024
Li11 -0.00109 0.00086 0.00061
Li12 -0.00048 -0.00015 0.00087
Li13 -0.00381 0.00175 -0.00250
Li14 -0.00037 -0.00060 -0.00037
Li15 -0.00107 0.00001 0.00053
Li16 0.00090 0.00313 0.00373
Li17 0.00062 -0.00636 0.00007
Li18 0.00025 -0.00069 0.00124
Al1 -0.00508 0.00519 -0.00552
P1 0.00157 -0.00176 0.00009
P2 0.00041 0.00141 -0.00011
P3 -0.00018 -0.00829 0.00313
P4 -0.00152 0.00038 0.00010
P5 0.00097 0.00061 -0.00053
P6 0.00060 -0.00172 -0.00032
P7 -0.00068 -0.00030 -0.00002
P8 0.00223 -0.00032 0.00087
P9 -0.00517 -0.00741 -0.00602
P10 -0.00054 -0.00184 -0.00058
P11 0.00044 0.00105 0.00019
P12 -0.01152 -0.01335 0.00351
Sc1 -0.00103 0.00057 -0.00094
Cr1 0.00017 -0.00162 0.00047
Fe1 0.00008 0.00081 0.00021
Ga1 -0.00197 -0.00189 -0.00044
Ga2 -0.00358 0.00561 0.00205

Li4 moved by -0.00666 0.00000 0.01344; energy -30943.005568
Li1 -0.00043 0.00122 0.00096
Li2 0.00077 -0.00097 -0.00156
Li3 0.00018 -0.00056 -0.00143
Li4 0.01516 -0.00611 -0.03134
Li5 -0.00014 -0.00010 -0.00003
Li6 0.00099 -0.00011 -0.00134
Li7 0.00011 0.00091 -0.00022
Li8 -0.00023 -0.00048 0.00005
Li9 -0.00663 0.00131 0.01279
Li10 -0.00047 0.00013 0.00041
Li11 -0.00034 0.00015 0.00144
Li12 0.00038 -0.00064 0.00024
Li13 0.00014 -0.00012 -0.00021
Li14 0.00011 -0.00195 0.00019
Li15 -0.00048 0.00015 0.00031
Li16 0.00038 0.00035 -0.00061
Li17 0.00018 0.00002 0.00012
Li18 -0.00014 0.00077 0.00076
Al1 0.00024 0.00041 -0.00251
P1 -0.00341 -0.00362 0.00182
P2 0.00183 -0.00340 0.00417
P3 0.00185 0.00157 0.00105
P4 0.00012 0.00688 0.00733
P5 0.00108 0.00120 -0.00008
P6 -0.00067 0.00007 -0.00027
P7 -0.00807 0.00732 0.00328
P8 -0.00027 0.00151 -0.00036
P9 -0.00076 0.00028 0.00020
P10 0.00037 0.00086 0.00020
P11 -0.00122 -0.00122 -0.00020
P12 0.00057 -0.00179 0.00035
Sc1 0.00178 0.00158 -0.00186
Cr1 -0.00147 -0.00650 0.00331
Fe1 0.00078 0.00067 -0.00150
Ga1 -0.00058 -0.00013 0.00257
Ga2 -0.00169 0.00037 0.00197

Li4 moved by 0.00666 0.00000 -0.01344; energy -30943.005576
Li1 0.00042 -0.00084 -0.00096
Li2 -0.00072 -0.00198 0.00158
Li3 0.00035 -0.00051 -0.00090
Li4 -0.01539 0.00569 0.03061
Li5 0.00158 0.00051 -0.00027
Li6 0.00050 0.00027 0.00061
Li7 -0.00011 0.00125 0.00021
Li8 0.00022 0.00024 -0.00005
Li9 0.00657 -0.00059 -0.01362
Li10 -0.00096 0.00028 -0.00010
Li11 -0.00111 0.00085 -0.00015
Li12 -0.00093 -0.00041 0.00210
Li13 -0.00013 0.00040 0.00023
Li14 -0.00007 -0.00108 -0.00020
Li15 -0.00099 0.00006 0.00042
Li16 0.00106 0.00066 -0.00069
Li17 -0.00017 -0.00045 0.00048
Li18 0.00018 -0.00005 0.00012
Al1 -0.00025 0.00215 0.00249
P1 0.00328 0.00088 -0.00196
P2 -0.00053 0.00276 -0.00480
P3 -0.00130 -0.00216 -0.00058
P4 -0.00211 -0.00554 -0.00644
P5 0.00110 -0.00013 -0.00058
P6 0.00013 -0.00067 -0.00018
P7 0.00715 -0.00710 -0.00359
P8 0.00267 -0.00181 0.00071
P9 -0.00166 -0.00059 -0.00056
P10 0.00095 -0.00047 -0.00004
P11 -0.00018 0.00040 0.00062
P12 -0.00061 -0.00081 -0.00013
Sc1 -0.00178 0.00288 0.00186
Cr1 0.00133 0.00283 -0.00309
Fe1 -0.00081 0.00084 0.00141
Ga1 0.00059 0.00091 -0.00257
Ga2 0.00169 0.00135 -0.00197

Li4 moved by 0.00893 -0.01206 -0.00004; energy -30943.005544
Li1 0.00050 0.00140 0.00032
Li2 0.00390 0.00033 0.00237
Li3 0.00047 -0.00108 -0.00148
Li4 -0.02583 0.02894 0.00308
Li5 -0.00063 -0.00001 -0.00040
Li6 -0.00092 -0.00479 -0.00145
Li7 -0.00003 0.00169 0.00000
Li8 0.00013 0.00026 -0.00001
Li9 -0.00007 0.00221 -0.00455
Li10 0.00003 0.00057 0.00015
Li11 -0.00058 -0.00021 0.00032
Li12 -0.00039 -0.00645 0.00133
Li13 0.00002 -0.00061 -0.00006
Li14 -0.00038 -0.00186 0.00022
Li15 -0.00034 0.00030 0.00086
Li16 0.00050 0.00005 -0.00039
Li17 0.00051 0.00004 0.00086
Li18 0.00073 0.00034 0.00037
Al1 -0.00007 0.00095 0.00043
P1 0.00033 -0.00220 -0.00056
P2 0.00137 -0.00307 0.00451
P3 0.00038 -0.00022 0.00031
P4 0.00079 -0.00506 -0.00124
P5 -0.00005 -0.00078 -0.00100
P6 -0.00048 -0.00037 -0.00001
P7 0.01125 -0.01278 -0.00403
P8 -0.00002 0.00131 -0.00064
P9 -0.00073 0.00154 -0.00017
P10 0.00054 0.00132 0.00017
P11 -0.00236 -0.00084 -0.00096
P12 0.00029 -0.00169 -0.00031
Sc1 0.00241 0.00049 -0.00097
Cr1 0.00266 0.00080 -0.00249
Fe1 0.00388 0.00183 0.00372
Ga1 0.00148 -0.00187 0.00176
Ga2 0.00071 -0.00046 -0.00006

Li4 moved by -0.00893 0.01206 0.00004; energy -30943.005544
Li1 -0.00050 -0.00104 -0.00032
Li2 -0.00392 -0.00332 -0.00240
Li3 0.00007 0.00001 -0.00085
Li4 0.02465 -0.02890 -0.00298
Li5 0.00206 0.00042 0.00011
Li6 0.00245 0.00513 0.00071
Li7 0.00004 0.00047 -0.00001
Li8 -0.00013 -0.00050 0.00002
Li9 0.00003 -0.00151 0.00368
Li10 -0.00146 -0.00016 0.00015
Li11 -0.00087 0.00121 0.00097
Li12 -0.00017 0.00521 0.00100
Li13 -0.00002 0.00088 0.00007
Li14 0.00040 -0.00117 -0.00023
Li15 -0.00114 -0.00009 -0.00013
Li16 0.00096 0.00096 -0.00091
Li17 -0.00050 -0.00047 -0.00027
Li18 -0.00069 0.00037 0.00051
Al1 0.00007 0.00163 -0.00043
P1 -0.00020 -0.00033 0.00034
P2 -0.00002 0.00242 -0.00523
P3 0.00015 -0.00039 0.00015
P4 -0.00291 0.00610 0.00185
P5 0.00221 0.00187 0.00038
P6 -0.00007 -0.00023 -0.00045
P7 -0.01150 0.01263 0.00345
P8 0.00242 -0.00160 0.00099
P9 -0.00167 -0.00186 -0.00019
P10 0.00079 -0.00089 0.00004
P11 0.00097 0.00002 0.00140
P12 -0.00033 -0.00091 0.00052
Sc1 -0.00241 0.00398 0.00094
Cr1 -0.00272 -0.00450 0.00249
Fe1 -0.00381 -0.00028 -0.00368
Ga1 -0.00150 0.00267 -0.00173
Ga2 -0.00070 0.00217 0.00005

Li4 moved by 0.00893 0.01206 -0.00004; energy -30943.005576
Li1 0.00076 -0.00156 -0.00041
Li2 0.00403 -0.00317 0.00266
Li3 0.00092 -0.00068 -0.00100
Li4 -0.02117 -0.02623 -0.00635
Li5 0.00097 0.00093 0.00005
Li6 0.00084 0.00604 0.00000
Li7 -0.00004 0.00183 0.00015
Li8 0.00009 0.00041 -0.00046
Li9 0.00043 -0.00190 -0.00526
Li10 -0.00075 0.00069 -0.00029
Li11 -0.00191 0.00091 -0.00071
Li12 -0.00230 0.00456 0.00113
Li13 -0.00015 -0.00032 0.00009
Li14 0.00001 -0.00165 0.00000
Li15 -0.00101 0.00067 0.00074
Li16 0.00131 0.00027 -0.00014
Li17 0.00068 -0.00059 0.00054
Li18 0.00052 0.00009 0.00088
Al1 0.00130 0.00383 0.00321
P1 0.00458 0.00267 -0.00101
P2 0.00027 0.00184 -0.00259
P3 -0.00165 -0.00257 -0.00082
P4 0.00219 0.00969 0.00703
P5 0.00099 -0.00096 -0.00067
P6 -0.00001 -0.00245 0.00029
P7 0.00280 0.00201 0.00052
P8 0.00230 -0.00112 0.00057
P9 -0.00132 -0.00022 -0.00075
P10 -0.00041 0.00113 -0.00046
P11 -0.00077 0.00034 0.00086
P12 -0.00251 -0.00073 -0.00059
Sc1 -0.00076 0.00277 0.00082
Cr1 0.00055 -0.00194 0.00205
Fe1 0.00492 -0.00020 0.00162
Ga1 0.00065 0.00188 -0.00060
Ga2 0.00366 0.00372 -0.00110

Li4 moved by -0.00893 -0.01206 0.00004; energy -30943.005578
Li1 -0.00076 0.00195 0.00041
Li2 -0.00407 0.00027 -0.00268
Li3 -0.00037 -0.00041 -0.00133
Li4 0.02189 0.02606 0.00506
Li5 0.00046 -0.00053 -0.00035
Li6 0.00061 -0.00567 -0.00072
Li7 0.00004 0.00032 -0.00016
Li8 -0.00008 -0.00065 0.00047
Li9 -0.00047 0.00262 0.00436
Li10 -0.00068 -0.00030 0.00060
Li11 0.00047 0.00009 0.00201
Li12 0.00179 -0.00577 0.00121
Li13 0.00015 0.00059 -0.00008
Li14 -0.00001 -0.00138 -0.00001
Li15 -0.00047 -0.00047 -0.00001
Li16 0.00014 0.00073 -0.00115
Li17 -0.00067 0.00017 0.00005
Li18 -0.00047 0.00063 0.00000
Al1 -0.00133 -0.00130 -0.00324
P1 -0.00523 -0.00579 0.00106
P2 0.00110 -0.00268 0.00214
P3 0.00218 0.00196 0.00128
P4 -0.00426 -0.00840 -0.00599
P5 0.00119 0.00205 0.00005
P6 -0.00054 0.00187 -0.00075
P7 -0.00421 -0.00151 -0.00068
P8 0.00009 0.00083 -0.00022
P9 -0.00108 -0.00008 0.00039
P10 0.00172 -0.00069 0.00066
P11 -0.00063 -0.00116 -0.00042
P12 0.00249 -0.00187 0.00081
Sc1 0.00077 0.00169 -0.00082
Cr1 -0.00062 -0.00173 -0.00206
Fe1 -0.00485 0.00164 -0.00158
Ga1 -0.00064 -0.00109 0.00062
Ga2 -0.00364 -0.00202 0.00107

Li5 moved by -0.00666 0.00000 0.01344; energy -30943.005540
Li1 0.00001 0.00011 -0.00055
Li2 -0.00015 -0.00139 0.00039
Li3 0.00026 -0.00033 -0.00262
Li4 0.00037 -0.00038 0.00044
Li5 0.01978 0.00679 -0.03300
Li6 -0.00649 0.00007 0.01350
Li7 -0.00007 0.00029 0.00087
Li8 0.00091 -0.00053 -0.00132
Li9 0.00085 0.00039 -0.00111
Li10 -0.00084 -0.00004 0.00030
Li11 -0.00047 0.00051 0.00105
Li12 0.00026 -0.00051 0.00112
Li13 0.00041 0.00018 -0.00032
Li14 -0.00018 -0.00133 0.00037
Li15 -0.00070 -0.00015 0.00019
Li16 -0.00049 0.00064 -0.00029
Li17 -0.00059 -0.00016 0.00014
Li18 -0.00041 0.00041 0.00007
Al1 0.00186 0.00178 -0.00197
P1 -0.00170 -0.00279 -0.00065
P2 -0.00745 -0.00811 0.00444
P3 0.00071 0.00189 0.00383
P4 -0.00688 0.00370 0.00482
P5 0.00127 0.00138 0.00003
P6 -0.00094 0.00021 -0.00057
P7 -0.00149 0.00061 -0.00042
P8 0.00095 -0.00077 0.00027
P9 0.00004 -0.00739 0.00834
P10 0.00148 -0.00068 0.00085
P11 -0.00046 -0.00089 0.00058
P12 0.00084 -0.00136 0.00048
Sc1 -0.00184 0.00513 0.00337
Cr1 0.00003 -0.00147 -0.00228
Fe1 0.00009 0.00050 0.00041
Ga1 0.00166 0.00252 -0.00360
Ga2 -0.00066 0.00120 0.00283

Li5 moved by 0.00666 0.00000 -0.01344; energy -30943.005553
Li1 -0.00001 0.00027 0.00055
Li2 0.00015 -0.00154 -0.00039
Li3 0.00029 -0.00080 0.00029
Li4 -0.00040 -0.00002 -0.00104
Li5 -0.01813 -0.00634 0.03279
Li6 0.00796 0.00014 -0.01422
Li7 0.00008 0.00184 -0.00085
Li8 -0.00095 0.00028 0.00130
Li9 -0.00090 0.00039 0.00022
Li10 -0.00061 0.00042 -0.00001
Li11 -0.00099 0.00048 0.00023
Li12 -0.00081 -0.00059 0.00121
Li13 -0.00040 0.00007 0.00032
Li14 0.00018 -0.00173 -0.00036
Li15 -0.00079 0.00034 0.00054
Li16 0.00194 0.00036 -0.00100
Li17 0.00059 -0.00024 0.00045
Li18 0.00046 0.00033 0.00081
Al1 -0.00184 0.00079 0.00196
P1 0.00175 0.00019 0.00044
P2 0.00849 0.00703 -0.00483
P3 -0.00012 -0.00233 -0.00317
P4 0.00490 -0.00283 -0.00430
P5 0.00094 -0.00025 -0.00061
P6 0.00039 -0.00079 0.00011
P7 0.00024 -0.00016 0.00024
P8 0.00147 0.00049 0.00007
P9 -0.00261 0.00734 -0.00898
P10 -0.00025 0.00108 -0.00066
P11 -0.00094 0.00008 -0.00013
P12 -0.00090 -0.00124 -0.00026
Sc1 0.00185 -0.00068 -0.00336
Cr1 0.00000 -0.00220 0.00222
Fe1 -0.00007 0.00107 -0.00038
Ga1 -0.00161 -0.00174 0.00363
Ga2 0.00064 0.00048 -0.00283

Li5 moved by 0.00893 -0.01206 -0.00004; energy -30943.005552
Li1 -0.00006 0.00018 0.00023
Li2 0.00032 -0.00149 -0.00008
Li3 0.00038 -0.00704 -0.00115
Li4 -0.00091 -0.00010 -0.00104
Li5 -0.02370 0.02925 -0.00482
Li6 0.00120 0.00233 -0.00475
Li7 0.00014 0.00223 -0.00034
Li8 0.00386 0.00159 0.00203
Li9 -0.00143 -0.00486 -0.00102
Li10 -0.00016 0.00065 0.00013
Li11 -0.00082 -0.00007 0.00025
Li12 -0.00076 -0.00115 0.00132
Li13 0.00045 -0.00145 0.00008
Li14 0.00002 -0.00277 0.00003
Li15 -0.00047 0.00061 0.00082
Li16 0.00072 -0.00107 -0.00022
Li17 0.00095 0.00001 0.00086
Li18 0.00074 0.00056 0.00081
Al1 -0.00103 0.00025 0.00073
P1 0.00097 -0.00022 0.00038
P2 0.00300 -0.00249 -0.00035
P3 0.00039 -0.00182 -0.00119
P4 0.00787 -0.00594 -0.00420
P5 0.00072 -0.00078 -0.00084
P6 0.00022 -0.00079 0.00073
P7 0.00067 0.00067 0.00004
P8 0.00037 0.00041 -0.00041
P9 0.00231 -0.00896 0.00751
P10 -0.00108 0.00241 -0.00095
P11 -0.00210 -0.00150 -0.00031
P12 -0.00022 -0.00067 -0.00034
Sc1 0.00142 0.00345 0.00148
Cr1 0.00026 -0.00390 0.00421
Fe1 -0.00010 0.00098 -0.00040
Ga1 0.00532 0.00251 0.00194
Ga2 0.00057 -0.00104 -0.00119

Li5 moved by -0.00893 0.01206 0.00004; energy -30943.005548
Li1 0.00006 0.00020 -0.00023
Li2 -0.00032 -0.00145 0.00008
Li3 0.00020 0.00611 -0.00120
Li4 0.00089 -0.00033 0.00044
Li5 0.02425 -0.02857 0.00535
Li6 0.00029 -0.00213 0.00403
Li7 -0.00014 -0.00006 0.00034
Li8 -0.00383 -0.00180 -0.00202
Li9 0.00135 0.00544 0.00012
Li10 -0.00126 -0.00024 0.00017
Li11 -0.00063 0.00107 0.00104
Li12 0.00021 0.00007 0.00101
Li13 -0.00045 0.00173 -0.00009
Li14 -0.00002 -0.00026 -0.00002
Li15 -0.00101 -0.00039 -0.00009
Li16 0.00073 0.00208 -0.00107
Li17 -0.00093 -0.00043 -0.00027
Li18 -0.00069 0.00015 0.00008
Al1 0.00103 0.00233 -0.00073
P1 -0.00092 -0.00238 -0.00058
P2 -0.00146 0.00177 -0.00014
P3 0.00018 0.00122 0.00168
P4 -0.00918 0.00641 0.00453
P5 0.00143 0.00188 0.00019
P6 -0.00076 0.00018 -0.00119
P7 -0.00196 -0.00023 -0.00026
P8 0.00203 -0.00071 0.00075
P9 -0.00484 0.00890 -0.00832
P10 0.00238 -0.00199 0.00117
P11 0.00069 0.00069 0.00075
P12 0.00017 -0.00193 0.00056
Sc1 -0.00140 0.00101 -0.00147
Cr1 -0.00025 0.00020 -0.00419
Fe1 0.00011 0.00051 0.00040
Ga1 -0.00537 -0.00177 -0.00198
Ga2 -0.00058 0.00274 0.00117

Li5 moved by 0.00893 0.01206 -0.00004; energy -30943.005529
Li1 0.00056 0.00138 0.00064
Li2 0.00041 -0.00044 0.00008
Li3 -0.00113 0.00497 -0.00176
Li4 -0.00021 0.00086 -0.00124
Li5 -0.02622 -0.03112 0.00444
Li6 0.00078 -0.00238 -0.00494
Li7 0.00033 0.00005 0.00029
Li8 0.00429 -0.00178 0.00257
Li9 -0.00087 0.00664 -0.00002
Li10 -0.00033 -0.00013 0.00047
Li11 -0.00022 0.00056 0.00056
Li12 -0.00009 -0.00039 0.00153
Li13 -0.00015 0.00030 0.00001
Li14 0.00034 -0.00144 0.00004
Li15 -0.00030 -0.00019 0.00041
Li16 -0.00054 0.00094 -0.00101
Li17 -0.00021 0.00015 0.00042
Li18 0.00009 0.00077 0.00027
Al1 0.00236 0.00363 0.00030
P1 -0.00127 -0.00302 -0.00068
P2 0.01310 0.01252 -0.00423
P3 0.00186 0.00231 0.00256
P4 0.00042 0.00259 0.00059
P5 0.00092 0.00099 -0.00044
P6 -0.00182 -0.00023 -0.00157
P7 -0.00053 0.00010 0.00013
P8 0.00028 0.00114 -0.00084
P9 -0.00031 0.00620 -0.00314
P10 0.00126 0.00015 0.00022
P11 -0.00180 -0.00054 -0.00033
P12 0.00013 -0.00369 -0.00037
Sc1 0.00306 -0.00079 -0.00171
Cr1 -0.00032 -0.00210 -0.00044
Fe1 0.00044 0.00124 0.00011
Ga1 0.00376 -0.00309 0.00508
Ga2 0.00193 0.00382 0.00203

Li5 moved by -0.00893 -0.01206 0.00004; energy -30943.005506
Li1 -0.00056 -0.00102 -0.00064
Li2 -0.00041 -0.00249 -0.00008
Li3 0.00163 -0.00592 -0.00057
Li4 0.00020 -0.00130 0.00066
Li5 0.02888 0.03208 -0.00544
Li6 0.00069 0.00259 0.00418
Li7 -0.00031 0.00210 -0.00029
Li8 -0.00426 0.00150 -0.00253
Li9 0.00083 -0.00612 -0.00086
Li10 -0.00109 0.00053 -0.00016
Li11 -0.00123 0.00046 0.00073
Li12 -0.00045 -0.00068 0.00081
Li13 0.00014 -0.00001 -0.00002
Li14 -0.00034 -0.00159 -0.00005
Li15 -0.00118 0.00040 0.00032
Li16 0.00199 0.00006 -0.00028
Li17 0.00023 -0.00057 0.00018
Li18 -0.00005 -0.00004 0.00063
Al1 -0.00233 -0.00103 -0.00028
P1 0.00132 0.00042 0.00048
P2 -0.01284 -0.01406 0.00415
P3 -0.00127 -0.00273 -0.00179
P4 -0.00264 -0.00138 0.00014
P5 0.00123 0.00008 -0.00017
P6 0.00126 -0.00037 0.00110
P7 -0.00084 0.00034 -0.00034
P8 0.00213 -0.00146 0.00119
P9 -0.00213 -0.00656 0.00279
P10 0.00003 0.00027 0.00002
P11 0.00039 -0.00028 0.00077
P12 -0.00018 0.00106 0.00058
Sc1 -0.00305 0.00525 0.00172
Cr1 0.00039 -0.00158 0.00030
Fe1 -0.00046 0.00023 -0.00010
Ga1 -0.00380 0.00392 -0.00511
Ga2 -0.00191 -0.00210 -0.00205

Li6 moved by -0.00666 0.00000 0.01344; energy -30943.005568
Li1 -0.00010 0.00007 0.00045
Li2 0.00037 -0.00126 -0.00039
Li3 0.00092 -0.00070 -0.00006
Li4 0.00004 0.00014 -0.00138
Li5 -0.00615 0.00020 0.01388
Li6 0.01578 0.00130 -0.03056
Li7 0.00054 0.00134 -0.00169
Li8 -0.00054 0.00078 0.00063
Li9 -0.00102 0.00045 -0.00056
Li10 -0.00061 0.00046 0.00001
Li11 -0.00097 0.00043 0.00018
Li12 -0.00086 -0.00062 0.00122
Li13 -0.00017 -0.00017 0.00031
Li14 0.00004 -0.00145 -0.00046
Li15 -0.00079 0.00042 0.00052
Li16 0.00189 0.00051 -0.00157
Li17 0.00061 -0.00030 0.00042
Li18 0.00043 0.00030 0.00083
Al1 -0.00151 0.00112 0.00203
P1 0.00163 0.00013 0.00055
P2 -0.00053 0.00286 0.00571
P3 -0.00508 -0.00368 0.00384
P4 0.00015 -0.00301 0.00536
P5 0.00089 -0.00015 -0.00060
P6 0.00038 -0.00078 0.00014
P7 0.00015 0.00001 0.00023
P8 0.00118 0.00054 0.00016
P9 -0.00614 0.00357 0.00425
P10 -0.00031 0.00098 -0.00038
P11 -0.00093 0.00008 0.00008
P12 -0.00087 -0.00120 -0.00026
Sc1 0.00245 0.00015 -0.00459
Cr1 -0.00021 -0.00179 0.00148
Fe1 0.00035 0.00061 -0.00016
Ga1 -0.00143 -0.00155 0.00335
Ga2 0.00045 0.00023 -0.00296

Li6 moved by 0.00666 0.00000 -0.01344; energy -30943.005587
Li1 0.00010 0.00032 -0.00045
Li2 -0.00037 -0.00167 0.00039
Li3 -0.00037 -0.00040 -0.00227
Li4 -0.00004 -0.00047 0.00078
Li5 0.00757 0.00017 -0.01420
Li6 -0.01423 -0.00111 0.02988
Li7 -0.00059 0.00076 0.00166
Li8 0.00054 -0.00103 -0.00063
Li9 0.00096 0.00030 -0.00033
Li10 -0.00083 -0.00009 0.00029
Li11 -0.00049 0.00054 0.00110
Li12 0.00031 -0.00049 0.00110
Li13 0.00017 0.00039 -0.00031
Li14 -0.00004 -0.00161 0.00046
Li15 -0.00070 -0.00023 0.00021
Li16 -0.00043 0.00042 0.00028
Li17 -0.00060 -0.00007 0.00018
Li18 -0.00037 0.00046 0.00006
Al1 0.00151 0.00143 -0.00204
P1 -0.00159 -0.00273 -0.00076
P2 0.00181 -0.00384 -0.00640
P3 0.00588 0.00331 -0.00346
P4 -0.00233 0.00391 -0.00457
P5 0.00137 0.00124 0.00004
P6 -0.00092 0.00021 -0.00061
P7 -0.00133 0.00042 -0.00039
P8 0.00122 -0.00082 0.00020
P9 0.00346 -0.00368 -0.00451
P10 0.00149 -0.00055 0.00053
P11 -0.00045 -0.00090 0.00034
P12 0.00082 -0.00139 0.00045
Sc1 -0.00235 0.00430 0.00464
Cr1 0.00022 -0.00189 -0.00146
Fe1 -0.00034 0.00102 0.00016
Ga1 0.00141 0.00232 -0.00335
Ga2 -0.00045 0.00146 0.00298

Li6 moved by 0.00893 -0.01206 -0.00004; energy -30943.005562
Li1 0.00019 0.00026 0.00025
Li2 0.00010 -0.00147 -0.00002
Li3 0.00012 -0.00185 -0.00184
Li4 -0.00141 -0.00501 -0.00063
Li5 0.00114 0.00240 -0.00477
Li6 -0.02412 0.02699 -0.00424
Li7 0.00408 0.00267 0.00297
Li8 0.00014 0.00078 -0.00013
Li9 -0.00069 0.00042 -0.00081
Li10 -0.00022 0.00054 0.00019
Li11 -0.00077 -0.00013 0.00041
Li12 -0.00052 -0.00109 0.00126
Li13 0.00032 -0.00124 0.00005
Li14 0.00009 -0.00279 0.00061
Li15 -0.00048 0.00063 0.00076
Li16 0.00035 -0.00627 -0.00017
Li17 0.00060 -0.00015 0.00081
Li18 0.00052 0.00048 0.00060
Al1 0.00028 -0.00043 0.00006
P1 0.00025 -0.00103 -0.00009
P2 0.00242 -0.00780 -0.00269
P3 0.00153 -0.00101 -0.00001
P4 0.00088 -0.00385 0.00451
P5 0.00063 -0.00023 -0.00088
P6 0.00048 -0.00050 -0.00045
P7 0.00018 0.00113 -0.00021
P8 -0.00001 -0.00007 -0.00001
P9 0.00453 -0.00819 -0.00264
P10 -0.00036 0.00151 -0.00026
P11 -0.00199 -0.00187 0.00016
P12 -0.00018 -0.00074 0.00026
Sc1 0.00788 0.00637 0.00751
Cr1 0.00018 -0.00308 0.00180
Fe1 0.00089 0.00036 -0.00067
Ga1 0.00329 0.00438 -0.00174
Ga2 -0.00031 -0.00012 0.00006

Li6 moved by -0.00893 0.01206 0.00004; energy -30943.005548
Li1 -0.00019 0.00011 -0.00025
Li2 -0.00010 -0.00147 0.00002
Li3 0.00044 0.00077 -0.00049
Li4 0.00135 0.00447 0.00005
Li5 0.00029 -0.00199 0.00446
Li6 0.02652 -0.02702 0.00288
Li7 -0.00406 -0.00046 -0.00293
Li8 -0.00015 -0.00102 0.00012
Li9 0.00064 0.00030 -0.00008
Li10 -0.00121 -0.00013 0.00010
Li11 -0.00068 0.00113 0.00088
Li12 -0.00002 0.00000 0.00107
Li13 -0.00032 0.00151 -0.00005
Li14 -0.00010 -0.00024 -0.00061
Li15 -0.00099 -0.00042 -0.00002
Li16 0.00112 0.00743 -0.00111
Li17 -0.00057 -0.00027 -0.00022
Li18 -0.00047 0.00023 0.00029
Al1 -0.00029 0.00301 -0.00005
P1 -0.00020 -0.00156 -0.00011
P2 -0.00104 0.00701 0.00225
P3 -0.00108 0.00034 0.00050
P4 -0.00299 0.00475 -0.00349
P5 0.00152 0.00130 0.00023
P6 -0.00101 -0.00010 -0.00002
P7 -0.00147 -0.00069 -0.00001
P8 0.00241 -0.00023 0.00038
P9 -0.00772 0.00836 0.00254
P10 0.00166 -0.00107 0.00046
P11 0.00059 0.00106 0.00027
P12 0.00013 -0.00185 -0.00006
Sc1 -0.00794 -0.00198 -0.00755
Cr1 -0.00020 -0.00062 -0.00174
Fe1 -0.00087 0.00114 0.00063
Ga1 -0.00331 -0.00359 0.00175
Ga2 0.00031 0.00181 -0.00007

Li6 moved by 0.00893 0.01206 -0.00004; energy -30943.005541
Li1 0.00042 0.00114 -0.00004
Li2 0.00041 -0.00059 0.00012
Li3 -0.00086 0.00015 -0.00256
Li4 -0.00017 0.00579 -0.00040
Li5 0.00080 -0.00230 -0.00497
Li6 -0.02724 -0.02880 -0.00256
Li7 0.00481 -0.00094 0.00285
Li8 0.00080 -0.00170 -0.00020
Li9 -0.00015 0.00120 -0.00024
Li10 -0.00050 -0.00026 0.00051
Li11 -0.00016 0.00067 0.00077
Li12 0.00014 -0.00038 0.00153
Li13 0.00026 0.00040 -0.00007
Li14 0.00006 -0.00140 0.00022
Li15 -0.00036 -0.00052 0.00023
Li16 -0.00146 0.00601 -0.00083
Li17 -0.00045 0.00023 0.00020
Li18 -0.00022 0.00078 0.00011
Al1 0.00294 0.00388 -0.00062
P1 -0.00185 -0.00357 -0.00111
P2 0.00337 0.00635 0.00315
P3 0.00831 0.00642 -0.00252
P4 -0.00049 0.00427 -0.00146
P5 0.00119 0.00154 0.00011
P6 -0.00249 -0.00003 -0.00094
P7 -0.00083 0.00043 -0.00030
P8 0.00066 0.00081 -0.00080
P9 0.00082 0.00546 0.00067
P10 0.00165 -0.00011 0.00061
P11 -0.00136 -0.00049 -0.00054
P12 0.00027 -0.00368 0.00060
Sc1 0.00956 -0.00079 0.00397
Cr1 -0.00031 -0.00220 -0.00097
Fe1 -0.00035 0.00087 0.00017
Ga1 0.00111 -0.00266 0.00188
Ga2 0.00168 0.00402 0.00344

Li6 moved by -0.00893 -0.01206 0.00004; energy -30943.005529
Li1 -0.00042 -0.00076 0.00004
Li2 -0.00041 -0.00236 -0.00013
Li3 0.00141 -0.00125 0.00022
Li4 0.00020 -0.00638 -0.00021
Li5 0.00063 0.00272 0.00469
Li6 0.02791 0.02859 0.00247
Li7 -0.00476 0.00306 -0.00282
Li8 -0.00079 0.00145 0.00021
Li9 0.00009 -0.00049 -0.00064
Li10 -0.00094 0.00066 -0.00021
Li11 -0.00129 0.00034 0.00052
Li12 -0.00068 -0.00069 0.00081
Li13 -0.00027 -0.00013 0.00005
Li14 -0.00008 -0.00164 -0.00022
Li15 -0.00113 0.00072 0.00050
Li16 0.00288 -0.00489 -0.00047
Li17 0.00046 -0.00063 0.00039
Li18 0.00027 -0.00005 0.00078
Al1 -0.00295 -0.00130 0.00065
P1 0.00189 0.00098 0.00090
P2 -0.00205 -0.00736 -0.00388
P3 -0.00692 -0.00639 0.00266
P4 -0.00165 -0.00320 0.00215
P5 0.00094 -0.00041 -0.00070
P6 0.00194 -0.00056 0.00047
P7 -0.00050 -0.00002 0.00013
P8 0.00175 -0.00113 0.00116
P9 -0.00316 -0.00581 -0.00104
P10 -0.00038 0.00056 -0.00036
P11 -0.00004 -0.00033 0.00097
P12 -0.00032 0.00107 -0.00041
Sc1 -0.00962 0.00534 -0.00404
Cr1 0.00044 -0.00150 0.00078
Fe1 0.00034 0.00064 -0.00012
Ga1 -0.00113 0.00346 -0.00189
Ga2 -0.00165 -0.00228 -0.00342

Li7 moved by 0.00893 -0.01206 -0.00004; energy -30943.005458
Li1 -0.00012 -0.00005 -0.00001
Li2 -0.00003 -0.00170 -0.00008
Li3 0.00145 -0.00144 -0.00093
Li4 -0.00097 -0.00029 -0.00056
Li5 0.00086 0.00135 0.00057
Li6 0.00544 0.00213 0.00207
Li7 -0.02746 0.04055 -0.00170
Li8 0.00066 0.00235 -0.00357
Li9 -0.00035 0.00016 -0.00103
Li10 -0.00040 0.00121 -0.00043
Li11 -0.00158 -0.00033 0.00033
Li12 -0.00084 -0.00147 0.00091
Li13 0.00001 -0.00066 0.00002
Li14 0.00022 -0.00219 -0.00006
Li15 0.00344 0.00164 0.00307
Li16 0.00179 -0.00046 -0.00009
Li17 0.00089 -0.00028 0.00065
Li18 0.00023 0.00055 0.00110
Al1 -0.00181 -0.00206 -0.00062
P1 0.00147 0.00031 0.00019
P2 0.00096 -0.00069 -0.00024
P3 0.00496 -0.00655 0.00789
P4 0.00009 -0.00350 0.00159
P5 0.01496 -0.00878 -0.00139
P6 0.00201 -0.00461 -0.00391
P7 0.00129 0.00141 0.00064
P8 0.00140 -0.00001 0.00057
P9 -0.00200 0.00004 -0.00055
P10 -0.00104 0.00075 -0.00032
P11 -0.00097 -0.00046 -0.00004
P12 -0.00071 0.00090 -0.00058
Sc1 -0.00009 0.00231 0.00010
Cr1 -0.00092 -0.00351 -0.00357
Fe1 -0.00135 -0.00727 0.00079
Ga1 0.00005 0.00065 -0.00009
Ga2 -0.00153 -0.00998 -0.00071

Li7 moved by -0.00893 0.01206 0.00004; energy -30943.005489
Li1 0.00012 0.00042 0.00001
Li2 0.00003 -0.00124 0.00008
Li3 -0.00090 0.00036 -0.00140
Li4 0.00095 -0.00013 -0.00004
Li5 0.00057 -0.00095 -0.00087
Li6 -0.00400 -0.00197 -0.00285
Li7 0.02642 -0.03803 0.00249
Li8 -0.00065 -0.00261 0.00359
Li9 0.00030 0.00055 0.00015
Li10 -0.00103 -0.00081 0.00073
Li11 0.00013 0.00134 0.00096
Li12 0.00029 0.00039 0.00142
Li13 -0.00001 0.00094 -0.00002
Li14 -0.00022 -0.00085 0.00007
Li15 -0.00487 -0.00140 -0.00232
Li16 -0.00034 0.00147 -0.00121
Li17 -0.00087 -0.00014 -0.00006
Li18 -0.00018 0.00016 -0.00022
Al1 0.00181 0.00466 0.00063
P1 -0.00143 -0.00291 -0.00039
P2 0.00044 -0.00012 -0.00019
P3 -0.00447 0.00621 -0.00781
P4 -0.00213 0.00466 -0.00099
P5 -0.01189 0.00912 0.00038
P6 -0.00254 0.00404 0.00346
P7 -0.00259 -0.00098 -0.00083
P8 0.00101 -0.00029 -0.00022
P9 -0.00040 -0.00035 0.00020
P10 0.00233 -0.00034 0.00052
P11 -0.00044 -0.00036 0.00047
P12 0.00067 -0.00350 0.00078
Sc1 0.00010 0.00215 -0.00011
Cr1 0.00096 -0.00012 0.00355
Fe1 0.00129 0.00853 -0.00079
Ga1 -0.00005 0.00014 0.00010
Ga2 0.00160 0.01195 0.00071

Li7 moved by -0.00666 0.00000 0.01344; energy -30943.005540
Li1 -0.00002 0.00019 0.00004
Li2 -0.00003 -0.00147 -0.00004
Li3 0.00014 -0.00056 -0.00072
Li4 0.00015 -0.00013 -0.00049
Li5 0.00051 0.00050 0.00065
Li6 0.00181 -0.00016 -0.00179
Li7 0.01677 0.00104 -0.03495
Li8 -0.00668 -0.00012 0.01228
Li9 0.00005 0.00067 -0.00019
Li10 -0.00092 -0.00009 0.00095
Li11 -0.00013 0.00065 0.00028
Li12 -0.00041 -0.00052 0.00161
Li13 0.00028 0.00013 -0.00032
Li14 -0.00038 -0.00152 0.00040
Li15 0.00028 0.00036 -0.00109
Li16 0.00132 0.00035 -0.00101
Li17 0.00016 -0.00029 0.00011
Li18 0.00010 0.00004 0.00068
Al1 -0.00375 0.00129 0.00251
P1 0.00074 -0.00105 0.00036
P2 0.00030 -0.00040 -0.00054
P3 0.00187 -0.00449 0.00895
P4 -0.00888 -0.00361 0.00240
P5 -0.00645 0.00446 0.00169
P6 0.00141 0.00416 0.00877
P7 -0.00180 -0.00032 -0.00025
P8 0.00116 0.00011 0.00015
P9 -0.00125 -0.00042 -0.00020
P10 -0.00051 0.00075 -0.00005
P11 -0.00111 -0.00042 -0.00010
P12 0.00070 -0.00155 0.00055
Sc1 0.00033 0.00223 -0.00004
Cr1 0.00324 -0.00183 0.00519
Fe1 0.00084 0.00079 -0.00133
Ga1 0.00018 0.00040 0.00027
Ga2 -0.00002 0.00081 -0.00472

Li8 moved by 0.00893 -0.01206 -0.00004; energy -30943.005453
Li1 -0.00013 -0.00009 0.00003
Li2 -0.00013 -0.00173 -0.00013
Li3 0.00132 -0.00149 -0.00033
Li4 -0.00050 -0.00031 -0.00037
Li5 0.00472 0.00200 0.00283
Li6 0.00167 0.00158 -0.00108
Li7 0.00064 0.00357 -0.00416
Li8 -0.02573 0.04346 -0.00119
Li9 -0.00052 0.00026 -0.00081
Li10 0.00341 0.00173 0.00247
Li11 -0.00105 -0.00038 0.00015
Li12 -0.00082 -0.00122 0.00107
Li13 0.00014 -0.00057 -0.00001
Li14 0.00006 -0.00203 0.00012
Li15 -0.00071 0.00110 0.00083
Li16 0.00172 -0.00014 -0.00022
Li17 0.00074 -0.00028 0.00017
Li18 0.00057 0.00002 0.00101
Al1 -0.00357 -0.01119 0.00060
P1 0.00157 0.00031 0.00082
P2 0.00075 -0.00079 -0.00014
P3 0.01228 -0.00877 -0.00207
P4 -0.00003 -0.00584 -0.00339
P5 0.00558 -0.00650 0.00712
P6 0.00347 -0.00232 0.00150
P7 0.00040 0.00089 0.00011
P8 0.00141 -0.00015 0.00016
P9 -0.00203 -0.00030 -0.00058
P10 -0.00095 0.00051 0.00015
P11 -0.00128 -0.00046 0.00003
P12 -0.00049 0.00064 0.00047
Sc1 0.00008 0.00234 0.00015
Cr1 -0.00034 -0.01267 -0.00155
Fe1 -0.00041 0.00080 0.00018
Ga1 0.00017 0.00081 -0.00004
Ga2 -0.00202 -0.00283 -0.00390

Li8 moved by -0.00893 0.01206 0.00004; energy -30943.005445
Li1 0.00013 0.00047 -0.00003
Li2 0.00013 -0.00122 0.00012
Li3 -0.00078 0.00041 -0.00201
Li4 0.00050 -0.00012 -0.00022
Li5 -0.00333 -0.00164 -0.00315
Li6 -0.00019 -0.00138 0.00035
Li7 -0.00065 -0.00141 0.00414
Li8 0.02682 -0.04418 0.00038
Li9 0.00047 0.00046 -0.00008
Li10 -0.00480 -0.00129 -0.00212
Li11 -0.00040 0.00139 0.00114
Li12 0.00028 0.00014 0.00126
Li13 -0.00014 0.00084 0.00001
Li14 -0.00006 -0.00100 -0.00012
Li15 -0.00077 -0.00090 -0.00011
Li16 -0.00026 0.00115 -0.00107
Li17 -0.00072 -0.00015 0.00041
Li18 -0.00053 0.00069 -0.00012
Al1 0.00362 0.01408 -0.00059
P1 -0.00154 -0.00292 -0.00103
P2 0.00065 -0.00003 -0.00029
P3 -0.01264 0.00894 0.00292
P4 -0.00217 0.00692 0.00395
P5 -0.00336 0.00733 -0.00736
P6 -0.00417 0.00164 -0.00193
P7 -0.00170 -0.00046 -0.00032
P8 0.00100 -0.00016 0.00019
P9 -0.00038 0.00000 0.00023
P10 0.00223 -0.00007 0.00007
P11 -0.00013 -0.00036 0.00041
P12 0.00044 -0.00324 -0.00024
Sc1 -0.00008 0.00212 -0.00015
Cr1 0.00029 0.00869 0.00156
Fe1 0.00041 0.00070 -0.00017
Ga1 -0.00017 -0.00002 0.00004
Ga2 0.00201 0.00457 0.00390

Li8 moved by -0.00666 0.00000 0.01344; energy -30943.005539
Li1 0.00006 0.00019 -0.00002
Li2 -0.00001 -0.00147 0.00003
Li3 0.00013 -0.00030 -0.00181
Li4 -0.00045 -0.00045 -0.00036
Li5 0.00114 0.00037 -0.00171
Li6 0.00015 -0.00012 0.00024
Li7 -0.00582 0.00108 0.01271
Li8 0.01825 -0.00016 -0.03433
Li9 0.00014 0.00033 -0.00079
Li10 -0.00033 0.00003 -0.00143
Li11 -0.00114 0.00042 0.00103
Li12 -0.00041 -0.00079 0.00052
Li13 -0.00015 0.00014 0.00049
Li14 0.00038 -0.00152 -0.00040
Li15 -0.00133 0.00033 0.00097
Li16 0.00032 0.00059 -0.00025
Li17 -0.00044 0.00002 0.00023
Li18 0.00018 0.00039 0.00010
Al1 0.00365 0.00124 -0.00301
P1 -0.00079 -0.00152 -0.00026
P2 0.00110 -0.00046 0.00016
P3 -0.00750 0.00425 0.00404
P4 0.00034 0.00384 0.00960
P5 0.00260 -0.00297 0.00925
P6 -0.00776 -0.00458 0.00347
P7 0.00052 0.00106 0.00009
P8 0.00133 -0.00034 0.00027
P9 -0.00108 0.00004 -0.00008
P10 0.00181 -0.00061 0.00030
P11 -0.00030 -0.00035 0.00059
P12 -0.00085 -0.00107 -0.00003
Sc1 -0.00035 0.00223 0.00003
Cr1 -0.00251 -0.00181 -0.00510
Fe1 -0.00086 0.00074 0.00099
Ga1 -0.00021 0.00039 -0.00029
Ga2 0.00019 0.00086 0.00473

Li9 moved by -0.00666 0.00000 0.01344; energy -30943.005531
Li1 0.00069 -0.00031 -0.00167
Li2 -0.00029 -0.00233 0.00097
Li3 0.00036 -0.00047 -0.00091
Li4 -0.00679 -0.00073 0.01279
Li5 0.00144 0.00059 -0.00089
Li6 0.00092 0.00027 0.00010
Li7 0.00010 0.00163 0.00026
Li8 0.00013 0.00011 -0.00037
Li9 0.02073 0.00126 -0.03396
Li10 -0.00086 0.00033 -0.00008
Li11 -0.00050 0.00073 -0.00056
Li12 -0.00098 -0.00029 0.00150
Li13 -0.00034 0.00070 0.00010
Li14 0.00023 -0.00132 -0.00035
Li15 -0.00097 0.00017 0.00044
Li16 0.00103 0.00065 -0.00071
Li17 -0.00016 -0.00056 0.00061
Li18 0.00022 -0.00003 0.00015
Al1 -0.00039 0.00183 0.00232
P1 -0.00018 0.00100 0.00493
P2 -0.00759 0.00464 0.00586
P3 -0.00131 -0.00219 -0.00046
P4 -0.00786 -0.00511 0.00646
P5 0.00065 -0.00026 -0.00060
P6 0.00005 -0.00079 -0.00014
P7 -0.00131 -0.00545 0.00900
P8 0.00247 -0.00160 0.00054
P9 -0.00166 -0.00058 -0.00047
P10 0.00107 -0.00048 0.00027
P11 -0.00022 0.00040 0.00047
P12 -0.00060 -0.00083 -0.00022
Sc1 -0.00136 0.00258 0.00148
Cr1 0.00185 0.00263 -0.00370
Fe1 -0.00064 0.00098 0.00111
Ga1 0.00013 0.00123 -0.00247
Ga2 0.00199 0.00164 -0.00180

Li9 moved by 0.00666 0.00000 -0.01344; energy -30943.005542
Li1 -0.00064 0.00069 0.00170
Li2 0.00029 -0.00061 -0.00097
Li3 0.00018 -0.00061 -0.00142
Li4 0.00682 0.00031 -0.01342
Li5 -0.00001 -0.00023 0.00059
Li6 0.00056 -0.00006 -0.00083
Li7 -0.00009 0.00053 -0.00025
Li8 -0.00012 -0.00035 0.00036
Li9 -0.02090 -0.00064 0.03301
Li10 -0.00057 0.00008 0.00038
Li11 -0.00095 0.00032 0.00185
Li12 0.00044 -0.00079 0.00083
Li13 0.00035 -0.00042 -0.00010
Li14 -0.00023 -0.00172 0.00035
Li15 -0.00052 0.00004 0.00029
Li16 0.00042 0.00036 -0.00059
Li17 0.00017 0.00014 -0.00002
Li18 -0.00017 0.00074 0.00073
Al1 0.00041 0.00075 -0.00232
P1 0.00016 -0.00376 -0.00536
P2 0.00870 -0.00521 -0.00621
P3 0.00185 0.00159 0.00093
P4 0.00602 0.00642 -0.00589
P5 0.00149 0.00136 -0.00004
P6 -0.00059 0.00019 -0.00034
P7 0.00014 0.00566 -0.00890
P8 -0.00005 0.00128 -0.00019
P9 -0.00076 0.00028 0.00013
P10 0.00022 0.00091 -0.00006
P11 -0.00118 -0.00122 -0.00003
P12 0.00056 -0.00177 0.00042
Sc1 0.00134 0.00190 -0.00146
Cr1 -0.00188 -0.00630 0.00367
Fe1 0.00067 0.00052 -0.00109
Ga1 -0.00012 -0.00044 0.00246
Ga2 -0.00201 0.00006 0.00182

Li9 moved by 0.00893 -0.01206 -0.00004; energy -30943.005499
Li1 0.00427 0.00204 0.00249
Li2 0.00076 0.00013 -0.00039
Li3 0.00030 -0.00091 -0.00155
Li4 0.00045 0.00204 -0.00534
Li5 -0.00122 -0.00529 -0.00052
Li6 -0.00026 -0.00009 -0.00158
Li7 0.00020 0.00127 -0.00014
Li8 -0.00013 0.00005 0.00007
Li9 -0.02953 0.03258 -0.00266
Li10 0.00008 0.00034 0.00029
Li11 -0.00082 -0.00612 0.00104
Li12 -0.00015 -0.00133 0.00137
Li13 0.00007 -0.00040 -0.00045
Li14 0.00014 -0.00223 0.00023
Li15 -0.00026 0.00024 0.00080
Li16 0.00027 0.00009 -0.00046
Li17 0.00042 -0.00001 0.00075
Li18 0.00051 0.00058 0.00047
Al1 0.00068 -0.00006 -0.00054
P1 0.00022 -0.00417 -0.00234
P2 0.01164 -0.00959 -0.00373
P3 0.00116 0.00062 0.00082
P4 0.00261 -0.00221 0.00111
P5 0.00026 -0.00013 -0.00075
P6 -0.00032 -0.00012 -0.00062
P7 0.00225 -0.00764 0.00696
P8 -0.00033 0.00165 -0.00079
P9 -0.00067 0.00135 0.00041
P10 0.00075 0.00092 0.00070
P11 -0.00244 -0.00119 -0.00035
P12 0.00019 -0.00191 0.00087
Sc1 0.00208 0.00062 -0.00068
Cr1 0.00648 -0.00029 0.00071
Fe1 -0.00022 0.00101 0.00045
Ga1 0.00137 -0.00195 0.00279
Ga2 -0.00080 0.00010 0.00058

Li9 moved by -0.00893 0.01206 0.00004; energy -30943.005502
Li1 -0.00430 -0.00170 -0.00251
Li2 -0.00076 -0.00308 0.00039
Li3 0.00024 -0.00017 -0.00078
Li4 -0.00048 -0.00245 0.00474
Li5 0.00267 0.00582 0.00023
Li6 0.00174 0.00029 0.00086
Li7 -0.00020 0.00089 0.00014
Li8 0.00013 -0.00029 -0.00006
Li9 0.03061 -0.03243 0.00097
Li10 -0.00152 0.00006 0.00001
Li11 -0.00067 0.00696 0.00027
Li12 -0.00040 0.00024 0.00096
Li13 -0.00006 0.00068 0.00046
Li14 -0.00013 -0.00080 -0.00023
Li15 -0.00123 -0.00002 -0.00007
Li16 0.00118 0.00092 -0.00084
Li17 -0.00040 -0.00042 -0.00016
Li18 -0.00047 0.00013 0.00041
Al1 -0.00067 0.00263 0.00055
P1 -0.00021 0.00158 0.00210
P2 -0.01124 0.00954 0.00364
P3 -0.00063 -0.00122 -0.00036
P4 -0.00489 0.00325 -0.00044
P5 0.00189 0.00122 0.00012
P6 -0.00021 -0.00048 0.00015
P7 -0.00345 0.00789 -0.00683
P8 0.00273 -0.00195 0.00115
P9 -0.00174 -0.00167 -0.00075
P10 0.00055 -0.00049 -0.00049
P11 0.00104 0.00037 0.00079
P12 -0.00024 -0.00068 -0.00067
Sc1 -0.00213 0.00389 0.00069
Cr1 -0.00643 -0.00336 -0.00065
Fe1 0.00023 0.00049 -0.00044
Ga1 -0.00138 0.00275 -0.00279
Ga2 0.00081 0.00161 -0.00058

Li9 moved by 0.00893 0.01206 -0.00004; energy -30943.005526
Li1 0.00438 -0.00149 0.00241
Li2 0.00023 -0.00274 0.00046
Li3 0.00091 -0.00065 -0.00116
Li4 -0.00007 -0.00207 -0.00389
Li5 0.00041 0.00623 0.00027
Li6 0.00095 0.00069 -0.00085
Li7 -0.00033 0.00127 0.00018
Li8 0.00019 0.00048 0.00018
Li9 -0.02802 -0.03037 0.00108
Li10 -0.00074 0.00054 -0.00018
Li11 -0.00226 0.00614 -0.00038
Li12 -0.00173 -0.00043 0.00100
Li13 0.00013 -0.00038 0.00016
Li14 -0.00020 -0.00179 0.00002
Li15 -0.00098 0.00052 0.00058
Li16 0.00119 0.00036 -0.00010
Li17 0.00080 -0.00025 0.00023
Li18 0.00032 0.00028 0.00105
Al1 0.00145 0.00354 0.00165
P1 0.00201 0.00197 0.00220
P2 0.00251 0.00231 -0.00038
P3 -0.00081 -0.00139 -0.00028
P4 0.01077 0.01248 -0.00519
P5 0.00169 0.00021 -0.00061
P6 0.00014 -0.00214 -0.00047
P7 0.00253 0.00587 -0.00260
P8 0.00168 0.00000 0.00024
P9 -0.00135 -0.00007 -0.00024
P10 -0.00062 0.00134 -0.00045
P11 -0.00085 -0.00016 0.00002
P12 -0.00173 -0.00105 -0.00127
Sc1 0.00056 0.00254 -0.00030
Cr1 0.00378 -0.00598 0.00720
Fe1 0.00059 0.00032 -0.00114
Ga1 -0.00014 0.00074 0.00046
Ga2 0.00262 0.00314 0.00010

Li9 moved by -0.00893 -0.01206 0.00004; energy -30943.005522
Li1 -0.00442 0.00191 -0.00245
Li2 -0.00023 -0.00020 -0.00045
Li3 -0.00036 -0.00043 -0.00117
Li4 0.00005 0.00166 0.00332
Li5 0.00100 -0.00566 -0.00057
Li6 0.00053 -0.00049 0.00012
Li7 0.00033 0.00089 -0.00017
Li8 -0.00018 -0.00072 -0.00018
Li9 0.02686 0.03074 -0.00129
Li10 -0.00069 -0.00013 0.00048
Li11 0.00086 -0.00529 0.00167
Li12 0.00118 -0.00066 0.00134
Li13 -0.00012 0.00065 -0.00015
Li14 0.00020 -0.00125 -0.00002
Li15 -0.00050 -0.00031 0.00015
Li16 0.00026 0.00064 -0.00120
Li17 -0.00079 -0.00017 0.00037
Li18 -0.00027 0.00043 -0.00017
Al1 -0.00147 -0.00098 -0.00162
P1 -0.00204 -0.00479 -0.00274
P2 -0.00098 -0.00321 -0.00011
P3 0.00134 0.00079 0.00074
P4 -0.01191 -0.01076 0.00552
P5 0.00047 0.00088 -0.00005
P6 -0.00068 0.00156 0.00000
P7 -0.00381 -0.00542 0.00236
P8 0.00072 -0.00030 0.00011
P9 -0.00105 -0.00024 -0.00011
P10 0.00193 -0.00089 0.00065
P11 -0.00055 -0.00067 0.00041
P12 0.00170 -0.00155 0.00148
Sc1 -0.00056 0.00193 0.00030
Cr1 -0.00376 0.00227 -0.00710
Fe1 -0.00057 0.00120 0.00112
Ga1 0.00015 0.00004 -0.00045
Ga2 -0.00263 -0.00147 -0.00012

Li11 moved by -0.00666 0.00000 0.01344; energy -30943.005565
Li1 0.00046 0.00009 -0.00047
Li2 -0.00021 -0.00137 0.00048
Li3 0.00037 -0.00079 -0.00132
Li4 -0.00090 -0.00039 -0.00014
Li5 0.00020 0.00020 -0.00012
Li6 0.00046 0.00013 -0.00085
Li7 0.00011 0.00100 -0.00060
Li8 -0.00029 0.00003 0.00045
Li9 0.00009 -0.00001 -0.00170
Li10 -0.00020 0.00027 0.00136
Li11 0.01417 0.00580 -0.03357
Li12 -0.00673 -0.00059 0.01505
Li13 -0.00062 -0.00071 0.00044
Li14 0.00043 -0.00196 -0.00129
Li15 0.00042 -0.00002 -0.00056
Li16 0.00065 0.00021 -0.00047
Li17 0.00044 -0.00010 0.00073
Li18 0.00057 0.00044 0.00050
Al1 -0.00168 0.00371 0.00364
P1 0.00144 -0.00761 0.00963
P2 0.00190 -0.00164 0.00074
P3 0.00019 -0.00121 0.00039
P4 -0.00032 0.00095 0.00081
P5 0.00005 -0.00032 -0.00058
P6 -0.00787 -0.00579 0.00413
P7 -0.00093 0.00296 0.00690
P8 -0.00201 0.00228 0.00162
P9 -0.00052 0.00061 0.00023
P10 0.00010 0.00103 0.00015
P11 -0.00176 -0.00050 -0.00038
P12 -0.00023 -0.00209 0.00013
Sc1 0.00055 0.00258 -0.00261
Cr1 0.00173 -0.00156 -0.00130
Fe1 -0.00031 0.00061 0.00007
Ga1 -0.00175 0.00071 0.00226
Ga2 0.00200 0.00307 -0.00376

Li11 moved by 0.00666 0.00000 -0.01344; energy -30943.005538
Li1 -0.00046 0.00030 0.00047
Li2 0.00021 -0.00158 -0.00048
Li3 0.00018 -0.00031 -0.00101
Li4 0.00089 0.00001 -0.00047
Li5 0.00124 0.00018 -0.00017
Li6 0.00103 0.00006 0.00012
Li7 -0.00011 0.00110 0.00060
Li8 0.00029 -0.00027 -0.00045
Li9 -0.00014 0.00072 0.00082
Li10 -0.00124 0.00010 -0.00107
Li11 -0.01533 -0.00485 0.03498
Li12 0.00615 -0.00051 -0.01270
Li13 0.00063 0.00094 -0.00044
Li14 -0.00048 -0.00110 0.00127
Li15 -0.00191 0.00025 0.00129
Li16 0.00081 0.00077 -0.00081
Li17 -0.00043 -0.00029 -0.00012
Li18 -0.00052 0.00032 0.00039
Al1 0.00167 -0.00116 -0.00364
P1 -0.00157 0.00526 -0.01020
P2 -0.00053 0.00083 -0.00118
P3 0.00034 0.00064 0.00009
P4 -0.00194 0.00014 -0.00024
P5 0.00221 0.00141 0.00001
P6 0.00698 0.00499 -0.00452
P7 -0.00019 -0.00237 -0.00684
P8 0.00460 -0.00272 -0.00131
P9 -0.00189 -0.00089 -0.00059
P10 0.00108 -0.00060 0.00002
P11 0.00039 -0.00031 0.00080
P12 0.00018 -0.00050 0.00005
Sc1 -0.00055 0.00187 0.00261
Cr1 -0.00174 -0.00211 0.00131
Fe1 0.00031 0.00102 -0.00007
Ga1 0.00175 0.00007 -0.00227
Ga2 -0.00193 -0.00138 0.00380

Li11 moved by 0.00893 -0.01206 -0.00004; energy -30943.005561
Li1 0.00050 -0.00113 0.00016
Li2 0.00032 -0.00268 0.00004
Li3 0.00051 -0.00008 -0.00079
Li4 -0.00032 -0.00130 0.00012
Li5 0.00126 0.00013 0.00028
Li6 0.00130 -0.00006 -0.00019
Li7 0.00003 0.00092 0.00027
Li8 0.00050 -0.00039 0.00004
Li9 -0.00028 -0.00628 -0.00061
Li10 -0.00212 -0.00034 -0.00123
Li11 -0.02128 0.02807 -0.00389
Li12 -0.00055 0.00201 -0.00320
Li13 0.00073 0.00168 -0.00016
Li14 0.00390 0.00049 0.00243
Li15 -0.00299 -0.00544 0.00007
Li16 0.00123 0.00111 -0.00070
Li17 -0.00028 -0.00064 -0.00021
Li18 -0.00035 -0.00012 0.00060
Al1 0.00160 0.00443 0.00183
P1 0.00299 -0.01030 0.00725
P2 -0.00145 0.00224 -0.00118
P3 -0.00054 -0.00135 -0.00051
P4 -0.00136 0.00058 -0.00003
P5 0.00211 0.00107 0.00029
P6 0.00193 -0.00461 -0.00051
P7 0.00078 -0.00312 -0.00221
P8 0.00680 -0.00408 -0.00289
P9 -0.00319 -0.00076 -0.00080
P10 0.00069 -0.00070 0.00009
P11 -0.00017 0.00181 0.00083
P12 -0.00127 -0.00117 -0.00107
Sc1 0.00042 0.00013 0.00378
Cr1 -0.00143 -0.00190 0.00058
Fe1 0.00051 0.00040 0.00013
Ga1 0.00324 -0.00238 -0.00091
Ga2 0.00622 0.00376 0.00228

Li11 moved by -0.00893 0.01206 0.00004; energy -30943.005589
Li1 -0.00050 0.00151 -0.00016
Li2 -0.00032 -0.00027 -0.00004
Li3 0.00004 -0.00100 -0.00153
Li4 0.00030 0.00085 -0.00071
Li5 0.00016 0.00029 -0.00058
Li6 0.00018 0.00028 -0.00054
Li7 -0.00001 0.00126 -0.00027
Li8 -0.00050 0.00016 -0.00005
Li9 0.00027 0.00713 -0.00029
Li10 0.00069 0.00074 0.00152
Li11 0.01915 -0.02685 0.00588
Li12 0.00002 -0.00308 0.00554
Li13 -0.00073 -0.00137 0.00014
Li14 -0.00387 -0.00348 -0.00242
Li15 0.00147 0.00553 0.00065
Li16 0.00023 -0.00010 -0.00059
Li17 0.00029 0.00021 0.00080
Li18 0.00039 0.00084 0.00029
Al1 -0.00160 -0.00185 -0.00183
P1 -0.00303 0.00787 -0.00786
P2 0.00287 -0.00307 0.00075
P3 0.00107 0.00074 0.00098
P4 -0.00076 0.00053 0.00072
P5 0.00004 0.00002 -0.00091
P6 -0.00237 0.00410 0.00001
P7 -0.00213 0.00357 0.00203
P8 -0.00374 0.00328 0.00300
P9 0.00077 0.00045 0.00044
P10 0.00061 0.00111 0.00015
P11 -0.00123 -0.00262 -0.00041
P12 0.00122 -0.00143 0.00127
Sc1 -0.00041 0.00431 -0.00377
Cr1 0.00150 -0.00177 -0.00072
Fe1 -0.00053 0.00107 -0.00010
Ga1 -0.00327 0.00317 0.00094
Ga2 -0.00626 -0.00211 -0.00232

Li11 moved by 0.00893 0.01206 -0.00004; energy -30943.005532
Li1 0.00007 0.00026 0.00006
Li2 0.00037 -0.00134 0.00017
Li3 0.00069 -0.00093 -0.00114
Li4 -0.00074 -0.00013 -0.00073
Li5 0.00058 0.00074 -0.00003
Li6 0.00070 0.00073 -0.00060
Li7 0.00020 0.00269 0.00063
Li8 0.00016 0.00113 -0.00027
Li9 -0.00142 0.00602 -0.00078
Li10 -0.00059 0.00167 -0.00073
Li11 -0.02544 -0.03051 0.00246
Li12 0.00009 -0.00276 -0.00327
Li13 0.00013 -0.00063 0.00000
Li14 0.00360 -0.00278 0.00248
Li15 -0.00107 0.00683 0.00093
Li16 0.00098 0.00008 -0.00033
Li17 0.00064 -0.00040 0.00051
Li18 0.00041 0.00016 0.00071
Al1 0.00337 -0.00281 -0.00161
P1 0.00014 0.00562 -0.00307
P2 0.00107 -0.00067 -0.00026
P3 -0.00127 -0.00014 -0.00009
P4 -0.00064 -0.00023 0.00093
P5 -0.00018 -0.00115 -0.00094
P6 0.01056 0.01129 -0.00431
P7 0.00093 0.00432 0.00438
P8 0.00169 -0.00006 0.00077
P9 -0.00071 0.00004 -0.00064
P10 0.00033 0.00097 0.00006
P11 -0.00097 -0.00095 0.00062
P12 -0.00120 0.00020 0.00008
Sc1 -0.00002 0.00283 -0.00011
Cr1 0.00248 0.00010 -0.00147
Fe1 -0.00007 0.00067 0.00018
Ga1 0.00044 0.00205 -0.00002
Ga2 0.00468 -0.00290 0.00545

Li11 moved by -0.00893 -0.01206 0.00004; energy -30943.005528
Li1 -0.00007 0.00011 -0.00006
Li2 -0.00037 -0.00161 -0.00017
Li3 -0.00014 -0.00015 -0.00120
Li4 0.00072 -0.00028 0.00012
Li5 0.00084 -0.00034 -0.00027
Li6 0.00078 -0.00052 -0.00013
Li7 -0.00020 -0.00053 -0.00063
Li8 -0.00016 -0.00137 0.00027
Li9 0.00132 -0.00515 -0.00010
Li10 -0.00083 -0.00127 0.00104
Li11 0.02510 0.03192 -0.00190
Li12 -0.00063 0.00167 0.00559
Li13 -0.00013 0.00090 0.00000
Li14 -0.00357 -0.00029 -0.00244
Li15 -0.00040 -0.00678 -0.00020
Li16 0.00047 0.00092 -0.00097
Li17 -0.00063 -0.00002 0.00008
Li18 -0.00036 0.00056 0.00018
Al1 -0.00339 0.00538 0.00161
P1 -0.00013 -0.00830 0.00290
P2 0.00035 -0.00016 -0.00016
P3 0.00180 -0.00045 0.00058
P4 -0.00151 0.00131 -0.00029
P5 0.00234 0.00225 0.00031
P6 -0.01211 -0.01249 0.00417
P7 -0.00214 -0.00365 -0.00425
P8 0.00064 -0.00019 -0.00039
P9 -0.00170 -0.00034 0.00029
P10 0.00096 -0.00054 0.00015
P11 -0.00044 0.00013 -0.00020
P12 0.00116 -0.00281 0.00013
Sc1 0.00002 0.00163 0.00009
Cr1 -0.00248 -0.00378 0.00149
Fe1 0.00008 0.00085 -0.00018
Ga1 -0.00046 -0.00126 0.00003
Ga2 -0.00472 0.00465 -0.00548

Li13 moved by 0.00893 -0.01206 -0.00004; energy -30943.005475
Li1 0.00001 -0.00014 -0.00010
Li2 -0.00006 -0.00176 0.00005
Li3 0.00397 0.00115 0.00164
Li4 0.00075 -0.00043 0.00040
Li5 0.00183 -0.00090 0.00062
Li6 0.00176 -0.00074 0.00028
Li7 0.00000 0.00028 0.00019
Li8 0.00014 -0.00083 -0.00003
Li9 0.00078 0.00036 -0.00078
Li10 -0.00153 -0.00045 0.00008
Li11 -0.00079 0.00141 0.00092
Li12 0.00334 0.00090 0.00328
Li13 -0.02670 0.03929 0.00007
Li14 0.00071 0.00103 -0.00416
Li15 -0.00119 -0.00070 -0.00023
Li16 0.00166 0.00187 -0.00134
Li17 -0.00086 -0.00030 -0.00028
Li18 -0.00059 0.00032 0.00041
Al1 0.00020 0.00149 0.00009
P1 -0.00047 -0.00142 -0.00025
P2 -0.00020 0.00127 -0.00041
P3 -0.00039 -0.00043 -0.00025
P4 -0.00286 0.00141 -0.00118
P5 0.00239 0.00171 0.00051
P6 -0.00007 -0.00011 -0.00043
P7 0.00453 -0.00599 0.00658
P8 0.00311 -0.00284 0.00126
P9 0.01349 -0.01004 -0.00283
P10 0.00086 -0.00554 -0.00313
P11 0.00115 0.00130 0.00078
P12 -0.00027 -0.00167 0.00013
Sc1 -0.00113 -0.00043 -0.00300
Cr1 -0.00008 -0.00370 0.00083
Fe1 -0.00053 -0.00773 -0.00068
Ga1 -0.00315 -0.00870 0.00081
Ga2 0.00017 0.00107 0.00012

Li13 moved by -0.00893 0.01206 0.00004; energy -30943.005484
Li1 -0.00001 0.00051 0.00010
Li2 0.00007 -0.00119 -0.00005
Li3 -0.00339 -0.00220 -0.00395
Li4 -0.00076 0.00001 -0.00099
Li5 -0.00039 0.00130 -0.00092
Li6 -0.00029 0.00095 -0.00101
Li7 -0.00001 0.00188 -0.00020
Li8 -0.00014 0.00059 0.00003
Li9 -0.00083 0.00036 -0.00011
Li10 0.00010 0.00086 0.00022
Li11 -0.00066 -0.00041 0.00038
Li12 -0.00392 -0.00202 -0.00100
Li13 0.02551 -0.03861 0.00070
Li14 -0.00071 -0.00407 0.00418
Li15 -0.00029 0.00090 0.00095
Li16 -0.00020 -0.00085 0.00005
Li17 0.00088 -0.00013 0.00086
Li18 0.00063 0.00039 0.00048
Al1 -0.00020 0.00108 -0.00010
P1 0.00051 -0.00118 0.00004
P2 0.00160 -0.00210 -0.00005
P3 0.00093 -0.00016 0.00071
P4 0.00071 -0.00028 0.00181
P5 -0.00025 -0.00061 -0.00115
P6 -0.00047 -0.00049 -0.00004
P7 -0.00587 0.00667 -0.00718
P8 -0.00056 0.00264 -0.00095
P9 -0.01488 0.00893 0.00211
P10 0.00049 0.00601 0.00338
P11 -0.00255 -0.00211 -0.00034
P12 0.00023 -0.00093 0.00008
Sc1 0.00114 0.00489 0.00300
Cr1 0.00006 -0.00002 -0.00082
Fe1 0.00060 0.00951 0.00069
Ga1 0.00310 0.00929 -0.00081
Ga2 -0.00017 0.00063 -0.00012

Li13 moved by -0.00666 0.00000 0.01344; energy -30943.005545
Li1 0.00000 0.00019 0.00009
Li2 0.00007 -0.00147 -0.00004
Li3 0.00087 -0.00034 -0.00240
Li4 0.00005 -0.00009 -0.00055
Li5 0.00067 0.00032 -0.00070
Li6 0.00051 0.00006 -0.00008
Li7 0.00003 0.00108 -0.00044
Li8 -0.00012 -0.00012 0.00051
Li9 -0.00032 0.00068 -0.00032
Li10 -0.00077 0.00008 -0.00040
Li11 -0.00116 0.00074 0.00118
Li12 0.00036 -0.00075 -0.00005
Li13 0.01883 0.00015 -0.03323
Li14 -0.00573 -0.00151 0.01283
Li15 -0.00097 0.00015 0.00065
Li16 0.00030 0.00025 -0.00011
Li17 0.00006 -0.00033 0.00004
Li18 -0.00028 0.00004 0.00057
Al1 -0.00028 0.00128 -0.00030
P1 0.00046 -0.00135 0.00002
P2 0.00028 -0.00045 -0.00042
P3 0.00033 0.00001 0.00039
P4 -0.00028 0.00016 0.00106
P5 0.00189 0.00094 0.00044
P6 -0.00022 -0.00060 -0.00008
P7 0.00226 -0.00315 0.00661
P8 -0.00814 -0.00452 0.00322
P9 -0.01028 0.00397 0.00281
P10 0.00363 0.00381 0.00707
P11 -0.00113 -0.00037 0.00003
P12 0.00042 -0.00125 0.00023
Sc1 0.00088 0.00223 0.00450
Cr1 -0.00622 -0.00185 0.00078
Fe1 0.00079 0.00073 -0.00137
Ga1 0.00349 0.00042 -0.00251
Ga2 -0.00029 0.00085 -0.00002

Li14 moved by 0.00893 -0.01206 -0.00004; energy -30943.005452
Li1 -0.00002 -0.00012 -0.00008
Li2 -0.00013 -0.00174 -0.00003
Li3 0.00029 0.00065 -0.00064
Li4 0.00014 -0.00017 0.00023
Li5 0.00169 -0.00035 0.00003
Li6 0.00159 -0.00061 0.00002
Li7 0.00022 0.00041 -0.00014
Li8 0.00006 -0.00064 0.00028
Li9 0.00061 0.00001 -0.00015
Li10 -0.00132 -0.00059 -0.00009
Li11 0.00250 0.00199 0.00292
Li12 0.00016 0.00041 0.00055
Li13 0.00072 0.00269 -0.00351
Li14 -0.02553 0.04526 0.00064
Li15 -0.00144 -0.00059 0.00012
Li16 0.00497 0.00225 0.00139
Li17 -0.00051 -0.00046 -0.00028
Li18 -0.00067 0.00026 0.00043
Al1 0.00006 0.00152 -0.00015
P1 -0.00012 -0.00143 -0.00035
P2 0.00016 0.00124 -0.00081
P3 -0.00036 -0.00044 -0.00013
P4 -0.00154 0.00038 -0.00051
P5 0.00242 0.00161 0.00086
P6 -0.00016 -0.00050 -0.00007
P7 0.01377 -0.00949 -0.00405
P8 0.00471 -0.00345 0.00025
P9 0.00242 -0.00444 0.00306
P10 0.00278 -0.00441 0.00074
P11 0.00097 0.00097 0.00037
P12 0.00029 -0.00164 0.00010
Sc1 -0.00208 -0.01474 -0.00088
Cr1 -0.00454 -0.01331 0.00131
Fe1 0.00003 0.00088 -0.00109
Ga1 -0.00201 -0.00264 -0.00052
Ga2 -0.00010 0.00124 0.00017

Li14 moved by -0.00893 0.01206 0.00004; energy -30943.005410
Li1 0.00002 0.00050 0.00008
Li2 0.00013 -0.00120 0.00003
Li3 0.00026 -0.00173 -0.00169
Li4 -0.00014 -0.00025 -0.00083
Li5 -0.00026 0.00075 -0.00034
Li6 -0.00011 0.00081 -0.00074
Li7 -0.00022 0.00175 0.00014
Li8 -0.00006 0.00040 -0.00028
Li9 -0.00066 0.00071 -0.00073
Li10 -0.00010 0.00099 0.00039
Li11 -0.00398 -0.00101 -0.00165
Li12 -0.00070 -0.00150 0.00179
Li13 -0.00072 -0.00240 0.00348
Li14 0.02665 -0.04869 -0.00137
Li15 -0.00004 0.00079 0.00061
Li16 -0.00349 -0.00120 -0.00263
Li17 0.00052 0.00004 0.00088
Li18 0.00072 0.00046 0.00045
Al1 -0.00006 0.00106 0.00015
P1 0.00017 -0.00117 0.00015
P2 0.00124 -0.00205 0.00037
P3 0.00090 -0.00016 0.00060
P4 -0.00061 0.00071 0.00115
P5 -0.00027 -0.00052 -0.00150
P6 -0.00039 -0.00010 -0.00039
P7 -0.01608 0.01072 0.00424
P8 -0.00231 0.00311 0.00006
P9 -0.00476 0.00392 -0.00311
P10 -0.00158 0.00473 -0.00048
P11 -0.00236 -0.00179 0.00005
P12 -0.00033 -0.00096 0.00011
Sc1 0.00197 0.01885 0.00090
Cr1 0.00458 0.00996 -0.00130
Fe1 -0.00004 0.00063 0.00109
Ga1 0.00201 0.00340 0.00051
Ga2 0.00010 0.00046 -0.00017

Li14 moved by -0.00666 0.00000 0.01344; energy -30943.005556
Li1 0.00002 0.00019 -0.00006
Li2 0.00002 -0.00147 0.00004
Li3 0.00018 -0.00027 -0.00057
Li4 0.00031 -0.00044 0.00000
Li5 0.00063 0.00012 0.00026
Li6 0.00131 -0.00011 -0.00057
Li7 -0.00026 0.00107 0.00045
Li8 0.00013 -0.00012 -0.00052
Li9 0.00019 0.00034 -0.00080
Li10 -0.00079 0.00028 0.00056
Li11 0.00018 0.00060 -0.00040
Li12 -0.00036 -0.00081 0.00176
Li13 -0.00676 0.00013 0.01232
Li14 0.02082 -0.00159 -0.03050
Li15 -0.00017 0.00032 0.00017
Li16 0.00159 0.00040 -0.00172
Li17 0.00032 0.00003 0.00060
Li18 0.00024 0.00038 0.00008
Al1 0.00028 0.00128 0.00026
P1 -0.00044 -0.00129 -0.00020
P2 0.00101 -0.00057 0.00015
P3 0.00007 -0.00058 0.00006
P4 -0.00197 0.00123 -0.00047
P5 0.00020 -0.00014 -0.00110
P6 -0.00047 -0.00002 -0.00040
P7 -0.01054 0.00461 0.00504
P8 0.00166 0.00145 0.00662
P9 -0.00069 -0.00194 0.00651
P10 -0.00895 -0.00392 0.00516
P11 -0.00038 -0.00026 0.00057
P12 -0.00048 -0.00131 0.00000
Sc1 0.00068 0.00228 -0.00549
Cr1 0.00568 -0.00187 -0.00129
Fe1 -0.00035 0.00077 0.00108
Ga1 -0.00323 0.00038 0.00232
Ga2 0.00034 0.00085 0.00007

Al1 moved by 0.00893 -0.01206 -0.00004; energy -30943.004756
Li1 -0.00196 -0.00306 -0.00049
Li2 -0.00168 -0.01454 -0.00093
Li3 0.00722 0.00195 0.00125
Li4 -0.00089 -0.00115 0.00021
Li5 0.00050 -0.00023 0.00054
Li6 0.00177 -0.00107 -0.00072
Li7 -0.00183 -0.00229 -0.00341
Li8 -0.00362 -0.01292 0.00065
Li9 0.00042 -0.00115 -0.00098
Li10 0.00084 -0.00274 0.00260
Li11 0.00242 0.00478 -0.00111
Li12 0.00482 0.00337 0.00687
Li13 0.00020 0.00034 -0.00009
Li14 0.00006 -0.00129 0.00022
Li15 0.00147 -0.00302 0.00031
Li16 0.00256 0.00346 0.00133
Li17 0.00212 -0.00218 0.00073
Li18 0.00172 -0.00174 0.00150
Al1 -0.08543 0.11453 0.00693
P1 0.00259 -0.02441 -0.01075
P2 0.00074 0.00113 -0.00056
P3 0.00979 -0.01153 0.00265
P4 -0.00027 0.00202 0.00099
P5 0.00161 0.00309 0.00077
P6 0.04962 -0.04422 -0.01046
P7 -0.00055 -0.00008 0.00080
P8 -0.00100 0.00103 -0.00129
P9 -0.00188 -0.00022 -0.00010
P10 -0.00203 0.00132 -0.00103
P11 -0.00127 0.00279 -0.00067
P12 0.01680 -0.03271 0.02692
Sc1 0.00022 0.00092 0.00081
Cr1 0.00120 -0.00339 -0.00110
Fe1 -0.00033 0.00067 0.00030
Ga1 0.00075 -0.00130 -0.00040
Ga2 -0.00673 0.02385 -0.02229

Al1 moved by -0.00893 0.01206 0.00004; energy -30943.004805
Li1 0.00194 0.00346 0.00050
Li2 0.00176 0.01197 0.00090
Li3 -0.00675 -0.00308 -0.00366
Li4 0.00089 0.00075 -0.00080
Li5 0.00092 0.00063 -0.00084
Li6 -0.00029 0.00127 0.00000
Li7 0.00184 0.00442 0.00340
Li8 0.00357 0.01234 -0.00066
Li9 -0.00047 0.00188 0.00010
Li10 -0.00225 0.00313 -0.00229
Li11 -0.00384 -0.00379 0.00242
Li12 -0.00530 -0.00442 -0.00451
Li13 -0.00020 -0.00007 0.00009
Li14 -0.00006 -0.00175 -0.00022
Li15 -0.00295 0.00325 0.00042
Li16 -0.00114 -0.00244 -0.00263
Li17 -0.00211 0.00176 -0.00014
Li18 -0.00167 0.00245 -0.00060
Al1 0.08135 -0.11051 -0.00378
P1 -0.00246 0.02168 0.01063
P2 0.00065 -0.00196 0.00013
P3 -0.00878 0.01125 -0.00228
P4 -0.00188 -0.00089 -0.00036
P5 0.00054 -0.00198 -0.00143
P6 -0.04627 0.04100 0.00847
P7 -0.00077 0.00048 -0.00102
P8 0.00340 -0.00133 0.00163
P9 -0.00052 -0.00009 -0.00025
P10 0.00334 -0.00090 0.00123
P11 -0.00012 -0.00362 0.00110
P12 -0.01718 0.03103 -0.02833
Sc1 -0.00022 0.00354 -0.00081
Cr1 -0.00121 -0.00028 0.00114
Fe1 0.00033 0.00084 -0.00031
Ga1 -0.00074 0.00209 0.00039
Ga2 0.00666 -0.02214 0.02238

Al1 moved by -0.00666 0.00000 0.01344; energy -30943.004641
Li1 -0.00395 0.00020 0.00211
Li2 -0.00003 -0.00153 -0.00462
Li3 0.00221 0.00139 -0.00496
Li4 0.00227 0.00098 -0.00180
Li5 0.00097 -0.00098 -0.00292
Li6 -0.00090 -0.00100 0.00162
Li7 0.00046 0.00105 0.00459
Li8 0.00357 -0.00007 -0.00305
Li9 -0.00001 0.00135 0.00210
Li10 -0.00047 0.00135 -0.00259
Li11 -0.00240 -0.00192 0.00429
Li12 0.00158 -0.00248 -0.00267
Li13 0.00001 0.00012 -0.00017
Li14 -0.00025 -0.00152 -0.00001
Li15 -0.00238 0.00122 0.00232
Li16 -0.00096 0.00291 0.00299
Li17 0.00226 -0.00137 -0.00119
Li18 0.00006 -0.00063 0.00297
Al1 0.06956 0.00129 -0.14261
P1 0.00944 0.02117 0.03262
P2 0.00338 0.00019 0.00067
P3 -0.03095 -0.02264 0.01175
P4 -0.00334 0.00041 -0.00153
P5 -0.00110 0.00069 -0.00214
P6 -0.03004 0.02092 0.01096
P7 -0.00128 0.00026 -0.00054
P8 0.00185 0.00027 0.00105
P9 -0.00055 -0.00056 0.00071
P10 -0.00002 0.00015 -0.00036
P11 0.00199 -0.00100 0.00108
P12 0.00875 -0.02264 0.03150
Sc1 -0.00150 0.00223 0.00033
Cr1 0.00083 -0.00183 0.00136
Fe1 0.00023 0.00078 -0.00013
Ga1 -0.00094 0.00039 -0.00180
Ga2 -0.02831 0.00085 0.05806

P1 moved by -0.00666 0.00000 0.01344; energy -30943.004907
Li1 -0.00689 0.00569 0.00435
Li2 0.00088 -0.00717 0.00921
Li3 0.00047 -0.00006 -0.00090
Li4 -0.00295 -0.00172 0.00171
Li5 0.00077 0.00021 0.00018
Li6 0.00060 0.00010 -0.00057
Li7 -0.00058 0.00111 -0.00020
Li8 0.00055 0.00011 0.00053
Li9 -0.00062 0.00257 0.00459
Li10 -0.00140 0.00031 -0.00025
Li11 0.00169 -0.00473 0.01113
Li12 -0.00801 0.00406 0.00513
Li13 0.00020 0.00015 0.00000
Li14 -0.00023 -0.00151 0.00001
Li15 -0.00029 0.00004 0.00065
Li16 0.00072 -0.00012 -0.00050
Li17 -0.00002 -0.00083 0.00024
Li18 0.00013 0.00103 0.00047
Al1 0.00526 0.01805 0.02968
P1 0.05000 -0.00285 -0.11257
P2 -0.00031 0.00026 0.00381
P3 0.00030 -0.00050 -0.00017
P4 -0.00119 0.00020 -0.00047
P5 0.00110 0.00068 0.00023
P6 -0.00717 0.00029 0.01356
P7 -0.00220 -0.00003 0.00352
P8 0.00153 -0.00014 -0.00025
P9 -0.00139 -0.00025 0.00007
P10 0.00004 0.00025 0.00083
P11 -0.00053 -0.00051 -0.00029
P12 -0.00572 -0.00098 0.01333
Sc1 -0.00004 0.00249 0.00034
Cr1 -0.00043 -0.00195 0.00069
Fe1 0.00031 0.00056 0.00030
Ga1 -0.00036 0.00014 -0.00035
Ga2 -0.02421 -0.01493 0.01195

P1 moved by 0.00666 0.00000 -0.01344; energy -30943.004911
Li1 0.00659 -0.00502 -0.00428
Li2 -0.00103 0.00454 -0.00951
Li3 0.00007 -0.00102 -0.00144
Li4 0.00313 0.00148 -0.00237
Li5 0.00066 0.00016 -0.00050
Li6 0.00087 0.00008 -0.00015
Li7 0.00059 0.00100 0.00020
Li8 -0.00055 -0.00038 -0.00053
Li9 0.00063 -0.00164 -0.00525
Li10 -0.00004 0.00008 0.00054
Li11 -0.00294 0.00544 -0.00950
Li12 0.00780 -0.00541 -0.00285
Li13 -0.00019 0.00009 0.00000
Li14 0.00024 -0.00154 0.00000
Li15 -0.00120 0.00016 0.00007
Li16 0.00072 0.00111 -0.00079
Li17 0.00003 0.00043 0.00036
Li18 -0.00008 -0.00029 0.00042
Al1 -0.00598 -0.01669 -0.03100
P1 -0.04804 0.00228 0.11321
P2 0.00168 -0.00100 -0.00425
P3 0.00033 0.00001 0.00068
P4 -0.00107 0.00089 0.00101
P5 0.00114 0.00041 -0.00082
P6 0.00665 -0.00110 -0.01399
P7 0.00102 0.00048 -0.00369
P8 0.00084 -0.00011 0.00060
P9 -0.00101 -0.00004 -0.00042
P10 0.00118 0.00016 -0.00067
P11 -0.00083 -0.00033 0.00074
P12 0.00547 -0.00159 -0.01320
Sc1 0.00006 0.00196 -0.00034
Cr1 0.00039 -0.00176 -0.00061
Fe1 -0.00030 0.00104 -0.00032
Ga1 0.00037 0.00064 0.00036
Ga2 0.02281 0.01551 -0.01169

P1 moved by 0.00893 -0.01206 -0.00004; energy -30943.005117
Li1 0.01155 -0.00853 -0.00244
Li2 0.00598 -0.00889 0.00875
Li3 -0.00057 -0.00153 -0.00079
Li4 0.00033 -0.00112 -0.00032
Li5 0.00097 0.00076 0.00016
Li6 0.00127 0.00059 -0.00031
Li7 0.00079 0.00216 0.00064
Li8 0.00077 0.00090 0.00004
Li9 0.00076 -0.00211 -0.00230
Li10 -0.00191 0.00156 0.00009
Li11 0.00234 -0.00865 0.00911
Li12 0.01192 -0.01341 -0.00258
Li13 -0.00055 -0.00005 0.00006
Li14 -0.00007 -0.00159 -0.00035
Li15 -0.00191 0.00139 -0.00070
Li16 0.00062 -0.00023 -0.00154
Li17 -0.00097 0.00039 -0.00022
Li18 -0.00097 0.00067 -0.00002
Al1 0.00360 -0.02086 -0.01196
P1 -0.05057 0.08228 0.01024
P2 0.00152 -0.00475 -0.00153
P3 -0.00459 0.00022 -0.00201
P4 -0.00230 0.00000 -0.00012
P5 0.00131 -0.00045 -0.00054
P6 -0.00037 -0.00685 -0.00543
P7 0.00049 0.00120 -0.00075
P8 0.00634 -0.00486 0.00104
P9 -0.00119 -0.00074 -0.00065
P10 0.00165 -0.00003 0.00027
P11 0.00216 -0.00662 0.00190
P12 0.00502 0.00222 -0.00085
Sc1 0.00138 0.00405 -0.00178
Cr1 -0.00033 -0.00160 0.00050
Fe1 0.00005 0.00075 -0.00031
Ga1 -0.00168 0.00341 0.00249
Ga2 0.00716 -0.00969 0.00223

P1 moved by -0.00893 0.01206 0.00004; energy -30943.005084
Li1 -0.01249 0.00961 0.00285
Li2 -0.00603 0.00622 -0.00927
Li3 0.00110 0.00042 -0.00154
Li4 -0.00041 0.00063 -0.00026
Li5 0.00046 -0.00039 -0.00048
Li6 0.00021 -0.00041 -0.00041
Li7 -0.00079 -0.00006 -0.00064
Li8 -0.00077 -0.00117 -0.00004
Li9 -0.00077 0.00284 0.00146
Li10 0.00048 -0.00118 0.00023
Li11 -0.00375 0.00948 -0.00739
Li12 -0.01146 0.01173 0.00456
Li13 0.00055 0.00028 -0.00006
Li14 0.00008 -0.00146 0.00035
Li15 0.00044 -0.00120 0.00142
Li16 0.00082 0.00121 0.00025
Li17 0.00097 -0.00077 0.00083
Li18 0.00103 0.00009 0.00089
Al1 -0.00381 0.02348 0.01179
P1 0.05038 -0.08532 -0.01020
P2 -0.00013 0.00394 0.00111
P3 0.00516 -0.00074 0.00249
P4 0.00006 0.00111 0.00071
P5 0.00095 0.00155 -0.00003
P6 -0.00016 0.00628 0.00489
P7 -0.00168 -0.00079 0.00056
P8 -0.00391 0.00457 -0.00070
P9 -0.00121 0.00047 0.00030
P10 -0.00044 0.00045 -0.00009
P11 -0.00357 0.00584 -0.00148
P12 -0.00506 -0.00482 0.00112
Sc1 -0.00138 0.00040 0.00177
Cr1 0.00032 -0.00206 -0.00050
Fe1 -0.00005 0.00086 0.00032
Ga1 0.00167 -0.00263 -0.00248
Ga2 -0.00681 0.01156 -0.00233

P1 moved by 0.00893 0.01206 -0.00004; energy -30943.004740
Li1 0.00385 0.00201 0.00048
Li2 0.00230 0.00426 -0.00268
Li3 -0.00142 0.00001 -0.00264
Li4 0.00516 0.00435 -0.00229
Li5 0.00009 -0.00203 -0.00294
Li6 -0.00144 -0.00195 0.00090
Li7 -0.00002 -0.00162 0.00069
Li8 0.00031 -0.00265 -0.00059
Li9 0.00148 0.00425 0.00247
Li10 0.00045 -0.00144 0.00137
Li11 -0.00058 0.00752 -0.00411
Li12 0.00132 0.00412 0.00179
Li13 -0.00020 0.00048 0.00015
Li14 0.00023 -0.00111 -0.00019
Li15 0.00057 -0.00153 0.00036
Li16 -0.00160 0.00116 -0.00123
Li17 -0.00121 0.00132 0.00054
Li18 -0.00049 0.00151 -0.00062
Al1 0.01568 0.03361 0.03259
P1 -0.08871 -0.11336 -0.01409
P2 -0.00040 0.00593 -0.00095
P3 0.01221 0.01193 0.00571
P4 0.00223 0.00389 0.00241
P5 0.00214 0.00267 0.00049
P6 -0.00067 0.00612 -0.00472
P7 0.00505 0.00201 0.00085
P8 -0.00039 0.00037 -0.00076
P9 0.00031 0.00139 0.00059
P10 0.00285 -0.00127 0.00028
P11 -0.00315 0.00096 -0.00064
P12 0.00527 -0.00498 -0.00128
Sc1 0.00105 0.00096 -0.00084
Cr1 -0.00329 -0.00245 -0.00039
Fe1 -0.00019 0.00077 -0.00048
Ga1 0.00073 -0.00194 0.00144
Ga2 0.04049 0.03475 -0.01168

P1 moved by -0.00893 -0.01206 0.00004; energy -30943.004752
Li1 -0.00376 -0.00167 -0.00049
Li2 -0.00236 -0.00714 0.00258
Li3 0.00195 -0.00111 0.00032
Li4 -0.00446 -0.00424 0.00144
Li5 0.00133 0.00243 0.00264
Li6 0.00292 0.00214 -0.00164
Li7 0.00001 0.00377 -0.00071
Li8 -0.00033 0.00240 0.00060
Li9 -0.00146 -0.00333 -0.00301
Li10 -0.00188 0.00183 -0.00106
Li11 -0.00081 -0.00643 0.00540
Li12 -0.00191 -0.00513 0.00058
Li13 0.00020 -0.00020 -0.00015
Li14 -0.00022 -0.00192 0.00018
Li15 -0.00203 0.00173 0.00036
Li16 0.00304 -0.00017 -0.00008
Li17 0.00120 -0.00172 0.00006
Li18 0.00053 -0.00078 0.00149
Al1 -0.01598 -0.03188 -0.03425
P1 0.09195 0.11310 0.01411
P2 0.00177 -0.00672 0.00049
P3 -0.01188 -0.01274 -0.00538
P4 -0.00437 -0.00278 -0.00177
P5 0.00003 -0.00156 -0.00110
P6 0.00009 -0.00669 0.00436
P7 -0.00634 -0.00158 -0.00106
P8 0.00276 -0.00065 0.00110
P9 -0.00271 -0.00168 -0.00096
P10 -0.00153 0.00169 -0.00007
P11 0.00174 -0.00180 0.00108
P12 -0.00528 0.00239 0.00157
Sc1 -0.00102 0.00349 0.00084
Cr1 0.00327 -0.00122 0.00038
Fe1 0.00019 0.00074 0.00048
Ga1 -0.00071 0.00272 -0.00143
Ga2 -0.04395 -0.03527 0.01305

P2 moved by -0.00666 0.00000 0.01344; energy -30943.004930
Li1 0.00051 0.00519 0.00757
Li2 -0.00494 -0.00327 0.00400
Li3 0.00021 -0.00078 -0.00120
Li4 0.00188 -0.00405 0.00458
Li5 -0.00798 -0.00488 0.00402
Li6 -0.00004 0.00327 0.00598
Li7 -0.00020 0.00110 -0.00022
Li8 0.00011 -0.00009 0.00022
Li9 -0.00763 0.00484 0.00578
Li10 -0.00060 0.00029 0.00044
Li11 -0.00082 0.00032 0.00096
Li12 0.00031 -0.00077 0.00105
Li13 -0.00007 -0.00020 -0.00003
Li14 -0.00073 -0.00171 -0.00016
Li15 -0.00063 0.00066 0.00041
Li16 0.00140 0.00040 -0.00037
Li17 0.00024 -0.00078 0.00027
Li18 0.00015 0.00060 0.00053
Al1 -0.00072 0.00115 -0.00081
P1 -0.00141 -0.00045 0.00371
P2 0.06727 -0.01474 -0.10008
P3 0.00056 -0.00007 -0.00019
P4 -0.00368 0.00053 0.00316
P5 0.00117 0.00064 0.00050
P6 -0.00059 -0.00009 0.00028
P7 0.00140 -0.00044 -0.00007
P8 0.00251 0.00044 -0.00404
P9 -0.00431 -0.00166 0.01213
P10 0.00040 0.00036 0.00023
P11 -0.00449 -0.00321 0.01149
P12 0.00046 -0.00133 -0.00025
Sc1 -0.03964 0.02909 0.01944
Cr1 -0.00069 -0.00257 0.00090
Fe1 -0.00040 0.00045 -0.00025
Ga1 0.00086 -0.00863 0.01985
Ga2 0.00012 0.00041 0.00017

P2 moved by 0.00666 0.00000 -0.01344; energy -30943.004945
Li1 -0.00069 -0.00509 -0.00783
Li2 0.00469 0.00010 -0.00393
Li3 0.00034 -0.00030 -0.00114
Li4 -0.00173 0.00341 -0.00501
Li5 0.00978 0.00559 -0.00434
Li6 0.00165 -0.00287 -0.00645
Li7 0.00021 0.00105 0.00022
Li8 -0.00011 -0.00015 -0.00023
Li9 0.00790 -0.00444 -0.00668
Li10 -0.00083 0.00010 -0.00015
Li11 -0.00064 0.00069 0.00034
Li12 -0.00085 -0.00031 0.00127
Li13 0.00007 0.00048 0.00002
Li14 0.00074 -0.00133 0.00017
Li15 -0.00086 -0.00046 0.00032
Li16 0.00004 0.00060 -0.00093
Li17 -0.00024 0.00037 0.00033
Li18 -0.00011 0.00014 0.00036
Al1 0.00074 0.00141 0.00081
P1 0.00144 -0.00218 -0.00393
P2 -0.06447 0.01231 0.10043
P3 -0.00004 -0.00056 0.00064
P4 0.00155 0.00059 -0.00250
P5 0.00100 0.00043 -0.00109
P6 0.00004 -0.00050 -0.00075
P7 -0.00273 0.00090 -0.00014
P8 -0.00001 -0.00080 0.00434
P9 0.00193 0.00149 -0.01251
P10 0.00086 0.00004 -0.00002
P11 0.00302 0.00239 -0.01115
P12 -0.00047 -0.00124 0.00047
Sc1 0.03821 -0.02347 -0.01922
Cr1 0.00072 -0.00109 -0.00097
Fe1 0.00040 0.00106 0.00027
Ga1 -0.00143 0.01035 -0.02088
Ga2 -0.00012 0.00128 -0.00015

P2 moved by 0.00893 -0.01206 -0.00004; energy -30943.004608
Li1 0.00163 -0.00446 -0.00109
Li2 0.00470 -0.00460 0.00037
Li3 0.00084 0.00108 -0.00019
Li4 0.00049 -0.00318 0.00365
Li5 0.00076 -0.00357 0.00138
Li6 0.00335 -0.00669 -0.00286
Li7 0.00016 0.00071 -0.00020
Li8 -0.00003 -0.00057 0.00030
Li9 0.01169 -0.00977 -0.00495
Li10 -0.00280 -0.00039 -0.00115
Li11 -0.00324 0.00289 0.00131
Li12 -0.00105 0.00121 -0.00072
Li13 0.00048 0.00284 0.00000
Li14 0.00038 0.00081 0.00053
Li15 -0.00276 -0.00081 -0.00036
Li16 0.00199 0.00218 -0.00082
Li17 -0.00065 -0.00139 -0.00111
Li18 -0.00127 -0.00074 0.00085
Al1 0.00088 0.00343 0.00167
P1 -0.00147 -0.00735 -0.00208
P2 -0.11054 0.12124 0.00013
P3 -0.00101 -0.00104 -0.00037
P4 0.00362 -0.00069 0.00264
P5 0.00261 0.00189 0.00109
P6 0.00108 -0.00245 0.00009
P7 0.00300 -0.00295 0.00153
P8 0.00891 -0.00919 0.00647
P9 -0.00487 -0.00558 -0.00553
P10 0.00230 -0.00176 0.00043
P11 0.00491 0.00726 -0.00200
P12 -0.00310 -0.00313 -0.00139
Sc1 0.06353 -0.05119 -0.01679
Cr1 -0.00227 -0.00141 -0.00258
Fe1 -0.00017 0.00091 0.00011
Ga1 0.01608 -0.02700 0.02205
Ga2 0.00183 0.00344 -0.00041

P2 moved by -0.00893 0.01206 0.00004; energy -30943.004566
Li1 -0.00170 0.00480 0.00097
Li2 -0.00466 0.00165 -0.00036
Li3 -0.00029 -0.00216 -0.00214
Li4 -0.00047 0.00260 -0.00389
Li5 0.00060 0.00389 -0.00168
Li6 -0.00182 0.00688 0.00218
Li7 -0.00015 0.00145 0.00021
Li8 0.00004 0.00032 -0.00029
Li9 -0.01068 0.00973 0.00367
Li10 0.00136 0.00080 0.00146
Li11 0.00179 -0.00189 -0.00002
Li12 0.00050 -0.00229 0.00306
Li13 -0.00050 -0.00257 0.00001
Li14 -0.00039 -0.00385 -0.00055
Li15 0.00128 0.00104 0.00108
Li16 -0.00054 -0.00117 -0.00048
Li17 0.00066 0.00096 0.00170
Li18 0.00131 0.00146 0.00003
Al1 -0.00086 -0.00086 -0.00167
P1 0.00148 0.00473 0.00185
P2 0.11521 -0.12440 -0.00049
P3 0.00152 0.00041 0.00082
P4 -0.00579 0.00179 -0.00201
P5 -0.00045 -0.00078 -0.00171
P6 -0.00164 0.00185 -0.00056
P7 -0.00431 0.00340 -0.00174
P8 -0.00666 0.00904 -0.00619
P9 0.00250 0.00525 0.00527
P10 -0.00100 0.00218 -0.00021
P11 -0.00630 -0.00818 0.00253
P12 0.00306 0.00056 0.00161
Sc1 -0.06737 0.05820 0.01816
Cr1 0.00230 -0.00227 0.00255
Fe1 0.00018 0.00059 -0.00010
Ga1 -0.01641 0.02859 -0.02349
Ga2 -0.00182 -0.00173 0.00043

P2 moved by 0.00893 0.01206 -0.00004; energy -30943.005195
Li1 0.00401 0.00815 0.00734
Li2 0.00784 0.00335 -0.00079
Li3 -0.00085 -0.00131 -0.00094
Li4 -0.00019 0.00192 -0.00238
Li5 0.01642 0.01224 -0.00495
Li6 0.00264 0.00767 0.00293
Li7 -0.00017 0.00105 -0.00034
Li8 -0.00049 -0.00014 -0.00003
Li9 0.00194 0.00296 -0.00045
Li10 -0.00113 0.00057 0.00054
Li11 -0.00001 -0.00002 0.00070
Li12 0.00020 -0.00081 0.00161
Li13 0.00046 -0.00054 -0.00009
Li14 0.00075 -0.00222 0.00043
Li15 -0.00067 0.00056 -0.00020
Li16 -0.00028 -0.00059 -0.00178
Li17 -0.00107 -0.00021 0.00014
Li18 -0.00057 0.00029 -0.00026
Al1 -0.00138 -0.00132 0.00163
P1 0.00124 0.00333 0.00039
P2 -0.04438 -0.07270 0.00979
P3 0.00370 0.00401 0.00247
P4 0.00155 -0.00091 -0.00030
P5 0.00158 0.00070 -0.00017
P6 -0.00050 0.00099 -0.00016
P7 -0.00292 0.00085 -0.00073
P8 -0.00231 -0.00020 -0.00035
P9 -0.00168 0.00452 -0.00757
P10 0.00087 0.00059 0.00034
P11 0.00100 -0.00521 0.00106
P12 0.00345 0.00445 0.00201
Sc1 0.00726 0.01399 0.00122
Cr1 0.00070 -0.00131 -0.00151
Fe1 -0.00006 0.00109 0.00038
Ga1 0.00284 0.01635 -0.00760
Ga2 0.00022 -0.00216 -0.00241

P2 moved by -0.00893 -0.01206 0.00004; energy -30943.005193
Li1 -0.00410 -0.00807 -0.00783
Li2 -0.00859 -0.00686 0.00110
Li3 0.00140 0.00022 -0.00138
Li4 0.00020 -0.00231 0.00181
Li5 -0.01386 -0.01113 0.00426
Li6 -0.00111 -0.00728 -0.00334
Li7 0.00019 0.00111 0.00035
Li8 0.00050 -0.00010 0.00003
Li9 -0.00208 -0.00220 -0.00040
Li10 -0.00032 -0.00018 -0.00024
Li11 -0.00145 0.00103 0.00059
Li12 -0.00074 -0.00027 0.00071
Li13 -0.00046 0.00083 0.00008
Li14 -0.00073 -0.00081 -0.00044
Li15 -0.00083 -0.00036 0.00092
Li16 0.00173 0.00158 0.00048
Li17 0.00108 -0.00020 0.00044
Li18 0.00060 0.00044 0.00115
Al1 0.00139 0.00389 -0.00163
P1 -0.00119 -0.00592 -0.00060
P2 0.04514 0.07214 -0.00975
P3 -0.00315 -0.00459 -0.00199
P4 -0.00373 0.00199 0.00097
P5 0.00060 0.00043 -0.00040
P6 -0.00004 -0.00158 -0.00030
P7 0.00162 -0.00039 0.00056
P8 0.00471 -0.00013 0.00072
P9 -0.00072 -0.00481 0.00713
P10 0.00038 -0.00020 -0.00011
P11 -0.00237 0.00441 -0.00057
P12 -0.00353 -0.00709 -0.00182
Sc1 -0.00679 -0.00987 -0.00136
Cr1 -0.00059 -0.00238 0.00130
Fe1 0.00006 0.00043 -0.00033
Ga1 -0.00299 -0.01560 0.00745
Ga2 -0.00022 0.00386 0.00241

P3 moved by -0.00666 0.00000 0.01344; energy -30943.004903
Li1 0.00052 0.00021 0.00030
Li2 -0.00077 -0.00164 -0.00007
Li3 0.00191 -0.00518 0.00829
Li4 -0.00007 -0.00026 -0.00031
Li5 0.00063 0.00173 0.00301
Li6 -0.00484 -0.00305 0.00334
Li7 0.00064 -0.00485 0.00847
Li8 -0.00647 0.00447 0.00423
Li9 0.00011 0.00032 -0.00029
Li10 -0.00061 0.00091 0.00020
Li11 -0.00067 0.00091 0.00086
Li12 -0.00041 -0.00125 0.00128
Li13 -0.00032 0.00004 -0.00003
Li14 0.00005 -0.00144 -0.00004
Li15 -0.00089 -0.00045 0.00035
Li16 -0.00785 0.00538 0.00322
Li17 0.00053 -0.00024 0.00071
Li18 -0.00058 0.00041 0.00008
Al1 -0.02577 -0.01544 0.01319
P1 -0.00021 -0.00167 -0.00063
P2 0.00115 -0.00012 -0.00055
P3 0.05646 0.00283 -0.11023
P4 -0.00270 0.00055 0.00390
P5 0.00130 0.00061 -0.00081
P6 -0.00691 -0.00041 0.01236
P7 -0.00065 0.00006 -0.00010
P8 0.00066 -0.00001 0.00152
P9 -0.00241 -0.00120 0.00381
P10 0.00076 0.00024 -0.00045
P11 -0.00081 -0.00071 0.00083
P12 -0.00710 -0.00161 0.01380
Sc1 -0.00010 0.00232 0.00074
Cr1 -0.00013 -0.00186 0.00030
Fe1 0.00011 0.00109 0.00018
Ga1 -0.00022 0.00103 -0.00044
Ga2 0.00568 0.01829 0.02897

P3 moved by 0.00666 0.00000 -0.01344; energy -30943.004900
Li1 -0.00053 0.00018 -0.00031
Li2 0.00076 -0.00128 0.00006
Li3 -0.00154 0.00433 -0.01093
Li4 0.00008 -0.00012 -0.00030
Li5 0.00075 -0.00149 -0.00351
Li6 0.00606 0.00304 -0.00399
Li7 -0.00049 0.00667 -0.00819
Li8 0.00677 -0.00499 -0.00428
Li9 -0.00016 0.00044 -0.00058
Li10 -0.00083 -0.00053 0.00011
Li11 -0.00078 0.00006 0.00043
Li12 -0.00012 0.00014 0.00105
Li13 0.00032 0.00019 0.00003
Li14 -0.00005 -0.00161 0.00004
Li15 -0.00060 0.00064 0.00039
Li16 0.00895 -0.00414 -0.00447
Li17 -0.00052 -0.00015 -0.00011
Li18 0.00064 0.00035 0.00080
Al1 0.02729 0.01919 -0.01345
P1 0.00017 -0.00102 0.00040
P2 0.00029 -0.00068 0.00014
P3 -0.05777 -0.00545 0.10975
P4 0.00046 0.00049 -0.00332
P5 0.00093 0.00052 0.00023
P6 0.00654 -0.00019 -0.01272
P7 -0.00056 0.00035 -0.00008
P8 0.00174 -0.00027 -0.00116
P9 -0.00004 0.00090 -0.00419
P10 0.00047 0.00015 0.00063
P11 -0.00057 -0.00012 -0.00040
P12 0.00701 -0.00076 -0.01360
Sc1 0.00008 0.00216 -0.00071
Cr1 0.00013 -0.00180 -0.00031
Fe1 -0.00012 0.00052 -0.00018
Ga1 0.00021 -0.00023 0.00041
Ga2 -0.00499 -0.01545 -0.02768

P3 moved by 0.00893 -0.01206 -0.00004; energy -30943.005122
Li1 0.00080 0.00137 0.00012
Li2 0.00097 -0.00030 0.00063
Li3 0.00304 -0.01017 0.00636
Li4 0.00058 0.00023 -0.00064
Li5 0.00086 -0.00127 -0.00171
Li6 0.00137 -0.00106 -0.00059
Li7 0.00493 -0.00529 0.00760
Li8 0.01326 -0.00912 -0.00292
Li9 0.00001 0.00065 0.00023
Li10 -0.00153 0.00067 -0.00023
Li11 -0.00129 -0.00036 0.00115
Li12 -0.00012 -0.00120 0.00037
Li13 -0.00001 0.00048 -0.00025
Li14 -0.00030 -0.00141 -0.00003
Li15 -0.00143 0.00096 0.00001
Li16 0.01205 -0.01073 -0.00440
Li17 -0.00147 0.00067 -0.00036
Li18 -0.00093 0.00121 -0.00027
Al1 0.00736 -0.01149 0.00304
P1 -0.00507 -0.00101 -0.00241
P2 -0.00065 -0.00120 -0.00091
P3 -0.05016 0.08096 0.00967
P4 -0.00032 -0.00296 0.00021
P5 0.00333 -0.00506 0.00035
P6 0.00548 0.00322 -0.00202
P7 -0.00173 -0.00016 -0.00020
P8 0.00205 -0.00062 0.00028
P9 0.00013 0.00087 -0.00113
P10 0.00570 -0.00407 0.00146
P11 -0.00072 -0.00154 0.00017
P12 -0.00038 -0.00768 -0.00404
Sc1 0.00053 0.00242 -0.00090
Cr1 0.00047 0.00035 0.00151
Fe1 0.00020 0.00076 -0.00045
Ga1 -0.00038 0.00034 0.00094
Ga2 0.00339 -0.01845 -0.01063

P3 moved by -0.00893 0.01206 0.00004; energy -30943.005111
Li1 -0.00080 -0.00098 -0.00012
Li2 -0.00098 -0.00263 -0.00063
Li3 -0.00257 0.00927 -0.00916
Li4 -0.00059 -0.00066 0.00004
Li5 0.00053 0.00172 0.00137
Li6 0.00016 0.00137 -0.00017
Li7 -0.00487 0.00722 -0.00713
Li8 -0.01227 0.00815 0.00251
Li9 -0.00006 0.00005 -0.00109
Li10 0.00009 -0.00028 0.00054
Li11 -0.00015 0.00138 0.00015
Li12 -0.00041 0.00014 0.00196
Li13 0.00003 -0.00018 0.00024
Li14 0.00032 -0.00161 0.00004
Li15 -0.00005 -0.00077 0.00072
Li16 -0.01162 0.01234 0.00345
Li17 0.00146 -0.00110 0.00095
Li18 0.00097 -0.00050 0.00114
Al1 -0.00774 0.01386 -0.00293
P1 0.00510 -0.00165 0.00219
P2 0.00205 0.00036 0.00046
P3 0.05099 -0.08117 -0.00938
P4 -0.00181 0.00400 0.00044
P5 -0.00119 0.00618 -0.00098
P6 -0.00605 -0.00380 0.00148
P7 0.00034 0.00064 -0.00001
P8 0.00035 0.00032 0.00007
P9 -0.00254 -0.00119 0.00079
P10 -0.00439 0.00443 -0.00123
P11 -0.00068 0.00072 0.00026
P12 0.00032 0.00508 0.00434
Sc1 -0.00054 0.00204 0.00091
Cr1 -0.00039 -0.00400 -0.00157
Fe1 -0.00016 0.00070 0.00048
Ga1 0.00039 0.00045 -0.00094
Ga2 -0.00320 0.02010 0.01081

P3 moved by 0.00893 0.01206 -0.00004; energy -30943.004671
Li1 0.00027 -0.00240 -0.00110
Li2 -0.00035 -0.00380 0.00102
Li3 0.00128 0.00702 -0.00487
Li4 -0.00236 -0.00213 0.00126
Li5 0.00221 0.00267 0.00259
Li6 0.00862 0.00567 -0.00288
Li7 0.00212 0.00552 -0.00173
Li8 0.00345 0.00211 0.00062
Li9 -0.00025 -0.00138 -0.00330
Li10 -0.00096 0.00122 -0.00086
Li11 -0.00248 0.00083 -0.00111
Li12 -0.00256 -0.00016 0.00095
Li13 -0.00044 0.00042 0.00009
Li14 -0.00022 -0.00107 -0.00049
Li15 -0.00151 0.00142 0.00085
Li16 0.00242 0.00518 0.00005
Li17 0.00153 -0.00143 0.00047
Li18 0.00134 -0.00083 0.00173
Al1 0.05159 0.04389 -0.01599
P1 0.01239 0.01098 0.00579
P2 0.00418 0.00382 0.00193
P3 -0.10076 -0.11861 -0.00695
P4 -0.00186 0.00674 -0.00218
P5 -0.00069 0.00118 -0.00133
P6 0.00518 -0.00361 -0.00197
P7 0.00136 0.00104 0.00036
P8 0.00379 -0.00101 0.00081
P9 0.00356 0.00136 0.00218
P10 -0.00085 0.00042 -0.00060
P11 0.00043 0.00189 0.00039
P12 -0.00014 0.00527 -0.00526
Sc1 -0.00165 0.00149 -0.00160
Cr1 -0.00073 -0.00264 0.00209
Fe1 0.00052 0.00035 -0.00046
Ga1 -0.00238 -0.00121 -0.00073
Ga2 0.01396 0.02979 0.03024

P3 moved by -0.00893 -0.01206 0.00004; energy -30943.004693
Li1 -0.00025 0.00279 0.00110
Li2 0.00036 0.00086 -0.00100
Li3 -0.00081 -0.00819 0.00253
Li4 0.00235 0.00172 -0.00184
Li5 -0.00083 -0.00242 -0.00321
Li6 -0.00800 -0.00609 0.00247
Li7 -0.00206 -0.00341 0.00183
Li8 -0.00355 -0.00231 -0.00061
Li9 0.00020 0.00210 0.00241
Li10 -0.00046 -0.00083 0.00118
Li11 0.00105 0.00019 0.00240
Li12 0.00202 -0.00091 0.00140
Li13 0.00045 -0.00015 -0.00009
Li14 0.00022 -0.00196 0.00050
Li15 0.00004 -0.00123 -0.00013
Li16 -0.00091 -0.00424 -0.00138
Li17 -0.00154 0.00102 0.00012
Li18 -0.00129 0.00155 -0.00087
Al1 -0.04770 -0.03877 0.01450
P1 -0.01213 -0.01337 -0.00589
P2 -0.00280 -0.00466 -0.00238
P3 0.09788 0.11555 0.00740
P4 -0.00027 -0.00567 0.00284
P5 0.00284 -0.00005 0.00070
P6 -0.00577 0.00299 0.00142
P7 -0.00266 -0.00061 -0.00058
P8 -0.00140 0.00071 -0.00047
P9 -0.00599 -0.00167 -0.00254
P10 0.00219 -0.00001 0.00081
P11 -0.00185 -0.00272 0.00004
P12 0.00012 -0.00792 0.00538
Sc1 0.00167 0.00298 0.00161
Cr1 0.00071 -0.00105 -0.00209
Fe1 -0.00052 0.00115 0.00046
Ga1 0.00240 0.00201 0.00074
Ga2 -0.01373 -0.02737 -0.02877

P4 moved by -0.00666 0.00000 0.01344; energy -30943.005049
Li1 0.00000 0.00004 0.00007
Li2 -0.00024 -0.00145 -0.00010
Li3 0.00015 -0.00054 -0.00119
Li4 0.00179 0.00358 0.00675
Li5 -0.00635 0.00495 0.00396
Li6 0.00136 -0.00251 0.00420
Li7 -0.00475 -0.00337 0.00333
Li8 0.00087 0.00519 0.00928
Li9 -0.00927 -0.00546 0.00477
Li10 -0.00107 -0.00004 0.00025
Li11 -0.00057 0.00095 0.00087
Li12 0.00026 -0.00022 0.00135
Li13 -0.00044 0.00063 0.00006
Li14 -0.00017 -0.00088 -0.00039
Li15 -0.00078 -0.00037 0.00013
Li16 0.00080 0.00051 -0.00036
Li17 -0.00034 0.00000 0.00028
Li18 -0.00047 0.00076 0.00020
Al1 0.00095 0.00162 -0.00031
P1 0.00037 -0.00113 -0.00061
P2 -0.00061 -0.00149 0.00321
P3 -0.00172 -0.00130 0.00366
P4 0.04705 0.00043 -0.09373
P5 -0.00103 0.00107 0.00418
P6 -0.00081 -0.00044 -0.00108
P7 -0.00381 -0.00018 0.00441
P8 0.00128 -0.00094 0.00029
P9 0.00023 -0.00076 -0.00004
P10 -0.00167 0.00214 0.00108
P11 -0.00019 0.00002 0.00119
P12 -0.00018 -0.00166 0.00061
Sc1 -0.00088 0.00206 0.00003
Cr1 0.00800 -0.02165 0.02807
Fe1 -0.02685 0.01799 0.01558
Ga1 -0.00053 0.00103 -0.00040
Ga2 -0.00036 0.00137 0.00041

P4 moved by 0.00666 0.00000 -0.01344; energy -30943.005022
Li1 0.00000 0.00032 -0.00008
Li2 0.00023 -0.00151 0.00010
Li3 0.00043 -0.00058 -0.00111
Li4 -0.00196 -0.00443 -0.00766
Li5 0.00739 -0.00418 -0.00422
Li6 -0.00007 0.00306 -0.00521
Li7 0.00521 0.00582 -0.00334
Li8 -0.00061 -0.00511 -0.00890
Li9 0.00884 0.00574 -0.00559
Li10 -0.00042 0.00038 0.00005
Li11 -0.00084 0.00013 0.00047
Li12 -0.00075 -0.00078 0.00100
Li13 0.00037 -0.00028 -0.00013
Li14 0.00010 -0.00213 0.00038
Li15 -0.00075 0.00053 0.00055
Li16 0.00065 0.00050 -0.00094
Li17 0.00033 -0.00036 0.00025
Li18 0.00048 0.00001 0.00071
Al1 -0.00088 0.00098 0.00031
P1 -0.00037 -0.00146 0.00038
P2 0.00210 0.00066 -0.00364
P3 0.00224 0.00064 -0.00322
P4 -0.05070 0.00192 0.09448
P5 0.00320 0.00034 -0.00458
P6 0.00017 -0.00018 0.00057
P7 0.00208 0.00045 -0.00459
P8 0.00118 0.00057 0.00010
P9 -0.00257 0.00043 -0.00026
P10 0.00271 -0.00161 -0.00041
P11 -0.00114 -0.00083 -0.00074
P12 0.00011 -0.00095 -0.00039
Sc1 0.00083 0.00241 -0.00006
Cr1 -0.00670 0.01700 -0.02852
Fe1 0.02821 -0.01765 -0.01577
Ga1 0.00045 -0.00023 0.00038
Ga2 0.00040 0.00036 -0.00035

P4 moved by 0.00893 -0.01206 -0.00004; energy -30943.004788
Li1 -0.00028 -0.00032 -0.00044
Li2 -0.00036 -0.00211 0.00013
Li3 -0.00130 0.00079 -0.00065
Li4 0.00014 -0.00699 -0.00509
Li5 0.00813 -0.00617 -0.00289
Li6 0.00241 -0.00430 0.00416
Li7 0.00395 -0.00090 0.00051
Li8 0.00244 -0.00549 -0.00084
Li9 0.00158 -0.00396 0.00087
Li10 -0.00157 -0.00075 0.00059
Li11 -0.00016 0.00118 0.00109
Li12 0.00069 0.00017 0.00137
Li13 -0.00001 0.00230 0.00088
Li14 0.00128 -0.00039 -0.00057
Li15 -0.00075 -0.00097 -0.00043
Li16 -0.00018 0.00249 -0.00264
Li17 -0.00252 -0.00050 -0.00037
Li18 -0.00077 -0.00034 -0.00096
Al1 0.00140 0.00318 -0.00070
P1 -0.00078 -0.00159 -0.00023
P2 0.00621 -0.00106 0.00079
P3 -0.00154 -0.00572 -0.00179
P4 -0.08986 0.10574 -0.00974
P5 0.00078 0.00254 -0.00160
P6 -0.00340 -0.00194 -0.00166
P7 -0.00077 0.00014 -0.00090
P8 0.00170 -0.00170 0.00084
P9 0.00291 -0.00435 0.00156
P10 0.00490 -0.00558 0.00442
P11 0.00132 0.00057 0.00138
P12 0.00137 -0.00318 0.00092
Sc1 -0.00191 0.00304 -0.00048
Cr1 0.01449 -0.02835 0.02747
Fe1 0.05142 -0.03987 -0.01565
Ga1 -0.00177 0.00144 -0.00130
Ga2 0.00077 0.00300 0.00195

P4 moved by -0.00893 0.01206 0.00004; energy -30943.004836
Li1 0.00027 0.00070 0.00044
Li2 0.00036 -0.00084 -0.00013
Li3 0.00184 -0.00186 -0.00168
Li4 -0.00022 0.00663 0.00446
Li5 -0.00759 0.00720 0.00294
Li6 -0.00097 0.00472 -0.00532
Li7 -0.00400 0.00302 -0.00050
Li8 -0.00238 0.00531 0.00097
Li9 -0.00157 0.00473 -0.00177
Li10 0.00013 0.00115 -0.00029
Li11 -0.00130 -0.00017 0.00021
Li12 -0.00123 -0.00125 0.00096
Li13 0.00001 -0.00200 -0.00086
Li14 -0.00125 -0.00262 0.00056
Li15 -0.00073 0.00117 0.00115
Li16 0.00162 -0.00146 0.00134
Li17 0.00251 0.00007 0.00096
Li18 0.00081 0.00104 0.00184
Al1 -0.00140 -0.00061 0.00069
P1 0.00085 -0.00099 0.00003
P2 -0.00481 0.00024 -0.00123
P3 0.00210 0.00513 0.00228
P4 0.08506 -0.10272 0.01018
P5 0.00129 -0.00137 0.00095
P6 0.00284 0.00131 0.00118
P7 -0.00059 0.00036 0.00071
P8 0.00072 0.00140 -0.00048
P9 -0.00532 0.00404 -0.00189
P10 -0.00348 0.00591 -0.00418
P11 -0.00271 -0.00138 -0.00094
P12 -0.00141 0.00058 -0.00070
Sc1 0.00191 0.00141 0.00048
Cr1 -0.01418 0.02396 -0.02620
Fe1 -0.04819 0.03918 0.01449
Ga1 0.00175 -0.00066 0.00130
Ga2 -0.00078 -0.00129 -0.00195

P4 moved by 0.00893 0.01206 -0.00004; energy -30943.005200
Li1 -0.00052 0.00004 -0.00004
Li2 -0.00025 -0.00172 -0.00036
Li3 0.00109 -0.00061 -0.00088
Li4 0.00485 0.00750 0.00823
Li5 0.00298 0.00168 -0.00008
Li6 0.00156 0.00363 -0.00228
Li7 0.01102 0.01252 -0.00372
Li8 0.00315 0.00791 0.00574
Li9 0.01302 0.01005 -0.00337
Li10 -0.00037 0.00102 -0.00036
Li11 -0.00118 0.00041 0.00137
Li12 -0.00033 -0.00075 0.00042
Li13 -0.00045 0.00029 -0.00002
Li14 -0.00038 -0.00129 -0.00018
Li15 -0.00109 0.00077 0.00066
Li16 0.00141 0.00024 -0.00023
Li17 0.00131 -0.00069 0.00036
Li18 0.00060 0.00001 0.00118
Al1 -0.00008 -0.00080 -0.00159
P1 0.00294 0.00228 0.00096
P2 0.00254 -0.00128 -0.00111
P3 0.00208 0.00398 0.00015
P4 -0.04452 -0.07149 0.01095
P5 0.00378 -0.00360 -0.00059
P6 0.00332 0.00429 0.00169
P7 -0.00270 0.00188 -0.00256
P8 0.00141 -0.00039 0.00033
P9 -0.00306 0.00016 -0.00077
P10 0.00083 0.00061 -0.00102
P11 -0.00072 -0.00062 0.00015
P12 -0.00016 -0.00007 -0.00013
Sc1 -0.00014 0.00292 0.00033
Cr1 -0.00199 0.01520 -0.01328
Fe1 0.00182 0.00665 -0.00030
Ga1 -0.00016 0.00097 -0.00062
Ga2 -0.00164 -0.00171 0.00097

P4 moved by -0.00893 -0.01206 0.00004; energy -30943.005207
Li1 0.00052 0.00033 0.00004
Li2 0.00025 -0.00124 0.00036
Li3 -0.00055 -0.00047 -0.00145
Li4 -0.00495 -0.00813 -0.00928
Li5 -0.00151 -0.00133 -0.00023
Li6 -0.00014 -0.00341 0.00146
Li7 -0.01005 -0.00963 0.00333
Li8 -0.00308 -0.00787 -0.00529
Li9 -0.01409 -0.00995 0.00281
Li10 -0.00107 -0.00062 0.00066
Li11 -0.00026 0.00061 -0.00008
Li12 -0.00021 -0.00032 0.00192
Li13 0.00045 -0.00002 0.00002
Li14 0.00039 -0.00173 0.00018
Li15 -0.00040 -0.00057 0.00006
Li16 0.00003 0.00076 -0.00106
Li17 -0.00130 0.00027 0.00023
Li18 -0.00055 0.00071 -0.00029
Al1 0.00009 0.00337 0.00159
P1 -0.00294 -0.00491 -0.00117
P2 -0.00112 0.00045 0.00069
P3 -0.00155 -0.00459 0.00031
P4 0.04260 0.07205 -0.01029
P5 -0.00162 0.00479 -0.00005
P6 -0.00385 -0.00485 -0.00215
P7 0.00134 -0.00149 0.00240
P8 0.00100 0.00008 0.00003
P9 0.00066 -0.00048 0.00042
P10 0.00049 -0.00021 0.00126
P11 -0.00068 -0.00020 0.00028
P12 0.00011 -0.00254 0.00034
Sc1 0.00013 0.00154 -0.00034
Cr1 0.00218 -0.01876 0.01326
Fe1 -0.00216 -0.00489 0.00042
Ga1 0.00016 -0.00017 0.00062
Ga2 0.00165 0.00342 -0.00097

P7 moved by -0.00666 0.00000 0.01344; energy -30943.005038
Li1 -0.00003 0.00008 0.00000
Li2 0.00019 -0.00140 0.00016
Li3 0.00043 -0.00083 -0.00129
Li4 -0.00809 0.00448 0.00298
Li5 0.00046 0.00061 -0.00016
Li6 0.00027 0.00036 -0.00065
Li7 0.00020 0.00144 0.00050
Li8 0.00043 0.00052 -0.00015
Li9 0.00101 -0.00485 0.00929
Li10 -0.00104 0.00017 0.00033
Li11 -0.00023 0.00399 0.00787
Li12 -0.00309 -0.00264 0.00317
Li13 0.00078 -0.00422 0.00584
Li14 -0.00885 0.00450 0.00544
Li15 -0.00064 0.00016 0.00040
Li16 0.00077 0.00040 -0.00032
Li17 0.00006 -0.00010 0.00054
Li18 0.00049 0.00063 0.00066
Al1 0.00083 0.00092 0.00027
P1 -0.00234 -0.00166 0.00316
P2 0.00100 -0.00006 -0.00107
P3 0.00018 -0.00086 0.00023
P4 -0.00279 0.00016 0.00530
P5 0.00181 0.00248 0.00159
P6 -0.00110 -0.00093 -0.00123
P7 0.04644 -0.00296 -0.09529
P8 -0.00080 -0.00144 0.00312
P9 -0.00043 -0.00015 -0.00032
P10 -0.00132 0.00042 0.00414
P11 -0.00093 -0.00075 0.00033
P12 -0.00102 -0.00101 0.00069
Sc1 -0.00010 0.00227 -0.00008
Cr1 -0.02728 -0.01994 0.01234
Fe1 0.00424 0.01795 0.03166
Ga1 -0.00008 0.00079 0.00046
Ga2 0.00054 0.00144 0.00010

P7 moved by 0.00666 0.00000 -0.01344; energy -30943.005036
Li1 0.00001 0.00030 0.00000
Li2 -0.00019 -0.00154 -0.00016
Li3 0.00004 -0.00018 -0.00106
Li4 0.00768 -0.00450 -0.00350
Li5 0.00102 -0.00027 -0.00014
Li6 0.00126 -0.00022 -0.00005
Li7 -0.00030 0.00069 -0.00051
Li8 -0.00048 -0.00077 0.00010
Li9 -0.00124 0.00597 -0.01055
Li10 -0.00039 0.00025 -0.00002
Li11 -0.00141 -0.00329 -0.00687
Li12 0.00226 0.00129 -0.00083
Li13 -0.00053 0.00426 -0.00548
Li14 0.00933 -0.00785 -0.00546
Li15 -0.00079 0.00010 0.00035
Li16 0.00064 0.00068 -0.00102
Li17 -0.00010 -0.00041 0.00007
Li18 -0.00043 0.00000 0.00018
Al1 -0.00090 0.00164 -0.00029
P1 0.00245 -0.00092 -0.00333
P2 0.00036 -0.00079 0.00065
P3 0.00041 0.00030 0.00027
P4 0.00050 0.00108 -0.00497
P5 0.00044 -0.00148 -0.00276
P6 0.00065 0.00034 0.00079
P7 -0.04865 0.00204 0.09380
P8 0.00318 0.00119 -0.00278
P9 -0.00206 -0.00016 -0.00008
P10 0.00287 -0.00029 -0.00403
P11 -0.00049 -0.00007 0.00009
P12 0.00104 -0.00161 -0.00044
Sc1 0.00013 0.00218 0.00010
Cr1 0.02774 0.01723 -0.01102
Fe1 -0.00360 -0.01541 -0.03049
Ga1 0.00014 -0.00001 -0.00046
Ga2 -0.00060 0.00026 -0.00014

P7 moved by 0.00893 -0.01206 -0.00004; energy -30943.005187
Li1 -0.00031 0.00040 -0.00039
Li2 -0.00043 -0.00120 -0.00005
Li3 0.00029 -0.00105 -0.00145
Li4 0.01429 -0.01007 -0.00432
Li5 0.00119 0.00003 -0.00088
Li6 0.00029 0.00008 0.00008
Li7 -0.00032 0.00061 -0.00045
Li8 -0.00055 -0.00062 -0.00024
Li9 0.00437 -0.00613 0.00602
Li10 0.00018 0.00046 0.00036
Li11 0.00034 -0.00318 -0.00150
Li12 0.00101 -0.00251 0.00167
Li13 0.00312 -0.00788 0.00683
Li14 0.01279 -0.01397 -0.00445
Li15 -0.00008 0.00016 0.00078
Li16 0.00049 -0.00020 -0.00030
Li17 0.00077 0.00022 0.00107
Li18 0.00067 0.00065 0.00040
Al1 -0.00038 0.00066 -0.00060
P1 0.00151 0.00001 -0.00018
P2 0.00308 -0.00450 0.00296
P3 0.00043 0.00025 0.00041
P4 -0.00323 -0.00104 -0.00234
P5 -0.00036 -0.00105 -0.00074
P6 -0.00125 -0.00012 -0.00058
P7 -0.04587 0.07223 0.01158
P8 0.00254 -0.00398 -0.00027
P9 0.00139 -0.00427 0.00146
P10 0.00288 0.00403 0.00010
P11 -0.00085 -0.00106 0.00016
P12 0.00042 -0.00111 0.00000
Sc1 -0.00053 0.00386 0.00116
Cr1 0.00385 -0.00855 -0.00034
Fe1 -0.00079 -0.01360 -0.01390
Ga1 -0.00013 0.00249 -0.00230
Ga2 -0.00081 -0.00010 0.00017

P7 moved by -0.00893 0.01206 0.00004; energy -30943.005205
Li1 0.00031 -0.00003 0.00039
Li2 0.00043 -0.00174 0.00004
Li3 0.00025 -0.00002 -0.00088
Li4 -0.01535 0.01023 0.00411
Li5 0.00022 0.00037 0.00058
Li6 0.00120 0.00012 -0.00082
Li7 0.00032 0.00155 0.00045
Li8 0.00055 0.00038 0.00024
Li9 -0.00451 0.00702 -0.00730
Li10 -0.00161 -0.00006 -0.00005
Li11 -0.00183 0.00417 0.00271
Li12 -0.00152 0.00149 0.00066
Li13 -0.00305 0.00792 -0.00638
Li14 -0.01175 0.01016 0.00402
Li15 -0.00140 0.00005 -0.00006
Li16 0.00095 0.00121 -0.00099
Li17 -0.00075 -0.00065 -0.00048
Li18 -0.00062 0.00006 0.00047
Al1 0.00037 0.00191 0.00060
P1 -0.00146 -0.00261 -0.00002
P2 -0.00168 0.00371 -0.00343
P3 0.00013 -0.00086 0.00005
P4 0.00106 0.00214 0.00295
P5 0.00253 0.00216 0.00013
P6 0.00071 -0.00047 0.00012
P7 0.04482 -0.07124 -0.01193
P8 -0.00014 0.00369 0.00061
P9 -0.00377 0.00393 -0.00180
P10 -0.00153 -0.00365 0.00008
P11 -0.00056 0.00023 0.00027
P12 -0.00045 -0.00150 0.00021
Sc1 0.00054 0.00061 -0.00117
Cr1 -0.00423 0.00461 0.00052
Fe1 0.00091 0.01497 0.01398
Ga1 0.00013 -0.00170 0.00231
Ga2 0.00080 0.00180 -0.00017

P7 moved by 0.00893 0.01206 -0.00004; energy -30943.004843
Li1 -0.00051 0.00071 -0.00005
Li2 -0.00030 -0.00091 -0.00039
Li3 -0.00052 0.00062 -0.00058
Li4 0.00006 0.00413 0.00116
Li5 0.00167 -0.00056 0.00010
Li6 0.00183 -0.00066 0.00049
Li7 0.00052 -0.00115 -0.00097
Li8 -0.00002 -0.00161 0.00151
Li9 0.00151 0.00722 -0.00522
Li10 -0.00271 -0.00179 0.00056
Li11 0.00117 0.00402 0.00346
Li12 0.00424 0.00384 -0.00076
Li13 0.00240 0.00430 0.00007
Li14 0.00486 0.00111 -0.00027
Li15 -0.00138 -0.00143 -0.00124
Li16 0.00065 0.00148 -0.00178
Li17 -0.00197 0.00001 -0.00142
Li18 -0.00179 0.00104 0.00043
Al1 -0.00227 -0.00017 -0.00154
P1 0.00539 0.00079 0.00122
P2 -0.00036 -0.00071 0.00004
P3 0.00108 0.00146 0.00044
P4 -0.00109 0.00074 -0.00188
P5 0.00697 0.00514 -0.00057
P6 0.00430 0.00438 0.00205
P7 -0.08572 -0.10084 -0.01193
P8 0.00037 0.00626 -0.00187
P9 -0.00426 0.00105 -0.00178
P10 0.00062 -0.00206 -0.00157
P11 0.00131 0.00129 0.00090
P12 0.00284 -0.00233 0.00107
Sc1 -0.00021 0.00104 0.00165
Cr1 0.04679 0.03626 -0.01130
Fe1 0.01545 0.02990 0.03164
Ga1 0.00179 -0.00180 -0.00104
Ga2 -0.00273 -0.00078 -0.00067

P7 moved by -0.00893 -0.01206 0.00004; energy -30943.004866
Li1 0.00050 -0.00033 0.00005
Li2 0.00029 -0.00204 0.00038
Li3 0.00104 -0.00169 -0.00174
Li4 -0.00006 -0.00458 -0.00177
Li5 -0.00023 0.00096 -0.00041
Li6 -0.00035 0.00086 -0.00121
Li7 -0.00050 0.00327 0.00095
Li8 0.00003 0.00132 -0.00148
Li9 -0.00158 -0.00653 0.00428
Li10 0.00125 0.00217 -0.00026
Li11 -0.00270 -0.00325 -0.00259
Li12 -0.00557 -0.00551 0.00339
Li13 -0.00232 -0.00410 0.00009
Li14 -0.00488 -0.00411 0.00027
Li15 -0.00012 0.00161 0.00195
Li16 0.00080 -0.00047 0.00046
Li17 0.00196 -0.00041 0.00199
Li18 0.00181 -0.00030 0.00045
Al1 0.00225 0.00274 0.00153
P1 -0.00532 -0.00340 -0.00141
P2 0.00178 -0.00014 -0.00045
P3 -0.00051 -0.00206 0.00003
P4 -0.00116 0.00030 0.00249
P5 -0.00467 -0.00391 -0.00005
P6 -0.00483 -0.00495 -0.00251
P7 0.08169 0.09931 0.01149
P8 0.00203 -0.00655 0.00222
P9 0.00183 -0.00132 0.00141
P10 0.00060 0.00235 0.00182
P11 -0.00268 -0.00209 -0.00046
P12 -0.00287 -0.00028 -0.00085
Sc1 0.00019 0.00342 -0.00164
Cr1 -0.04352 -0.03773 0.01012
Fe1 -0.01510 -0.02763 -0.03024
Ga1 -0.00178 0.00258 0.00101
Ga2 0.00270 0.00248 0.00067

P8 moved by -0.00666 0.00000 0.01344; energy -30943.004942
Li1 0.00024 0.00044 -0.00004
Li2 0.00059 -0.00144 0.00062
Li3 0.00016 -0.00068 -0.00126
Li4 -0.00027 -0.00015 -0.00023
Li5 0.00018 -0.00003 -0.00019
Li6 0.00052 -0.00053 -0.00049
Li7 0.00023 0.00089 0.00011
Li8 -0.00009 -0.00006 -0.00001
Li9 -0.00031 0.00041 -0.00086
Li10 0.00128 0.00537 0.00906
Li11 -0.00476 0.00385 0.00179
Li12 -0.00051 -0.00467 0.01120
Li13 -0.00682 -0.00515 0.00412
Li14 -0.00018 0.00023 0.00633
Li15 -0.00519 -0.00306 0.00502
Li16 0.00046 0.00108 -0.00070
Li17 -0.00054 -0.00003 0.00019
Li18 0.00028 0.00054 0.00048
Al1 0.00003 0.00171 0.00057
P1 -0.00134 -0.00045 -0.00138
P2 0.00343 -0.00109 -0.00372
P3 -0.00044 -0.00047 0.00149
P4 -0.00080 0.00034 0.00048
P5 0.00115 0.00021 -0.00090
P6 -0.00148 -0.00119 0.00376
P7 -0.00260 -0.00009 0.00282
P8 0.03999 0.01383 -0.11199
P9 -0.00763 0.00281 0.00985
P10 0.00081 0.00045 -0.00037
P11 -0.00869 0.00150 0.01010
P12 -0.00037 -0.00158 0.00027
Sc1 0.00837 -0.02429 0.04254
Cr1 -0.00002 -0.00160 0.00024
Fe1 -0.00021 0.00101 0.00004
Ga1 -0.01651 0.00968 0.01163
Ga2 0.00105 0.00220 -0.00058

P8 moved by 0.00666 0.00000 -0.01344; energy -30943.004953
Li1 -0.00024 -0.00005 0.00003
Li2 -0.00060 -0.00149 -0.00062
Li3 0.00040 -0.00043 -0.00107
Li4 0.00026 -0.00024 -0.00035
Li5 0.00126 0.00042 -0.00012
Li6 0.00097 0.00073 -0.00024
Li7 -0.00023 0.00122 -0.00011
Li8 0.00009 -0.00019 0.00001
Li9 0.00026 0.00034 -0.00004
Li10 -0.00291 -0.00529 -0.00903
Li11 0.00310 -0.00268 -0.00053
Li12 -0.00022 0.00385 -0.00913
Li13 0.00714 0.00566 -0.00413
Li14 0.00028 -0.00306 -0.00610
Li15 0.00341 0.00305 -0.00424
Li16 0.00100 -0.00011 -0.00058
Li17 0.00055 -0.00035 0.00042
Li18 -0.00022 0.00021 0.00041
Al1 -0.00003 0.00084 -0.00058
P1 0.00141 -0.00215 0.00117
P2 -0.00206 0.00033 0.00318
P3 0.00099 -0.00011 -0.00102
P4 -0.00145 0.00075 0.00009
P5 0.00113 0.00091 0.00035
P6 0.00092 0.00062 -0.00423
P7 0.00140 0.00054 -0.00298
P8 -0.03906 -0.01248 0.11166
P9 0.00534 -0.00308 -0.01018
P10 0.00036 -0.00007 0.00052
P11 0.00732 -0.00244 -0.00971
P12 0.00032 -0.00101 -0.00007
Sc1 -0.00770 0.02759 -0.04126
Cr1 0.00003 -0.00207 -0.00026
Fe1 0.00021 0.00062 -0.00003
Ga1 0.01766 -0.00985 -0.01181
Ga2 -0.00106 -0.00051 0.00058

P8 moved by 0.00893 -0.01206 -0.00004; energy -30943.004743
Li1 -0.00026 0.00259 0.00084
Li2 0.00034 0.00075 -0.00105
Li3 0.00018 -0.00141 -0.00231
Li4 -0.00041 0.00187 -0.00296
Li5 -0.00141 -0.00020 -0.00081
Li6 -0.00084 -0.00010 -0.00178
Li7 -0.00026 0.00088 -0.00040
Li8 -0.00041 -0.00057 0.00006
Li9 -0.00186 0.00193 0.00078
Li10 -0.00025 -0.00646 -0.00538
Li11 0.00426 -0.00288 -0.00101
Li12 0.00394 -0.00722 0.00721
Li13 0.00342 -0.00144 -0.00059
Li14 0.00295 -0.00518 0.00028
Li15 0.00155 -0.00530 0.00153
Li16 -0.00029 -0.00081 -0.00002
Li17 0.00129 0.00089 0.00161
Li18 0.00129 0.00132 0.00039
Al1 -0.00228 0.00241 -0.00107
P1 0.00462 -0.00638 0.00242
P2 0.00909 -0.00920 0.00427
P3 0.00290 0.00054 0.00106
P4 0.00048 -0.00022 0.00173
P5 -0.00040 0.00051 -0.00071
P6 0.00449 -0.00182 0.00041
P7 -0.00210 -0.00569 -0.00104
P8 -0.08953 0.11604 -0.02938
P9 0.00357 0.00546 0.00047
P10 -0.00153 -0.00038 -0.00049
P11 -0.00327 -0.00666 -0.00463
P12 0.00136 -0.00293 0.00057
Sc1 0.02147 -0.03821 0.04022
Cr1 0.00118 -0.00109 -0.00207
Fe1 0.00004 0.00092 0.00067
Ga1 0.03936 -0.03389 -0.00761
Ga2 -0.00267 0.00192 -0.00121

P8 moved by -0.00893 0.01206 0.00004; energy -30943.004736
Li1 0.00027 -0.00222 -0.00083
Li2 -0.00032 -0.00370 0.00104
Li3 0.00036 0.00033 -0.00002
Li4 0.00039 -0.00229 0.00237
Li5 0.00284 0.00059 0.00051
Li6 0.00232 0.00029 0.00104
Li7 0.00026 0.00128 0.00040
Li8 0.00041 0.00033 -0.00006
Li9 0.00180 -0.00122 -0.00166
Li10 -0.00122 0.00692 0.00566
Li11 -0.00640 0.00437 0.00258
Li12 -0.00459 0.00643 -0.00537
Li13 -0.00349 0.00163 0.00062
Li14 -0.00291 0.00222 -0.00019
Li15 -0.00302 0.00554 -0.00083
Li16 0.00174 0.00182 -0.00127
Li17 -0.00128 -0.00132 -0.00103
Li18 -0.00124 -0.00061 0.00050
Al1 0.00228 0.00017 0.00107
P1 -0.00460 0.00379 -0.00264
P2 -0.00756 0.00822 -0.00455
P3 -0.00236 -0.00114 -0.00060
P4 -0.00263 0.00131 -0.00109
P5 0.00258 0.00062 0.00009
P6 -0.00503 0.00121 -0.00085
P7 0.00080 0.00611 0.00085
P8 0.08910 -0.11409 0.02942
P9 -0.00596 -0.00573 -0.00085
P10 0.00283 0.00078 0.00069
P11 0.00188 0.00580 0.00498
P12 -0.00140 0.00033 -0.00037
Sc1 -0.02115 0.04188 -0.03872
Cr1 -0.00119 -0.00259 0.00208
Fe1 -0.00004 0.00059 -0.00066
Ga1 -0.03616 0.03252 0.00648
Ga2 0.00267 -0.00021 0.00120

P8 moved by 0.00893 0.01206 -0.00004; energy -30943.005183
Li1 0.00024 -0.00073 0.00037
Li2 0.00045 -0.00225 0.00006
Li3 -0.00027 -0.00072 -0.00119
Li4 0.00027 -0.00058 0.00036
Li5 0.00110 0.00053 -0.00070
Li6 0.00058 0.00079 0.00015
Li7 -0.00034 0.00055 0.00005
Li8 -0.00021 -0.00043 -0.00020
Li9 0.00077 0.00026 -0.00051
Li10 0.00323 0.00871 0.00934
Li11 -0.00022 0.00057 0.00090
Li12 0.00054 0.00433 -0.00263
Li13 0.01308 0.01123 -0.00392
Li14 0.00419 0.00234 0.00406
Li15 0.00471 0.00836 -0.00307
Li16 0.00027 -0.00001 -0.00109
Li17 -0.00091 -0.00088 -0.00026
Li18 -0.00087 -0.00010 0.00009
Al1 -0.00059 0.00129 0.00051
P1 -0.00105 -0.00116 -0.00042
P2 -0.00337 -0.00003 -0.00081
P3 0.00109 0.00015 0.00039
P4 -0.00193 0.00113 -0.00071
P5 0.00483 0.00499 0.00303
P6 0.00107 -0.00133 0.00057
P7 0.00130 0.00451 -0.00160
P8 -0.03901 -0.07930 0.01879
P9 0.00400 -0.00609 -0.00459
P10 0.00239 0.00497 0.00154
P11 -0.00224 0.00346 -0.00123
P12 0.00012 -0.00078 0.00014
Sc1 0.00118 0.02749 -0.01713
Cr1 0.00110 -0.00428 -0.00042
Fe1 -0.00010 0.00063 0.00024
Ga1 0.00464 0.01122 0.00089
Ga2 -0.00005 0.00115 -0.00100

P8 moved by -0.00893 -0.01206 0.00004; energy -30943.005169
Li1 -0.00024 0.00110 -0.00037
Li2 -0.00044 -0.00070 -0.00006
Li3 0.00081 -0.00036 -0.00114
Li4 -0.00028 0.00016 -0.00094
Li5 0.00034 -0.00013 0.00040
Li6 0.00091 -0.00059 -0.00087
Li7 0.00034 0.00161 -0.00004
Li8 0.00021 0.00018 0.00019
Li9 -0.00081 0.00045 -0.00038
Li10 -0.00477 -0.00854 -0.00955
Li11 -0.00116 0.00034 0.00037
Li12 -0.00117 -0.00542 0.00488
Li13 -0.01201 -0.01016 0.00353
Li14 -0.00414 -0.00517 -0.00371
Li15 -0.00695 -0.00862 0.00407
Li16 0.00118 0.00102 -0.00020
Li17 0.00093 0.00047 0.00084
Li18 0.00091 0.00083 0.00080
Al1 0.00059 0.00128 -0.00050
P1 0.00108 -0.00142 0.00020
P2 0.00475 -0.00076 0.00038
P3 -0.00054 -0.00075 0.00008
P4 -0.00023 -0.00001 0.00134
P5 -0.00267 -0.00391 -0.00366
P6 -0.00160 0.00072 -0.00102
P7 -0.00261 -0.00409 0.00138
P8 0.04126 0.07837 -0.01826
P9 -0.00642 0.00579 0.00421
P10 -0.00109 -0.00451 -0.00132
P11 0.00087 -0.00424 0.00170
P12 -0.00016 -0.00182 0.00007
Sc1 -0.00102 -0.02286 0.01723
Cr1 -0.00108 0.00059 0.00041
Fe1 0.00008 0.00088 -0.00024
Ga1 -0.00492 -0.01026 -0.00082
Ga2 0.00005 0.00055 0.00100

Sc1 moved by 0.00893 -0.01206 -0.00004; energy -30943.004457
Li1 -0.00108 -0.00235 -0.00329
Li2 -0.00411 -0.01828 0.00063
Li3 0.00039 -0.00152 -0.00160
Li4 0.00164 -0.00256 0.00230
Li5 0.00416 0.00296 -0.00231
Li6 0.00877 0.00440 0.00709
Li7 -0.00007 0.00117 0.00019
Li8 0.00010 -0.00001 -0.00018
Li9 0.00222 -0.00121 -0.00055
Li10 0.00031 0.00170 0.00202
Li11 0.00048 -0.00100 0.00129
Li12 0.00102 -0.00200 0.00147
Li13 -0.00113 -0.00252 -0.00001
Li14 -0.00197 -0.01812 -0.00054
Li15 0.00871 0.00305 0.00477
Li16 -0.00010 -0.00069 -0.00035
Li17 0.00000 -0.00016 0.00091
Li18 0.00046 -0.00002 0.00006
Al1 0.00023 -0.00003 -0.00090
P1 0.00086 0.00012 0.00003
P2 0.06776 -0.05667 -0.01829
P3 0.00008 -0.00065 0.00001
P4 -0.00313 0.00124 -0.00103
P5 0.00105 0.00000 -0.00097
P6 -0.00122 0.00100 -0.00069
P7 -0.00140 0.00175 -0.00050
P8 0.02247 -0.03973 0.03837
P9 -0.00005 -0.02542 -0.01757
P10 0.00052 0.00148 0.00009
P11 0.00685 -0.01199 0.00153
P12 0.00159 0.00039 0.00112
Sc1 -0.11164 0.14378 0.01413
Cr1 0.00110 -0.00295 0.00100
Fe1 0.00005 0.00078 -0.00019
Ga1 -0.00411 0.02466 -0.02884
Ga2 -0.00080 -0.00057 0.00081

Sc1 moved by -0.00893 0.01206 0.00004; energy -30943.004531
Li1 0.00107 0.00272 0.00325
Li2 0.00403 0.01495 -0.00064
Li3 0.00017 0.00041 -0.00074
Li4 -0.00165 0.00211 -0.00288
Li5 -0.00269 -0.00253 0.00199
Li6 -0.00721 -0.00411 -0.00776
Li7 0.00009 0.00099 -0.00018
Li8 -0.00008 -0.00023 0.00019
Li9 -0.00223 0.00191 -0.00036
Li10 -0.00173 -0.00130 -0.00174
Li11 -0.00193 0.00200 0.00001
Li12 -0.00154 0.00091 0.00083
Li13 0.00112 0.00279 -0.00002
Li14 0.00208 0.01546 0.00052
Li15 -0.01027 -0.00293 -0.00413
Li16 0.00154 0.00169 -0.00093
Li17 0.00000 -0.00024 -0.00031
Li18 -0.00040 0.00077 0.00082
Al1 -0.00022 0.00259 0.00088
P1 -0.00080 -0.00271 -0.00025
P2 -0.06240 0.05328 0.01625
P3 0.00046 0.00004 0.00047
P4 0.00094 -0.00016 0.00168
P5 0.00110 0.00113 0.00039
P6 0.00066 -0.00157 0.00022
P7 0.00005 -0.00132 0.00032
P8 -0.02029 0.04027 -0.03975
P9 -0.00210 0.02504 0.01754
P10 0.00071 -0.00108 0.00015
P11 -0.00794 0.01131 -0.00112
P12 -0.00161 -0.00296 -0.00087
Sc1 0.10717 -0.13762 -0.01079
Cr1 -0.00096 -0.00073 -0.00122
Fe1 -0.00005 0.00073 0.00025
Ga1 0.00412 -0.02386 0.02873
Ga2 0.00079 0.00226 -0.00079

Sc1 moved by -0.00666 0.00000 0.01344; energy -30943.004163
Li1 0.00078 0.00018 0.00410
Li2 0.00451 -0.00142 -0.00317
Li3 -0.00013 0.00024 0.00104
Li4 -0.00071 0.00165 -0.00339
Li5 -0.00109 -0.00205 0.00323
Li6 0.00284 -0.00233 -0.00513
Li7 0.00022 0.00107 -0.00010
Li8 0.00016 -0.00013 0.00028
Li9 -0.00175 0.00101 0.00085
Li10 -0.00254 0.00243 0.00353
Li11 0.00189 -0.00153 -0.00094
Li12 -0.00068 -0.00134 0.00338
Li13 -0.00367 0.00013 0.00225
Li14 0.00013 -0.00157 -0.00576
Li15 0.00144 0.00253 -0.00436
Li16 0.00336 0.00254 -0.00223
Li17 -0.00071 -0.00208 -0.00280
Li18 -0.00169 -0.00026 0.00173
Al1 0.00106 0.00129 0.00160
P1 -0.00286 -0.00068 -0.00117
P2 -0.03767 0.02560 0.01883
P3 -0.00120 -0.00008 0.00028
P4 -0.00045 0.00059 0.00108
P5 0.00178 0.00052 0.00050
P6 -0.00173 -0.00051 -0.00020
P7 0.00178 0.00032 0.00105
P8 0.00954 -0.02559 0.04166
P9 0.00772 0.02643 0.04274
P10 0.00301 0.00008 0.00126
P11 -0.04055 -0.02757 0.01966
P12 -0.00290 -0.00190 -0.00095
Sc1 0.09940 0.00224 -0.19894
Cr1 -0.00158 -0.00184 0.00022
Fe1 -0.00010 0.00079 -0.00036
Ga1 -0.04015 0.00039 0.08047
Ga2 0.00251 0.00085 -0.00023

Cr1 moved by 0.00893 -0.01206 -0.00004; energy -30943.004938
Li1 0.00037 0.00019 0.00013
Li2 0.00029 -0.00133 0.00026
Li3 0.00195 -0.00183 -0.00090
Li4 -0.00006 0.00021 0.00279
Li5 0.00217 -0.00081 0.00030
Li6 0.00168 -0.00041 -0.00011
Li7 -0.00072 -0.00060 0.00170
Li8 -0.00016 -0.01062 -0.00170
Li9 0.00677 0.00202 0.00026
Li10 -0.00239 -0.00057 -0.00027
Li11 -0.00145 0.00107 0.00125
Li12 -0.00027 -0.00009 0.00032
Li13 -0.00025 -0.00170 -0.00435
Li14 -0.00473 -0.01335 0.00150
Li15 -0.00191 -0.00025 -0.00035
Li16 0.00253 -0.00205 0.00168
Li17 0.00338 0.00212 -0.00328
Li18 0.00343 0.00434 0.00747
Al1 0.00136 -0.00027 0.00117
P1 -0.00169 -0.00195 -0.00109
P2 -0.00061 0.00062 -0.00070
P3 -0.00089 0.00068 -0.00036
P4 0.01117 -0.02675 0.02790
P5 0.00102 -0.01485 -0.01294
P6 0.00041 0.00167 0.00003
P7 0.00345 -0.00630 0.00009
P8 0.00356 0.00132 0.00119
P9 -0.00115 0.00156 0.00010
P10 0.04750 -0.03814 -0.01315
P11 -0.00073 -0.00156 -0.00097
P12 -0.00226 0.00020 -0.00130
Sc1 0.00087 0.00112 -0.00061
Cr1 -0.07196 0.09753 0.00395
Fe1 -0.00169 0.01024 -0.01140
Ga1 -0.00066 -0.00082 0.00113
Ga2 0.00167 -0.00063 0.00028

Cr1 moved by -0.00893 0.01206 0.00004; energy -30943.004914
Li1 -0.00036 0.00019 -0.00014
Li2 -0.00030 -0.00161 -0.00026
Li3 -0.00133 0.00069 -0.00144
Li4 0.00009 -0.00068 -0.00342
Li5 -0.00073 0.00121 -0.00060
Li6 -0.00021 0.00064 -0.00066
Li7 0.00076 0.00277 -0.00172
Li8 0.00023 0.01073 0.00170
Li9 -0.00688 -0.00138 -0.00115
Li10 0.00095 0.00095 0.00061
Li11 0.00002 -0.00003 0.00013
Li12 -0.00019 -0.00097 0.00198
Li13 0.00016 0.00196 0.00427
Li14 0.00460 0.00991 -0.00153
Li15 0.00046 0.00044 0.00104
Li16 -0.00107 0.00303 -0.00293
Li17 -0.00328 -0.00246 0.00387
Li18 -0.00329 -0.00354 -0.00650
Al1 -0.00131 0.00283 -0.00116
P1 0.00170 -0.00064 0.00086
P2 0.00204 -0.00145 0.00029
P3 0.00138 -0.00126 0.00082
P4 -0.01362 0.02875 -0.02863
P5 0.00150 0.01592 0.01237
P6 -0.00104 -0.00229 -0.00053
P7 -0.00444 0.00670 -0.00058
P8 -0.00108 -0.00163 -0.00077
P9 -0.00123 -0.00184 -0.00043
P10 -0.04255 0.03602 0.01224
P11 -0.00066 0.00072 0.00139
P12 0.00216 -0.00279 0.00150
Sc1 -0.00088 0.00334 0.00057
Cr1 0.06766 -0.09942 -0.00083
Fe1 0.00177 -0.00873 0.01102
Ga1 0.00060 0.00162 -0.00112
Ga2 -0.00163 0.00232 -0.00026

Cr1 moved by -0.00666 0.00000 0.01344; energy -30943.004911
Li1 -0.00013 0.00019 0.00028
Li2 0.00023 -0.00147 -0.00031
Li3 -0.00166 0.00093 -0.00061
Li4 -0.00151 0.00342 0.00323
Li5 0.00384 -0.00261 -0.00100
Li6 0.00155 -0.00157 0.00162
Li7 -0.00528 0.00097 0.00120
Li8 -0.00252 -0.00011 -0.00526
Li9 0.00206 0.00516 -0.00429
Li10 0.00226 0.00281 -0.00072
Li11 -0.00178 -0.00203 -0.00210
Li12 -0.00233 -0.00214 0.00168
Li13 0.00179 0.00021 0.00500
Li14 0.00580 -0.00154 -0.00141
Li15 0.00014 0.00189 0.00239
Li16 -0.00042 0.00318 -0.00347
Li17 -0.00161 -0.00382 0.00378
Li18 0.00216 -0.00441 -0.00340
Al1 -0.00303 0.00132 -0.00042
P1 0.00206 -0.00105 0.00148
P2 -0.00220 -0.00060 -0.00020
P3 0.00332 0.00057 0.00201
P4 0.00372 -0.01604 0.02826
P5 0.00821 0.01883 0.02693
P6 0.00279 -0.00120 0.00143
P7 -0.02728 -0.01779 0.01105
P8 -0.00159 0.00116 -0.00121
P9 -0.00410 -0.00136 -0.00151
P10 -0.02518 0.01646 0.01350
P11 -0.00352 -0.00024 0.00015
P12 0.00196 -0.00156 0.00179
Sc1 0.00144 0.00221 0.00169
Cr1 0.05511 -0.00183 -0.10979
Fe1 -0.01533 0.00082 0.03065
Ga1 0.00337 0.00039 0.00023
Ga2 -0.00236 0.00084 -0.00266

Fe1 moved by 0.00893 -0.01206 -0.00004; energy -30943.004945
Li1 -0.00001 0.00018 0.00001
Li2 -0.00006 -0.00142 -0.00004
Li3 0.00059 -0.00075 -0.00125
Li4 0.00423 0.00112 0.00243
Li5 0.00039 0.00030 0.00004
Li6 0.00120 -0.00058 0.00027
Li7 -0.00128 -0.00668 -0.00006
Li8 -0.00039 -0.00006 -0.00076
Li9 0.00027 0.00100 -0.00093
Li10 -0.00008 -0.00012 0.00025
Li11 -0.00023 0.00018 0.00087
Li12 -0.00056 -0.00064 0.00118
Li13 -0.00058 -0.00860 0.00026
Li14 0.00005 -0.00139 -0.00021
Li15 -0.00069 0.00031 0.00043
Li16 0.00067 0.00064 -0.00111
Li17 0.00449 0.00042 0.00299
Li18 0.00005 0.00041 0.00022
Al1 -0.00033 0.00121 -0.00004
P1 0.00001 -0.00143 0.00028
P2 0.00028 -0.00046 -0.00042
P3 0.00091 0.00000 0.00034
P4 0.04598 -0.03878 -0.00913
P5 0.00403 -0.00443 -0.00096
P6 -0.00020 -0.00022 0.00011
P7 -0.00347 -0.01538 -0.01393
P8 0.00115 -0.00006 -0.00016
P9 -0.00120 0.00001 -0.00016
P10 0.01778 -0.02749 0.02683
P11 -0.00049 -0.00054 -0.00020
P12 -0.00009 -0.00124 0.00006
Sc1 0.00005 0.00228 0.00000
Cr1 -0.00157 0.00768 -0.01162
Fe1 -0.07056 0.09318 0.00466
Ga1 0.00001 0.00042 -0.00001
Ga2 -0.00031 0.00094 -0.00025

Fe1 moved by -0.00893 0.01206 0.00004; energy -30943.004946
Li1 0.00001 0.00019 -0.00001
Li2 0.00006 -0.00154 0.00005
Li3 -0.00007 -0.00032 -0.00109
Li4 -0.00432 -0.00164 -0.00307
Li5 0.00101 0.00014 -0.00034
Li6 0.00025 0.00084 -0.00102
Li7 0.00138 0.00911 0.00011
Li8 0.00043 -0.00017 0.00080
Li9 -0.00035 -0.00032 0.00006
Li10 -0.00137 0.00051 0.00003
Li11 -0.00121 0.00084 0.00042
Li12 0.00003 -0.00042 0.00116
Li13 0.00051 0.00862 -0.00025
Li14 -0.00005 -0.00164 0.00022
Li15 -0.00081 -0.00013 0.00028
Li16 0.00077 0.00038 -0.00019
Li17 -0.00445 -0.00078 -0.00235
Li18 -0.00002 0.00031 0.00066
Al1 0.00035 0.00136 0.00003
P1 0.00003 -0.00116 -0.00050
P2 0.00116 -0.00038 0.00001
P3 -0.00037 -0.00062 0.00013
P4 -0.05143 0.04199 0.01119
P5 -0.00222 0.00542 0.00043
P6 -0.00038 -0.00038 -0.00060
P7 0.00194 0.01593 0.01356
P8 0.00127 -0.00025 0.00052
P9 -0.00121 -0.00034 -0.00020
P10 -0.01630 0.02728 -0.02527
P11 -0.00089 -0.00028 0.00065
P12 0.00006 -0.00137 0.00016
Sc1 -0.00007 0.00220 0.00001
Cr1 0.00154 -0.01134 0.01163
Fe1 0.07440 -0.09319 -0.00748
Ga1 -0.00002 0.00038 0.00000
Ga2 0.00032 0.00077 0.00027

Fe1 moved by -0.00666 0.00000 0.01344; energy -30943.004793
Li1 0.00005 0.00018 -0.00002
Li2 -0.00002 -0.00148 0.00004
Li3 0.00104 -0.00141 -0.00101
Li4 0.00074 -0.00179 -0.00187
Li5 0.00032 0.00040 0.00004
Li6 0.00014 0.00098 -0.00100
Li7 0.00230 0.00108 -0.00065
Li8 0.00068 -0.00012 0.00180
Li9 -0.00067 -0.00084 0.00072
Li10 -0.00110 0.00001 0.00033
Li11 -0.00064 0.00077 0.00093
Li12 0.00050 0.00035 0.00133
Li13 -0.00072 0.00017 -0.00217
Li14 -0.00178 -0.00150 0.00043
Li15 -0.00135 -0.00077 -0.00026
Li16 0.00081 0.00025 -0.00036
Li17 0.00073 0.00135 -0.00130
Li18 -0.00063 0.00153 0.00159
Al1 0.00080 0.00129 0.00013
P1 -0.00066 -0.00131 -0.00022
P2 0.00125 -0.00031 -0.00002
P3 -0.00073 -0.00045 -0.00012
P4 -0.03246 0.02227 0.01435
P5 -0.02935 -0.02027 0.01369
P6 -0.00129 -0.00016 -0.00058
P7 0.00652 0.02032 0.03234
P8 0.00194 -0.00043 0.00072
P9 -0.00048 0.00011 0.00036
P10 0.00849 -0.02078 0.03340
P11 -0.00016 -0.00052 0.00041
P12 -0.00070 -0.00129 -0.00001
Sc1 -0.00049 0.00223 -0.00055
Cr1 -0.01546 -0.00184 0.03066
Fe1 0.06240 0.00071 -0.12353
Ga1 -0.00068 0.00039 -0.00006
Ga2 0.00069 0.00086 0.00045

Ga1 moved by 0.00893 -0.01206 -0.00004; energy -30943.005043
Li1 -0.00117 -0.00870 -0.00082
Li2 -0.00169 -0.00436 -0.00063
Li3 0.00005 -0.00119 -0.00055
Li4 0.00161 -0.00243 0.00057
Li5 0.00621 0.00247 0.00177
Li6 0.00233 0.00283 0.00120
Li7 0.00007 0.00134 0.00014
Li8 0.00017 0.00030 -0.00005
Li9 0.00194 -0.00159 -0.00012
Li10 0.00292 0.00358 0.00496
Li11 0.00191 -0.00275 0.00048
Li12 0.00097 -0.00334 0.00356
Li13 -0.00313 -0.00873 0.00077
Li14 -0.00204 -0.00452 -0.00316
Li15 0.00207 0.00444 -0.00092
Li16 0.00183 -0.00068 -0.00098
Li17 0.00056 -0.00177 -0.00030
Li18 -0.00071 -0.00043 0.00093
Al1 0.00075 -0.00041 -0.00025
P1 -0.00095 0.00226 -0.00060
P2 0.01844 -0.02753 0.01834
P3 0.00000 -0.00027 -0.00061
P4 -0.00314 0.00142 -0.00149
P5 0.00121 0.00018 0.00008
P6 -0.00279 0.00122 -0.00105
P7 0.00016 0.00299 -0.00001
P8 0.03607 -0.03328 -0.00133
P9 0.00475 -0.01001 0.00028
P10 0.00138 0.00170 0.00084
P11 0.00078 -0.01740 -0.00689
P12 -0.00004 0.00049 -0.00037
Sc1 -0.00416 0.02651 -0.02891
Cr1 -0.00041 -0.00307 0.00147
Fe1 -0.00005 0.00075 -0.00036
Ga1 -0.06599 0.08074 0.01317
Ga2 0.00008 -0.00077 0.00083

Ga1 moved by -0.00893 0.01206 0.00004; energy -30943.005037
Li1 0.00111 0.00883 0.00082
Li2 0.00168 0.00139 0.00062
Li3 0.00051 0.00009 -0.00177
Li4 -0.00160 0.00198 -0.00116
Li5 -0.00472 -0.00201 -0.00202
Li6 -0.00084 -0.00260 -0.00193
Li7 -0.00006 0.00082 -0.00015
Li8 -0.00017 -0.00054 0.00005
Li9 -0.00197 0.00227 -0.00075
Li10 -0.00439 -0.00323 -0.00468
Li11 -0.00333 0.00375 0.00081
Li12 -0.00153 0.00231 -0.00124
Li13 0.00315 0.00924 -0.00078
Li14 0.00202 0.00151 0.00316
Li15 -0.00359 -0.00423 0.00165
Li16 -0.00037 0.00167 -0.00031
Li17 -0.00053 0.00136 0.00090
Li18 0.00077 0.00116 -0.00003
Al1 -0.00075 0.00298 0.00025
P1 0.00097 -0.00485 0.00038
P2 -0.01678 0.02601 -0.01752
P3 0.00054 -0.00034 0.00108
P4 0.00096 -0.00029 0.00217
P5 0.00095 0.00091 -0.00066
P6 0.00225 -0.00182 0.00061
P7 -0.00151 -0.00262 -0.00014
P8 -0.03683 0.03513 0.00288
P9 -0.00749 0.00949 -0.00052
P10 -0.00013 -0.00124 -0.00061
P11 -0.00228 0.01660 0.00723
P12 0.00001 -0.00309 0.00058
Sc1 0.00407 -0.02202 0.02898
Cr1 0.00054 -0.00062 -0.00173
Fe1 0.00000 0.00075 0.00040
Ga1 0.06941 -0.08123 -0.01573
Ga2 -0.00008 0.00248 -0.00083

Ga1 moved by -0.00666 0.00000 0.01344; energy -30943.004628
Li1 -0.00069 0.00022 -0.00412
Li2 -0.00402 -0.00147 0.00150
Li3 0.00077 -0.00153 -0.00378
Li4 0.00004 -0.00127 0.00259
Li5 0.00258 0.00237 -0.00366
Li6 -0.00079 0.00273 0.00293
Li7 -0.00018 0.00106 0.00010
Li8 -0.00018 -0.00013 -0.00027
Li9 0.00195 -0.00050 -0.00201
Li10 0.00119 -0.00199 -0.00333
Li11 -0.00282 0.00175 0.00275
Li12 0.00022 0.00044 -0.00147
Li13 0.00356 0.00009 -0.00248
Li14 0.00075 -0.00152 0.00430
Li15 -0.00228 -0.00253 0.00365
Li16 -0.00137 -0.00078 0.00144
Li17 0.00006 0.00088 0.00318
Li18 0.00199 0.00124 -0.00111
Al1 -0.00116 0.00127 -0.00191
P1 0.00334 -0.00254 0.00137
P2 0.00535 -0.01401 0.02222
P3 0.00147 -0.00067 0.00050
P4 -0.00188 0.00041 -0.00025
P5 0.00038 0.00070 -0.00084
P6 0.00091 0.00009 0.00005
P7 -0.00372 0.00045 -0.00115
P8 -0.01974 0.01376 0.01032
P9 -0.02118 -0.01327 0.00978
P10 -0.00249 -0.00002 -0.00096
P11 0.00353 0.01241 0.02176
P12 0.00330 -0.00006 0.00157
Sc1 -0.03990 0.00223 0.08059
Cr1 0.00213 -0.00184 -0.00025
Fe1 0.00004 0.00080 0.00028
Ga1 0.07155 0.00039 -0.14355
Ga2 -0.00269 0.00084 0.00025

Ga2 moved by 0.00893 -0.01206 -0.00004; energy -30943.004945
Li1 -0.00376 -0.01085 0.00065
Li2 -0.00251 -0.00501 -0.00370
Li3 0.00394 0.00416 -0.00274
Li4 0.00113 -0.00120 -0.00043
Li5 0.00124 -0.00174 -0.00066
Li6 -0.00006 -0.00124 0.00010
Li7 -0.00162 -0.01002 -0.00077
Li8 -0.00200 -0.00383 -0.00090
Li9 -0.00016 0.00010 0.00011
Li10 0.00127 -0.00270 0.00101
Li11 0.00534 0.00330 0.00299
Li12 0.00159 0.00291 0.00272
Li13 0.00019 0.00037 -0.00010
Li14 -0.00008 -0.00112 0.00018
Li15 0.00143 -0.00267 0.00120
Li16 0.00559 0.00442 0.00507
Li17 0.00324 -0.00343 0.00033
Li18 0.00199 -0.00246 0.00346
Al1 -0.00669 0.02429 -0.02233
P1 0.00795 -0.01121 0.00200
P2 0.00201 0.00179 0.00089
P3 0.00243 -0.02031 -0.01038
P4 -0.00120 0.00204 -0.00055
P5 0.00034 0.00380 -0.00057
P6 0.01479 -0.02844 0.02647
P7 -0.00066 -0.00012 -0.00034
P8 -0.00109 0.00121 -0.00146
P9 -0.00163 -0.00075 0.00153
P10 -0.00277 0.00121 -0.00079
P11 0.00004 0.00297 0.00029
P12 0.03931 -0.03605 -0.00817
Sc1 -0.00079 0.00081 0.00128
Cr1 0.00143 -0.00332 -0.00030
Fe1 -0.00028 0.00081 0.00019
Ga1 0.00007 -0.00123 -0.00176
Ga2 -0.07002 0.09352 0.00549

Ga2 moved by -0.00893 0.01206 0.00004; energy -30943.004949
Li1 0.00381 0.01153 -0.00064
Li2 0.00249 0.00208 0.00370
Li3 -0.00344 -0.00521 0.00039
Li4 -0.00113 0.00080 -0.00016
Li5 0.00021 0.00213 0.00035
Li6 0.00155 0.00143 -0.00082
Li7 0.00154 0.01189 0.00078
Li8 0.00201 0.00356 0.00087
Li9 0.00012 0.00062 -0.00099
Li10 -0.00269 0.00312 -0.00072
Li11 -0.00673 -0.00225 -0.00163
Li12 -0.00211 -0.00401 -0.00039
Li13 -0.00017 -0.00009 0.00011
Li14 0.00010 -0.00191 -0.00018
Li15 -0.00289 0.00288 -0.00046
Li16 -0.00422 -0.00344 -0.00641
Li17 -0.00321 0.00298 0.00027
Li18 -0.00196 0.00318 -0.00258
Al1 0.00671 -0.02171 0.02226
P1 -0.00837 0.00828 -0.00209
P2 -0.00063 -0.00263 -0.00135
P3 -0.00195 0.01987 0.01080
P4 -0.00093 -0.00091 0.00113
P5 0.00181 -0.00269 -0.00010
P6 -0.01510 0.02710 -0.02549
P7 -0.00064 0.00056 0.00008
P8 0.00349 -0.00150 0.00183
P9 -0.00077 0.00045 -0.00188
P10 0.00413 -0.00082 0.00098
P11 -0.00143 -0.00380 0.00018
P12 -0.04281 0.03572 0.00980
Sc1 0.00079 0.00365 -0.00128
Cr1 -0.00155 -0.00036 0.00056
Fe1 0.00030 0.00069 -0.00025
Ga1 -0.00007 0.00202 0.00175
Ga2 0.07378 -0.09320 -0.00841

Ga2 moved by -0.00666 0.00000 0.01344; energy -30943.004704
Li1 0.00387 0.00015 -0.00252
Li2 0.00115 -0.00146 0.00490
Li3 -0.00172 -0.00333 0.00259
Li4 -0.00247 -0.00160 0.00127
Li5 0.00047 0.00163 0.00287
Li6 0.00286 0.00142 -0.00250
Li7 0.00007 0.00112 -0.00467
Li8 -0.00436 -0.00013 0.00248
Li9 -0.00019 -0.00084 -0.00331
Li10 -0.00098 -0.00121 0.00319
Li11 0.00099 0.00269 -0.00326
Li12 -0.00224 0.00224 0.00493
Li13 0.00005 0.00014 0.00015
Li14 0.00032 -0.00152 0.00006
Li15 0.00139 -0.00123 -0.00179
Li16 0.00251 -0.00169 -0.00452
Li17 -0.00247 0.00117 0.00189
Li18 -0.00014 0.00157 -0.00246
Al1 -0.02837 0.00128 0.05802
P1 -0.02519 -0.01866 0.01039
P2 -0.00220 -0.00107 -0.00156
P3 0.00787 0.01867 0.02919
P4 0.00145 0.00069 0.00211
P5 0.00362 0.00040 0.00151
P6 0.00793 -0.02035 0.02999
P7 0.00031 0.00024 0.00019
P8 0.00055 -0.00076 -0.00124
P9 -0.00185 0.00047 -0.00161
P10 0.00159 0.00018 0.00040
P11 -0.00360 0.00025 -0.00111
P12 -0.02657 0.01710 0.01090
Sc1 0.00179 0.00223 -0.00058
Cr1 -0.00087 -0.00184 -0.00187
Fe1 -0.00018 0.00076 0.00002
Ga1 0.00120 0.00040 0.00218
Ga2 0.06342 0.00090 -0.13624
```

The force constants are Φ(iα, jβ) = −ΔF(jβ)/Δu(iα), with the forces at rest taken off. In the first cell the force on Li1 changes by -0.04741 eV/Å along its shift, so its spring that way is 0.04741/0.015 = 3.161 eV/Å² from this one sense. The two senses are averaged, and symmetry supplies the other atoms.

An exact Φ is symmetric, and each row sums to zero over the atoms, since moving the whole crystal costs nothing. The raw one is asymmetric by 0.0029 eV/Å² in root mean square and 0.054 at most, and its sums miss zero by up to 0.0012. Both faults were taken out. That repair, weighted by the masses and applied to a mode's eigenvector, measures the mode's noise, which is taken as no less than the root-mean-square asymmetry divided by the mode's mean mass, weighted by the squared displacements. For the lowest mode its size is 0.000158 eV/Å²/amu, which is worth 521.47 × √0.000158 = 6.5 cm⁻¹. A mode whose frequency is under its own noise can't be told from zero.

Each site's own block of Φ gives the springs that hold it when all other atoms stand still, and the frequencies at which it would rattle alone:

| Site | Atoms | Principal springs (eV/Å²) | Lone frequencies (cm⁻¹) |
| --- | --- | --- | --- |
| Li1 | 1 | 2.67 3.05 3.25 | 323 346 357 |
| Li2 | 1 | 2.33 3.25 3.97 | 302 357 394 |
| Li3 | 2 | 2.41 2.86 3.25 | 307 335 357 |
| Li4 | 2 | 1.90 2.67 2.72 | 273 324 326 |
| Li5 | 2 | 2.05 2.81 2.99 | 283 332 343 |
| Li6 | 2 | 2.19 2.36 3.14 | 293 304 351 |
| Li7 | 1 | 2.58 3.16 3.26 | 318 352 357 |
| Li8 | 1 | 2.58 2.97 3.63 | 318 341 377 |
| Li9 | 2 | 2.43 2.67 3.25 | 309 324 357 |
| Li11 | 2 | 2.07 2.70 2.84 | 285 325 334 |
| Li13 | 1 | 2.49 2.93 3.23 | 312 339 356 |
| Li14 | 1 | 2.20 2.94 3.90 | 294 339 391 |
| Al1 | 1 | 9.10 9.33 10.58 | 303 307 327 |
| P1 | 2 | 6.25 8.12 10.21 | 234 267 299 |
| P2 | 2 | 5.38 7.42 11.32 | 217 255 315 |
| P3 | 2 | 6.12 8.22 10.41 | 232 269 302 |
| P4 | 2 | 5.27 7.06 9.30 | 215 249 286 |
| P7 | 2 | 5.30 7.06 9.04 | 216 249 282 |
| P8 | 2 | 5.33 7.36 11.24 | 216 254 314 |
| Sc1 | 1 | 11.57 11.67 14.83 | 265 266 299 |
| Cr1 | 1 | 7.68 8.17 8.20 | 200 207 207 |
| Fe1 | 1 | 7.73 7.76 9.23 | 194 194 212 |
| Ga1 | 1 | 6.72 6.79 10.69 | 162 163 204 |
| Ga2 | 1 | 7.74 7.78 10.04 | 174 174 198 |

### The modes

Dividing Φ by the square roots of the two masses gives the dynamical matrix, whose eigenvalues are the squared frequencies. Three are the crystal's rigid translations, which leaves 105 optical modes. The matrix was first split by the point group's representations, so that each mode has a label however close two frequencies lie. By symmetry the optical modes are 47A + 58B, allowed in both Raman and infrared spectra.

For the highest mode the eigenvalue is 0.7327 eV/Å²/amu, and 521.47 × √0.7327 = 446.4 cm⁻¹. These are transverse frequencies, without the field of a long polar wave. The number of atoms that take part is the inverse of the sum of the squares of their shares of the kinetic energy.

| Mode | cm⁻¹ | THz | Symmetry | Allowed in | Atoms taking part | Kinetic energy and motion |
| --- | --- | --- | --- | --- | --- | --- |
| 1 | 95.0 | 2.85 | B | Raman and infrared | 7.7 | Ga 44%, P 33% |
| 2 | 95.7 | 2.87 | B | Raman and infrared | 9.3 | P 35%, Fe 20%, Cr 18% |
| 3 | 104.3 | 3.13 | B | Raman and infrared | 8.3 | P 33%, Ga 21%, Fe 21% |
| 4 | 105.8 | 3.17 | B | Raman and infrared | 5.1 | Ga 59%, P 30% |
| 5 | 107.1 | 3.21 | A | Raman and infrared | 5.1 | Ga 42%, P 31% |
| 6 | 108.6 | 3.25 | A | Raman and infrared | 5.2 | Ga 43%, P 33% |
| 7 | 130.3 | 3.91 | B | Raman and infrared | 12.7 | P 41%, Cr 17%, Fe 15% |
| 8 | 136.3 | 4.09 | A | Raman and infrared | 10.6 | P 35%, Sc 21%, Cr 16% |
| 9 | 138.0 | 4.14 | B | Raman and infrared | 9.2 | P 48%, Sc 25% |
| 10 | 139.7 | 4.19 | A | Raman and infrared | 8.0 | P 25%, Fe 23%, Cr 17% |
| 11 | 140.6 | 4.22 | B | Raman and infrared | 14.9 | P 68%, Li 21% |
| 12 | 144.6 | 4.33 | B | Raman and infrared | 15.2 | P 46%, Cr 16% |
| 13 | 152.8 | 4.58 | A | Raman and infrared | 10.0 | P 42%, Ga 23%, Al 16% |
| 14 | 154.6 | 4.63 | B | Raman and infrared | 9.3 | P 37%, Ga 26%, Al 19% |
| 15 | 173.9 | 5.21 | B | Raman and infrared | 4.7 | Cr 35%, P 32%, Fe 27% |
| 16 | 179.9 | 5.39 | A | Raman and infrared | 10.2 | P 67% |
| 17 | 181.2 | 5.43 | B | Raman and infrared | 8.1 | P 75% |
| 18 | 183.4 | 5.50 | B | Raman and infrared | 10.2 | P 82% |
| 19 | 186.0 | 5.58 | A | Raman and infrared | 12.0 | P 62%, Li 25% |
| 20 | 193.1 | 5.79 | B | Raman and infrared | 13.5 | P 51%, Ga 22%, Li 22% |
| 21 | 197.9 | 5.93 | B | Raman and infrared | 16.8 | P 40%, Li 28%, Ga 18% |
| 22 | 198.2 | 5.94 | A | Raman and infrared | 13.2 | P 59%, Li 30% |
| 23 | 204.4 | 6.13 | A | Raman and infrared | 17.9 | P 50%, Li 35% |
| 24 | 206.0 | 6.17 | A | Raman and infrared | 16.1 | P 42%, Li 36% |
| 25 | 206.5 | 6.19 | B | Raman and infrared | 11.7 | Li 66%, P 17% |
| 26 | 207.0 | 6.20 | B | Raman and infrared | 16.0 | Li 52%, P 24%, Ga 17% |
| 27 | 207.9 | 6.23 | A | Raman and infrared | 7.6 | P 81%, Li 17% |
| 28 | 213.0 | 6.39 | B | Raman and infrared | 14.5 | P 50%, Li 35% |
| 29 | 214.6 | 6.43 | B | Raman and infrared | 19.2 | Li 38%, P 37% |
| 30 | 218.1 | 6.54 | A | Raman and infrared | 9.7 | P 66%, Li 21% |
| 31 | 221.8 | 6.65 | A | Raman and infrared | 14.6 | Li 81%, P 17% |
| 32 | 224.3 | 6.73 | A | Raman and infrared | 12.2 | P 81%, Li 19% |
| 33 | 224.5 | 6.73 | B | Raman and infrared | 19.7 | Li 42%, P 37% |
| 34 | 227.3 | 6.81 | B | Raman and infrared | 15.5 | Li 38%, P 36%, Sc 15% |
| 35 | 229.7 | 6.88 | B | Raman and infrared | 19.4 | Li 73% |
| 36 | 236.1 | 7.08 | B | Raman and infrared | 17.1 | Li 50%, P 28% |
| 37 | 242.8 | 7.28 | B | Raman and infrared | 19.8 | Li 82% |
| 38 | 243.0 | 7.29 | A | Raman and infrared | 24.5 | P 58%, Li 28% |
| 39 | 247.1 | 7.41 | B | Raman and infrared | 23.6 | Li 61%, P 33% |
| 40 | 247.9 | 7.43 | A | Raman and infrared | 17.1 | P 54%, Li 41% |
| 41 | 253.4 | 7.60 | A | Raman and infrared | 16.7 | Li 58%, P 36% |
| 42 | 254.3 | 7.62 | B | Raman and infrared | 16.0 | Li 45%, P 38% |
| 43 | 257.2 | 7.71 | A | Raman and infrared | 14.6 | Li 56%, P 43% |
| 44 | 264.7 | 7.93 | B | Raman and infrared | 21.0 | Li 59%, P 33% |
| 45 | 265.0 | 7.95 | A | Raman and infrared | 23.8 | Li 57%, P 35% |
| 46 | 270.9 | 8.12 | B | Raman and infrared | 20.2 | Li 51%, P 34% |
| 47 | 276.0 | 8.27 | A | Raman and infrared | 7.1 | P 82%, Li 18% |
| 48 | 276.4 | 8.29 | B | Raman and infrared | 17.8 | Li 77%, P 16% |
| 49 | 279.3 | 8.37 | A | Raman and infrared | 18.9 | P 64%, Li 35% |
| 50 | 284.7 | 8.53 | B | Raman and infrared | 18.3 | Li 64%, P 30% |
| 51 | 285.7 | 8.57 | B | Raman and infrared | 19.1 | Li 67%, P 21% |
| 52 | 287.6 | 8.62 | A | Raman and infrared | 14.3 | P 72%, Li 28% |
| 53 | 291.1 | 8.73 | B | Raman and infrared | 19.5 | Li 65%, P 29% |
| 54 | 293.9 | 8.81 | A | Raman and infrared | 16.3 | Li 50%, P 46% |
| 55 | 295.6 | 8.86 | B | Raman and infrared | 23.2 | Li 60%, P 32% |
| 56 | 299.6 | 8.98 | B | Raman and infrared | 22.6 | Li 64%, P 28% |
| 57 | 299.6 | 8.98 | A | Raman and infrared | 16.9 | P 63%, Li 35% |
| 58 | 305.7 | 9.16 | B | Raman and infrared | 16.9 | Li 69%, P 22% |
| 59 | 309.7 | 9.29 | B | Raman and infrared | 24.2 | Li 57%, P 36% |
| 60 | 310.3 | 9.30 | A | Raman and infrared | 18.7 | Li 54%, P 43% |
| 61 | 314.5 | 9.43 | B | Raman and infrared | 22.0 | Li 58%, P 33% |
| 62 | 317.5 | 9.52 | A | Raman and infrared | 15.4 | Li 48%, P 39% |
| 63 | 321.3 | 9.63 | A | Raman and infrared | 14.8 | Li 66%, P 28% |
| 64 | 323.4 | 9.69 | A | Raman and infrared | 19.7 | P 59%, Li 39% |
| 65 | 325.9 | 9.77 | B | Raman and infrared | 19.5 | Li 47%, P 35% |
| 66 | 327.7 | 9.82 | A | Raman and infrared | 17.0 | Li 77%, P 22% |
| 67 | 328.0 | 9.83 | B | Raman and infrared | 22.1 | Li 49%, P 37% |
| 68 | 333.1 | 9.99 | B | Raman and infrared | 24.3 | Li 61%, P 31% |
| 69 | 335.0 | 10.04 | A | Raman and infrared | 16.6 | Li 74%, P 23% |
| 70 | 337.0 | 10.10 | B | Raman and infrared | 21.5 | Li 73%, P 24% |
| 71 | 337.9 | 10.13 | A | Raman and infrared | 15.5 | Li 74%, P 25% |
| 72 | 339.9 | 10.19 | B | Raman and infrared | 21.1 | Li 68%, P 22% |
| 73 | 346.7 | 10.39 | A | Raman and infrared | 15.1 | Li 84% |
| 74 | 347.3 | 10.41 | A | Raman and infrared | 21.6 | Li 70%, P 21% |
| 75 | 349.0 | 10.46 | B | Raman and infrared | 16.8 | Li 88% |
| 76 | 351.0 | 10.52 | A | Raman and infrared | 17.6 | Li 59%, P 26% |
| 77 | 357.6 | 10.72 | A | Raman and infrared | 11.4 | Li 66%, P 23% |
| 78 | 357.7 | 10.72 | B | Raman and infrared | 21.7 | Li 66%, P 21% |
| 79 | 359.2 | 10.77 | A | Raman and infrared | 13.0 | Li 79%, P 18% |
| 80 | 362.0 | 10.85 | B | Raman and infrared | 17.0 | Li 72%, P 20% |
| 81 | 364.4 | 10.92 | A | Raman and infrared | 4.7 | Li 82%, P 15% |
| 82 | 364.8 | 10.94 | B | Raman and infrared | 14.5 | Li 60%, P 24% |
| 83 | 370.3 | 11.10 | A | Raman and infrared | 9.9 | Li 78%, P 18% |
| 84 | 372.5 | 11.17 | B | Raman and infrared | 16.1 | Li 61%, P 23% |
| 85 | 374.2 | 11.22 | B | Raman and infrared | 15.9 | Li 76%, P 16% |
| 86 | 377.4 | 11.32 | B | Raman and infrared | 11.6 | Li 83% |
| 87 | 378.1 | 11.33 | A | Raman and infrared | 17.1 | Li 77%, P 19% |
| 88 | 379.6 | 11.38 | A | Raman and infrared | 10.5 | Li 87% |
| 89 | 380.6 | 11.41 | B | Raman and infrared | 12.3 | Li 77%, P 16% |
| 90 | 385.0 | 11.54 | A | Raman and infrared | 14.0 | Li 79%, P 17% |
| 91 | 389.6 | 11.68 | B | Raman and infrared | 10.5 | Li 76% |
| 92 | 391.8 | 11.74 | A | Raman and infrared | 6.4 | Li 83% |
| 93 | 392.9 | 11.78 | B | Raman and infrared | 17.5 | Li 80% |
| 94 | 397.8 | 11.92 | A | Raman and infrared | 13.2 | Li 91% |
| 95 | 398.3 | 11.94 | B | Raman and infrared | 18.6 | Li 64%, P 23% |
| 96 | 401.8 | 12.04 | B | Raman and infrared | 20.8 | Li 73% |
| 97 | 405.8 | 12.17 | B | Raman and infrared | 14.0 | Li 80% |
| 98 | 408.9 | 12.26 | B | Raman and infrared | 10.7 | Li 89% |
| 99 | 410.8 | 12.32 | B | Raman and infrared | 14.3 | Li 59%, P 22% |
| 100 | 412.8 | 12.37 | A | Raman and infrared | 23.0 | Li 74%, P 19% |
| 101 | 423.0 | 12.68 | B | Raman and infrared | 11.0 | Li 58%, Al 24% |
| 102 | 424.7 | 12.73 | A | Raman and infrared | 14.3 | Li 69% |
| 103 | 435.8 | 13.06 | A | Raman and infrared | 14.9 | Li 76%, P 15% |
| 104 | 441.3 | 13.23 | B | Raman and infrared | 14.7 | Li 70% |
| 105 | 446.4 | 13.38 | A | Raman and infrared | 15.2 | Li 74%, P 16% |

The eigenvectors of the lowest and highest modes follow, weighted by mass and of unit length, with one partner of any degenerate set:

| Atom | 95 cm⁻¹ (B) | 96 cm⁻¹ (B) | 104 cm⁻¹ (B) | 441 cm⁻¹ (B) | 446 cm⁻¹ (A) |
| --- | --- | --- | --- | --- | --- |
| Li1 | 0.045 0.000 -0.008 | -0.028 0.000 0.067 | -0.020 0.000 -0.014 | 0.309 0.000 0.063 | 0.000 -0.222 0.000 |
| Li2 | -0.009 0.000 -0.041 | -0.036 0.000 0.064 | -0.015 0.000 -0.014 | 0.247 0.000 0.278 | 0.000 -0.415 0.000 |
| Li3 | 0.035 0.040 -0.034 | -0.007 0.000 0.030 | -0.011 -0.055 -0.013 | -0.162 -0.021 -0.087 | 0.072 0.197 0.052 |
| Li4 | -0.005 0.005 0.009 | 0.024 -0.038 -0.054 | 0.044 0.003 0.011 | -0.150 -0.004 -0.054 | 0.028 -0.103 0.081 |
| Li5 | -0.019 -0.004 0.034 | 0.001 -0.013 0.031 | -0.033 -0.052 -0.016 | -0.120 -0.025 -0.063 | 0.116 -0.058 0.043 |
| Li6 | -0.014 0.032 0.034 | -0.013 0.024 0.022 | -0.040 -0.044 0.001 | -0.188 -0.030 -0.089 | 0.118 -0.056 0.071 |
| Li7 | 0.012 0.000 -0.064 | 0.038 0.000 -0.029 | 0.019 0.000 -0.006 | 0.197 0.000 0.181 | 0.000 -0.099 0.000 |
| Li8 | 0.047 0.000 -0.049 | -0.006 0.000 -0.044 | 0.020 0.000 -0.015 | 0.214 0.000 0.014 | 0.000 -0.185 0.000 |
| Li9 | -0.015 0.012 0.011 | 0.008 0.018 -0.049 | 0.029 0.020 0.022 | -0.149 -0.003 -0.084 | 0.122 -0.136 -0.032 |
| Li10 | -0.019 0.004 0.034 | 0.001 0.013 0.031 | -0.033 0.052 -0.016 | -0.120 0.025 -0.063 | -0.116 -0.058 -0.043 |
| Li11 | 0.033 0.019 -0.042 | -0.014 -0.017 0.017 | -0.023 0.062 0.000 | -0.092 0.007 -0.044 | -0.047 0.173 -0.021 |
| Li12 | 0.035 -0.040 -0.034 | -0.007 0.000 0.030 | -0.011 0.055 -0.013 | -0.162 0.021 -0.087 | -0.072 0.197 -0.052 |
| Li13 | -0.048 0.000 0.060 | -0.013 0.000 -0.054 | -0.001 0.000 0.011 | 0.101 0.000 0.024 | 0.000 0.207 0.000 |
| Li14 | -0.018 0.000 0.070 | 0.041 0.000 -0.027 | 0.013 0.000 0.017 | 0.046 0.000 0.043 | 0.000 0.291 0.000 |
| Li15 | -0.014 -0.032 0.034 | -0.013 -0.024 0.022 | -0.040 0.044 0.001 | -0.188 0.030 -0.089 | -0.118 -0.056 -0.071 |
| Li16 | 0.033 -0.019 -0.042 | -0.014 0.017 0.017 | -0.023 -0.062 0.000 | -0.092 -0.007 -0.044 | 0.047 0.173 0.021 |
| Li17 | -0.005 -0.005 0.009 | 0.024 0.038 -0.054 | 0.044 -0.003 0.011 | -0.150 0.004 -0.054 | -0.028 -0.103 -0.081 |
| Li18 | -0.015 -0.012 0.011 | 0.008 -0.018 -0.049 | 0.029 -0.020 0.022 | -0.149 0.003 -0.084 | -0.122 -0.136 0.032 |
| Al1 | 0.145 0.000 -0.233 | -0.052 0.000 0.099 | -0.047 0.000 -0.023 | 0.283 0.000 0.230 | 0.000 0.308 0.000 |
| P1 | 0.142 0.007 -0.184 | -0.042 -0.011 0.082 | -0.081 0.055 -0.043 | -0.129 -0.042 -0.121 | -0.011 -0.048 -0.043 |
| P2 | -0.077 0.013 0.146 | -0.034 0.012 0.141 | -0.149 -0.016 -0.043 | -0.084 0.057 -0.013 | -0.098 0.142 0.000 |
| P3 | 0.117 0.011 -0.178 | -0.043 0.014 0.081 | -0.017 -0.094 -0.034 | -0.098 -0.003 -0.029 | -0.084 -0.112 -0.013 |
| P4 | -0.034 0.028 0.001 | 0.078 -0.004 -0.220 | 0.181 -0.092 0.047 | 0.010 0.026 0.004 | -0.043 0.070 -0.016 |
| P5 | -0.034 -0.028 0.001 | 0.078 0.004 -0.220 | 0.181 0.092 0.047 | 0.010 -0.026 0.004 | 0.043 0.070 0.016 |
| P6 | 0.117 -0.011 -0.178 | -0.043 -0.014 0.081 | -0.017 0.094 -0.034 | -0.098 0.003 -0.029 | 0.084 -0.112 0.013 |
| P7 | -0.048 -0.012 0.023 | 0.084 -0.028 -0.230 | 0.183 0.114 0.064 | 0.043 -0.009 0.016 | 0.012 -0.045 -0.003 |
| P8 | -0.093 -0.030 0.159 | -0.029 -0.009 0.134 | -0.121 0.103 0.012 | 0.004 -0.014 -0.001 | 0.052 -0.089 0.063 |
| P9 | -0.093 0.030 0.159 | -0.029 0.009 0.134 | -0.121 -0.103 0.012 | 0.004 0.014 -0.001 | -0.052 -0.089 -0.063 |
| P10 | -0.048 0.012 0.023 | 0.084 0.028 -0.230 | 0.183 -0.114 0.064 | 0.043 0.009 0.016 | -0.012 -0.045 0.003 |
| P11 | -0.077 -0.013 0.146 | -0.034 -0.012 0.141 | -0.149 0.016 -0.043 | -0.084 -0.057 -0.013 | 0.098 0.142 0.000 |
| P12 | 0.142 -0.007 -0.184 | -0.042 0.011 0.082 | -0.081 -0.055 -0.043 | -0.129 0.042 -0.121 | 0.011 -0.048 0.043 |
| Sc1 | -0.124 0.000 0.270 | -0.081 0.000 0.221 | -0.166 0.000 -0.018 | 0.175 0.000 0.005 | 0.000 -0.015 0.000 |
| Cr1 | -0.103 0.000 0.005 | 0.140 0.000 -0.403 | 0.398 0.000 0.117 | 0.011 0.000 0.028 | 0.000 -0.021 0.000 |
| Fe1 | -0.078 0.000 0.026 | 0.141 0.000 -0.430 | 0.432 0.000 0.161 | 0.024 0.000 -0.001 | 0.000 -0.021 0.000 |
| Ga1 | -0.191 0.000 0.354 | -0.079 0.000 0.319 | -0.415 0.000 -0.082 | 0.048 0.000 0.062 | 0.000 -0.016 0.000 |
| Ga2 | 0.330 0.000 -0.409 | -0.090 0.000 0.200 | -0.132 0.000 -0.134 | 0.135 0.000 0.035 | 0.000 0.105 0.000 |

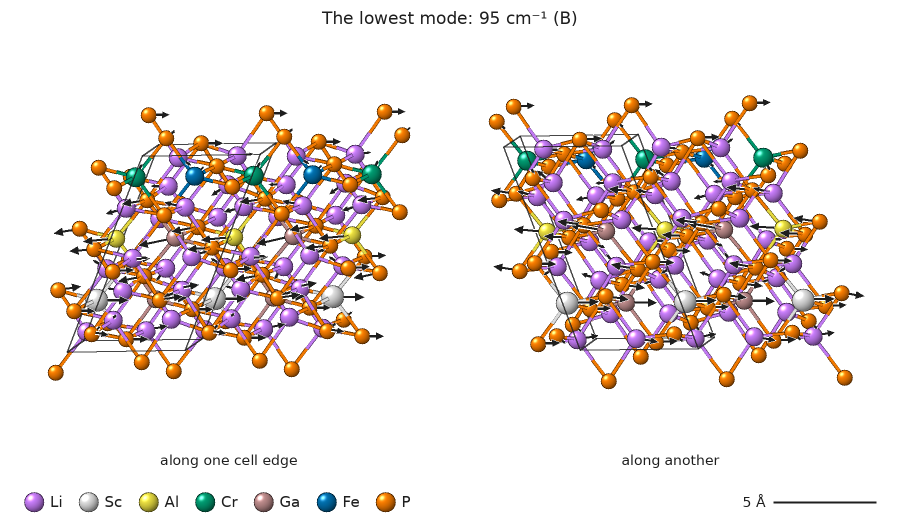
The lowest mode of polymorph F1 of Li18ScAlCrGa2FeP12, at 95 cm⁻¹ (B). Its kinetic energy and motion: Ga 44%, P 33%. The arrows give the atoms' displacements, much enlarged and seen along two edges of the cell. Those under 15% of the largest are left out.

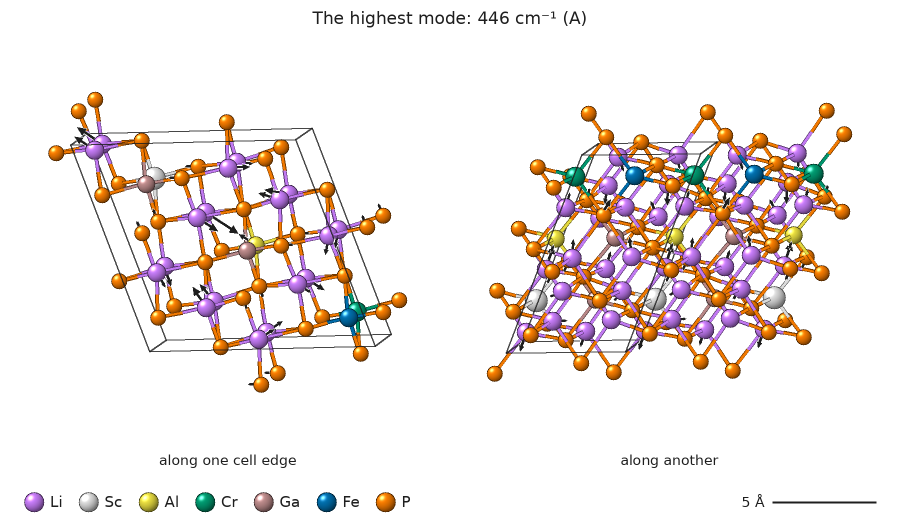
The highest mode of polymorph F1 of Li18ScAlCrGa2FeP12, at 446 cm⁻¹ (A). Its kinetic energy and motion: Li 74%, P 16%. The arrows give the atoms' displacements, much enlarged and seen along two edges of the cell. Those under 15% of the largest are left out.

### Convergence and error bars

To test the settings, a mode was frozen in, by 0.03 Å for the atom that moves most, in both senses. The table has its normal coordinate Q in Å √amu, and the returned forces projected on it, in eV/(Å √amu). The frequency is 521.47 times the root of (F₋ − F₊)/2Q.

| Mode | k-mesh | Cutoff (eV) | Q | F₊ | F₋ | cm⁻¹ |
| --- | --- | --- | --- | --- | --- | --- |
| 337 cm⁻¹ (B) | 6×3×3 | 500 | 0.26081 | -0.108958 | 0.108958 | 337.05 |
| 337 cm⁻¹ (B) | 10×6×6 | 500 | 0.26081 | -0.108959 | 0.108959 | 337.05 |
| 337 cm⁻¹ (B) | 6×3×3 | 650 | 0.26081 | -0.108950 | 0.108950 | 337.04 |
| 446 cm⁻¹ (A) | 6×3×3 | 500 | 0.19054 | -0.139232 | 0.139905 | 446.31 |
| 446 cm⁻¹ (A) | 10×6×6 | 500 | 0.19054 | -0.139320 | 0.139840 | 446.33 |
| 446 cm⁻¹ (A) | 6×3×3 | 650 | 0.19054 | -0.139286 | 0.139861 | 446.32 |

So the mode at 337 cm⁻¹ (B) moves by 0.00 for the finer mesh, 0.01 for the higher cutoff, 0.03 for freezing the mode in place of single atoms and 0.26 for the noise in the force constants, which add in quadrature to ±0.3 cm⁻¹.

So the mode at 446 cm⁻¹ (A) moves by 0.02 for the finer mesh, 0.01 for the higher cutoff, 0.06 for freezing the mode in place of single atoms and 0.16 for the noise in the force constants, which add in quadrature to ±0.2 cm⁻¹.

The error bars are numerical, and rounded up. They leave out the functional's own error, which is usually the larger, and all effects of temperature.

### Against the learned potential

The search for structures calculated the same modes in its learned interatomic potential, which is neither PET-MAD nor PET-OMat, and returned the frequencies in the last column.

| Place | DFT (cm⁻¹) | Potential (cm⁻¹) |
| --- | --- | --- |
| 1 | 95 | 97 |
| 2 | 96 | 97 |
| 3 | 104 | 108 |
| 4 | 106 | 110 |
| 5 | 107 | 111 |
| 6 | 109 | 112 |
| 7 | 130 | 137 |
| 8 | 136 | 138 |
| 9 | 138 | 139 |
| 10 | 140 | 145 |
| 11 | 141 | 153 |
| 12 | 145 | 155 |
| 13 | 153 | 162 |
| 14 | 155 | 164 |
| 15 | 174 | 185 |
| 16 | 180 | 188 |
| 17 | 181 | 195 |
| 18 | 183 | 199 |
| 19 | 186 | 200 |
| 20 | 193 | 201 |
| 21 | 198 | 204 |
| 22 | 198 | 204 |
| 23 | 204 | 211 |
| 24 | 206 | 212 |
| 25 | 207 | 214 |
| 26 | 207 | 214 |
| 27 | 208 | 214 |
| 28 | 213 | 216 |
| 29 | 215 | 219 |
| 30 | 218 | 223 |
| 31 | 222 | 226 |
| 32 | 224 | 227 |
| 33 | 225 | 230 |
| 34 | 227 | 234 |
| 35 | 230 | 238 |
| 36 | 236 | 248 |
| 37 | 243 | 250 |
| 38 | 243 | 251 |
| 39 | 247 | 253 |
| 40 | 248 | 254 |
| 41 | 253 | 259 |
| 42 | 254 | 264 |
| 43 | 257 | 267 |
| 44 | 265 | 270 |
| 45 | 265 | 274 |
| 46 | 271 | 280 |
| 47 | 276 | 283 |
| 48 | 276 | 285 |
| 49 | 279 | 293 |
| 50 | 285 | 296 |
| 51 | 286 | 296 |
| 52 | 288 | 299 |
| 53 | 291 | 302 |
| 54 | 294 | 304 |
| 55 | 296 | 305 |
| 56 | 300 | 307 |
| 57 | 300 | 308 |
| 58 | 306 | 313 |
| 59 | 310 | 319 |
| 60 | 310 | 320 |
| 61 | 314 | 322 |
| 62 | 318 | 326 |
| 63 | 321 | 329 |
| 64 | 323 | 333 |
| 65 | 326 | 336 |
| 66 | 328 | 336 |
| 67 | 328 | 338 |
| 68 | 333 | 339 |
| 69 | 335 | 342 |
| 70 | 337 | 344 |
| 71 | 338 | 348 |
| 72 | 340 | 349 |
| 73 | 347 | 354 |
| 74 | 347 | 356 |
| 75 | 349 | 358 |
| 76 | 351 | 359 |
| 77 | 358 | 364 |
| 78 | 358 | 365 |
| 79 | 359 | 368 |
| 80 | 362 | 372 |
| 81 | 364 | 373 |
| 82 | 365 | 373 |
| 83 | 370 | 378 |
| 84 | 372 | 382 |
| 85 | 374 | 385 |
| 86 | 377 | 387 |
| 87 | 378 | 388 |
| 88 | 380 | 389 |
| 89 | 381 | 392 |
| 90 | 385 | 400 |
| 91 | 390 | 404 |
| 92 | 392 | 408 |
| 93 | 393 | 409 |
| 94 | 398 | 411 |
| 95 | 398 | 413 |
| 96 | 402 | 415 |
| 97 | 406 | 417 |
| 98 | 409 | 420 |
| 99 | 411 | 424 |
| 100 | 413 | 426 |
| 101 | 423 | 435 |
| 102 | 425 | 438 |
| 103 | 436 | 452 |
| 104 | 441 | 452 |
| 105 | 446 | 462 |

Paired in order of frequency, the learned potential's 105 optical modes differ from DFT's by 9 cm⁻¹ in root mean square, and by 16 at most. Above 100 cm⁻¹ the potential is 3.0% higher at the median. Its lowest is 97 cm⁻¹ and its highest 462. Each method is on its own relaxed cell.

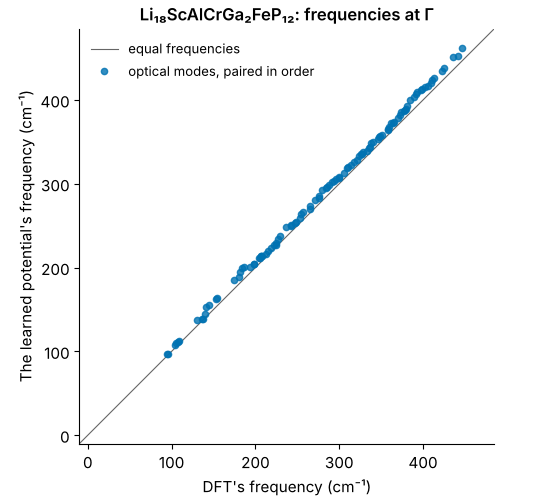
The optical frequencies at Γ of polymorph F1 of Li18ScAlCrGa2FeP12, in the learned potential against DFT, paired in order of frequency and not by symmetry. An imaginary frequency is drawn as negative.

```
Our DFT code, r²SCAN+rVV10+U with spin, the search for a lower electronic state: 36 atoms (C2 at rest), 3×2×2 k-points, 500 eV, 49 s on one NVIDIA GB200 GPU
Our DFT code, r²SCAN+rVV10+U with spin, a relaxation of the cell and the atoms: 36 atoms (C2 at rest), 6×3×3 k-points, 500 eV, 50 s on one NVIDIA GB200 GPU
Our DFT code, r²SCAN+rVV10+U with spin, the forces and stress at rest: 36 atoms (C2 at rest), 6×3×3 k-points, 500 eV, 10 s on one NVIDIA GB200 GPU
Our DFT code, r²SCAN+rVV10+U with spin, the forces of a displaced cell: 36 atoms (C2 at rest), 6×3×3 k-points, 500 eV, 12 s (median of 108 runs) on one NVIDIA GB200 GPU
Our DFT code, r²SCAN+rVV10+U with spin, the forces of a frozen mode: 36 atoms (C2 at rest), 6×3×3 k-points, 500 eV, 12 s (median of 4 runs) on one NVIDIA GB200 GPU
Our DFT code, r²SCAN+rVV10+U with spin, the forces of a frozen mode: 36 atoms (C2 at rest), 10×6×6 k-points, 500 eV, 46 s (median of 4 runs) on one NVIDIA GB200 GPU
Our DFT code, r²SCAN+rVV10+U with spin, the forces of a frozen mode: 36 atoms (C2 at rest), 6×3×3 k-points, 650 eV, 16 s (median of 4 runs) on one NVIDIA GB200 GPU
```

### Limits

Only Γ was calculated, so these modes say nothing of distortions that enlarge the cell. They are harmonic, at 0 K.

## The vibrations under pressure: polymorph F1 of Li18ScAlCrGa2FeP12

The state of this polymorph that was run is F1-1.

The modes are from r²SCAN+rVV10 with a Hubbard U of 3.83 eV on Cr and 4.67 eV on Fe, in our DFT code. The log of the vibrations tells of the spins and the U.

Pressure shortens bonds and usually raises their frequencies, and a mode that falls instead may point to a coming distortion. The elastic constants and the atoms' shifts under strain, from strained cells, gave the cell and the atoms for a small pressure of each sign. Each of those cells then had its force constants calculated as the relaxed one had, by displacements of 0.015 Å in r²SCAN+rVV10 with a Hubbard U of 3.83 eV on Cr and 4.67 eV on Fe, in our DFT code.

### The squeezed cell

Its vectors, as rows in Å, are:

```
-2.5947   0.0000   5.2386
 6.5070  -8.7877  -0.0334
 6.5070   8.7877  -0.0334
```

It returned this stress in GPa, positive in tension:

```
-0.5706   0.0000   0.0002
 0.0000  -0.5680   0.0000
 0.0002   0.0000  -0.5652
```

So its pressure is +0.5664 GPa from the relaxed cell's 0.0016, at a volume -1.20% from it. The largest force left on an atom is 2.3 meV/Å. Its displaced cells returned these forces in eV/Å, with the shifts in Å:

```
at rest
Li1 0.00000 0.00021 0.00000
Li2 0.00000 -0.00156 0.00000
Li3 0.00072 -0.00071 -0.00107
Li4 0.00042 -0.00019 -0.00006
Li5 0.00033 0.00005 -0.00048
Li6 0.00042 0.00008 -0.00052
Li7 0.00000 0.00108 0.00000
Li8 0.00000 -0.00009 0.00000
Li9 0.00029 0.00057 -0.00014
Li10 -0.00033 0.00005 0.00048
Li11 -0.00123 0.00062 0.00054
Li12 -0.00072 -0.00071 0.00107
Li13 0.00000 0.00005 0.00000
Li14 0.00000 -0.00147 0.00000
Li15 -0.00042 0.00008 0.00052
Li16 0.00123 0.00062 -0.00054
Li17 -0.00042 -0.00019 0.00006
Li18 -0.00029 0.00057 0.00014
Al1 0.00000 0.00131 0.00000
P1 -0.00038 -0.00196 -0.00038
P2 0.00049 0.00008 -0.00045
P3 0.00062 0.00031 0.00050
P4 -0.00103 0.00014 0.00048
P5 0.00103 0.00014 -0.00048
P6 -0.00062 0.00031 -0.00050
P7 -0.00020 0.00073 -0.00010
P8 0.00161 -0.00070 0.00017
P9 -0.00161 -0.00070 -0.00017
P10 0.00020 0.00073 0.00010
P11 -0.00049 0.00008 0.00045
P12 0.00038 -0.00196 0.00038
Sc1 0.00000 0.00226 0.00000
Cr1 0.00000 -0.00182 0.00000
Fe1 0.00000 0.00083 0.00000
Ga1 0.00000 0.00038 0.00000
Ga2 0.00000 0.00081 0.00000

Li1 moved by 0.00893 -0.01205 -0.00005
Li1 -0.02732 0.04104 -0.00111
Li2 0.00042 0.00135 -0.00429
Li3 0.00052 -0.00134 -0.00145
Li4 0.00141 0.00140 -0.00078
Li5 -0.00022 -0.00032 -0.00068
Li6 0.00004 -0.00026 -0.00065
Li7 -0.00012 0.00086 -0.00007
Li8 -0.00013 -0.00037 -0.00003
Li9 0.00464 0.00241 0.00290
Li10 0.00072 -0.00078 0.00094
Li11 -0.00010 -0.00024 0.00149
Li12 0.00033 -0.00111 0.00142
Li13 0.00001 -0.00026 0.00000
Li14 -0.00002 -0.00178 0.00001
Li15 0.00057 -0.00043 0.00082
Li16 0.00068 0.00008 -0.00060
Li17 -0.00014 0.00120 0.00083
Li18 0.00421 0.00230 0.00236
Al1 -0.00195 -0.00199 -0.00359
P1 0.01348 -0.01133 -0.00379
P2 0.00085 -0.00557 -0.00467
P3 0.00212 0.00198 0.00159
P4 -0.00096 -0.00014 0.00064
P5 0.00017 0.00004 -0.00104
P6 -0.00105 0.00237 -0.00037
P7 -0.00114 0.00050 -0.00048
P8 0.00058 0.00113 -0.00039
P9 -0.00062 0.00075 0.00071
P10 0.00032 0.00065 0.00004
P11 0.00484 -0.00736 0.00828
P12 0.00352 -0.00429 0.00217
Sc1 -0.00105 -0.00027 -0.00002
Cr1 0.00036 -0.00181 0.00011
Fe1 -0.00001 0.00080 0.00002
Ga1 -0.00113 -0.00846 -0.00100
Ga2 -0.00382 -0.01077 0.00069

Li1 moved by -0.00893 0.01205 0.00005
Li1 0.02629 -0.04016 0.00202
Li2 -0.00041 -0.00447 0.00431
Li3 0.00092 -0.00009 -0.00069
Li4 -0.00056 -0.00178 0.00067
Li5 0.00088 0.00042 -0.00029
Li6 0.00079 0.00043 -0.00039
Li7 0.00012 0.00129 0.00008
Li8 0.00013 0.00018 0.00003
Li9 -0.00401 -0.00124 -0.00315
Li10 -0.00138 0.00088 0.00002
Li11 -0.00236 0.00146 -0.00042
Li12 -0.00178 -0.00032 0.00072
Li13 -0.00001 0.00035 0.00000
Li14 0.00002 -0.00118 -0.00001
Li15 -0.00141 0.00060 0.00023
Li16 0.00179 0.00114 -0.00047
Li17 -0.00070 -0.00158 -0.00071
Li18 -0.00483 -0.00120 -0.00213
Al1 0.00197 0.00457 0.00359
P1 -0.01331 0.00666 0.00263
P2 0.00017 0.00572 0.00378
P3 -0.00086 -0.00136 -0.00057
P4 -0.00110 0.00042 0.00032
P5 0.00189 0.00023 0.00009
P6 -0.00020 -0.00175 -0.00065
P7 0.00072 0.00096 0.00029
P8 0.00264 -0.00253 0.00072
P9 -0.00261 -0.00216 -0.00103
P10 0.00009 0.00082 0.00015
P11 -0.00592 0.00783 -0.00783
P12 -0.00261 0.00045 -0.00146
Sc1 0.00105 0.00479 0.00003
Cr1 -0.00035 -0.00183 -0.00013
Fe1 0.00001 0.00086 -0.00002
Ga1 0.00119 0.00946 0.00100
Ga2 0.00377 0.01211 -0.00070

Li1 moved by -0.00666 0.00000 0.01344
Li1 0.01743 0.00024 -0.03771
Li2 -0.00667 -0.00157 0.01360
Li3 0.00030 -0.00049 -0.00053
Li4 -0.00011 -0.00067 0.00087
Li5 0.00080 0.00011 -0.00081
Li6 0.00033 -0.00015 -0.00007
Li7 0.00007 0.00108 0.00009
Li8 0.00015 -0.00009 0.00003
Li9 0.00073 0.00050 -0.00195
Li10 0.00013 -0.00001 0.00016
Li11 -0.00128 0.00068 -0.00018
Li12 -0.00113 -0.00093 0.00160
Li13 -0.00016 0.00005 0.00001
Li14 -0.00010 -0.00147 -0.00012
Li15 -0.00050 0.00031 0.00097
Li16 0.00118 0.00055 -0.00125
Li17 -0.00095 0.00029 0.00098
Li18 0.00019 0.00063 -0.00166
Al1 0.00070 0.00130 0.00444
P1 -0.00815 0.00225 0.00361
P2 0.00360 0.00470 0.00890
P3 -0.00051 -0.00023 0.00000
P4 -0.00110 0.00043 0.00055
P5 0.00096 -0.00015 -0.00042
P6 -0.00175 0.00084 -0.00102
P7 -0.00024 0.00097 -0.00008
P8 0.00252 -0.00110 0.00045
P9 -0.00070 -0.00030 0.00014
P10 0.00017 0.00049 0.00012
P11 0.00250 -0.00428 0.00954
P12 -0.00769 -0.00644 0.00448
Sc1 -0.00410 0.00225 0.00167
Cr1 -0.00003 -0.00182 0.00022
Fe1 0.00002 0.00083 -0.00001
Ga1 -0.00038 0.00035 -0.00400
Ga2 0.00378 0.00085 -0.00261

Li2 moved by 0.00893 -0.01205 -0.00005
Li1 0.00041 0.00313 -0.00428
Li2 -0.02313 0.04778 -0.00389
Li3 0.00009 -0.00119 -0.00111
Li4 0.00442 0.00167 0.00200
Li5 0.00004 -0.00043 -0.00080
Li6 0.00008 -0.00024 -0.00062
Li7 -0.00003 0.00086 -0.00004
Li8 -0.00013 -0.00034 -0.00007
Li9 0.00057 0.00180 0.00057
Li10 0.00070 -0.00049 0.00096
Li11 -0.00017 -0.00004 0.00081
Li12 0.00025 -0.00136 0.00147
Li13 -0.00007 -0.00022 0.00001
Li14 -0.00013 -0.00174 -0.00005
Li15 0.00043 -0.00047 0.00137
Li16 0.00087 -0.00007 -0.00075
Li17 0.00370 0.00152 0.00305
Li18 0.00043 0.00220 -0.00048
Al1 -0.00180 -0.01240 -0.00085
P1 0.00519 -0.01040 0.00883
P2 0.00557 -0.00274 0.00040
P3 0.00172 0.00154 0.00068
P4 -0.00071 -0.00003 0.00046
P5 0.00010 -0.00010 -0.00106
P6 -0.00112 0.00254 -0.00140
P7 -0.00117 0.00063 -0.00050
P8 0.00103 0.00082 0.00024
P9 -0.00025 0.00074 0.00093
P10 0.00044 0.00053 0.00041
P11 0.00747 -0.00548 -0.00048
P12 0.00318 -0.00740 -0.00303
Sc1 -0.00406 -0.01456 0.00099
Cr1 0.00031 -0.00167 0.00028
Fe1 -0.00006 0.00087 -0.00003
Ga1 -0.00169 -0.00249 -0.00350
Ga2 -0.00247 -0.00278 -0.00051

Li2 moved by -0.00893 0.01205 0.00005
Li1 -0.00042 -0.00270 0.00425
Li2 0.02398 -0.05117 0.00311
Li3 0.00135 -0.00023 -0.00103
Li4 -0.00356 -0.00201 -0.00208
Li5 0.00063 0.00053 -0.00017
Li6 0.00076 0.00040 -0.00042
Li7 0.00003 0.00129 0.00004
Li8 0.00013 0.00015 0.00007
Li9 0.00002 -0.00066 -0.00085
Li10 -0.00135 0.00059 0.00000
Li11 -0.00229 0.00126 0.00025
Li12 -0.00169 -0.00007 0.00067
Li13 0.00007 0.00032 -0.00001
Li14 0.00013 -0.00122 0.00005
Li15 -0.00127 0.00064 -0.00033
Li16 0.00160 0.00130 -0.00032
Li17 -0.00460 -0.00194 -0.00296
Li18 -0.00101 -0.00107 0.00075
Al1 0.00171 0.01465 0.00086
P1 -0.00590 0.00620 -0.00916
P2 -0.00468 0.00285 -0.00128
P3 -0.00046 -0.00092 0.00032
P4 -0.00132 0.00030 0.00050
P5 0.00194 0.00038 0.00010
P6 -0.00014 -0.00192 0.00040
P7 0.00075 0.00084 0.00031
P8 0.00219 -0.00222 0.00011
P9 -0.00297 -0.00215 -0.00127
P10 -0.00001 0.00094 -0.00022
P11 -0.00920 0.00627 0.00169
P12 -0.00244 0.00348 0.00379
Sc1 0.00413 0.01944 -0.00098
Cr1 -0.00032 -0.00197 -0.00026
Fe1 0.00007 0.00078 0.00003
Ga1 0.00168 0.00328 0.00351
Ga2 0.00248 0.00436 0.00050

Li2 moved by -0.00666 0.00000 0.01344
Li1 -0.00672 0.00021 0.01358
Li2 0.01209 -0.00144 -0.03920
Li3 0.00137 -0.00073 -0.00153
Li4 0.00124 -0.00007 -0.00162
Li5 0.00007 0.00012 -0.00015
Li6 0.00031 0.00008 -0.00115
Li7 -0.00011 0.00108 -0.00008
Li8 -0.00009 -0.00009 -0.00001
Li9 -0.00002 0.00119 0.00083
Li10 -0.00059 -0.00002 0.00082
Li11 -0.00134 0.00068 0.00106
Li12 -0.00007 -0.00069 0.00061
Li13 0.00012 0.00005 -0.00001
Li14 0.00005 -0.00147 0.00006
Li15 -0.00053 0.00009 -0.00011
Li16 0.00113 0.00055 -0.00001
Li17 0.00045 -0.00031 -0.00148
Li18 -0.00061 -0.00005 0.00110
Al1 -0.00009 0.00135 -0.00467
P1 0.00159 -0.00794 0.00994
P2 -0.00497 -0.00182 0.00338
P3 0.00163 0.00089 0.00131
P4 -0.00097 -0.00016 0.00051
P5 0.00108 0.00044 -0.00046
P6 0.00037 -0.00028 0.00033
P7 -0.00025 0.00051 -0.00007
P8 0.00058 -0.00011 0.00000
P9 -0.00263 -0.00129 -0.00034
P10 0.00016 0.00095 0.00012
P11 -0.00619 0.00218 0.00439
P12 0.00222 0.00372 0.01037
Sc1 0.00396 0.00220 -0.00350
Cr1 0.00013 -0.00182 -0.00024
Fe1 -0.00002 0.00083 0.00001
Ga1 0.00030 0.00039 0.00367
Ga2 -0.00368 0.00080 0.00254

Li3 moved by -0.00666 0.00000 0.01344
Li1 -0.00034 0.00027 0.00057
Li2 0.00014 -0.00176 -0.00071
Li3 0.01589 0.00125 -0.04082
Li4 -0.00001 -0.00004 -0.00049
Li5 0.00038 0.00013 -0.00191
Li6 -0.00065 -0.00005 -0.00027
Li7 -0.00024 0.00130 0.00038
Li8 0.00037 -0.00017 -0.00038
Li9 -0.00024 0.00061 -0.00019
Li10 0.00017 0.00012 0.00042
Li11 -0.00117 0.00038 0.00037
Li12 -0.00083 -0.00101 0.00123
Li13 0.00103 -0.00029 -0.00104
Li14 -0.00024 -0.00223 0.00052
Li15 -0.00013 0.00011 0.00101
Li16 -0.00541 0.00083 0.01342
Li17 0.00047 -0.00064 -0.00077
Li18 0.00023 0.00034 0.00110
Al1 0.00158 0.00361 -0.00398
P1 -0.00026 -0.00274 -0.00016
P2 0.00160 0.00013 0.00010
P3 0.00257 -0.00601 0.01065
P4 -0.00013 -0.00066 0.00095
P5 0.00029 0.00038 -0.00092
P6 -0.00059 -0.00068 -0.00027
P7 0.00032 0.00143 -0.00005
P8 0.00096 0.00005 -0.00019
P9 -0.00141 0.00430 0.01052
P10 -0.00391 0.00372 0.00186
P11 -0.00145 -0.00087 -0.00042
P12 -0.00706 -0.00725 0.00479
Sc1 -0.00059 0.00234 0.00211
Cr1 -0.00106 -0.00195 0.00103
Fe1 -0.00008 0.00107 -0.00026
Ga1 0.00187 0.00096 -0.00194
Ga2 -0.00206 0.00302 0.00374

Li3 moved by 0.00666 0.00000 -0.01344
Li1 0.00034 0.00014 -0.00057
Li2 -0.00014 -0.00137 0.00071
Li3 -0.01468 -0.00256 0.03860
Li4 0.00085 -0.00034 0.00038
Li5 0.00028 0.00000 0.00094
Li6 0.00149 0.00022 -0.00077
Li7 0.00025 0.00087 -0.00038
Li8 -0.00037 -0.00002 0.00038
Li9 0.00082 0.00052 -0.00008
Li10 -0.00084 -0.00002 0.00054
Li11 -0.00129 0.00085 0.00070
Li12 -0.00061 -0.00041 0.00091
Li13 -0.00098 0.00039 0.00106
Li14 0.00024 -0.00072 -0.00052
Li15 -0.00071 0.00005 0.00003
Li16 0.00788 0.00040 -0.01445
Li17 -0.00131 0.00022 0.00089
Li18 -0.00082 0.00080 -0.00082
Al1 -0.00165 -0.00101 0.00395
P1 -0.00048 -0.00117 -0.00062
P2 -0.00062 0.00004 -0.00101
P3 -0.00115 0.00640 -0.00930
P4 -0.00191 0.00093 0.00002
P5 0.00177 -0.00010 -0.00004
P6 -0.00066 0.00130 -0.00071
P7 -0.00072 0.00003 -0.00014
P8 0.00226 -0.00145 0.00052
P9 -0.00192 -0.00596 -0.01113
P10 0.00413 -0.00210 -0.00160
P11 0.00048 0.00104 0.00134
P12 0.00818 0.00356 -0.00410
Sc1 0.00059 0.00215 -0.00215
Cr1 0.00104 -0.00168 -0.00103
Fe1 0.00008 0.00059 0.00025
Ga1 -0.00188 -0.00020 0.00195
Ga2 0.00207 -0.00141 -0.00374

Li3 moved by 0.00893 -0.01205 -0.00005
Li1 0.00059 0.00015 -0.00019
Li2 0.00006 -0.00155 0.00048
Li3 -0.02205 0.03097 -0.00433
Li4 0.00130 -0.00027 0.00034
Li5 0.00043 -0.00663 -0.00064
Li6 0.00018 -0.00127 -0.00008
Li7 0.00030 -0.00045 0.00005
Li8 0.00044 -0.00150 -0.00009
Li9 0.00095 0.00063 0.00019
Li10 -0.00078 -0.00057 0.00065
Li11 -0.00094 0.00113 0.00096
Li12 -0.00016 -0.00003 0.00100
Li13 0.00354 0.00163 0.00199
Li14 0.00005 -0.00024 -0.00028
Li15 -0.00060 -0.00051 -0.00002
Li16 0.00150 0.00277 -0.00480
Li17 -0.00195 -0.00501 -0.00037
Li18 -0.00141 0.00068 -0.00067
Al1 0.00713 0.00386 0.00309
P1 -0.00138 -0.00304 -0.00118
P2 -0.00036 0.00065 -0.00071
P3 0.00418 -0.00938 0.00823
P4 -0.00221 0.00175 -0.00024
P5 0.00175 0.00097 0.00041
P6 -0.00190 0.00069 -0.00184
P7 -0.00108 -0.00041 -0.00013
P8 0.00202 -0.00124 0.00040
P9 -0.00056 -0.00554 -0.00387
P10 0.00572 -0.00436 -0.00128
P11 0.00035 0.00062 0.00106
P12 0.00157 -0.00685 0.00004
Sc1 0.00034 0.00148 -0.00083
Cr1 0.00187 -0.00288 -0.00151
Fe1 0.00010 0.00033 0.00128
Ga1 -0.00099 -0.00080 0.00074
Ga2 0.00202 0.00420 0.00213

Li3 moved by -0.00893 0.01205 0.00005
Li1 -0.00058 0.00026 0.00019
Li2 -0.00006 -0.00160 -0.00049
Li3 0.02426 -0.03267 0.00144
Li4 -0.00046 -0.00017 -0.00045
Li5 0.00018 0.00661 -0.00031
Li6 0.00065 0.00146 -0.00098
Li7 -0.00028 0.00267 -0.00006
Li8 -0.00044 0.00133 0.00011
Li9 -0.00037 0.00045 -0.00046
Li10 0.00013 0.00070 0.00031
Li11 -0.00151 0.00014 0.00012
Li12 -0.00126 -0.00137 0.00115
Li13 -0.00359 -0.00151 -0.00201
Li14 -0.00005 -0.00269 0.00028
Li15 -0.00023 0.00069 0.00106
Li16 0.00096 -0.00150 0.00370
Li17 0.00115 0.00472 0.00048
Li18 0.00083 0.00041 0.00095
Al1 -0.00706 -0.00116 -0.00303
P1 0.00061 -0.00089 0.00040
P2 0.00137 -0.00049 -0.00020
P3 -0.00285 0.00976 -0.00681
P4 0.00029 -0.00147 0.00131
P5 0.00017 -0.00071 -0.00141
P6 0.00066 -0.00010 0.00084
P7 0.00052 0.00186 -0.00008
P8 0.00120 -0.00020 -0.00007
P9 -0.00270 0.00412 0.00352
P10 -0.00595 0.00643 0.00184
P11 -0.00137 -0.00046 -0.00015
P12 -0.00091 0.00283 0.00078
Sc1 -0.00034 0.00303 0.00082
Cr1 -0.00183 -0.00074 0.00136
Fe1 -0.00013 0.00119 -0.00129
Ga1 0.00100 0.00159 -0.00074
Ga2 -0.00200 -0.00255 -0.00213

Li3 moved by 0.00893 0.01205 -0.00005
Li1 0.00027 0.00118 0.00006
Li2 0.00029 -0.00040 0.00055
Li3 -0.02880 -0.03697 -0.00296
Li4 0.00038 0.00017 -0.00014
Li5 -0.00106 0.00550 -0.00097
Li6 -0.00063 0.00074 -0.00075
Li7 0.00034 0.00138 0.00005
Li8 0.00007 0.00014 0.00017
Li9 0.00030 0.00091 -0.00001
Li10 -0.00018 0.00019 0.00088
Li11 -0.00087 0.00027 0.00057
Li12 -0.00052 -0.00110 0.00136
Li13 0.00386 -0.00151 0.00252
Li14 0.00039 -0.00238 0.00037
Li15 -0.00009 0.00019 0.00035
Li16 0.00106 -0.00200 -0.00495
Li17 -0.00104 0.00621 0.00027
Li18 -0.00052 0.00160 -0.00067
Al1 0.00525 -0.00267 0.00559
P1 -0.00191 -0.00151 -0.00060
P2 0.00080 -0.00171 -0.00056
P3 0.00100 0.00853 -0.00269
P4 -0.00053 0.00033 0.00068
P5 0.00112 0.00006 -0.00030
P6 -0.00149 0.00173 -0.00040
P7 -0.00019 0.00126 -0.00023
P8 0.00059 -0.00054 -0.00052
P9 0.00241 0.00669 0.00585
P10 0.00148 0.00266 0.00077
P11 -0.00164 -0.00138 0.00048
P12 0.01362 0.01109 -0.00357
Sc1 0.00103 0.00390 0.00092
Cr1 -0.00030 -0.00203 -0.00028
Fe1 -0.00006 0.00074 -0.00027
Ga1 0.00197 0.00267 0.00045
Ga2 0.00360 -0.00393 -0.00202

Li3 moved by -0.00893 -0.01205 0.00005
Li1 -0.00027 -0.00077 -0.00005
Li2 -0.00028 -0.00272 -0.00055
Li3 0.02910 0.03526 0.00173
Li4 0.00046 -0.00056 0.00003
Li5 0.00177 -0.00554 0.00000
Li6 0.00147 -0.00057 -0.00028
Li7 -0.00034 0.00079 -0.00006
Li8 -0.00007 -0.00032 -0.00017
Li9 0.00028 0.00022 -0.00026
Li10 -0.00048 -0.00008 0.00009
Li11 -0.00159 0.00097 0.00051
Li12 -0.00091 -0.00031 0.00077
Li13 -0.00388 0.00166 -0.00256
Li14 -0.00038 -0.00056 -0.00037
Li15 -0.00075 -0.00002 0.00069
Li16 0.00140 0.00325 0.00389
Li17 0.00018 -0.00645 -0.00016
Li18 -0.00007 -0.00048 0.00094
Al1 -0.00519 0.00524 -0.00556
P1 0.00116 -0.00241 -0.00018
P2 0.00020 0.00189 -0.00035
P3 0.00028 -0.00783 0.00365
P4 -0.00148 -0.00004 0.00029
P5 0.00091 0.00021 -0.00069
P6 0.00024 -0.00110 -0.00060
P7 -0.00025 0.00021 0.00001
P8 0.00262 -0.00087 0.00085
P9 -0.00574 -0.00842 -0.00664
P10 -0.00092 -0.00129 -0.00061
P11 0.00064 0.00153 0.00041
P12 -0.01180 -0.01441 0.00400
Sc1 -0.00105 0.00058 -0.00094
Cr1 0.00024 -0.00159 0.00038
Fe1 0.00007 0.00087 0.00024
Ga1 -0.00197 -0.00191 -0.00047
Ga2 -0.00358 0.00556 0.00202

Li4 moved by -0.00666 0.00000 0.01344
Li1 -0.00044 0.00124 0.00097
Li2 0.00078 -0.00107 -0.00158
Li3 0.00063 -0.00072 -0.00133
Li4 0.01612 -0.00582 -0.03231
Li5 -0.00053 -0.00025 -0.00035
Li6 0.00068 -0.00011 -0.00151
Li7 0.00010 0.00093 -0.00021
Li8 -0.00023 -0.00046 0.00004
Li9 -0.00638 0.00150 0.01324
Li10 -0.00009 -0.00002 0.00074
Li11 -0.00085 0.00027 0.00134
Li12 -0.00007 -0.00079 0.00012
Li13 0.00013 -0.00018 -0.00021
Li14 0.00011 -0.00191 0.00019
Li15 -0.00017 0.00014 0.00046
Li16 0.00089 0.00048 -0.00050
Li17 -0.00024 0.00002 -0.00013
Li18 -0.00046 0.00096 0.00046
Al1 0.00024 0.00043 -0.00253
P1 -0.00432 -0.00471 0.00165
P2 0.00186 -0.00339 0.00450
P3 0.00220 0.00217 0.00132
P4 0.00039 0.00679 0.00788
P5 0.00099 0.00081 -0.00026
P6 -0.00102 0.00067 -0.00053
P7 -0.00807 0.00814 0.00333
P8 0.00013 0.00095 -0.00037
P9 -0.00117 -0.00027 0.00022
P10 -0.00002 0.00137 0.00022
P11 -0.00102 -0.00073 0.00004
P12 0.00098 -0.00245 0.00064
Sc1 0.00180 0.00161 -0.00187
Cr1 -0.00147 -0.00653 0.00332
Fe1 0.00079 0.00070 -0.00152
Ga1 -0.00060 -0.00012 0.00256
Ga2 -0.00168 0.00035 0.00198

Li4 moved by 0.00666 0.00000 -0.01344
Li1 0.00043 -0.00083 -0.00098
Li2 -0.00073 -0.00206 0.00160
Li3 0.00079 -0.00068 -0.00080
Li4 -0.01548 0.00541 0.03205
Li5 0.00120 0.00036 -0.00061
Li6 0.00016 0.00024 0.00047
Li7 -0.00010 0.00124 0.00021
Li8 0.00023 0.00027 -0.00004
Li9 0.00695 -0.00038 -0.01345
Li10 -0.00057 0.00012 0.00023
Li11 -0.00161 0.00096 -0.00027
Li12 -0.00137 -0.00059 0.00202
Li13 -0.00013 0.00031 0.00022
Li14 -0.00009 -0.00103 -0.00019
Li15 -0.00067 0.00003 0.00058
Li16 0.00157 0.00077 -0.00058
Li17 -0.00060 -0.00043 0.00024
Li18 -0.00013 0.00016 -0.00019
Al1 -0.00024 0.00218 0.00251
P1 0.00336 0.00064 -0.00235
P2 -0.00097 0.00375 -0.00561
P3 -0.00095 -0.00156 -0.00032
P4 -0.00223 -0.00626 -0.00661
P5 0.00103 -0.00053 -0.00073
P6 -0.00023 -0.00006 -0.00047
P7 0.00797 -0.00691 -0.00363
P8 0.00308 -0.00236 0.00070
P9 -0.00205 -0.00115 -0.00056
P10 0.00051 0.00006 -0.00004
P11 0.00004 0.00090 0.00086
P12 -0.00021 -0.00147 0.00014
Sc1 -0.00180 0.00291 0.00187
Cr1 0.00139 0.00289 -0.00321
Fe1 -0.00083 0.00090 0.00146
Ga1 0.00061 0.00089 -0.00257
Ga2 0.00168 0.00129 -0.00198

Li4 moved by 0.00893 -0.01205 -0.00005
Li1 0.00050 0.00143 0.00032
Li2 0.00398 0.00026 0.00242
Li3 0.00091 -0.00124 -0.00138
Li4 -0.02618 0.03000 0.00307
Li5 -0.00102 -0.00016 -0.00073
Li6 -0.00126 -0.00490 -0.00161
Li7 -0.00003 0.00170 0.00000
Li8 0.00013 0.00029 -0.00001
Li9 0.00027 0.00242 -0.00430
Li10 0.00041 0.00042 0.00049
Li11 -0.00109 -0.00009 0.00021
Li12 -0.00082 -0.00673 0.00123
Li13 0.00003 -0.00067 -0.00005
Li14 -0.00038 -0.00180 0.00023
Li15 -0.00002 0.00029 0.00101
Li16 0.00100 0.00018 -0.00028
Li17 0.00008 0.00004 0.00061
Li18 0.00041 0.00053 0.00006
Al1 -0.00008 0.00097 0.00043
P1 -0.00017 -0.00283 -0.00083
P2 0.00129 -0.00296 0.00492
P3 0.00073 0.00038 0.00058
P4 0.00080 -0.00559 -0.00126
P5 -0.00016 -0.00121 -0.00118
P6 -0.00083 0.00023 -0.00028
P7 0.01222 -0.01270 -0.00425
P8 0.00040 0.00074 -0.00065
P9 -0.00114 0.00097 -0.00015
P10 0.00014 0.00182 0.00017
P11 -0.00216 -0.00035 -0.00072
P12 0.00071 -0.00236 -0.00003
Sc1 0.00242 0.00051 -0.00097
Cr1 0.00267 0.00084 -0.00250
Fe1 0.00401 0.00193 0.00379
Ga1 0.00149 -0.00186 0.00171
Ga2 0.00072 -0.00051 -0.00007

Li4 moved by -0.00893 0.01205 0.00005
Li1 -0.00050 -0.00103 -0.00032
Li2 -0.00401 -0.00344 -0.00246
Li3 0.00051 -0.00015 -0.00076
Li4 0.02580 -0.02995 -0.00245
Li5 0.00168 0.00029 -0.00022
Li6 0.00215 0.00522 0.00056
Li7 0.00004 0.00050 0.00000
Li8 -0.00013 -0.00046 0.00002
Li9 0.00033 -0.00134 0.00404
Li10 -0.00107 -0.00030 0.00048
Li11 -0.00138 0.00134 0.00086
Li12 -0.00063 0.00516 0.00090
Li13 -0.00002 0.00082 0.00007
Li14 0.00041 -0.00113 -0.00023
Li15 -0.00081 -0.00010 0.00003
Li16 0.00146 0.00109 -0.00081
Li17 -0.00093 -0.00047 -0.00051
Li18 -0.00101 0.00056 0.00021
Al1 0.00008 0.00167 -0.00043
P1 -0.00051 -0.00102 0.00004
P2 -0.00033 0.00330 -0.00613
P3 0.00050 0.00020 0.00042
P4 -0.00270 0.00581 0.00223
P5 0.00211 0.00150 0.00015
P6 -0.00042 0.00037 -0.00072
P7 -0.01166 0.01359 0.00364
P8 0.00281 -0.00215 0.00098
P9 -0.00208 -0.00243 -0.00019
P10 0.00042 -0.00038 0.00004
P11 0.00117 0.00052 0.00163
P12 0.00007 -0.00157 0.00081
Sc1 -0.00243 0.00404 0.00094
Cr1 -0.00277 -0.00451 0.00257
Fe1 -0.00393 -0.00033 -0.00376
Ga1 -0.00150 0.00266 -0.00168
Ga2 -0.00072 0.00215 0.00006

Li4 moved by 0.00893 0.01205 -0.00005
Li1 0.00076 -0.00155 -0.00041
Li2 0.00412 -0.00328 0.00271
Li3 0.00135 -0.00083 -0.00090
Li4 -0.02172 -0.02745 -0.00600
Li5 0.00058 0.00079 -0.00029
Li6 0.00052 0.00613 -0.00014
Li7 -0.00004 0.00185 0.00014
Li8 0.00008 0.00044 -0.00046
Li9 0.00076 -0.00172 -0.00499
Li10 -0.00035 0.00056 0.00004
Li11 -0.00241 0.00104 -0.00082
Li12 -0.00276 0.00449 0.00103
Li13 -0.00015 -0.00038 0.00009
Li14 0.00001 -0.00160 0.00000
Li15 -0.00068 0.00066 0.00090
Li16 0.00181 0.00040 -0.00005
Li17 0.00025 -0.00059 0.00031
Li18 0.00020 0.00028 0.00057
Al1 0.00132 0.00390 0.00324
P1 0.00500 0.00264 -0.00161
P2 -0.00009 0.00252 -0.00319
P3 -0.00128 -0.00196 -0.00054
P4 0.00240 0.00958 0.00763
P5 0.00089 -0.00138 -0.00088
P6 -0.00035 -0.00186 0.00001
P7 0.00318 0.00247 0.00053
P8 0.00270 -0.00169 0.00055
P9 -0.00172 -0.00078 -0.00074
P10 -0.00078 0.00168 -0.00048
P11 -0.00057 0.00084 0.00110
P12 -0.00211 -0.00139 -0.00031
Sc1 -0.00077 0.00280 0.00082
Cr1 0.00052 -0.00192 0.00211
Fe1 0.00504 -0.00025 0.00168
Ga1 0.00067 0.00188 -0.00059
Ga2 0.00362 0.00367 -0.00107

Li4 moved by -0.00893 -0.01205 0.00005
Li1 -0.00076 0.00198 0.00041
Li2 -0.00416 0.00019 -0.00273
Li3 0.00007 -0.00057 -0.00124
Li4 0.02335 0.02733 0.00517
Li5 0.00008 -0.00067 -0.00068
Li6 0.00029 -0.00579 -0.00089
Li7 0.00004 0.00035 -0.00016
Li8 -0.00009 -0.00061 0.00047
Li9 -0.00016 0.00282 0.00470
Li10 -0.00030 -0.00044 0.00093
Li11 -0.00003 0.00021 0.00191
Li12 0.00137 -0.00602 0.00112
Li13 0.00015 0.00052 -0.00008
Li14 -0.00001 -0.00134 -0.00001
Li15 -0.00015 -0.00048 0.00014
Li16 0.00065 0.00085 -0.00103
Li17 -0.00109 0.00018 -0.00020
Li18 -0.00079 0.00082 -0.00030
Al1 -0.00136 -0.00132 -0.00327
P1 -0.00652 -0.00711 0.00112
P2 0.00106 -0.00238 0.00227
P3 0.00252 0.00255 0.00154
P4 -0.00426 -0.00908 -0.00621
P5 0.00108 0.00164 -0.00012
P6 -0.00090 0.00247 -0.00101
P7 -0.00381 -0.00095 -0.00071
P8 0.00050 0.00027 -0.00023
P9 -0.00150 -0.00064 0.00040
P10 0.00132 -0.00019 0.00069
P11 -0.00043 -0.00068 -0.00019
P12 0.00290 -0.00253 0.00110
Sc1 0.00078 0.00172 -0.00083
Cr1 -0.00061 -0.00171 -0.00208
Fe1 -0.00498 0.00174 -0.00165
Ga1 -0.00065 -0.00110 0.00060
Ga2 -0.00360 -0.00205 0.00103

Li5 moved by -0.00666 0.00000 0.01344
Li1 0.00001 0.00013 -0.00055
Li2 -0.00014 -0.00148 0.00039
Li3 0.00070 -0.00048 -0.00253
Li4 0.00079 -0.00039 0.00068
Li5 0.01996 0.00638 -0.03450
Li6 -0.00689 0.00006 0.01348
Li7 -0.00007 0.00032 0.00088
Li8 0.00093 -0.00049 -0.00134
Li9 0.00116 0.00059 -0.00080
Li10 -0.00045 -0.00018 0.00063
Li11 -0.00097 0.00063 0.00095
Li12 -0.00018 -0.00066 0.00103
Li13 0.00040 0.00013 -0.00032
Li14 -0.00018 -0.00126 0.00036
Li15 -0.00038 -0.00016 0.00035
Li16 0.00000 0.00077 -0.00017
Li17 -0.00101 -0.00016 -0.00011
Li18 -0.00073 0.00059 -0.00024
Al1 0.00188 0.00182 -0.00199
P1 -0.00211 -0.00346 -0.00093
P2 -0.00804 -0.00795 0.00427
P3 0.00129 0.00295 0.00461
P4 -0.00726 0.00369 0.00518
P5 0.00114 0.00100 -0.00017
P6 -0.00130 0.00081 -0.00083
P7 -0.00112 0.00114 -0.00043
P8 0.00135 -0.00133 0.00026
P9 -0.00019 -0.00827 0.00870
P10 0.00111 -0.00018 0.00088
P11 -0.00026 -0.00039 0.00082
P12 0.00125 -0.00203 0.00077
Sc1 -0.00183 0.00517 0.00335
Cr1 0.00004 -0.00144 -0.00233
Fe1 0.00010 0.00049 0.00041
Ga1 0.00168 0.00251 -0.00362
Ga2 -0.00068 0.00114 0.00283

Li5 moved by 0.00666 0.00000 -0.01344
Li1 -0.00001 0.00029 0.00055
Li2 0.00014 -0.00164 -0.00039
Li3 0.00073 -0.00098 0.00039
Li4 0.00004 0.00000 -0.00080
Li5 -0.01910 -0.00620 0.03363
Li6 0.00772 0.00011 -0.01451
Li7 0.00008 0.00185 -0.00087
Li8 -0.00096 0.00030 0.00132
Li9 -0.00057 0.00058 0.00053
Li10 -0.00022 0.00028 0.00033
Li11 -0.00149 0.00060 0.00013
Li12 -0.00126 -0.00075 0.00111
Li13 -0.00040 -0.00001 0.00032
Li14 0.00018 -0.00169 -0.00036
Li15 -0.00046 0.00033 0.00069
Li16 0.00245 0.00048 -0.00090
Li17 0.00017 -0.00023 0.00022
Li18 0.00014 0.00053 0.00051
Al1 -0.00186 0.00081 0.00198
P1 0.00135 -0.00047 0.00016
P2 0.00867 0.00785 -0.00513
P3 0.00002 -0.00218 -0.00340
P4 0.00550 -0.00363 -0.00428
P5 0.00087 -0.00068 -0.00080
P6 0.00004 -0.00019 -0.00016
P7 0.00066 0.00034 0.00023
P8 0.00188 -0.00008 0.00005
P9 -0.00320 0.00710 -0.00932
P10 -0.00067 0.00162 -0.00067
P11 -0.00073 0.00056 0.00010
P12 -0.00049 -0.00189 0.00001
Sc1 0.00184 -0.00065 -0.00335
Cr1 -0.00002 -0.00220 0.00229
Fe1 -0.00008 0.00112 -0.00040
Ga1 -0.00162 -0.00174 0.00365
Ga2 0.00066 0.00046 -0.00284

Li5 moved by 0.00893 -0.01205 -0.00005
Li1 -0.00006 0.00019 0.00023
Li2 0.00032 -0.00160 -0.00008
Li3 0.00083 -0.00725 -0.00105
Li4 -0.00048 -0.00009 -0.00079
Li5 -0.02510 0.03030 -0.00497
Li6 0.00090 0.00232 -0.00495
Li7 0.00014 0.00225 -0.00034
Li8 0.00397 0.00164 0.00208
Li9 -0.00111 -0.00470 -0.00073
Li10 0.00022 0.00051 0.00046
Li11 -0.00132 0.00006 0.00014
Li12 -0.00120 -0.00131 0.00123
Li13 0.00045 -0.00151 0.00009
Li14 0.00002 -0.00271 0.00002
Li15 -0.00015 0.00060 0.00097
Li16 0.00122 -0.00095 -0.00012
Li17 0.00052 0.00000 0.00061
Li18 0.00041 0.00074 0.00050
Al1 -0.00105 0.00027 0.00073
P1 0.00056 -0.00088 0.00010
P2 0.00274 -0.00194 -0.00058
P3 0.00058 -0.00143 -0.00129
P4 0.00884 -0.00696 -0.00440
P5 0.00061 -0.00118 -0.00104
P6 -0.00013 -0.00019 0.00047
P7 0.00105 0.00118 0.00003
P8 0.00078 -0.00015 -0.00041
P9 0.00204 -0.00979 0.00794
P10 -0.00146 0.00294 -0.00097
P11 -0.00190 -0.00101 -0.00007
P12 0.00019 -0.00133 -0.00007
Sc1 0.00142 0.00347 0.00148
Cr1 0.00027 -0.00392 0.00429
Fe1 -0.00009 0.00097 -0.00038
Ga1 0.00539 0.00252 0.00200
Ga2 0.00058 -0.00108 -0.00117

Li5 moved by -0.00893 0.01205 0.00005
Li1 0.00006 0.00022 -0.00023
Li2 -0.00032 -0.00153 0.00008
Li3 0.00063 0.00602 -0.00111
Li4 0.00131 -0.00032 0.00069
Li5 0.02483 -0.02988 0.00487
Li6 -0.00005 -0.00215 0.00392
Li7 -0.00015 -0.00005 0.00034
Li8 -0.00394 -0.00178 -0.00207
Li9 0.00167 0.00566 0.00044
Li10 -0.00087 -0.00039 0.00050
Li11 -0.00114 0.00119 0.00093
Li12 -0.00023 -0.00009 0.00092
Li13 -0.00045 0.00166 -0.00009
Li14 -0.00003 -0.00023 -0.00001
Li15 -0.00068 -0.00041 0.00007
Li16 0.00124 0.00221 -0.00095
Li17 -0.00135 -0.00043 -0.00051
Li18 -0.00100 0.00035 -0.00023
Al1 0.00104 0.00237 -0.00073
P1 -0.00132 -0.00304 -0.00086
P2 -0.00160 0.00221 -0.00039
P3 0.00070 0.00203 0.00233
P4 -0.00990 0.00660 0.00507
P5 0.00133 0.00146 0.00001
P6 -0.00112 0.00079 -0.00147
P7 -0.00157 0.00029 -0.00026
P8 0.00243 -0.00128 0.00073
P9 -0.00538 0.00862 -0.00875
P10 0.00199 -0.00147 0.00119
P11 0.00089 0.00118 0.00098
P12 0.00057 -0.00260 0.00085
Sc1 -0.00140 0.00105 -0.00147
Cr1 -0.00027 0.00025 -0.00424
Fe1 0.00009 0.00057 0.00037
Ga1 -0.00544 -0.00179 -0.00204
Ga2 -0.00059 0.00271 0.00115

Li5 moved by 0.00893 0.01205 -0.00005
Li1 0.00056 0.00140 0.00064
Li2 0.00040 -0.00056 0.00008
Li3 -0.00070 0.00486 -0.00166
Li4 0.00021 0.00087 -0.00100
Li5 -0.02745 -0.03235 0.00381
Li6 0.00048 -0.00241 -0.00514
Li7 0.00033 0.00007 0.00029
Li8 0.00439 -0.00178 0.00263
Li9 -0.00054 0.00687 0.00030
Li10 0.00005 -0.00027 0.00080
Li11 -0.00073 0.00069 0.00045
Li12 -0.00054 -0.00055 0.00143
Li13 -0.00015 0.00024 0.00001
Li14 0.00035 -0.00139 0.00004
Li15 0.00002 -0.00021 0.00056
Li16 -0.00005 0.00107 -0.00091
Li17 -0.00064 0.00015 0.00017
Li18 -0.00023 0.00096 -0.00004
Al1 0.00240 0.00370 0.00032
P1 -0.00165 -0.00366 -0.00096
P2 0.01355 0.01348 -0.00465
P3 0.00236 0.00335 0.00352
P4 0.00043 0.00216 0.00080
P5 0.00082 0.00059 -0.00062
P6 -0.00218 0.00037 -0.00184
P7 -0.00013 0.00061 0.00011
P8 0.00069 0.00057 -0.00085
P9 -0.00083 0.00575 -0.00336
P10 0.00088 0.00066 0.00023
P11 -0.00159 -0.00005 -0.00010
P12 0.00054 -0.00435 -0.00008
Sc1 0.00306 -0.00075 -0.00170
Cr1 -0.00033 -0.00210 -0.00045
Fe1 0.00045 0.00128 0.00011
Ga1 0.00385 -0.00310 0.00512
Ga2 0.00195 0.00379 0.00197

Li5 moved by -0.00893 -0.01205 0.00005
Li1 -0.00057 -0.00099 -0.00064
Li2 -0.00040 -0.00256 -0.00009
Li3 0.00209 -0.00614 -0.00047
Li4 0.00064 -0.00127 0.00090
Li5 0.02939 0.03302 -0.00550
Li6 0.00035 0.00257 0.00407
Li7 -0.00032 0.00209 -0.00029
Li8 -0.00436 0.00155 -0.00259
Li9 0.00114 -0.00593 -0.00056
Li10 -0.00071 0.00037 0.00017
Li11 -0.00173 0.00056 0.00062
Li12 -0.00089 -0.00086 0.00071
Li13 0.00014 -0.00012 -0.00002
Li14 -0.00035 -0.00156 -0.00005
Li15 -0.00086 0.00037 0.00048
Li16 0.00250 0.00016 -0.00017
Li17 -0.00020 -0.00054 -0.00006
Li18 -0.00036 0.00018 0.00032
Al1 -0.00237 -0.00105 -0.00030
P1 0.00090 -0.00025 0.00020
P2 -0.01374 -0.01406 0.00410
P3 -0.00106 -0.00255 -0.00218
P4 -0.00253 -0.00177 0.00026
P5 0.00120 -0.00034 -0.00032
P6 0.00092 0.00025 0.00083
P7 -0.00037 0.00086 -0.00030
P8 0.00253 -0.00200 0.00118
P9 -0.00242 -0.00721 0.00304
P10 -0.00045 0.00080 -0.00001
P11 0.00060 0.00022 0.00102
P12 0.00022 0.00041 0.00085
Sc1 -0.00305 0.00526 0.00170
Cr1 0.00040 -0.00155 0.00031
Fe1 -0.00047 0.00033 -0.00009
Ga1 -0.00389 0.00391 -0.00515
Ga2 -0.00193 -0.00215 -0.00200

Li6 moved by -0.00666 0.00000 0.01344
Li1 -0.00010 0.00007 0.00044
Li2 0.00037 -0.00136 -0.00039
Li3 0.00136 -0.00087 0.00004
Li4 0.00047 0.00014 -0.00115
Li5 -0.00661 0.00006 0.01369
Li6 0.01604 0.00171 -0.03190
Li7 0.00055 0.00136 -0.00171
Li8 -0.00054 0.00082 0.00064
Li9 -0.00070 0.00064 -0.00025
Li10 -0.00023 0.00032 0.00034
Li11 -0.00147 0.00056 0.00008
Li12 -0.00131 -0.00077 0.00113
Li13 -0.00016 -0.00025 0.00031
Li14 0.00004 -0.00140 -0.00045
Li15 -0.00047 0.00042 0.00068
Li16 0.00239 0.00064 -0.00148
Li17 0.00019 -0.00031 0.00018
Li18 0.00010 0.00049 0.00052
Al1 -0.00151 0.00116 0.00205
P1 0.00123 -0.00053 0.00027
P2 -0.00059 0.00358 0.00579
P3 -0.00526 -0.00354 0.00426
P4 0.00047 -0.00387 0.00606
P5 0.00078 -0.00055 -0.00081
P6 0.00003 -0.00018 -0.00012
P7 0.00053 0.00053 0.00021
P8 0.00157 -0.00003 0.00015
P9 -0.00691 0.00325 0.00435
P10 -0.00071 0.00151 -0.00037
P11 -0.00073 0.00056 0.00032
P12 -0.00047 -0.00186 0.00003
Sc1 0.00247 0.00021 -0.00462
Cr1 -0.00020 -0.00179 0.00150
Fe1 0.00035 0.00061 -0.00015
Ga1 -0.00143 -0.00153 0.00336
Ga2 0.00046 0.00020 -0.00298

Li6 moved by 0.00666 0.00000 -0.01344
Li1 0.00010 0.00035 -0.00044
Li2 -0.00037 -0.00176 0.00039
Li3 0.00007 -0.00055 -0.00217
Li4 0.00037 -0.00048 0.00103
Li5 0.00726 0.00003 -0.01468
Li6 -0.01515 -0.00155 0.03090
Li7 -0.00060 0.00080 0.00168
Li8 0.00055 -0.00100 -0.00064
Li9 0.00128 0.00049 -0.00002
Li10 -0.00044 -0.00023 0.00062
Li11 -0.00099 0.00067 0.00100
Li12 -0.00013 -0.00064 0.00101
Li13 0.00016 0.00034 -0.00031
Li14 -0.00004 -0.00155 0.00045
Li15 -0.00037 -0.00025 0.00037
Li16 0.00007 0.00054 0.00040
Li17 -0.00103 -0.00007 -0.00006
Li18 -0.00069 0.00065 -0.00025
Al1 0.00150 0.00144 -0.00205
P1 -0.00199 -0.00339 -0.00104
P2 0.00147 -0.00359 -0.00696
P3 0.00678 0.00438 -0.00334
P4 -0.00244 0.00395 -0.00486
P5 0.00128 0.00084 -0.00016
P6 -0.00127 0.00081 -0.00089
P7 -0.00094 0.00093 -0.00041
P8 0.00163 -0.00138 0.00019
P9 0.00341 -0.00448 -0.00459
P10 0.00111 -0.00004 0.00056
P11 -0.00025 -0.00040 0.00057
P12 0.00123 -0.00206 0.00073
Sc1 -0.00237 0.00431 0.00466
Cr1 0.00021 -0.00187 -0.00148
Fe1 -0.00035 0.00104 0.00015
Ga1 0.00142 0.00229 -0.00337
Ga2 -0.00046 0.00142 0.00300

Li6 moved by 0.00893 -0.01205 -0.00005
Li1 0.00019 0.00027 0.00025
Li2 0.00010 -0.00157 -0.00002
Li3 0.00056 -0.00200 -0.00174
Li4 -0.00101 -0.00510 -0.00039
Li5 0.00077 0.00227 -0.00515
Li6 -0.02524 0.02801 -0.00480
Li7 0.00417 0.00272 0.00303
Li8 0.00014 0.00082 -0.00014
Li9 -0.00037 0.00061 -0.00050
Li10 0.00017 0.00041 0.00052
Li11 -0.00127 0.00000 0.00030
Li12 -0.00097 -0.00125 0.00116
Li13 0.00031 -0.00129 0.00006
Li14 0.00010 -0.00274 0.00061
Li15 -0.00016 0.00063 0.00092
Li16 0.00086 -0.00625 -0.00006
Li17 0.00017 -0.00016 0.00056
Li18 0.00019 0.00066 0.00029
Al1 0.00028 -0.00041 0.00005
P1 -0.00015 -0.00170 -0.00038
P2 0.00213 -0.00742 -0.00312
P3 0.00180 -0.00037 0.00028
P4 0.00110 -0.00464 0.00533
P5 0.00052 -0.00065 -0.00111
P6 0.00014 0.00009 -0.00072
P7 0.00057 0.00164 -0.00023
P8 0.00041 -0.00063 -0.00003
P9 0.00464 -0.00909 -0.00281
P10 -0.00073 0.00205 -0.00028
P11 -0.00179 -0.00138 0.00040
P12 0.00023 -0.00141 0.00055
Sc1 0.00807 0.00644 0.00761
Cr1 0.00017 -0.00310 0.00191
Fe1 0.00092 0.00034 -0.00068
Ga1 0.00331 0.00436 -0.00173
Ga2 -0.00033 -0.00017 0.00005

Li6 moved by -0.00893 0.01205 0.00005
Li1 -0.00019 0.00014 -0.00025
Li2 -0.00010 -0.00156 0.00002
Li3 0.00087 0.00061 -0.00040
Li4 0.00180 0.00456 0.00030
Li5 -0.00011 -0.00214 0.00417
Li6 0.02703 -0.02807 0.00309
Li7 -0.00415 -0.00046 -0.00299
Li8 -0.00015 -0.00099 0.00012
Li9 0.00096 0.00049 0.00022
Li10 -0.00082 -0.00027 0.00044
Li11 -0.00118 0.00126 0.00078
Li12 -0.00046 -0.00016 0.00098
Li13 -0.00031 0.00143 -0.00006
Li14 -0.00010 -0.00019 -0.00062
Li15 -0.00066 -0.00043 0.00013
Li16 0.00162 0.00767 -0.00101
Li17 -0.00100 -0.00027 -0.00046
Li18 -0.00078 0.00042 -0.00002
Al1 -0.00030 0.00305 -0.00004
P1 -0.00061 -0.00222 -0.00039
P2 -0.00116 0.00761 0.00220
P3 -0.00064 0.00090 0.00076
P4 -0.00298 0.00473 -0.00392
P5 0.00141 0.00089 0.00005
P6 -0.00138 0.00050 -0.00028
P7 -0.00109 -0.00018 -0.00002
P8 0.00280 -0.00081 0.00037
P9 -0.00867 0.00814 0.00273
P10 0.00128 -0.00056 0.00048
P11 0.00079 0.00155 0.00051
P12 0.00054 -0.00252 0.00022
Sc1 -0.00813 -0.00199 -0.00765
Cr1 -0.00023 -0.00057 -0.00176
Fe1 -0.00091 0.00119 0.00062
Ga1 -0.00332 -0.00357 0.00174
Ga2 0.00032 0.00179 -0.00007

Li6 moved by 0.00893 0.01205 -0.00005
Li1 0.00042 0.00115 -0.00005
Li2 0.00041 -0.00069 0.00013
Li3 -0.00042 0.00001 -0.00247
Li4 0.00025 0.00590 -0.00014
Li5 0.00042 -0.00246 -0.00534
Li6 -0.02875 -0.03012 -0.00249
Li7 0.00491 -0.00094 0.00289
Li8 0.00080 -0.00168 -0.00019
Li9 0.00018 0.00139 0.00006
Li10 -0.00012 -0.00041 0.00084
Li11 -0.00067 0.00080 0.00066
Li12 -0.00031 -0.00054 0.00143
Li13 0.00025 0.00035 -0.00006
Li14 0.00007 -0.00134 0.00021
Li15 -0.00004 -0.00054 0.00037
Li16 -0.00098 0.00622 -0.00072
Li17 -0.00087 0.00023 -0.00005
Li18 -0.00054 0.00097 -0.00019
Al1 0.00291 0.00391 -0.00059
P1 -0.00224 -0.00422 -0.00138
P2 0.00328 0.00706 0.00326
P3 0.00957 0.00773 -0.00262
P4 -0.00054 0.00408 -0.00161
P5 0.00110 0.00115 -0.00006
P6 -0.00284 0.00057 -0.00122
P7 -0.00043 0.00094 -0.00032
P8 0.00108 0.00025 -0.00081
P9 0.00042 0.00488 0.00069
P10 0.00127 0.00039 0.00062
P11 -0.00115 0.00000 -0.00029
P12 0.00069 -0.00434 0.00088
Sc1 0.00972 -0.00081 0.00407
Cr1 -0.00033 -0.00219 -0.00099
Fe1 -0.00036 0.00092 0.00016
Ga1 0.00113 -0.00266 0.00187
Ga2 0.00170 0.00402 0.00346

Li6 moved by -0.00893 -0.01205 0.00005
Li1 -0.00043 -0.00073 0.00005
Li2 -0.00041 -0.00244 -0.00013
Li3 0.00185 -0.00142 0.00032
Li4 0.00063 -0.00647 0.00001
Li5 0.00024 0.00257 0.00440
Li6 0.02872 0.02984 0.00212
Li7 -0.00486 0.00307 -0.00287
Li8 -0.00080 0.00148 0.00020
Li9 0.00040 -0.00028 -0.00032
Li10 -0.00055 0.00051 0.00012
Li11 -0.00179 0.00044 0.00042
Li12 -0.00112 -0.00086 0.00071
Li13 -0.00026 -0.00024 0.00005
Li14 -0.00008 -0.00161 -0.00021
Li15 -0.00080 0.00070 0.00066
Li16 0.00341 -0.00486 -0.00036
Li17 0.00003 -0.00062 0.00016
Li18 -0.00004 0.00016 0.00047
Al1 -0.00292 -0.00128 0.00062
P1 0.00149 0.00031 0.00061
P2 -0.00238 -0.00709 -0.00448
P3 -0.00744 -0.00645 0.00328
P4 -0.00146 -0.00380 0.00264
P5 0.00090 -0.00084 -0.00091
P6 0.00159 0.00005 0.00020
P7 -0.00005 0.00051 0.00013
P8 0.00214 -0.00167 0.00115
P9 -0.00357 -0.00635 -0.00104
P10 -0.00082 0.00107 -0.00039
P11 0.00017 0.00016 0.00119
P12 0.00007 0.00041 -0.00013
Sc1 -0.00979 0.00542 -0.00415
Cr1 0.00041 -0.00148 0.00090
Fe1 0.00035 0.00070 -0.00014
Ga1 -0.00114 0.00344 -0.00188
Ga2 -0.00168 -0.00236 -0.00343

Li7 moved by 0.00893 -0.01205 -0.00005
Li1 -0.00012 -0.00002 -0.00001
Li2 -0.00003 -0.00179 -0.00008
Li3 0.00188 -0.00160 -0.00084
Li4 -0.00053 -0.00028 -0.00032
Li5 0.00048 0.00121 0.00024
Li6 0.00520 0.00214 0.00197
Li7 -0.02833 0.04203 -0.00169
Li8 0.00068 0.00239 -0.00362
Li9 -0.00003 0.00035 -0.00072
Li10 -0.00001 0.00107 -0.00010
Li11 -0.00208 -0.00021 0.00023
Li12 -0.00126 -0.00164 0.00083
Li13 0.00001 -0.00073 0.00002
Li14 0.00022 -0.00214 -0.00006
Li15 0.00385 0.00163 0.00328
Li16 0.00229 -0.00035 0.00002
Li17 0.00045 -0.00028 0.00041
Li18 -0.00010 0.00075 0.00079
Al1 -0.00180 -0.00206 -0.00063
P1 0.00106 -0.00036 -0.00011
P2 0.00076 -0.00021 -0.00048
P3 0.00542 -0.00627 0.00859
P4 0.00018 -0.00389 0.00178
P5 0.01558 -0.00970 -0.00181
P6 0.00157 -0.00416 -0.00439
P7 0.00168 0.00193 0.00067
P8 0.00180 -0.00057 0.00057
P9 -0.00240 -0.00051 -0.00054
P10 -0.00144 0.00126 -0.00031
P11 -0.00076 0.00004 0.00020
P12 -0.00031 0.00023 -0.00029
Sc1 -0.00010 0.00235 0.00010
Cr1 -0.00089 -0.00349 -0.00366
Fe1 -0.00140 -0.00753 0.00079
Ga1 0.00005 0.00065 -0.00009
Ga2 -0.00156 -0.01024 -0.00070

Li7 moved by -0.00893 0.01205 0.00005
Li1 0.00012 0.00043 0.00001
Li2 0.00003 -0.00134 0.00008
Li3 -0.00046 0.00020 -0.00129
Li4 0.00137 -0.00013 0.00021
Li5 0.00017 -0.00110 -0.00120
Li6 -0.00441 -0.00200 -0.00307
Li7 0.02725 -0.03946 0.00252
Li8 -0.00066 -0.00258 0.00364
Li9 0.00061 0.00075 0.00045
Li10 -0.00065 -0.00096 0.00106
Li11 -0.00038 0.00146 0.00085
Li12 -0.00017 0.00024 0.00131
Li13 0.00000 0.00087 -0.00002
Li14 -0.00022 -0.00080 0.00007
Li15 -0.00464 -0.00143 -0.00221
Li16 0.00016 0.00161 -0.00111
Li17 -0.00130 -0.00013 -0.00031
Li18 -0.00049 0.00035 -0.00052
Al1 0.00180 0.00472 0.00064
P1 -0.00184 -0.00357 -0.00066
P2 0.00024 0.00038 -0.00042
P3 -0.00423 0.00713 -0.00799
P4 -0.00201 0.00423 -0.00080
P5 -0.01267 0.00921 0.00041
P6 -0.00280 0.00479 0.00341
P7 -0.00220 -0.00046 -0.00086
P8 0.00141 -0.00086 -0.00024
P9 -0.00080 -0.00092 0.00021
P10 0.00194 0.00018 0.00054
P11 -0.00024 0.00013 0.00071
P12 0.00108 -0.00415 0.00106
Sc1 0.00010 0.00218 -0.00011
Cr1 0.00097 -0.00011 0.00357
Fe1 0.00134 0.00883 -0.00077
Ga1 -0.00005 0.00013 0.00010
Ga2 0.00163 0.01214 0.00070

Li7 moved by -0.00666 0.00000 0.01344
Li1 -0.00002 0.00021 0.00004
Li2 -0.00003 -0.00157 -0.00004
Li3 0.00057 -0.00072 -0.00064
Li4 0.00057 -0.00012 -0.00025
Li5 0.00012 0.00036 0.00032
Li6 0.00149 -0.00018 -0.00197
Li7 0.01736 0.00105 -0.03609
Li8 -0.00675 -0.00009 0.01244
Li9 0.00037 0.00088 0.00011
Li10 -0.00054 -0.00024 0.00129
Li11 -0.00064 0.00078 0.00018
Li12 -0.00086 -0.00068 0.00150
Li13 0.00029 0.00006 -0.00033
Li14 -0.00038 -0.00147 0.00040
Li15 0.00061 0.00036 -0.00095
Li16 0.00182 0.00047 -0.00090
Li17 -0.00028 -0.00028 -0.00013
Li18 -0.00021 0.00023 0.00038
Al1 -0.00373 0.00132 0.00254
P1 0.00032 -0.00171 0.00008
P2 0.00009 0.00010 -0.00078
P3 0.00237 -0.00423 0.00961
P4 -0.00924 -0.00439 0.00267
P5 -0.00698 0.00443 0.00160
P6 0.00123 0.00511 0.00889
P7 -0.00142 0.00020 -0.00025
P8 0.00157 -0.00044 0.00015
P9 -0.00164 -0.00098 -0.00019
P10 -0.00092 0.00126 -0.00003
P11 -0.00091 0.00006 0.00013
P12 0.00109 -0.00221 0.00083
Sc1 0.00034 0.00226 -0.00004
Cr1 0.00328 -0.00182 0.00524
Fe1 0.00086 0.00082 -0.00136
Ga1 0.00018 0.00039 0.00028
Ga2 0.00001 0.00078 -0.00473

Li8 moved by 0.00893 -0.01205 -0.00005
Li1 -0.00013 -0.00007 0.00003
Li2 -0.00013 -0.00182 -0.00013
Li3 0.00177 -0.00166 -0.00023
Li4 -0.00007 -0.00030 -0.00012
Li5 0.00445 0.00188 0.00255
Li6 0.00135 0.00157 -0.00123
Li7 0.00066 0.00359 -0.00421
Li8 -0.02655 0.04505 -0.00123
Li9 -0.00019 0.00046 -0.00050
Li10 0.00389 0.00162 0.00287
Li11 -0.00154 -0.00026 0.00005
Li12 -0.00126 -0.00139 0.00098
Li13 0.00014 -0.00064 -0.00001
Li14 0.00005 -0.00198 0.00012
Li15 -0.00039 0.00109 0.00099
Li16 0.00221 -0.00001 -0.00011
Li17 0.00031 -0.00027 -0.00008
Li18 0.00025 0.00021 0.00070
Al1 -0.00359 -0.01144 0.00059
P1 0.00116 -0.00036 0.00054
P2 0.00055 -0.00030 -0.00038
P3 0.01322 -0.00866 -0.00203
P4 -0.00005 -0.00640 -0.00346
P5 0.00563 -0.00723 0.00741
P6 0.00314 -0.00169 0.00123
P7 0.00079 0.00140 0.00011
P8 0.00181 -0.00071 0.00015
P9 -0.00243 -0.00086 -0.00057
P10 -0.00134 0.00102 0.00017
P11 -0.00108 0.00003 0.00026
P12 -0.00008 -0.00003 0.00074
Sc1 0.00008 0.00237 0.00015
Cr1 -0.00037 -0.01296 -0.00154
Fe1 -0.00042 0.00081 0.00015
Ga1 0.00018 0.00081 -0.00004
Ga2 -0.00202 -0.00290 -0.00389

Li8 moved by -0.00893 0.01205 0.00005
Li1 0.00013 0.00048 -0.00003
Li2 0.00013 -0.00132 0.00012
Li3 -0.00034 0.00026 -0.00191
Li4 0.00091 -0.00012 0.00002
Li5 -0.00383 -0.00180 -0.00353
Li6 -0.00052 -0.00140 0.00020
Li7 -0.00066 -0.00139 0.00418
Li8 0.02769 -0.04572 0.00039
Li9 0.00078 0.00065 0.00023
Li10 -0.00451 -0.00146 -0.00185
Li11 -0.00092 0.00152 0.00103
Li12 -0.00017 -0.00002 0.00117
Li13 -0.00014 0.00077 0.00001
Li14 -0.00006 -0.00095 -0.00012
Li15 -0.00045 -0.00092 0.00005
Li16 0.00027 0.00127 -0.00097
Li17 -0.00114 -0.00014 0.00018
Li18 -0.00085 0.00089 -0.00042
Al1 0.00364 0.01440 -0.00058
P1 -0.00193 -0.00357 -0.00131
P2 0.00045 0.00047 -0.00053
P3 -0.01291 0.01006 0.00343
P4 -0.00198 0.00669 0.00439
P5 -0.00358 0.00725 -0.00800
P6 -0.00456 0.00221 -0.00218
P7 -0.00131 0.00005 -0.00033
P8 0.00140 -0.00072 0.00019
P9 -0.00078 -0.00057 0.00024
P10 0.00184 0.00044 0.00006
P11 0.00007 0.00013 0.00064
P12 0.00084 -0.00389 0.00005
Sc1 -0.00008 0.00215 -0.00016
Cr1 0.00032 0.00900 0.00156
Fe1 0.00042 0.00075 -0.00015
Ga1 -0.00018 -0.00003 0.00004
Ga2 0.00200 0.00457 0.00389

Li8 moved by -0.00666 0.00000 0.01344
Li1 0.00006 0.00021 -0.00002
Li2 -0.00001 -0.00157 0.00003
Li3 0.00057 -0.00045 -0.00170
Li4 -0.00003 -0.00044 -0.00012
Li5 0.00076 0.00024 -0.00206
Li6 -0.00017 -0.00013 0.00009
Li7 -0.00590 0.00109 0.01286
Li8 0.01882 -0.00013 -0.03548
Li9 0.00045 0.00053 -0.00048
Li10 0.00006 -0.00012 -0.00112
Li11 -0.00163 0.00055 0.00093
Li12 -0.00086 -0.00096 0.00043
Li13 -0.00015 0.00007 0.00050
Li14 0.00038 -0.00147 -0.00041
Li15 -0.00101 0.00031 0.00113
Li16 0.00083 0.00071 -0.00014
Li17 -0.00086 0.00003 -0.00001
Li18 -0.00014 0.00058 -0.00021
Al1 0.00364 0.00127 -0.00305
P1 -0.00119 -0.00218 -0.00053
P2 0.00090 0.00002 -0.00007
P3 -0.00755 0.00520 0.00442
P4 0.00060 0.00378 0.01020
P5 0.00269 -0.00372 0.00949
P6 -0.00851 -0.00432 0.00332
P7 0.00093 0.00157 0.00008
P8 0.00174 -0.00090 0.00026
P9 -0.00148 -0.00052 -0.00007
P10 0.00143 -0.00010 0.00031
P11 -0.00010 0.00014 0.00083
P12 -0.00043 -0.00173 0.00026
Sc1 -0.00035 0.00226 0.00003
Cr1 -0.00254 -0.00180 -0.00515
Fe1 -0.00087 0.00077 0.00101
Ga1 -0.00021 0.00039 -0.00030
Ga2 0.00015 0.00082 0.00475

Li9 moved by -0.00666 0.00000 0.01344
Li1 0.00069 -0.00029 -0.00169
Li2 -0.00029 -0.00243 0.00098
Li3 0.00080 -0.00063 -0.00082
Li4 -0.00644 -0.00071 0.01317
Li5 0.00105 0.00045 -0.00122
Li6 0.00059 0.00024 -0.00006
Li7 0.00010 0.00165 0.00026
Li8 0.00013 0.00014 -0.00036
Li9 0.02170 0.00107 -0.03500
Li10 -0.00047 0.00019 0.00025
Li11 -0.00100 0.00085 -0.00068
Li12 -0.00143 -0.00046 0.00141
Li13 -0.00035 0.00063 0.00010
Li14 0.00023 -0.00127 -0.00034
Li15 -0.00064 0.00016 0.00060
Li16 0.00153 0.00077 -0.00060
Li17 -0.00059 -0.00055 0.00037
Li18 -0.00010 0.00017 -0.00016
Al1 -0.00041 0.00185 0.00232
P1 -0.00035 0.00082 0.00520
P2 -0.00838 0.00562 0.00579
P3 -0.00096 -0.00159 -0.00019
P4 -0.00817 -0.00583 0.00673
P5 0.00056 -0.00068 -0.00080
P6 -0.00031 -0.00020 -0.00040
P7 -0.00073 -0.00526 0.00941
P8 0.00287 -0.00215 0.00052
P9 -0.00206 -0.00115 -0.00046
P10 0.00068 0.00002 0.00028
P11 -0.00002 0.00089 0.00071
P12 -0.00020 -0.00149 0.00007
Sc1 -0.00137 0.00261 0.00148
Cr1 0.00186 0.00268 -0.00371
Fe1 -0.00065 0.00101 0.00112
Ga1 0.00013 0.00123 -0.00247
Ga2 0.00201 0.00161 -0.00182

Li9 moved by 0.00666 0.00000 -0.01344
Li1 -0.00064 0.00070 0.00172
Li2 0.00029 -0.00071 -0.00098
Li3 0.00063 -0.00077 -0.00132
Li4 0.00732 0.00030 -0.01331
Li5 -0.00039 -0.00037 0.00026
Li6 0.00025 -0.00007 -0.00098
Li7 -0.00010 0.00055 -0.00025
Li8 -0.00012 -0.00032 0.00036
Li9 -0.02122 -0.00007 0.03465
Li10 -0.00019 -0.00006 0.00071
Li11 -0.00146 0.00045 0.00176
Li12 0.00000 -0.00094 0.00072
Li13 0.00035 -0.00048 -0.00009
Li14 -0.00023 -0.00166 0.00035
Li15 -0.00020 0.00002 0.00044
Li16 0.00092 0.00049 -0.00048
Li17 -0.00025 0.00013 -0.00027
Li18 -0.00049 0.00093 0.00043
Al1 0.00042 0.00079 -0.00231
P1 -0.00048 -0.00492 -0.00621
P2 0.00907 -0.00519 -0.00663
P3 0.00221 0.00220 0.00120
P4 0.00653 0.00634 -0.00579
P5 0.00139 0.00097 -0.00024
P6 -0.00093 0.00079 -0.00061
P7 0.00034 0.00649 -0.00933
P8 0.00036 0.00072 -0.00019
P9 -0.00117 -0.00029 0.00013
P10 -0.00016 0.00143 -0.00006
P11 -0.00098 -0.00074 0.00020
P12 0.00097 -0.00243 0.00070
Sc1 0.00134 0.00194 -0.00146
Cr1 -0.00192 -0.00633 0.00372
Fe1 0.00068 0.00054 -0.00111
Ga1 -0.00012 -0.00045 0.00246
Ga2 -0.00202 0.00002 0.00183

Li9 moved by 0.00893 -0.01205 -0.00005
Li1 0.00436 0.00206 0.00253
Li2 0.00077 0.00004 -0.00039
Li3 0.00074 -0.00107 -0.00145
Li4 0.00088 0.00206 -0.00514
Li5 -0.00160 -0.00546 -0.00087
Li6 -0.00057 -0.00010 -0.00174
Li7 0.00020 0.00128 -0.00015
Li8 -0.00013 0.00008 0.00007
Li9 -0.03033 0.03407 -0.00216
Li10 0.00046 0.00019 0.00062
Li11 -0.00133 -0.00609 0.00094
Li12 -0.00060 -0.00149 0.00127
Li13 0.00008 -0.00046 -0.00046
Li14 0.00015 -0.00218 0.00023
Li15 0.00006 0.00022 0.00095
Li16 0.00078 0.00021 -0.00035
Li17 -0.00001 0.00000 0.00050
Li18 0.00019 0.00077 0.00017
Al1 0.00069 -0.00003 -0.00052
P1 -0.00035 -0.00508 -0.00301
P2 0.01233 -0.00979 -0.00431
P3 0.00150 0.00122 0.00109
P4 0.00269 -0.00258 0.00131
P5 0.00016 -0.00054 -0.00091
P6 -0.00067 0.00048 -0.00090
P7 0.00275 -0.00738 0.00740
P8 0.00008 0.00108 -0.00079
P9 -0.00107 0.00077 0.00041
P10 0.00036 0.00143 0.00072
P11 -0.00222 -0.00070 -0.00011
P12 0.00060 -0.00257 0.00116
Sc1 0.00209 0.00064 -0.00067
Cr1 0.00661 -0.00023 0.00076
Fe1 -0.00021 0.00106 0.00044
Ga1 0.00139 -0.00196 0.00277
Ga2 -0.00081 0.00005 0.00058

Li9 moved by -0.00893 0.01205 0.00005
Li1 -0.00440 -0.00168 -0.00254
Li2 -0.00076 -0.00318 0.00039
Li3 0.00068 -0.00033 -0.00069
Li4 -0.00007 -0.00246 0.00502
Li5 0.00228 0.00571 -0.00008
Li6 0.00142 0.00027 0.00070
Li7 -0.00021 0.00091 0.00015
Li8 0.00013 -0.00025 -0.00006
Li9 0.03212 -0.03356 0.00104
Li10 -0.00112 -0.00007 0.00034
Li11 -0.00118 0.00718 0.00015
Li12 -0.00084 0.00008 0.00086
Li13 -0.00006 0.00060 0.00047
Li14 -0.00014 -0.00076 -0.00023
Li15 -0.00090 -0.00003 0.00010
Li16 0.00168 0.00105 -0.00073
Li17 -0.00083 -0.00042 -0.00040
Li18 -0.00078 0.00032 0.00010
Al1 -0.00069 0.00266 0.00053
P1 -0.00044 0.00116 0.00221
P2 -0.01238 0.01076 0.00376
P3 -0.00026 -0.00062 -0.00010
P4 -0.00477 0.00280 -0.00029
P5 0.00179 0.00083 -0.00011
P6 -0.00057 0.00012 -0.00011
P7 -0.00315 0.00868 -0.00727
P8 0.00313 -0.00250 0.00112
P9 -0.00214 -0.00222 -0.00074
P10 0.00017 0.00003 -0.00051
P11 0.00122 0.00085 0.00103
P12 0.00017 -0.00135 -0.00039
Sc1 -0.00214 0.00394 0.00068
Cr1 -0.00661 -0.00338 -0.00060
Fe1 0.00023 0.00050 -0.00045
Ga1 -0.00139 0.00276 -0.00277
Ga2 0.00082 0.00158 -0.00058

Li9 moved by 0.00893 0.01205 -0.00005
Li1 0.00445 -0.00149 0.00245
Li2 0.00023 -0.00284 0.00046
Li3 0.00134 -0.00081 -0.00107
Li4 0.00038 -0.00208 -0.00368
Li5 0.00003 0.00612 -0.00005
Li6 0.00063 0.00067 -0.00101
Li7 -0.00035 0.00128 0.00018
Li8 0.00019 0.00051 0.00018
Li9 -0.02868 -0.03135 0.00104
Li10 -0.00035 0.00041 0.00015
Li11 -0.00278 0.00635 -0.00049
Li12 -0.00218 -0.00059 0.00090
Li13 0.00013 -0.00044 0.00017
Li14 -0.00020 -0.00173 0.00002
Li15 -0.00065 0.00051 0.00074
Li16 0.00169 0.00050 0.00001
Li17 0.00038 -0.00026 -0.00002
Li18 0.00000 0.00046 0.00074
Al1 0.00146 0.00357 0.00161
P1 0.00179 0.00180 0.00261
P2 0.00224 0.00278 -0.00060
P3 -0.00044 -0.00077 -0.00001
P4 0.01157 0.01259 -0.00525
P5 0.00158 -0.00018 -0.00084
P6 -0.00020 -0.00155 -0.00074
P7 0.00285 0.00651 -0.00285
P8 0.00210 -0.00056 0.00023
P9 -0.00176 -0.00063 -0.00023
P10 -0.00098 0.00187 -0.00047
P11 -0.00066 0.00033 0.00026
P12 -0.00133 -0.00171 -0.00099
Sc1 0.00056 0.00257 -0.00030
Cr1 0.00384 -0.00603 0.00744
Fe1 0.00061 0.00031 -0.00116
Ga1 -0.00014 0.00074 0.00047
Ga2 0.00264 0.00314 0.00012

Li9 moved by -0.00893 -0.01205 0.00005
Li1 -0.00449 0.00195 -0.00250
Li2 -0.00023 -0.00029 -0.00046
Li3 0.00008 -0.00059 -0.00107
Li4 0.00046 0.00168 0.00361
Li5 0.00061 -0.00584 -0.00092
Li6 0.00021 -0.00050 -0.00003
Li7 0.00033 0.00091 -0.00018
Li8 -0.00019 -0.00068 -0.00018
Li9 0.02812 0.03210 -0.00059
Li10 -0.00030 -0.00028 0.00081
Li11 0.00038 -0.00525 0.00157
Li12 0.00075 -0.00082 0.00125
Li13 -0.00012 0.00058 -0.00016
Li14 0.00020 -0.00120 -0.00002
Li15 -0.00018 -0.00032 0.00030
Li16 0.00076 0.00076 -0.00109
Li17 -0.00121 -0.00017 0.00013
Li18 -0.00058 0.00062 -0.00048
Al1 -0.00148 -0.00096 -0.00158
P1 -0.00263 -0.00595 -0.00373
P2 -0.00110 -0.00270 -0.00036
P3 0.00168 0.00137 0.00101
P4 -0.01247 -0.01165 0.00591
P5 0.00036 0.00045 -0.00023
P6 -0.00103 0.00215 -0.00027
P7 -0.00332 -0.00503 0.00257
P8 0.00111 -0.00086 0.00010
P9 -0.00145 -0.00080 -0.00010
P10 0.00154 -0.00039 0.00066
P11 -0.00035 -0.00018 0.00065
P12 0.00212 -0.00222 0.00177
Sc1 -0.00056 0.00197 0.00031
Cr1 -0.00390 0.00235 -0.00720
Fe1 -0.00058 0.00125 0.00111
Ga1 0.00015 0.00003 -0.00045
Ga2 -0.00266 -0.00154 -0.00014

Li11 moved by -0.00666 0.00000 0.01344
Li1 0.00046 0.00011 -0.00046
Li2 -0.00021 -0.00145 0.00047
Li3 0.00081 -0.00094 -0.00122
Li4 -0.00046 -0.00041 0.00012
Li5 -0.00018 0.00006 -0.00046
Li6 0.00014 0.00012 -0.00100
Li7 0.00011 0.00104 -0.00060
Li8 -0.00029 0.00007 0.00045
Li9 0.00042 0.00016 -0.00140
Li10 0.00019 0.00014 0.00171
Li11 0.01431 0.00562 -0.03486
Li12 -0.00723 -0.00073 0.01509
Li13 -0.00064 -0.00076 0.00044
Li14 0.00044 -0.00189 -0.00131
Li15 0.00075 -0.00003 -0.00041
Li16 0.00115 0.00035 -0.00036
Li17 0.00002 -0.00011 0.00048
Li18 0.00025 0.00061 0.00019
Al1 -0.00168 0.00373 0.00365
P1 0.00121 -0.00856 0.00970
P2 0.00171 -0.00115 0.00051
P3 0.00054 -0.00061 0.00067
P4 -0.00018 0.00057 0.00103
P5 -0.00011 -0.00075 -0.00079
P6 -0.00862 -0.00547 0.00394
P7 -0.00042 0.00385 0.00736
P8 -0.00219 0.00219 0.00178
P9 -0.00092 0.00004 0.00025
P10 -0.00025 0.00158 0.00018
P11 -0.00158 -0.00002 -0.00014
P12 0.00018 -0.00275 0.00042
Sc1 0.00055 0.00262 -0.00264
Cr1 0.00177 -0.00154 -0.00134
Fe1 -0.00033 0.00058 0.00006
Ga1 -0.00174 0.00070 0.00228
Ga2 0.00200 0.00301 -0.00377

Li11 moved by 0.00666 0.00000 -0.01344
Li1 -0.00046 0.00031 0.00046
Li2 0.00021 -0.00168 -0.00047
Li3 0.00062 -0.00047 -0.00092
Li4 0.00130 0.00002 -0.00023
Li5 0.00085 0.00004 -0.00051
Li6 0.00070 0.00005 -0.00004
Li7 -0.00011 0.00112 0.00060
Li8 0.00029 -0.00025 -0.00045
Li9 0.00016 0.00092 0.00113
Li10 -0.00085 -0.00005 -0.00075
Li11 -0.01649 -0.00442 0.03605
Li12 0.00576 -0.00068 -0.01294
Li13 0.00064 0.00087 -0.00044
Li14 -0.00049 -0.00106 0.00128
Li15 -0.00159 0.00024 0.00146
Li16 0.00132 0.00089 -0.00071
Li17 -0.00086 -0.00028 -0.00037
Li18 -0.00084 0.00052 0.00008
Al1 0.00168 -0.00111 -0.00365
P1 -0.00215 0.00489 -0.01084
P2 -0.00072 0.00132 -0.00142
P3 0.00069 0.00123 0.00035
P4 -0.00186 -0.00028 -0.00005
P5 0.00214 0.00103 -0.00019
P6 0.00702 0.00586 -0.00486
P7 0.00006 -0.00222 -0.00732
P8 0.00560 -0.00377 -0.00149
P9 -0.00229 -0.00146 -0.00058
P10 0.00068 -0.00011 0.00002
P11 0.00060 0.00018 0.00103
P12 0.00058 -0.00117 0.00032
Sc1 -0.00055 0.00189 0.00264
Cr1 -0.00178 -0.00211 0.00134
Fe1 0.00032 0.00105 -0.00007
Ga1 0.00174 0.00008 -0.00228
Ga2 -0.00193 -0.00139 0.00381

Li11 moved by 0.00893 -0.01205 -0.00005
Li1 0.00050 -0.00111 0.00016
Li2 0.00032 -0.00276 0.00003
Li3 0.00095 -0.00026 -0.00070
Li4 0.00011 -0.00127 0.00035
Li5 0.00088 -0.00004 -0.00005
Li6 0.00098 -0.00009 -0.00035
Li7 0.00003 0.00089 0.00027
Li8 0.00050 -0.00038 0.00004
Li9 0.00004 -0.00615 -0.00029
Li10 -0.00175 -0.00051 -0.00091
Li11 -0.02288 0.02943 -0.00379
Li12 -0.00098 0.00184 -0.00333
Li13 0.00073 0.00158 -0.00016
Li14 0.00399 0.00055 0.00248
Li15 -0.00270 -0.00556 0.00022
Li16 0.00173 0.00122 -0.00059
Li17 -0.00071 -0.00060 -0.00044
Li18 -0.00067 0.00010 0.00030
Al1 0.00162 0.00445 0.00183
P1 0.00271 -0.01119 0.00737
P2 -0.00165 0.00272 -0.00140
P3 -0.00018 -0.00072 -0.00024
P4 -0.00132 0.00017 0.00013
P5 0.00208 0.00066 0.00016
P6 0.00156 -0.00395 -0.00078
P7 0.00113 -0.00280 -0.00249
P8 0.00816 -0.00533 -0.00332
P9 -0.00359 -0.00131 -0.00080
P10 0.00020 -0.00018 0.00005
P11 0.00006 0.00231 0.00107
P12 -0.00088 -0.00182 -0.00079
Sc1 0.00043 0.00013 0.00380
Cr1 -0.00144 -0.00188 0.00056
Fe1 0.00050 0.00050 0.00014
Ga1 0.00320 -0.00238 -0.00088
Ga2 0.00631 0.00373 0.00234

Li11 moved by -0.00893 0.01205 0.00005
Li1 -0.00050 0.00153 -0.00016
Li2 -0.00033 -0.00037 -0.00003
Li3 0.00048 -0.00116 -0.00144
Li4 0.00073 0.00086 -0.00046
Li5 -0.00021 0.00015 -0.00091
Li6 -0.00014 0.00026 -0.00069
Li7 -0.00002 0.00129 -0.00027
Li8 -0.00050 0.00020 -0.00005
Li9 0.00059 0.00742 0.00001
Li10 0.00108 0.00060 0.00186
Li11 0.01969 -0.02795 0.00559
Li12 -0.00043 -0.00325 0.00548
Li13 -0.00074 -0.00144 0.00014
Li14 -0.00396 -0.00346 -0.00246
Li15 0.00181 0.00560 0.00081
Li16 0.00073 0.00002 -0.00048
Li17 -0.00014 0.00021 0.00055
Li18 0.00007 0.00103 -0.00002
Al1 -0.00162 -0.00183 -0.00182
P1 -0.00355 0.00744 -0.00854
P2 0.00266 -0.00257 0.00050
P3 0.00142 0.00134 0.00125
P4 -0.00067 0.00012 0.00090
P5 -0.00006 -0.00039 -0.00110
P6 -0.00270 0.00466 -0.00027
P7 -0.00162 0.00427 0.00233
P8 -0.00425 0.00339 0.00338
P9 0.00036 -0.00010 0.00046
P10 0.00021 0.00162 0.00017
P11 -0.00104 -0.00213 -0.00017
P12 0.00163 -0.00210 0.00155
Sc1 -0.00042 0.00437 -0.00380
Cr1 0.00153 -0.00176 -0.00072
Fe1 -0.00053 0.00112 -0.00011
Ga1 -0.00323 0.00315 0.00091
Ga2 -0.00636 -0.00217 -0.00238

Li11 moved by 0.00893 0.01205 -0.00005
Li1 0.00007 0.00028 0.00006
Li2 0.00037 -0.00142 0.00017
Li3 0.00112 -0.00109 -0.00104
Li4 -0.00031 -0.00013 -0.00048
Li5 0.00020 0.00060 -0.00036
Li6 0.00037 0.00072 -0.00076
Li7 0.00020 0.00271 0.00063
Li8 0.00016 0.00115 -0.00026
Li9 -0.00112 0.00630 -0.00048
Li10 -0.00021 0.00154 -0.00040
Li11 -0.02673 -0.03143 0.00209
Li12 -0.00034 -0.00293 -0.00340
Li13 0.00014 -0.00070 0.00000
Li14 0.00370 -0.00275 0.00254
Li15 -0.00073 0.00692 0.00110
Li16 0.00148 0.00021 -0.00022
Li17 0.00021 -0.00039 0.00027
Li18 0.00008 0.00035 0.00040
Al1 0.00338 -0.00278 -0.00159
P1 -0.00036 0.00507 -0.00356
P2 0.00087 -0.00018 -0.00051
P3 -0.00092 0.00045 0.00017
P4 -0.00054 -0.00064 0.00111
P5 -0.00029 -0.00156 -0.00113
P6 0.01081 0.01226 -0.00477
P7 0.00144 0.00522 0.00496
P8 0.00200 -0.00067 0.00078
P9 -0.00110 -0.00052 -0.00064
P10 -0.00006 0.00148 0.00007
P11 -0.00077 -0.00046 0.00087
P12 -0.00078 -0.00047 0.00037
Sc1 -0.00002 0.00287 -0.00011
Cr1 0.00251 0.00015 -0.00148
Fe1 -0.00005 0.00071 0.00017
Ga1 0.00046 0.00206 -0.00002
Ga2 0.00477 -0.00295 0.00548

Li11 moved by -0.00893 -0.01205 0.00005
Li1 -0.00007 0.00013 -0.00006
Li2 -0.00037 -0.00171 -0.00017
Li3 0.00030 -0.00031 -0.00110
Li4 0.00114 -0.00028 0.00037
Li5 0.00045 -0.00048 -0.00060
Li6 0.00046 -0.00054 -0.00029
Li7 -0.00021 -0.00052 -0.00063
Li8 -0.00016 -0.00132 0.00026
Li9 0.00166 -0.00505 0.00022
Li10 -0.00044 -0.00142 0.00137
Li11 0.02542 0.03310 -0.00178
Li12 -0.00109 0.00152 0.00553
Li13 -0.00013 0.00084 0.00000
Li14 -0.00366 -0.00023 -0.00250
Li15 -0.00009 -0.00690 -0.00005
Li16 0.00098 0.00105 -0.00086
Li17 -0.00105 -0.00002 -0.00016
Li18 -0.00067 0.00074 -0.00013
Al1 -0.00340 0.00540 0.00159
P1 -0.00043 -0.00908 0.00283
P2 0.00015 0.00033 -0.00039
P3 0.00215 0.00016 0.00085
P4 -0.00141 0.00090 -0.00010
P5 0.00224 0.00186 0.00011
P6 -0.01309 -0.01228 0.00410
P7 -0.00187 -0.00349 -0.00483
P8 0.00112 -0.00069 -0.00042
P9 -0.00211 -0.00091 0.00031
P10 0.00058 -0.00002 0.00014
P11 -0.00024 0.00062 0.00003
P12 0.00156 -0.00347 0.00041
Sc1 0.00003 0.00166 0.00010
Cr1 -0.00253 -0.00379 0.00153
Fe1 0.00006 0.00085 -0.00018
Ga1 -0.00047 -0.00128 0.00003
Ga2 -0.00481 0.00463 -0.00552

Li13 moved by 0.00893 -0.01205 -0.00005
Li1 0.00001 -0.00011 -0.00010
Li2 -0.00006 -0.00185 0.00005
Li3 0.00447 0.00101 0.00177
Li4 0.00117 -0.00042 0.00064
Li5 0.00144 -0.00105 0.00028
Li6 0.00142 -0.00076 0.00013
Li7 0.00000 0.00030 0.00020
Li8 0.00014 -0.00080 -0.00003
Li9 0.00109 0.00056 -0.00048
Li10 -0.00113 -0.00059 0.00041
Li11 -0.00129 0.00154 0.00081
Li12 0.00298 0.00075 0.00325
Li13 -0.02756 0.04064 0.00004
Li14 0.00073 0.00109 -0.00421
Li15 -0.00086 -0.00072 -0.00007
Li16 0.00217 0.00200 -0.00124
Li17 -0.00129 -0.00029 -0.00051
Li18 -0.00090 0.00052 0.00011
Al1 0.00020 0.00152 0.00010
P1 -0.00087 -0.00209 -0.00052
P2 -0.00040 0.00175 -0.00065
P3 -0.00003 0.00017 0.00002
P4 -0.00276 0.00099 -0.00100
P5 0.00231 0.00131 0.00030
P6 -0.00042 0.00049 -0.00070
P7 0.00505 -0.00575 0.00702
P8 0.00349 -0.00336 0.00123
P9 0.01382 -0.01115 -0.00303
P10 0.00036 -0.00517 -0.00335
P11 0.00134 0.00177 0.00102
P12 0.00013 -0.00234 0.00041
Sc1 -0.00112 -0.00040 -0.00298
Cr1 -0.00008 -0.00368 0.00086
Fe1 -0.00058 -0.00802 -0.00070
Ga1 -0.00315 -0.00890 0.00081
Ga2 0.00017 0.00104 0.00012

Li13 moved by -0.00893 0.01205 0.00005
Li1 -0.00001 0.00052 0.00010
Li2 0.00007 -0.00129 -0.00005
Li3 -0.00301 -0.00238 -0.00389
Li4 -0.00033 0.00001 -0.00074
Li5 -0.00078 0.00116 -0.00124
Li6 -0.00059 0.00093 -0.00117
Li7 -0.00001 0.00190 -0.00020
Li8 -0.00015 0.00062 0.00003
Li9 -0.00050 0.00055 0.00020
Li10 0.00047 0.00072 0.00055
Li11 -0.00117 -0.00029 0.00027
Li12 -0.00444 -0.00219 -0.00115
Li13 0.02632 -0.04008 0.00075
Li14 -0.00073 -0.00402 0.00422
Li15 0.00003 0.00089 0.00111
Li16 0.00029 -0.00073 0.00016
Li17 0.00045 -0.00013 0.00061
Li18 0.00030 0.00058 0.00017
Al1 -0.00020 0.00111 -0.00010
P1 0.00010 -0.00184 -0.00025
P2 0.00140 -0.00159 -0.00028
P3 0.00127 0.00044 0.00098
P4 0.00081 -0.00069 0.00200
P5 -0.00037 -0.00102 -0.00132
P6 -0.00082 0.00011 -0.00030
P7 -0.00560 0.00747 -0.00765
P8 -0.00013 0.00203 -0.00094
P9 -0.01598 0.00888 0.00233
P10 0.00021 0.00667 0.00360
P11 -0.00234 -0.00161 -0.00009
P12 0.00064 -0.00159 0.00036
Sc1 0.00114 0.00493 0.00298
Cr1 0.00005 -0.00001 -0.00083
Fe1 0.00066 0.00986 0.00070
Ga1 0.00311 0.00946 -0.00081
Ga2 -0.00017 0.00059 -0.00012

Li13 moved by -0.00666 0.00000 0.01344
Li1 0.00000 0.00021 0.00009
Li2 0.00007 -0.00157 -0.00004
Li3 0.00134 -0.00049 -0.00231
Li4 0.00048 -0.00008 -0.00030
Li5 0.00029 0.00018 -0.00103
Li6 0.00020 0.00004 -0.00024
Li7 0.00003 0.00109 -0.00045
Li8 -0.00012 -0.00009 0.00051
Li9 -0.00001 0.00088 -0.00002
Li10 -0.00038 -0.00007 -0.00006
Li11 -0.00167 0.00087 0.00108
Li12 -0.00006 -0.00092 -0.00015
Li13 0.01938 0.00008 -0.03431
Li14 -0.00581 -0.00146 0.01299
Li15 -0.00063 0.00013 0.00080
Li16 0.00080 0.00038 0.00001
Li17 -0.00036 -0.00032 -0.00020
Li18 -0.00060 0.00023 0.00026
Al1 -0.00028 0.00131 -0.00030
P1 0.00006 -0.00201 -0.00026
P2 0.00009 0.00003 -0.00064
P3 0.00067 0.00061 0.00066
P4 -0.00019 -0.00023 0.00125
P5 0.00181 0.00053 0.00027
P6 -0.00058 0.00000 -0.00034
P7 0.00285 -0.00297 0.00699
P8 -0.00818 -0.00543 0.00329
P9 -0.01112 0.00375 0.00290
P10 0.00343 0.00467 0.00747
P11 -0.00091 0.00013 0.00028
P12 0.00083 -0.00191 0.00051
Sc1 0.00087 0.00227 0.00448
Cr1 -0.00629 -0.00183 0.00076
Fe1 0.00081 0.00076 -0.00140
Ga1 0.00349 0.00042 -0.00255
Ga2 -0.00030 0.00081 -0.00001

Li14 moved by 0.00893 -0.01205 -0.00005
Li1 -0.00002 -0.00010 -0.00008
Li2 -0.00013 -0.00183 -0.00003
Li3 0.00072 0.00049 -0.00055
Li4 0.00055 -0.00016 0.00048
Li5 0.00130 -0.00048 -0.00031
Li6 0.00127 -0.00063 -0.00014
Li7 0.00022 0.00043 -0.00014
Li8 0.00006 -0.00060 0.00028
Li9 0.00092 0.00020 0.00016
Li10 -0.00092 -0.00072 0.00026
Li11 0.00208 0.00214 0.00286
Li12 -0.00027 0.00025 0.00045
Li13 0.00073 0.00263 -0.00356
Li14 -0.02634 0.04689 0.00065
Li15 -0.00111 -0.00060 0.00028
Li16 0.00558 0.00239 0.00156
Li17 -0.00093 -0.00046 -0.00052
Li18 -0.00098 0.00045 0.00013
Al1 0.00006 0.00155 -0.00015
P1 -0.00053 -0.00210 -0.00064
P2 -0.00005 0.00172 -0.00103
P3 -0.00001 0.00016 0.00014
P4 -0.00141 -0.00003 -0.00032
P5 0.00232 0.00120 0.00067
P6 -0.00051 0.00010 -0.00034
P7 0.01483 -0.00944 -0.00429
P8 0.00505 -0.00414 0.00006
P9 0.00211 -0.00527 0.00343
P10 0.00237 -0.00387 0.00074
P11 0.00118 0.00145 0.00060
P12 0.00070 -0.00231 0.00039
Sc1 -0.00214 -0.01512 -0.00088
Cr1 -0.00461 -0.01361 0.00134
Fe1 0.00002 0.00088 -0.00110
Ga1 -0.00200 -0.00266 -0.00053
Ga2 -0.00010 0.00121 0.00017

Li14 moved by -0.00893 0.01205 0.00005
Li1 0.00002 0.00051 0.00008
Li2 0.00013 -0.00130 0.00003
Li3 0.00070 -0.00189 -0.00159
Li4 0.00029 -0.00025 -0.00058
Li5 -0.00064 0.00060 -0.00066
Li6 -0.00044 0.00080 -0.00090
Li7 -0.00022 0.00177 0.00015
Li8 -0.00006 0.00043 -0.00028
Li9 -0.00033 0.00091 -0.00042
Li10 0.00027 0.00084 0.00071
Li11 -0.00457 -0.00091 -0.00180
Li12 -0.00115 -0.00165 0.00169
Li13 -0.00073 -0.00247 0.00352
Li14 0.02750 -0.05024 -0.00140
Li15 0.00028 0.00078 0.00077
Li16 -0.00308 -0.00109 -0.00259
Li17 0.00009 0.00004 0.00063
Li18 0.00039 0.00065 0.00014
Al1 -0.00006 0.00109 0.00015
P1 -0.00024 -0.00183 -0.00013
P2 0.00104 -0.00155 0.00012
P3 0.00126 0.00044 0.00086
P4 -0.00052 0.00031 0.00134
P5 -0.00039 -0.00092 -0.00169
P6 -0.00074 0.00050 -0.00066
P7 -0.01640 0.01174 0.00448
P8 -0.00185 0.00268 0.00023
P9 -0.00525 0.00362 -0.00345
P10 -0.00195 0.00522 -0.00048
P11 -0.00217 -0.00129 0.00030
P12 0.00007 -0.00162 0.00039
Sc1 0.00202 0.01928 0.00090
Cr1 0.00465 0.01029 -0.00131
Fe1 -0.00003 0.00068 0.00110
Ga1 0.00200 0.00341 0.00052
Ga2 0.00010 0.00042 -0.00017

Li14 moved by -0.00666 0.00000 0.01344
Li1 0.00002 0.00021 -0.00005
Li2 0.00002 -0.00156 0.00004
Li3 0.00062 -0.00043 -0.00048
Li4 0.00074 -0.00043 0.00024
Li5 0.00024 -0.00002 -0.00008
Li6 0.00098 -0.00013 -0.00072
Li7 -0.00026 0.00109 0.00046
Li8 0.00014 -0.00009 -0.00053
Li9 0.00050 0.00054 -0.00049
Li10 -0.00042 0.00013 0.00089
Li11 -0.00031 0.00073 -0.00053
Li12 -0.00081 -0.00098 0.00166
Li13 -0.00683 0.00006 0.01249
Li14 0.02146 -0.00154 -0.03150
Li15 0.00014 0.00031 0.00033
Li16 0.00211 0.00052 -0.00163
Li17 -0.00010 0.00004 0.00035
Li18 -0.00008 0.00058 -0.00022
Al1 0.00029 0.00131 0.00026
P1 -0.00085 -0.00195 -0.00048
P2 0.00079 -0.00008 -0.00009
P3 0.00042 0.00002 0.00033
P4 -0.00189 0.00082 -0.00030
P5 0.00011 -0.00054 -0.00130
P6 -0.00083 0.00058 -0.00067
P7 -0.01060 0.00547 0.00514
P8 0.00218 0.00116 0.00695
P9 -0.00097 -0.00279 0.00687
P10 -0.00978 -0.00374 0.00528
P11 -0.00020 0.00023 0.00081
P12 -0.00008 -0.00197 0.00029
Sc1 0.00073 0.00232 -0.00553
Cr1 0.00574 -0.00186 -0.00131
Fe1 -0.00035 0.00080 0.00110
Ga1 -0.00322 0.00038 0.00236
Ga2 0.00035 0.00081 0.00007

Al1 moved by 0.00893 -0.01205 -0.00005
Li1 -0.00195 -0.00307 -0.00051
Li2 -0.00172 -0.01490 -0.00092
Li3 0.00780 0.00181 0.00143
Li4 -0.00048 -0.00115 0.00046
Li5 0.00011 -0.00039 0.00021
Li6 0.00144 -0.00111 -0.00089
Li7 -0.00182 -0.00231 -0.00340
Li8 -0.00364 -0.01319 0.00063
Li9 0.00075 -0.00096 -0.00067
Li10 0.00126 -0.00293 0.00297
Li11 0.00192 0.00490 -0.00120
Li12 0.00450 0.00325 0.00681
Li13 0.00020 0.00027 -0.00009
Li14 0.00006 -0.00124 0.00022
Li15 0.00178 -0.00304 0.00047
Li16 0.00309 0.00358 0.00143
Li17 0.00174 -0.00221 0.00050
Li18 0.00142 -0.00155 0.00118
Al1 -0.08697 0.11651 0.00717
P1 0.00195 -0.02528 -0.01143
P2 0.00054 0.00164 -0.00080
P3 0.01010 -0.01080 0.00292
P4 -0.00018 0.00164 0.00116
P5 0.00154 0.00271 0.00059
P6 0.05052 -0.04450 -0.01117
P7 -0.00014 0.00044 0.00081
P8 -0.00061 0.00048 -0.00133
P9 -0.00229 -0.00077 -0.00008
P10 -0.00247 0.00186 -0.00104
P11 -0.00107 0.00331 -0.00044
P12 0.01741 -0.03390 0.02802
Sc1 0.00024 0.00092 0.00083
Cr1 0.00121 -0.00342 -0.00109
Fe1 -0.00034 0.00070 0.00029
Ga1 0.00075 -0.00133 -0.00040
Ga2 -0.00668 0.02399 -0.02264

Al1 moved by -0.00893 0.01205 0.00005
Li1 0.00193 0.00351 0.00051
Li2 0.00180 0.01216 0.00090
Li3 -0.00644 -0.00326 -0.00365
Li4 0.00133 0.00076 -0.00056
Li5 0.00055 0.00050 -0.00118
Li6 -0.00062 0.00127 -0.00015
Li7 0.00183 0.00447 0.00339
Li8 0.00359 0.01266 -0.00064
Li9 -0.00017 0.00207 0.00040
Li10 -0.00190 0.00303 -0.00200
Li11 -0.00435 -0.00366 0.00229
Li12 -0.00586 -0.00462 -0.00464
Li13 -0.00020 -0.00014 0.00009
Li14 -0.00006 -0.00170 -0.00022
Li15 -0.00261 0.00323 0.00057
Li16 -0.00066 -0.00232 -0.00251
Li17 -0.00257 0.00180 -0.00040
Li18 -0.00200 0.00265 -0.00090
Al1 0.08281 -0.11240 -0.00398
P1 -0.00262 0.02122 0.01076
P2 0.00044 -0.00148 -0.00010
P3 -0.00837 0.01174 -0.00201
P4 -0.00179 -0.00131 -0.00017
P5 0.00044 -0.00241 -0.00163
P6 -0.04781 0.04244 0.00862
P7 -0.00038 0.00099 -0.00104
P8 0.00382 -0.00190 0.00165
P9 -0.00092 -0.00065 -0.00025
P10 0.00299 -0.00041 0.00125
P11 0.00008 -0.00316 0.00134
P12 -0.01699 0.03091 -0.02890
Sc1 -0.00024 0.00360 -0.00083
Cr1 -0.00124 -0.00023 0.00115
Fe1 0.00034 0.00088 -0.00030
Ga1 -0.00075 0.00211 0.00040
Ga2 0.00661 -0.02236 0.02273

Al1 moved by -0.00666 0.00000 0.01344
Li1 -0.00394 0.00022 0.00214
Li2 -0.00001 -0.00163 -0.00464
Li3 0.00265 0.00122 -0.00488
Li4 0.00272 0.00099 -0.00157
Li5 0.00060 -0.00113 -0.00328
Li6 -0.00120 -0.00099 0.00148
Li7 0.00041 0.00108 0.00459
Li8 0.00356 -0.00004 -0.00309
Li9 0.00029 0.00151 0.00240
Li10 -0.00006 0.00123 -0.00229
Li11 -0.00290 -0.00177 0.00420
Li12 0.00113 -0.00263 -0.00278
Li13 0.00000 0.00006 -0.00017
Li14 -0.00027 -0.00147 -0.00002
Li15 -0.00203 0.00118 0.00250
Li16 -0.00046 0.00302 0.00311
Li17 0.00186 -0.00138 -0.00144
Li18 -0.00028 -0.00041 0.00266
Al1 0.07095 0.00132 -0.14527
P1 0.00938 0.02110 0.03299
P2 0.00317 0.00070 0.00043
P3 -0.03138 -0.02265 0.01216
P4 -0.00324 0.00004 -0.00135
P5 -0.00122 0.00025 -0.00235
P6 -0.03115 0.02210 0.01084
P7 -0.00089 0.00074 -0.00055
P8 0.00225 -0.00029 0.00106
P9 -0.00097 -0.00113 0.00074
P10 -0.00040 0.00071 -0.00035
P11 0.00218 -0.00053 0.00132
P12 0.00949 -0.02387 0.03243
Sc1 -0.00151 0.00226 0.00033
Cr1 0.00082 -0.00182 0.00142
Fe1 0.00021 0.00079 -0.00014
Ga1 -0.00094 0.00039 -0.00181
Ga2 -0.02884 0.00082 0.05915

P1 moved by -0.00666 0.00000 0.01344
Li1 -0.00732 0.00601 0.00446
Li2 0.00106 -0.00757 0.00962
Li3 0.00090 -0.00023 -0.00080
Li4 -0.00303 -0.00216 0.00205
Li5 0.00038 0.00006 -0.00015
Li6 0.00028 0.00009 -0.00072
Li7 -0.00058 0.00113 -0.00018
Li8 0.00055 0.00013 0.00054
Li9 -0.00006 0.00328 0.00546
Li10 -0.00102 0.00015 0.00009
Li11 0.00133 -0.00489 0.01136
Li12 -0.00885 0.00423 0.00515
Li13 0.00020 0.00008 0.00000
Li14 -0.00025 -0.00146 0.00001
Li15 0.00003 0.00002 0.00081
Li16 0.00123 0.00000 -0.00038
Li17 -0.00046 -0.00082 -0.00001
Li18 -0.00019 0.00123 0.00017
Al1 0.00559 0.01863 0.03033
P1 0.05089 -0.00360 -0.11552
P2 -0.00051 0.00075 0.00360
P3 0.00064 0.00010 0.00009
P4 -0.00114 -0.00023 -0.00028
P5 0.00101 0.00029 0.00006
P6 -0.00755 0.00088 0.01336
P7 -0.00178 0.00046 0.00353
P8 0.00193 -0.00070 -0.00026
P9 -0.00180 -0.00080 0.00009
P10 -0.00038 0.00080 0.00086
P11 -0.00032 -0.00003 -0.00005
P12 -0.00537 -0.00163 0.01370
Sc1 -0.00005 0.00252 0.00035
Cr1 -0.00040 -0.00194 0.00063
Fe1 0.00031 0.00059 0.00033
Ga1 -0.00035 0.00012 -0.00035
Ga2 -0.02493 -0.01552 0.01206

P1 moved by 0.00666 0.00000 -0.01344
Li1 0.00700 -0.00529 -0.00439
Li2 -0.00122 0.00475 -0.00993
Li3 0.00052 -0.00117 -0.00135
Li4 0.00408 0.00194 -0.00222
Li5 0.00028 0.00003 -0.00083
Li6 0.00054 0.00006 -0.00031
Li7 0.00059 0.00102 0.00019
Li8 -0.00054 -0.00033 -0.00054
Li9 0.00073 -0.00197 -0.00550
Li10 0.00035 -0.00005 0.00087
Li11 -0.00358 0.00585 -0.00994
Li12 0.00777 -0.00590 -0.00306
Li13 -0.00019 0.00004 0.00000
Li14 0.00026 -0.00148 -0.00001
Li15 -0.00087 0.00015 0.00022
Li16 0.00121 0.00125 -0.00070
Li17 -0.00038 0.00042 0.00012
Li18 -0.00041 -0.00011 0.00011
Al1 -0.00633 -0.01723 -0.03166
P1 -0.04973 0.00171 0.11559
P2 0.00148 -0.00052 -0.00452
P3 0.00068 0.00061 0.00097
P4 -0.00092 0.00050 0.00121
P5 0.00102 -0.00001 -0.00104
P6 0.00633 -0.00050 -0.01433
P7 0.00138 0.00103 -0.00372
P8 0.00125 -0.00068 0.00058
P9 -0.00142 -0.00061 -0.00041
P10 0.00082 0.00066 -0.00067
P11 -0.00064 0.00016 0.00098
P12 0.00593 -0.00227 -0.01301
Sc1 0.00007 0.00199 -0.00035
Cr1 0.00037 -0.00174 -0.00057
Fe1 -0.00030 0.00103 -0.00035
Ga1 0.00037 0.00065 0.00036
Ga2 0.02351 0.01602 -0.01181

P1 moved by 0.00893 -0.01205 -0.00005
Li1 0.01221 -0.00895 -0.00268
Li2 0.00612 -0.00929 0.00924
Li3 -0.00013 -0.00167 -0.00071
Li4 0.00067 -0.00108 -0.00006
Li5 0.00058 0.00063 -0.00017
Li6 0.00095 0.00058 -0.00047
Li7 0.00078 0.00219 0.00063
Li8 0.00076 0.00093 0.00004
Li9 0.00092 -0.00216 -0.00236
Li10 -0.00152 0.00143 0.00042
Li11 0.00192 -0.00877 0.00943
Li12 0.01212 -0.01405 -0.00294
Li13 -0.00054 -0.00010 0.00007
Li14 -0.00006 -0.00154 -0.00035
Li15 -0.00158 0.00138 -0.00053
Li16 0.00111 -0.00009 -0.00144
Li17 -0.00140 0.00037 -0.00047
Li18 -0.00129 0.00085 -0.00033
Al1 0.00335 -0.02103 -0.01238
P1 -0.05213 0.08362 0.01036
P2 0.00133 -0.00429 -0.00179
P3 -0.00422 0.00078 -0.00173
P4 -0.00216 -0.00041 0.00005
P5 0.00119 -0.00085 -0.00079
P6 -0.00066 -0.00636 -0.00571
P7 0.00087 0.00176 -0.00080
P8 0.00679 -0.00545 0.00101
P9 -0.00159 -0.00131 -0.00064
P10 0.00132 0.00046 0.00026
P11 0.00237 -0.00616 0.00215
P12 0.00549 0.00150 -0.00057
Sc1 0.00139 0.00410 -0.00178
Cr1 -0.00042 -0.00159 0.00070
Fe1 0.00008 0.00074 -0.00035
Ga1 -0.00168 0.00343 0.00251
Ga2 0.00708 -0.00959 0.00221

P1 moved by -0.00893 0.01205 0.00005
Li1 -0.01318 0.01008 0.00310
Li2 -0.00617 0.00643 -0.00977
Li3 0.00154 0.00025 -0.00143
Li4 0.00010 0.00057 -0.00003
Li5 0.00007 -0.00052 -0.00081
Li6 -0.00012 -0.00041 -0.00057
Li7 -0.00078 -0.00002 -0.00063
Li8 -0.00076 -0.00113 -0.00004
Li9 -0.00029 0.00325 0.00214
Li10 0.00086 -0.00132 0.00056
Li11 -0.00434 0.00987 -0.00790
Li12 -0.01251 0.01204 0.00472
Li13 0.00054 0.00022 -0.00007
Li14 0.00006 -0.00140 0.00035
Li15 0.00075 -0.00121 0.00157
Li16 0.00133 0.00133 0.00035
Li17 0.00055 -0.00076 0.00058
Li18 0.00071 0.00028 0.00059
Al1 -0.00357 0.02373 0.01222
P1 0.05113 -0.08799 -0.01088
P2 -0.00032 0.00446 0.00090
P3 0.00548 -0.00012 0.00275
P4 0.00018 0.00071 0.00095
P5 0.00082 0.00114 -0.00020
P6 -0.00057 0.00697 0.00462
P7 -0.00134 -0.00030 0.00057
P8 -0.00354 0.00401 -0.00069
P9 -0.00161 -0.00010 0.00032
P10 -0.00083 0.00100 -0.00004
P11 -0.00340 0.00637 -0.00125
P12 -0.00471 -0.00544 0.00141
Sc1 -0.00139 0.00042 0.00177
Cr1 0.00041 -0.00205 -0.00069
Fe1 -0.00008 0.00085 0.00035
Ga1 0.00167 -0.00265 -0.00250
Ga2 -0.00671 0.01141 -0.00232

P1 moved by 0.00893 0.01205 -0.00005
Li1 0.00381 0.00203 0.00049
Li2 0.00219 0.00434 -0.00295
Li3 -0.00098 -0.00015 -0.00253
Li4 0.00645 0.00503 -0.00235
Li5 -0.00028 -0.00216 -0.00327
Li6 -0.00175 -0.00195 0.00075
Li7 -0.00002 -0.00160 0.00067
Li8 0.00030 -0.00261 -0.00058
Li9 0.00198 0.00494 0.00347
Li10 0.00084 -0.00158 0.00171
Li11 -0.00116 0.00775 -0.00440
Li12 0.00091 0.00388 0.00168
Li13 -0.00020 0.00041 0.00015
Li14 0.00023 -0.00106 -0.00019
Li15 0.00089 -0.00156 0.00051
Li16 -0.00109 0.00127 -0.00113
Li17 -0.00163 0.00133 0.00030
Li18 -0.00081 0.00171 -0.00093
Al1 0.01590 0.03416 0.03343
P1 -0.09147 -0.11690 -0.01473
P2 -0.00059 0.00645 -0.00116
P3 0.01256 0.01256 0.00600
P4 0.00234 0.00349 0.00262
P5 0.00207 0.00229 0.00032
P6 -0.00102 0.00688 -0.00502
P7 0.00547 0.00254 0.00084
P8 0.00000 -0.00019 -0.00078
P9 -0.00010 0.00082 0.00060
P10 0.00247 -0.00076 0.00029
P11 -0.00296 0.00144 -0.00040
P12 0.00580 -0.00565 -0.00098
Sc1 0.00106 0.00099 -0.00085
Cr1 -0.00333 -0.00245 -0.00044
Fe1 -0.00021 0.00079 -0.00048
Ga1 0.00074 -0.00195 0.00143
Ga2 0.04161 0.03546 -0.01209

P1 moved by -0.00893 -0.01205 0.00005
Li1 -0.00372 -0.00166 -0.00050
Li2 -0.00225 -0.00742 0.00284
Li3 0.00239 -0.00127 0.00040
Li4 -0.00485 -0.00488 0.00197
Li5 0.00093 0.00227 0.00231
Li6 0.00258 0.00212 -0.00181
Li7 0.00001 0.00378 -0.00069
Li8 -0.00032 0.00241 0.00060
Li9 -0.00133 -0.00363 -0.00336
Li10 -0.00150 0.00169 -0.00073
Li11 -0.00123 -0.00640 0.00547
Li12 -0.00239 -0.00521 0.00051
Li13 0.00020 -0.00026 -0.00015
Li14 -0.00023 -0.00187 0.00019
Li15 -0.00171 0.00172 0.00053
Li16 0.00354 -0.00003 0.00003
Li17 0.00077 -0.00173 -0.00019
Li18 0.00022 -0.00059 0.00119
Al1 -0.01620 -0.03238 -0.03512
P1 0.09392 0.11533 0.01419
P2 0.00156 -0.00626 0.00023
P3 -0.01152 -0.01217 -0.00513
P4 -0.00428 -0.00319 -0.00159
P5 -0.00010 -0.00199 -0.00130
P6 -0.00026 -0.00625 0.00412
P7 -0.00599 -0.00109 -0.00107
P8 0.00318 -0.00121 0.00110
P9 -0.00311 -0.00223 -0.00094
P10 -0.00193 0.00223 -0.00005
P11 0.00195 -0.00131 0.00132
P12 -0.00500 0.00174 0.00184
Sc1 -0.00103 0.00353 0.00085
Cr1 0.00333 -0.00120 0.00037
Fe1 0.00020 0.00077 0.00049
Ga1 -0.00071 0.00272 -0.00141
Ga2 -0.04513 -0.03609 0.01348

P2 moved by -0.00666 0.00000 0.01344
Li1 0.00070 0.00552 0.00797
Li2 -0.00531 -0.00364 0.00411
Li3 0.00065 -0.00095 -0.00109
Li4 0.00255 -0.00454 0.00540
Li5 -0.00872 -0.00534 0.00377
Li6 -0.00024 0.00350 0.00614
Li7 -0.00021 0.00110 -0.00023
Li8 0.00011 -0.00007 0.00023
Li9 -0.00786 0.00552 0.00627
Li10 -0.00023 0.00015 0.00078
Li11 -0.00132 0.00043 0.00086
Li12 -0.00013 -0.00094 0.00095
Li13 -0.00007 -0.00029 -0.00002
Li14 -0.00073 -0.00168 -0.00015
Li15 -0.00029 0.00063 0.00058
Li16 0.00190 0.00051 -0.00025
Li17 -0.00018 -0.00076 0.00003
Li18 -0.00017 0.00080 0.00021
Al1 -0.00073 0.00117 -0.00082
P1 -0.00182 -0.00109 0.00346
P2 0.06839 -0.01433 -0.10294
P3 0.00092 0.00055 0.00009
P4 -0.00366 0.00011 0.00332
P5 0.00112 0.00026 0.00032
P6 -0.00095 0.00052 0.00002
P7 0.00189 0.00005 -0.00005
P8 0.00295 -0.00013 -0.00408
P9 -0.00472 -0.00227 0.01213
P10 -0.00002 0.00089 0.00021
P11 -0.00424 -0.00271 0.01178
P12 0.00087 -0.00199 0.00003
Sc1 -0.04063 0.02990 0.01972
Cr1 -0.00073 -0.00258 0.00096
Fe1 -0.00040 0.00051 -0.00025
Ga1 0.00120 -0.00915 0.02039
Ga2 0.00011 0.00035 0.00017

P2 moved by 0.00666 0.00000 -0.01344
Li1 -0.00088 -0.00538 -0.00823
Li2 0.00506 0.00028 -0.00404
Li3 0.00077 -0.00047 -0.00105
Li4 -0.00154 0.00390 -0.00533
Li5 0.00975 0.00576 -0.00475
Li6 0.00121 -0.00313 -0.00692
Li7 0.00022 0.00107 0.00023
Li8 -0.00011 -0.00012 -0.00024
Li9 0.00878 -0.00473 -0.00656
Li10 -0.00043 -0.00005 0.00018
Li11 -0.00115 0.00083 0.00022
Li12 -0.00130 -0.00047 0.00118
Li13 0.00008 0.00041 0.00001
Li14 0.00074 -0.00126 0.00016
Li15 -0.00055 -0.00047 0.00046
Li16 0.00055 0.00074 -0.00083
Li17 -0.00067 0.00038 0.00009
Li18 -0.00042 0.00033 0.00005
Al1 0.00075 0.00144 0.00082
P1 0.00104 -0.00286 -0.00423
P2 -0.06600 0.01288 0.10283
P3 0.00031 0.00004 0.00090
P4 0.00167 0.00019 -0.00231
P5 0.00090 0.00002 -0.00129
P6 -0.00030 0.00010 -0.00103
P7 -0.00238 0.00142 -0.00016
P8 0.00035 -0.00134 0.00436
P9 0.00154 0.00098 -0.01249
P10 0.00046 0.00055 0.00000
P11 0.00317 0.00286 -0.01096
P12 -0.00008 -0.00190 0.00075
Sc1 0.03919 -0.02420 -0.01950
Cr1 0.00075 -0.00106 -0.00100
Fe1 0.00041 0.00110 0.00027
Ga1 -0.00178 0.01087 -0.02143
Ga2 -0.00010 0.00127 -0.00015

P2 moved by 0.00893 -0.01205 -0.00005
Li1 0.00149 -0.00458 -0.00134
Li2 0.00467 -0.00470 0.00038
Li3 0.00126 0.00091 -0.00010
Li4 0.00103 -0.00357 0.00454
Li5 0.00032 -0.00366 0.00105
Li6 0.00297 -0.00680 -0.00317
Li7 0.00016 0.00073 -0.00020
Li8 -0.00003 -0.00054 0.00030
Li9 0.01293 -0.01030 -0.00503
Li10 -0.00241 -0.00052 -0.00081
Li11 -0.00374 0.00300 0.00121
Li12 -0.00148 0.00103 -0.00080
Li13 0.00047 0.00276 0.00001
Li14 0.00039 0.00085 0.00052
Li15 -0.00243 -0.00083 -0.00021
Li16 0.00250 0.00231 -0.00072
Li17 -0.00108 -0.00139 -0.00135
Li18 -0.00158 -0.00054 0.00055
Al1 0.00089 0.00348 0.00166
P1 -0.00186 -0.00804 -0.00236
P2 -0.11315 0.12464 -0.00031
P3 -0.00066 -0.00043 -0.00010
P4 0.00371 -0.00111 0.00284
P5 0.00251 0.00149 0.00092
P6 0.00072 -0.00185 -0.00018
P7 0.00341 -0.00243 0.00152
P8 0.00928 -0.00972 0.00643
P9 -0.00531 -0.00618 -0.00547
P10 0.00192 -0.00125 0.00044
P11 0.00511 0.00776 -0.00172
P12 -0.00271 -0.00380 -0.00112
Sc1 0.06498 -0.05220 -0.01726
Cr1 -0.00230 -0.00139 -0.00261
Fe1 -0.00017 0.00096 0.00010
Ga1 0.01633 -0.02752 0.02280
Ga2 0.00183 0.00343 -0.00040

P2 moved by -0.00893 0.01205 0.00005
Li1 -0.00156 0.00496 0.00122
Li2 -0.00463 0.00157 -0.00038
Li3 0.00016 -0.00232 -0.00203
Li4 -0.00016 0.00299 -0.00428
Li5 0.00027 0.00369 -0.00201
Li6 -0.00208 0.00695 0.00217
Li7 -0.00015 0.00146 0.00021
Li8 0.00004 0.00036 -0.00030
Li9 -0.01125 0.01062 0.00433
Li10 0.00174 0.00065 0.00178
Li11 0.00128 -0.00175 -0.00013
Li12 0.00006 -0.00244 0.00295
Li13 -0.00049 -0.00263 -0.00001
Li14 -0.00039 -0.00380 -0.00054
Li15 0.00160 0.00102 0.00125
Li16 -0.00004 -0.00105 -0.00036
Li17 0.00023 0.00098 0.00146
Li18 0.00099 0.00165 -0.00028
Al1 -0.00087 -0.00085 -0.00166
P1 0.00107 0.00410 0.00157
P2 0.11745 -0.12684 -0.00051
P3 0.00187 0.00101 0.00108
P4 -0.00571 0.00140 -0.00184
P5 -0.00053 -0.00118 -0.00191
P6 -0.00198 0.00246 -0.00082
P7 -0.00393 0.00390 -0.00174
P8 -0.00622 0.00845 -0.00616
P9 0.00213 0.00473 0.00524
P10 -0.00142 0.00270 -0.00021
P11 -0.00611 -0.00770 0.00272
P12 0.00348 -0.00010 0.00190
Sc1 -0.06889 0.05933 0.01866
Cr1 0.00234 -0.00226 0.00255
Fe1 0.00018 0.00061 -0.00008
Ga1 -0.01666 0.02911 -0.02427
Ga2 -0.00182 -0.00179 0.00042

P2 moved by 0.00893 0.01205 -0.00005
Li1 0.00416 0.00852 0.00785
Li2 0.00841 0.00367 -0.00099
Li3 -0.00040 -0.00146 -0.00084
Li4 0.00008 0.00212 -0.00250
Li5 0.01672 0.01259 -0.00551
Li6 0.00241 0.00789 0.00313
Li7 -0.00017 0.00107 -0.00034
Li8 -0.00049 -0.00010 -0.00003
Li9 0.00219 0.00313 -0.00012
Li10 -0.00074 0.00042 0.00087
Li11 -0.00052 0.00011 0.00059
Li12 -0.00024 -0.00096 0.00152
Li13 0.00046 -0.00060 -0.00009
Li14 0.00075 -0.00215 0.00042
Li15 -0.00035 0.00055 -0.00004
Li16 0.00023 -0.00046 -0.00167
Li17 -0.00150 -0.00020 -0.00010
Li18 -0.00088 0.00049 -0.00057
Al1 -0.00138 -0.00131 0.00164
P1 0.00084 0.00271 0.00012
P2 -0.04562 -0.07410 0.00989
P3 0.00406 0.00462 0.00275
P4 0.00168 -0.00133 -0.00010
P5 0.00148 0.00030 -0.00036
P6 -0.00085 0.00159 -0.00043
P7 -0.00257 0.00136 -0.00075
P8 -0.00190 -0.00074 -0.00033
P9 -0.00203 0.00399 -0.00759
P10 0.00048 0.00109 0.00036
P11 0.00118 -0.00470 0.00130
P12 0.00389 0.00381 0.00231
Sc1 0.00716 0.01388 0.00117
Cr1 0.00072 -0.00127 -0.00154
Fe1 -0.00006 0.00112 0.00038
Ga1 0.00260 0.01654 -0.00796
Ga2 0.00022 -0.00222 -0.00242

P2 moved by -0.00893 -0.01205 0.00005
Li1 -0.00425 -0.00841 -0.00836
Li2 -0.00919 -0.00738 0.00131
Li3 0.00183 0.00004 -0.00129
Li4 0.00079 -0.00248 0.00241
Li5 -0.01489 -0.01176 0.00415
Li6 -0.00152 -0.00755 -0.00383
Li7 0.00018 0.00111 0.00034
Li8 0.00049 -0.00008 0.00003
Li9 -0.00169 -0.00196 -0.00011
Li10 0.00006 -0.00032 0.00010
Li11 -0.00195 0.00114 0.00049
Li12 -0.00119 -0.00044 0.00061
Li13 -0.00046 0.00073 0.00009
Li14 -0.00074 -0.00078 -0.00043
Li15 -0.00050 -0.00038 0.00107
Li16 0.00224 0.00170 0.00059
Li17 0.00066 -0.00020 0.00021
Li18 0.00029 0.00063 0.00085
Al1 0.00139 0.00394 -0.00164
P1 -0.00160 -0.00661 -0.00088
P2 0.04596 0.07452 -0.01031
P3 -0.00280 -0.00400 -0.00173
P4 -0.00370 0.00161 0.00111
P5 0.00054 0.00001 -0.00059
P6 -0.00039 -0.00098 -0.00057
P7 0.00210 0.00011 0.00055
P8 0.00511 -0.00070 0.00068
P9 -0.00118 -0.00540 0.00717
P10 -0.00004 0.00035 -0.00014
P11 -0.00214 0.00489 -0.00034
P12 -0.00316 -0.00777 -0.00155
Sc1 -0.00668 -0.00972 -0.00131
Cr1 -0.00067 -0.00239 0.00144
Fe1 0.00006 0.00048 -0.00036
Ga1 -0.00275 -0.01582 0.00782
Ga2 -0.00022 0.00384 0.00242

P3 moved by -0.00666 0.00000 0.01344
Li1 0.00052 0.00022 0.00030
Li2 -0.00077 -0.00172 -0.00006
Li3 0.00250 -0.00567 0.00876
Li4 0.00036 -0.00025 -0.00006
Li5 0.00048 0.00208 0.00320
Li6 -0.00572 -0.00355 0.00332
Li7 0.00081 -0.00514 0.00887
Li8 -0.00690 0.00478 0.00433
Li9 0.00043 0.00049 0.00002
Li10 -0.00021 0.00077 0.00054
Li11 -0.00117 0.00104 0.00076
Li12 -0.00084 -0.00140 0.00121
Li13 -0.00034 -0.00003 -0.00003
Li14 0.00004 -0.00139 -0.00004
Li15 -0.00058 -0.00046 0.00050
Li16 -0.00771 0.00579 0.00342
Li17 0.00010 -0.00022 0.00049
Li18 -0.00090 0.00060 -0.00022
Al1 -0.02652 -0.01599 0.01334
P1 -0.00061 -0.00232 -0.00091
P2 0.00095 0.00037 -0.00079
P3 0.05811 0.00346 -0.11266
P4 -0.00258 0.00017 0.00412
P5 0.00121 0.00018 -0.00099
P6 -0.00731 0.00018 0.01217
P7 -0.00028 0.00057 -0.00011
P8 0.00106 -0.00057 0.00152
P9 -0.00282 -0.00177 0.00383
P10 0.00036 0.00077 -0.00042
P11 -0.00061 -0.00022 0.00108
P12 -0.00674 -0.00227 0.01415
Sc1 -0.00010 0.00236 0.00076
Cr1 -0.00012 -0.00185 0.00025
Fe1 0.00009 0.00111 0.00018
Ga1 -0.00023 0.00103 -0.00044
Ga2 0.00604 0.01885 0.02961

P3 moved by 0.00666 0.00000 -0.01344
Li1 -0.00053 0.00021 -0.00031
Li2 0.00076 -0.00139 0.00005
Li3 -0.00126 0.00451 -0.01121
Li4 0.00049 -0.00013 -0.00006
Li5 0.00011 -0.00213 -0.00437
Li6 0.00629 0.00350 -0.00429
Li7 -0.00066 0.00701 -0.00858
Li8 0.00720 -0.00525 -0.00438
Li9 0.00016 0.00064 -0.00028
Li10 -0.00045 -0.00066 0.00042
Li11 -0.00128 0.00018 0.00032
Li12 -0.00058 -0.00002 0.00093
Li13 0.00034 0.00014 0.00003
Li14 -0.00004 -0.00156 0.00005
Li15 -0.00026 0.00063 0.00054
Li16 0.00981 -0.00429 -0.00446
Li17 -0.00094 -0.00017 -0.00037
Li18 0.00032 0.00053 0.00049
Al1 0.02805 0.01982 -0.01360
P1 -0.00025 -0.00169 0.00012
P2 0.00009 -0.00019 -0.00010
P3 -0.05872 -0.00490 0.11271
P4 0.00056 0.00005 -0.00315
P5 0.00079 0.00015 0.00000
P6 0.00624 0.00042 -0.01307
P7 -0.00018 0.00089 -0.00010
P8 0.00215 -0.00084 -0.00118
P9 -0.00044 0.00034 -0.00419
P10 0.00012 0.00065 0.00063
P11 -0.00038 0.00038 -0.00017
P12 0.00746 -0.00142 -0.01338
Sc1 0.00008 0.00219 -0.00073
Cr1 0.00011 -0.00180 -0.00025
Fe1 -0.00008 0.00050 -0.00018
Ga1 0.00023 -0.00023 0.00041
Ga2 -0.00533 -0.01607 -0.02831

P3 moved by 0.00893 -0.01205 -0.00005
Li1 0.00080 0.00138 0.00013
Li2 0.00098 -0.00041 0.00062
Li3 0.00359 -0.01063 0.00690
Li4 0.00100 0.00023 -0.00041
Li5 0.00031 -0.00162 -0.00240
Li6 0.00096 -0.00103 -0.00074
Li7 0.00506 -0.00558 0.00809
Li8 0.01395 -0.00954 -0.00317
Li9 0.00032 0.00084 0.00054
Li10 -0.00115 0.00052 0.00009
Li11 -0.00178 -0.00023 0.00103
Li12 -0.00056 -0.00136 0.00028
Li13 -0.00001 0.00041 -0.00025
Li14 -0.00031 -0.00136 -0.00003
Li15 -0.00110 0.00095 0.00016
Li16 0.01312 -0.01101 -0.00450
Li17 -0.00190 0.00067 -0.00061
Li18 -0.00124 0.00140 -0.00058
Al1 0.00729 -0.01136 0.00303
P1 -0.00547 -0.00171 -0.00269
P2 -0.00086 -0.00071 -0.00115
P3 -0.05092 0.08355 0.01026
P4 -0.00022 -0.00339 0.00041
P5 0.00324 -0.00549 0.00016
P6 0.00518 0.00378 -0.00231
P7 -0.00134 0.00035 -0.00021
P8 0.00245 -0.00119 0.00027
P9 -0.00026 0.00031 -0.00112
P10 0.00534 -0.00359 0.00148
P11 -0.00052 -0.00106 0.00041
P12 0.00009 -0.00845 -0.00375
Sc1 0.00054 0.00246 -0.00091
Cr1 0.00048 0.00038 0.00152
Fe1 0.00019 0.00080 -0.00046
Ga1 -0.00038 0.00034 0.00094
Ga2 0.00314 -0.01866 -0.01105

P3 moved by -0.00893 0.01205 0.00005
Li1 -0.00080 -0.00095 -0.00012
Li2 -0.00098 -0.00271 -0.00062
Li3 -0.00223 0.00942 -0.00952
Li4 -0.00016 -0.00062 0.00028
Li5 0.00031 0.00178 0.00139
Li6 -0.00007 0.00130 -0.00033
Li7 -0.00499 0.00750 -0.00760
Li8 -0.01293 0.00860 0.00275
Li9 0.00026 0.00028 -0.00079
Li10 0.00047 -0.00044 0.00088
Li11 -0.00067 0.00148 0.00004
Li12 -0.00086 -0.00004 0.00186
Li13 0.00002 -0.00028 0.00024
Li14 0.00032 -0.00157 0.00005
Li15 0.00026 -0.00080 0.00087
Li16 -0.01170 0.01286 0.00379
Li17 0.00103 -0.00107 0.00072
Li18 0.00064 -0.00028 0.00084
Al1 -0.00767 0.01376 -0.00291
P1 0.00469 -0.00227 0.00190
P2 0.00184 0.00086 0.00023
P3 0.05246 -0.08255 -0.00942
P4 -0.00178 0.00361 0.00058
P5 -0.00123 0.00580 -0.00113
P6 -0.00646 -0.00314 0.00122
P7 0.00082 0.00116 0.00002
P8 0.00075 -0.00022 0.00006
P9 -0.00295 -0.00173 0.00080
P10 -0.00490 0.00498 -0.00127
P11 -0.00047 0.00122 0.00050
P12 0.00065 0.00453 0.00461
Sc1 -0.00055 0.00206 0.00092
Cr1 -0.00040 -0.00399 -0.00158
Fe1 -0.00016 0.00080 0.00048
Ga1 0.00038 0.00043 -0.00094
Ga2 -0.00295 0.02022 0.01123

P3 moved by 0.00893 0.01205 -0.00005
Li1 0.00027 -0.00237 -0.00111
Li2 -0.00036 -0.00388 0.00101
Li3 0.00165 0.00699 -0.00495
Li4 -0.00192 -0.00212 0.00152
Li5 0.00197 0.00297 0.00288
Li6 0.00918 0.00633 -0.00336
Li7 0.00200 0.00571 -0.00199
Li8 0.00340 0.00217 0.00064
Li9 0.00009 -0.00117 -0.00299
Li10 -0.00057 0.00109 -0.00054
Li11 -0.00298 0.00095 -0.00121
Li12 -0.00300 -0.00033 0.00086
Li13 -0.00044 0.00036 0.00009
Li14 -0.00022 -0.00102 -0.00050
Li15 -0.00118 0.00142 0.00102
Li16 0.00294 0.00525 0.00015
Li17 0.00112 -0.00144 0.00023
Li18 0.00102 -0.00064 0.00143
Al1 0.05286 0.04478 -0.01644
P1 0.01200 0.01034 0.00550
P2 0.00400 0.00432 0.00171
P3 -0.10284 -0.12097 -0.00694
P4 -0.00175 0.00638 -0.00202
P5 -0.00081 0.00076 -0.00156
P6 0.00494 -0.00301 -0.00221
P7 0.00174 0.00156 0.00033
P8 0.00420 -0.00157 0.00079
P9 0.00316 0.00079 0.00222
P10 -0.00123 0.00095 -0.00062
P11 0.00063 0.00238 0.00062
P12 0.00025 0.00475 -0.00500
Sc1 -0.00167 0.00151 -0.00162
Cr1 -0.00077 -0.00263 0.00220
Fe1 0.00053 0.00034 -0.00047
Ga1 -0.00239 -0.00122 -0.00075
Ga2 0.01417 0.03026 0.03109

P3 moved by -0.00893 -0.01205 0.00005
Li1 -0.00025 0.00279 0.00110
Li2 0.00037 0.00076 -0.00100
Li3 -0.00030 -0.00847 0.00281
Li4 0.00277 0.00171 -0.00161
Li5 -0.00136 -0.00301 -0.00419
Li6 -0.00924 -0.00680 0.00266
Li7 -0.00195 -0.00356 0.00210
Li8 -0.00351 -0.00230 -0.00062
Li9 0.00051 0.00227 0.00272
Li10 -0.00008 -0.00098 0.00151
Li11 0.00055 0.00032 0.00228
Li12 0.00158 -0.00105 0.00130
Li13 0.00044 -0.00021 -0.00009
Li14 0.00022 -0.00191 0.00050
Li15 0.00036 -0.00125 0.00002
Li16 -0.00042 -0.00406 -0.00126
Li17 -0.00197 0.00102 -0.00012
Li18 -0.00161 0.00174 -0.00117
Al1 -0.04890 -0.03956 0.01493
P1 -0.01255 -0.01405 -0.00616
P2 -0.00301 -0.00418 -0.00263
P3 0.10062 0.11908 0.00792
P4 -0.00016 -0.00611 0.00304
P5 0.00275 -0.00045 0.00053
P6 -0.00623 0.00358 0.00112
P7 -0.00227 -0.00010 -0.00057
P8 -0.00100 0.00014 -0.00047
P9 -0.00640 -0.00223 -0.00256
P10 0.00182 0.00050 0.00084
P11 -0.00164 -0.00223 0.00029
P12 0.00054 -0.00873 0.00569
Sc1 0.00169 0.00302 0.00163
Cr1 0.00071 -0.00102 -0.00213
Fe1 -0.00053 0.00119 0.00045
Ga1 0.00240 0.00201 0.00076
Ga2 -0.01393 -0.02789 -0.02960

P4 moved by -0.00666 0.00000 0.01344
Li1 0.00000 0.00006 0.00007
Li2 -0.00024 -0.00155 -0.00009
Li3 0.00060 -0.00071 -0.00109
Li4 0.00237 0.00386 0.00734
Li5 -0.00728 0.00529 0.00377
Li6 0.00126 -0.00299 0.00454
Li7 -0.00517 -0.00367 0.00343
Li8 0.00104 0.00556 0.00970
Li9 -0.00935 -0.00560 0.00517
Li10 -0.00068 -0.00019 0.00058
Li11 -0.00106 0.00108 0.00076
Li12 -0.00016 -0.00038 0.00127
Li13 -0.00047 0.00056 0.00006
Li14 -0.00019 -0.00083 -0.00041
Li15 -0.00045 -0.00041 0.00029
Li16 0.00131 0.00063 -0.00024
Li17 -0.00076 0.00003 0.00005
Li18 -0.00078 0.00098 -0.00010
Al1 0.00095 0.00166 -0.00031
P1 -0.00004 -0.00179 -0.00089
P2 -0.00080 -0.00102 0.00299
P3 -0.00137 -0.00071 0.00394
P4 0.04847 0.00007 -0.09614
P5 -0.00114 0.00059 0.00402
P6 -0.00118 0.00017 -0.00136
P7 -0.00339 0.00031 0.00442
P8 0.00168 -0.00152 0.00028
P9 -0.00015 -0.00133 -0.00002
P10 -0.00216 0.00277 0.00109
P11 0.00003 0.00052 0.00144
P12 0.00022 -0.00233 0.00089
Sc1 -0.00091 0.00209 0.00002
Cr1 0.00841 -0.02232 0.02875
Fe1 -0.02771 0.01868 0.01579
Ga1 -0.00055 0.00103 -0.00041
Ga2 -0.00035 0.00136 0.00043

P4 moved by 0.00666 0.00000 -0.01344
Li1 0.00000 0.00034 -0.00008
Li2 0.00023 -0.00161 0.00010
Li3 0.00086 -0.00071 -0.00102
Li4 -0.00170 -0.00473 -0.00776
Li5 0.00754 -0.00477 -0.00470
Li6 -0.00063 0.00353 -0.00588
Li7 0.00563 0.00619 -0.00344
Li8 -0.00077 -0.00540 -0.00931
Li9 0.00955 0.00624 -0.00537
Li10 -0.00003 0.00026 0.00038
Li11 -0.00135 0.00027 0.00036
Li12 -0.00120 -0.00093 0.00090
Li13 0.00040 -0.00032 -0.00013
Li14 0.00012 -0.00208 0.00039
Li15 -0.00043 0.00054 0.00071
Li16 0.00115 0.00065 -0.00085
Li17 -0.00010 -0.00040 -0.00001
Li18 0.00015 0.00016 0.00040
Al1 -0.00089 0.00101 0.00031
P1 -0.00077 -0.00213 0.00009
P2 0.00190 0.00117 -0.00390
P3 0.00260 0.00124 -0.00296
P4 -0.05188 0.00148 0.09733
P5 0.00305 -0.00001 -0.00482
P6 -0.00017 0.00040 0.00030
P7 0.00238 0.00098 -0.00463
P8 0.00159 0.00001 0.00008
P9 -0.00299 -0.00014 -0.00026
P10 0.00247 -0.00119 -0.00038
P11 -0.00097 -0.00035 -0.00051
P12 0.00052 -0.00161 -0.00010
Sc1 0.00086 0.00246 -0.00006
Cr1 -0.00711 0.01768 -0.02917
Fe1 0.02908 -0.01835 -0.01601
Ga1 0.00047 -0.00023 0.00038
Ga2 0.00040 0.00031 -0.00037

P4 moved by 0.00893 -0.01205 -0.00005
Li1 -0.00028 -0.00031 -0.00044
Li2 -0.00036 -0.00221 0.00013
Li3 -0.00088 0.00064 -0.00055
Li4 0.00046 -0.00711 -0.00505
Li5 0.00854 -0.00693 -0.00354
Li6 0.00220 -0.00470 0.00460
Li7 0.00392 -0.00086 0.00053
Li8 0.00235 -0.00562 -0.00109
Li9 0.00187 -0.00373 0.00118
Li10 -0.00118 -0.00088 0.00093
Li11 -0.00067 0.00130 0.00098
Li12 0.00026 0.00002 0.00127
Li13 0.00000 0.00223 0.00088
Li14 0.00129 -0.00035 -0.00057
Li15 -0.00042 -0.00099 -0.00028
Li16 0.00033 0.00261 -0.00253
Li17 -0.00296 -0.00051 -0.00062
Li18 -0.00108 -0.00016 -0.00128
Al1 0.00141 0.00323 -0.00070
P1 -0.00118 -0.00224 -0.00051
P2 0.00605 -0.00056 0.00056
P3 -0.00120 -0.00515 -0.00151
P4 -0.09201 0.10815 -0.00979
P5 0.00065 0.00213 -0.00186
P6 -0.00378 -0.00134 -0.00194
P7 -0.00034 0.00073 -0.00091
P8 0.00209 -0.00227 0.00083
P9 0.00254 -0.00495 0.00156
P10 0.00445 -0.00504 0.00451
P11 0.00151 0.00106 0.00163
P12 0.00179 -0.00386 0.00121
Sc1 -0.00194 0.00309 -0.00049
Cr1 0.01483 -0.02901 0.02837
Fe1 0.05272 -0.04083 -0.01616
Ga1 -0.00178 0.00145 -0.00130
Ga2 0.00077 0.00298 0.00195

P4 moved by -0.00893 0.01205 0.00005
Li1 0.00027 0.00072 0.00044
Li2 0.00035 -0.00092 -0.00013
Li3 0.00230 -0.00203 -0.00158
Li4 0.00031 0.00676 0.00490
Li5 -0.00881 0.00771 0.00294
Li6 -0.00140 0.00510 -0.00609
Li7 -0.00397 0.00301 -0.00052
Li8 -0.00228 0.00551 0.00122
Li9 -0.00122 0.00489 -0.00146
Li10 0.00051 0.00100 0.00004
Li11 -0.00179 -0.00004 0.00010
Li12 -0.00168 -0.00141 0.00087
Li13 -0.00001 -0.00207 -0.00086
Li14 -0.00126 -0.00256 0.00056
Li15 -0.00041 0.00116 0.00131
Li16 0.00213 -0.00134 0.00144
Li17 0.00210 0.00009 0.00072
Li18 0.00048 0.00125 0.00154
Al1 -0.00141 -0.00061 0.00069
P1 0.00043 -0.00166 -0.00025
P2 -0.00504 0.00072 -0.00147
P3 0.00246 0.00576 0.00253
P4 0.08737 -0.10592 0.01060
P5 0.00121 -0.00177 0.00084
P6 0.00252 0.00192 0.00092
P7 -0.00024 0.00081 0.00071
P8 0.00114 0.00084 -0.00049
P9 -0.00575 0.00351 -0.00188
P10 -0.00381 0.00640 -0.00426
P11 -0.00250 -0.00089 -0.00071
P12 -0.00102 -0.00007 -0.00043
Sc1 0.00194 0.00142 0.00048
Cr1 -0.01452 0.02463 -0.02708
Fe1 -0.04942 0.04015 0.01498
Ga1 0.00176 -0.00068 0.00130
Ga2 -0.00079 -0.00135 -0.00194

P4 moved by 0.00893 0.01205 -0.00005
Li1 -0.00052 0.00007 -0.00004
Li2 -0.00025 -0.00180 -0.00036
Li3 0.00153 -0.00076 -0.00079
Li4 0.00538 0.00778 0.00891
Li5 0.00254 0.00149 -0.00040
Li6 0.00109 0.00383 -0.00278
Li7 0.01175 0.01306 -0.00399
Li8 0.00327 0.00827 0.00624
Li9 0.01400 0.01072 -0.00328
Li10 0.00000 0.00087 -0.00003
Li11 -0.00169 0.00052 0.00125
Li12 -0.00078 -0.00092 0.00034
Li13 -0.00044 0.00023 -0.00001
Li14 -0.00037 -0.00124 -0.00018
Li15 -0.00076 0.00076 0.00081
Li16 0.00191 0.00037 -0.00013
Li17 0.00088 -0.00068 0.00011
Li18 0.00027 0.00021 0.00088
Al1 -0.00007 -0.00079 -0.00160
P1 0.00255 0.00163 0.00067
P2 0.00234 -0.00078 -0.00136
P3 0.00244 0.00460 0.00042
P4 -0.04565 -0.07399 0.01146
P5 0.00365 -0.00401 -0.00073
P6 0.00300 0.00491 0.00143
P7 -0.00232 0.00238 -0.00261
P8 0.00181 -0.00094 0.00031
P9 -0.00348 -0.00040 -0.00077
P10 0.00044 0.00103 -0.00106
P11 -0.00052 -0.00014 0.00039
P12 0.00025 -0.00073 0.00015
Sc1 -0.00013 0.00296 0.00034
Cr1 -0.00224 0.01555 -0.01372
Fe1 0.00189 0.00672 -0.00023
Ga1 -0.00016 0.00096 -0.00062
Ga2 -0.00165 -0.00178 0.00098

P4 moved by -0.00893 -0.01205 0.00005
Li1 0.00052 0.00034 0.00004
Li2 0.00025 -0.00134 0.00036
Li3 -0.00011 -0.00064 -0.00135
Li4 -0.00463 -0.00841 -0.00948
Li5 -0.00184 -0.00142 -0.00058
Li6 -0.00032 -0.00364 0.00164
Li7 -0.01074 -0.01011 0.00360
Li8 -0.00319 -0.00817 -0.00577
Li9 -0.01447 -0.01026 0.00334
Li10 -0.00066 -0.00075 0.00099
Li11 -0.00077 0.00075 -0.00017
Li12 -0.00064 -0.00047 0.00181
Li13 0.00043 -0.00009 0.00001
Li14 0.00037 -0.00168 0.00018
Li15 -0.00008 -0.00059 0.00023
Li16 0.00054 0.00089 -0.00095
Li17 -0.00173 0.00026 -0.00001
Li18 -0.00086 0.00089 -0.00061
Al1 0.00009 0.00343 0.00160
P1 -0.00336 -0.00558 -0.00145
P2 -0.00132 0.00093 0.00047
P3 -0.00120 -0.00402 0.00057
P4 0.04394 0.07369 -0.01044
P5 -0.00172 0.00438 -0.00028
P6 -0.00423 -0.00427 -0.00243
P7 0.00173 -0.00095 0.00245
P8 0.00141 -0.00050 0.00003
P9 0.00027 -0.00105 0.00044
P10 0.00010 0.00041 0.00130
P11 -0.00048 0.00030 0.00053
P12 0.00051 -0.00320 0.00062
Sc1 0.00012 0.00157 -0.00035
Cr1 0.00245 -0.01907 0.01367
Fe1 -0.00223 -0.00490 0.00036
Ga1 0.00015 -0.00017 0.00062
Ga2 0.00166 0.00341 -0.00098

P7 moved by -0.00666 0.00000 0.01344
Li1 -0.00002 0.00010 0.00001
Li2 0.00020 -0.00150 0.00016
Li3 0.00087 -0.00101 -0.00120
Li4 -0.00801 0.00477 0.00331
Li5 0.00006 0.00047 -0.00049
Li6 -0.00007 0.00034 -0.00081
Li7 0.00022 0.00144 0.00052
Li8 0.00045 0.00055 -0.00016
Li9 0.00149 -0.00497 0.01000
Li10 -0.00067 0.00002 0.00067
Li11 -0.00054 0.00454 0.00825
Li12 -0.00410 -0.00331 0.00319
Li13 0.00097 -0.00460 0.00623
Li14 -0.00927 0.00487 0.00556
Li15 -0.00033 0.00013 0.00055
Li16 0.00127 0.00052 -0.00021
Li17 -0.00038 -0.00007 0.00030
Li18 0.00018 0.00084 0.00035
Al1 0.00086 0.00095 0.00028
P1 -0.00276 -0.00233 0.00287
P2 0.00081 0.00044 -0.00131
P3 0.00053 -0.00027 0.00050
P4 -0.00272 -0.00026 0.00545
P5 0.00176 0.00216 0.00146
P6 -0.00147 -0.00033 -0.00150
P7 0.04819 -0.00234 -0.09797
P8 -0.00041 -0.00201 0.00312
P9 -0.00083 -0.00071 -0.00031
P10 -0.00171 0.00088 0.00414
P11 -0.00073 -0.00026 0.00056
P12 -0.00063 -0.00166 0.00097
Sc1 -0.00011 0.00230 -0.00007
Cr1 -0.02812 -0.02058 0.01252
Fe1 0.00459 0.01863 0.03247
Ga1 -0.00009 0.00079 0.00047
Ga2 0.00054 0.00140 0.00011

P7 moved by 0.00666 0.00000 -0.01344
Li1 0.00001 0.00031 0.00000
Li2 -0.00019 -0.00164 -0.00017
Li3 0.00048 -0.00032 -0.00097
Li4 0.00845 -0.00478 -0.00334
Li5 0.00064 -0.00039 -0.00046
Li6 0.00095 -0.00022 -0.00020
Li7 -0.00032 0.00075 -0.00054
Li8 -0.00051 -0.00073 0.00010
Li9 -0.00108 0.00646 -0.01065
Li10 0.00002 0.00013 0.00031
Li11 -0.00212 -0.00360 -0.00746
Li12 0.00238 0.00163 -0.00104
Li13 -0.00070 0.00452 -0.00586
Li14 0.00977 -0.00813 -0.00557
Li15 -0.00045 0.00011 0.00052
Li16 0.00114 0.00083 -0.00092
Li17 -0.00051 -0.00046 -0.00018
Li18 -0.00075 0.00015 -0.00013
Al1 -0.00093 0.00168 -0.00031
P1 0.00205 -0.00158 -0.00361
P2 0.00016 -0.00031 0.00042
P3 0.00077 0.00090 0.00053
P4 0.00069 0.00070 -0.00475
P5 0.00024 -0.00198 -0.00307
P6 0.00032 0.00093 0.00052
P7 -0.04966 0.00247 0.09637
P8 0.00360 0.00062 -0.00280
P9 -0.00247 -0.00075 -0.00007
P10 0.00256 0.00027 -0.00401
P11 -0.00031 0.00043 0.00034
P12 0.00148 -0.00229 -0.00015
Sc1 0.00014 0.00222 0.00010
Cr1 0.02854 0.01792 -0.01107
Fe1 -0.00393 -0.01608 -0.03130
Ga1 0.00016 -0.00002 -0.00047
Ga2 -0.00061 0.00023 -0.00016

P7 moved by 0.00893 -0.01205 -0.00005
Li1 -0.00031 0.00042 -0.00039
Li2 -0.00043 -0.00130 -0.00005
Li3 0.00073 -0.00120 -0.00135
Li4 0.01530 -0.01046 -0.00432
Li5 0.00080 -0.00011 -0.00120
Li6 -0.00003 0.00007 -0.00008
Li7 -0.00032 0.00063 -0.00046
Li8 -0.00055 -0.00058 -0.00023
Li9 0.00480 -0.00621 0.00678
Li10 0.00057 0.00033 0.00068
Li11 -0.00030 -0.00325 -0.00191
Li12 0.00051 -0.00263 0.00160
Li13 0.00322 -0.00824 0.00733
Li14 0.01349 -0.01442 -0.00471
Li15 0.00025 0.00015 0.00094
Li16 0.00099 -0.00006 -0.00021
Li17 0.00035 0.00020 0.00083
Li18 0.00035 0.00083 0.00009
Al1 -0.00038 0.00069 -0.00060
P1 0.00111 -0.00065 -0.00045
P2 0.00287 -0.00402 0.00275
P3 0.00077 0.00084 0.00068
P4 -0.00313 -0.00142 -0.00213
P5 -0.00054 -0.00143 -0.00094
P6 -0.00161 0.00048 -0.00085
P7 -0.04665 0.07466 0.01185
P8 0.00295 -0.00457 -0.00029
P9 0.00099 -0.00485 0.00149
P10 0.00251 0.00458 0.00005
P11 -0.00065 -0.00056 0.00040
P12 0.00083 -0.00177 0.00029
Sc1 -0.00052 0.00392 0.00116
Cr1 0.00383 -0.00849 -0.00035
Fe1 -0.00086 -0.01395 -0.01429
Ga1 -0.00012 0.00249 -0.00231
Ga2 -0.00081 -0.00013 0.00017

P7 moved by -0.00893 0.01205 0.00005
Li1 0.00031 0.00000 0.00039
Li2 0.00043 -0.00183 0.00005
Li3 0.00069 -0.00019 -0.00080
Li4 -0.01553 0.01065 0.00460
Li5 -0.00016 0.00022 0.00024
Li6 0.00086 0.00010 -0.00097
Li7 0.00032 0.00157 0.00046
Li8 0.00055 0.00041 0.00023
Li9 -0.00430 0.00748 -0.00746
Li10 -0.00122 -0.00021 0.00028
Li11 -0.00221 0.00450 0.00291
Li12 -0.00189 0.00130 0.00054
Li13 -0.00316 0.00815 -0.00686
Li14 -0.01242 0.01069 0.00428
Li15 -0.00107 0.00003 0.00010
Li16 0.00146 0.00132 -0.00087
Li17 -0.00118 -0.00063 -0.00072
Li18 -0.00094 0.00026 0.00017
Al1 0.00037 0.00194 0.00060
P1 -0.00187 -0.00327 -0.00031
P2 -0.00188 0.00421 -0.00370
P3 0.00049 -0.00025 0.00033
P4 0.00118 0.00170 0.00311
P5 0.00249 0.00170 -0.00005
P6 0.00037 0.00012 -0.00015
P7 0.04635 -0.07259 -0.01220
P8 0.00026 0.00315 0.00060
P9 -0.00419 0.00339 -0.00181
P10 -0.00193 -0.00315 0.00012
P11 -0.00035 0.00072 0.00050
P12 -0.00005 -0.00216 0.00049
Sc1 0.00054 0.00061 -0.00117
Cr1 -0.00423 0.00458 0.00054
Fe1 0.00098 0.01537 0.01436
Ga1 0.00012 -0.00171 0.00232
Ga2 0.00080 0.00177 -0.00017

P7 moved by 0.00893 0.01205 -0.00005
Li1 -0.00051 0.00073 -0.00005
Li2 -0.00030 -0.00099 -0.00039
Li3 -0.00009 0.00048 -0.00048
Li4 0.00046 0.00411 0.00140
Li5 0.00129 -0.00070 -0.00023
Li6 0.00153 -0.00068 0.00035
Li7 0.00051 -0.00112 -0.00098
Li8 -0.00003 -0.00157 0.00151
Li9 0.00174 0.00753 -0.00512
Li10 -0.00231 -0.00193 0.00089
Li11 0.00080 0.00451 0.00388
Li12 0.00468 0.00437 -0.00119
Li13 0.00232 0.00437 -0.00015
Li14 0.00485 0.00113 -0.00026
Li15 -0.00105 -0.00145 -0.00109
Li16 0.00116 0.00161 -0.00167
Li17 -0.00240 0.00000 -0.00166
Li18 -0.00211 0.00123 0.00012
Al1 -0.00231 -0.00016 -0.00156
P1 0.00503 0.00015 0.00095
P2 -0.00057 -0.00024 -0.00018
P3 0.00144 0.00207 0.00070
P4 -0.00094 0.00027 -0.00167
P5 0.00686 0.00463 -0.00092
P6 0.00398 0.00501 0.00179
P7 -0.08774 -0.10313 -0.01213
P8 0.00080 0.00575 -0.00190
P9 -0.00470 0.00048 -0.00179
P10 0.00018 -0.00152 -0.00158
P11 0.00152 0.00178 0.00115
P12 0.00328 -0.00300 0.00135
Sc1 -0.00021 0.00106 0.00167
Cr1 0.04819 0.03738 -0.01154
Fe1 0.01564 0.03047 0.03247
Ga1 0.00179 -0.00182 -0.00104
Ga2 -0.00276 -0.00084 -0.00069

P7 moved by -0.00893 -0.01205 0.00005
Li1 0.00050 -0.00032 0.00005
Li2 0.00029 -0.00214 0.00039
Li3 0.00149 -0.00187 -0.00165
Li4 0.00040 -0.00457 -0.00153
Li5 -0.00062 0.00082 -0.00074
Li6 -0.00070 0.00085 -0.00138
Li7 -0.00048 0.00328 0.00097
Li8 0.00004 0.00135 -0.00148
Li9 -0.00118 -0.00647 0.00479
Li10 0.00162 0.00202 0.00007
Li11 -0.00334 -0.00350 -0.00324
Li12 -0.00694 -0.00640 0.00365
Li13 -0.00224 -0.00430 0.00031
Li14 -0.00487 -0.00402 0.00027
Li15 0.00020 0.00160 0.00211
Li16 0.00129 -0.00034 0.00057
Li17 0.00153 -0.00040 0.00174
Li18 0.00149 -0.00011 0.00014
Al1 0.00230 0.00280 0.00155
P1 -0.00577 -0.00407 -0.00170
P2 0.00159 0.00038 -0.00070
P3 -0.00017 -0.00147 0.00031
P4 -0.00110 -0.00008 0.00266
P5 -0.00478 -0.00422 -0.00006
P6 -0.00521 -0.00438 -0.00280
P7 0.08446 0.10263 0.01166
P8 0.00242 -0.00716 0.00223
P9 0.00146 -0.00188 0.00145
P10 0.00025 0.00284 0.00183
P11 -0.00249 -0.00160 -0.00023
P12 -0.00250 -0.00093 -0.00056
Sc1 0.00018 0.00346 -0.00166
Cr1 -0.04483 -0.03877 0.01030
Fe1 -0.01528 -0.02814 -0.03104
Ga1 -0.00179 0.00259 0.00101
Ga2 0.00273 0.00247 0.00069

P8 moved by -0.00666 0.00000 0.01344
Li1 0.00025 0.00044 -0.00004
Li2 0.00058 -0.00152 0.00063
Li3 0.00060 -0.00083 -0.00116
Li4 0.00014 -0.00017 0.00001
Li5 -0.00021 -0.00016 -0.00052
Li6 0.00017 -0.00053 -0.00065
Li7 0.00024 0.00093 0.00012
Li8 -0.00009 -0.00002 -0.00001
Li9 0.00001 0.00058 -0.00055
Li10 0.00181 0.00554 0.00972
Li11 -0.00588 0.00452 0.00184
Li12 -0.00076 -0.00527 0.01166
Li13 -0.00724 -0.00550 0.00421
Li14 -0.00005 0.00055 0.00668
Li15 -0.00520 -0.00332 0.00528
Li16 0.00095 0.00122 -0.00060
Li17 -0.00097 -0.00003 -0.00005
Li18 -0.00005 0.00072 0.00018
Al1 0.00002 0.00176 0.00059
P1 -0.00178 -0.00109 -0.00167
P2 0.00325 -0.00057 -0.00401
P3 -0.00010 0.00012 0.00177
P4 -0.00065 -0.00007 0.00073
P5 0.00100 -0.00020 -0.00109
P6 -0.00182 -0.00061 0.00351
P7 -0.00230 0.00043 0.00281
P8 0.04166 0.01331 -0.11463
P9 -0.00809 0.00223 0.00985
P10 0.00044 0.00097 -0.00034
P11 -0.00848 0.00206 0.01034
P12 0.00004 -0.00224 0.00056
Sc1 0.00876 -0.02502 0.04351
Cr1 0.00003 -0.00158 0.00017
Fe1 -0.00022 0.00099 0.00006
Ga1 -0.01713 0.01020 0.01169
Ga2 0.00107 0.00219 -0.00057

P8 moved by 0.00666 0.00000 -0.01344
Li1 -0.00025 -0.00003 0.00003
Li2 -0.00059 -0.00161 -0.00063
Li3 0.00083 -0.00059 -0.00098
Li4 0.00070 -0.00023 -0.00011
Li5 0.00088 0.00027 -0.00045
Li6 0.00067 0.00071 -0.00039
Li7 -0.00024 0.00124 -0.00012
Li8 0.00009 -0.00016 0.00001
Li9 0.00058 0.00054 0.00027
Li10 -0.00268 -0.00574 -0.00904
Li11 0.00320 -0.00307 -0.00079
Li12 -0.00087 0.00416 -0.00979
Li13 0.00757 0.00590 -0.00421
Li14 0.00016 -0.00326 -0.00644
Li15 0.00406 0.00329 -0.00419
Li16 0.00152 0.00002 -0.00047
Li17 0.00013 -0.00036 0.00016
Li18 -0.00053 0.00040 0.00009
Al1 -0.00002 0.00085 -0.00060
P1 0.00104 -0.00283 0.00090
P2 -0.00227 0.00079 0.00299
P3 0.00134 0.00050 -0.00077
P4 -0.00138 0.00036 0.00026
P5 0.00105 0.00052 0.00014
P6 0.00055 0.00123 -0.00452
P7 0.00184 0.00105 -0.00300
P8 -0.03993 -0.01309 0.11427
P9 0.00500 -0.00363 -0.01016
P10 -0.00002 0.00045 0.00053
P11 0.00751 -0.00202 -0.00947
P12 0.00073 -0.00167 0.00021
Sc1 -0.00807 0.02838 -0.04222
Cr1 -0.00002 -0.00207 -0.00020
Fe1 0.00021 0.00064 -0.00005
Ga1 0.01830 -0.01039 -0.01186
Ga2 -0.00108 -0.00057 0.00057

P8 moved by 0.00893 -0.01205 -0.00005
Li1 -0.00026 0.00260 0.00083
Li2 0.00034 0.00064 -0.00105
Li3 0.00064 -0.00157 -0.00221
Li4 0.00004 0.00186 -0.00271
Li5 -0.00179 -0.00034 -0.00115
Li6 -0.00115 -0.00010 -0.00193
Li7 -0.00026 0.00090 -0.00040
Li8 -0.00041 -0.00054 0.00006
Li9 -0.00152 0.00211 0.00109
Li10 0.00003 -0.00670 -0.00527
Li11 0.00465 -0.00343 -0.00148
Li12 0.00367 -0.00784 0.00775
Li13 0.00337 -0.00147 -0.00060
Li14 0.00288 -0.00528 0.00007
Li15 0.00190 -0.00528 0.00168
Li16 0.00022 -0.00069 0.00009
Li17 0.00087 0.00089 0.00136
Li18 0.00096 0.00150 0.00008
Al1 -0.00229 0.00244 -0.00108
P1 0.00425 -0.00707 0.00215
P2 0.00885 -0.00869 0.00406
P3 0.00325 0.00113 0.00132
P4 0.00057 -0.00063 0.00192
P5 -0.00052 0.00010 -0.00089
P6 0.00415 -0.00122 0.00012
P7 -0.00171 -0.00520 -0.00105
P8 -0.09155 0.11837 -0.02976
P9 0.00324 0.00490 0.00047
P10 -0.00194 0.00014 -0.00048
P11 -0.00307 -0.00624 -0.00444
P12 0.00176 -0.00358 0.00085
Sc1 0.02177 -0.03879 0.04116
Cr1 0.00121 -0.00107 -0.00210
Fe1 0.00005 0.00096 0.00067
Ga1 0.04051 -0.03473 -0.00790
Ga2 -0.00270 0.00188 -0.00121

P8 moved by -0.00893 0.01205 0.00005
Li1 0.00027 -0.00219 -0.00083
Li2 -0.00032 -0.00377 0.00104
Li3 0.00079 0.00018 0.00007
Li4 0.00079 -0.00227 0.00260
Li5 0.00245 0.00045 0.00019
Li6 0.00199 0.00027 0.00088
Li7 0.00026 0.00130 0.00040
Li8 0.00041 0.00036 -0.00006
Li9 0.00211 -0.00102 -0.00136
Li10 -0.00072 0.00688 0.00621
Li11 -0.00786 0.00521 0.00286
Li12 -0.00521 0.00674 -0.00612
Li13 -0.00344 0.00153 0.00063
Li14 -0.00283 0.00242 0.00002
Li15 -0.00272 0.00550 -0.00066
Li16 0.00224 0.00195 -0.00117
Li17 -0.00171 -0.00131 -0.00127
Li18 -0.00155 -0.00042 0.00019
Al1 0.00229 0.00019 0.00109
P1 -0.00504 0.00316 -0.00294
P2 -0.00771 0.00869 -0.00481
P3 -0.00201 -0.00054 -0.00032
P4 -0.00251 0.00090 -0.00092
P5 0.00249 0.00022 -0.00012
P6 -0.00539 0.00181 -0.00110
P7 0.00119 0.00667 0.00084
P8 0.09190 -0.11753 0.02976
P9 -0.00644 -0.00630 -0.00082
P10 0.00247 0.00128 0.00069
P11 0.00207 0.00636 0.00527
P12 -0.00098 -0.00035 -0.00008
Sc1 -0.02145 0.04252 -0.03963
Cr1 -0.00124 -0.00258 0.00217
Fe1 -0.00003 0.00059 -0.00067
Ga1 -0.03724 0.03331 0.00676
Ga2 0.00270 -0.00024 0.00120

P8 moved by 0.00893 0.01205 -0.00005
Li1 0.00024 -0.00069 0.00036
Li2 0.00044 -0.00234 0.00007
Li3 0.00018 -0.00089 -0.00109
Li4 0.00071 -0.00057 0.00061
Li5 0.00072 0.00038 -0.00102
Li6 0.00027 0.00077 -0.00001
Li7 -0.00034 0.00055 0.00004
Li8 -0.00022 -0.00041 -0.00020
Li9 0.00109 0.00046 -0.00019
Li10 0.00375 0.00884 0.01013
Li11 -0.00079 0.00062 0.00081
Li12 -0.00005 0.00440 -0.00309
Li13 0.01382 0.01168 -0.00417
Li14 0.00429 0.00265 0.00444
Li15 0.00553 0.00869 -0.00311
Li16 0.00079 0.00010 -0.00098
Li17 -0.00132 -0.00086 -0.00050
Li18 -0.00117 0.00012 -0.00020
Al1 -0.00059 0.00131 0.00051
P1 -0.00146 -0.00184 -0.00071
P2 -0.00355 0.00047 -0.00104
P3 0.00144 0.00076 0.00066
P4 -0.00186 0.00077 -0.00054
P5 0.00478 0.00459 0.00291
P6 0.00074 -0.00072 0.00032
P7 0.00173 0.00504 -0.00159
P8 -0.03961 -0.08172 0.01922
P9 0.00362 -0.00660 -0.00460
P10 0.00196 0.00553 0.00154
P11 -0.00202 0.00395 -0.00095
P12 0.00051 -0.00144 0.00041
Sc1 0.00088 0.02778 -0.01769
Cr1 0.00114 -0.00430 -0.00050
Fe1 -0.00014 0.00066 0.00023
Ga1 0.00454 0.01112 0.00089
Ga2 -0.00005 0.00112 -0.00101

P8 moved by -0.00893 -0.01205 0.00005
Li1 -0.00024 0.00110 -0.00036
Li2 -0.00044 -0.00080 -0.00007
Li3 0.00125 -0.00052 -0.00104
Li4 0.00014 0.00016 -0.00069
Li5 -0.00004 -0.00027 0.00007
Li6 0.00057 -0.00060 -0.00103
Li7 0.00034 0.00163 -0.00005
Li8 0.00021 0.00022 0.00019
Li9 -0.00049 0.00064 -0.00008
Li10 -0.00451 -0.00896 -0.00969
Li11 -0.00159 0.00054 0.00025
Li12 -0.00147 -0.00581 0.00515
Li13 -0.01272 -0.01073 0.00376
Li14 -0.00425 -0.00537 -0.00408
Li15 -0.00715 -0.00900 0.00444
Li16 0.00168 0.00115 -0.00010
Li17 0.00050 0.00047 0.00060
Li18 0.00058 0.00101 0.00048
Al1 0.00060 0.00131 -0.00050
P1 0.00068 -0.00207 -0.00008
P2 0.00453 -0.00028 0.00013
P3 -0.00020 -0.00015 0.00035
P4 -0.00013 -0.00042 0.00154
P5 -0.00279 -0.00435 -0.00388
P6 -0.00198 0.00132 -0.00131
P7 -0.00225 -0.00362 0.00137
P8 0.04266 0.07965 -0.01870
P9 -0.00685 0.00520 0.00424
P10 -0.00148 -0.00402 -0.00130
P11 0.00105 -0.00375 0.00189
P12 0.00025 -0.00248 0.00035
Sc1 -0.00071 -0.02308 0.01777
Cr1 -0.00109 0.00064 0.00040
Fe1 0.00009 0.00092 -0.00022
Ga1 -0.00482 -0.01016 -0.00081
Ga2 0.00006 0.00051 0.00100

Sc1 moved by 0.00893 -0.01205 -0.00005
Li1 -0.00107 -0.00233 -0.00328
Li2 -0.00414 -0.01876 0.00061
Li3 0.00082 -0.00168 -0.00151
Li4 0.00209 -0.00255 0.00256
Li5 0.00378 0.00279 -0.00263
Li6 0.00865 0.00441 0.00703
Li7 -0.00008 0.00117 0.00018
Li8 0.00009 0.00002 -0.00019
Li9 0.00256 -0.00100 -0.00024
Li10 0.00070 0.00154 0.00235
Li11 -0.00001 -0.00090 0.00119
Li12 0.00059 -0.00218 0.00138
Li13 -0.00112 -0.00262 0.00000
Li14 -0.00203 -0.01848 -0.00053
Li15 0.00920 0.00308 0.00504
Li16 0.00040 -0.00059 -0.00024
Li17 -0.00043 -0.00014 0.00067
Li18 0.00014 0.00018 -0.00026
Al1 0.00023 -0.00003 -0.00090
P1 0.00047 -0.00054 -0.00025
P2 0.06908 -0.05726 -0.01915
P3 0.00043 -0.00004 0.00027
P4 -0.00310 0.00087 -0.00091
P5 0.00100 -0.00043 -0.00118
P6 -0.00157 0.00162 -0.00096
P7 -0.00094 0.00227 -0.00051
P8 0.02312 -0.04091 0.03938
P9 -0.00071 -0.02619 -0.01813
P10 0.00010 0.00202 0.00006
P11 0.00694 -0.01138 0.00173
P12 0.00201 -0.00026 0.00140
Sc1 -0.11354 0.14621 0.01465
Cr1 0.00106 -0.00296 0.00114
Fe1 0.00005 0.00084 -0.00022
Ga1 -0.00397 0.02486 -0.02940
Ga2 -0.00080 -0.00064 0.00082

Sc1 moved by -0.00893 0.01205 0.00005
Li1 0.00106 0.00274 0.00323
Li2 0.00406 0.01524 -0.00062
Li3 0.00062 0.00025 -0.00064
Li4 -0.00124 0.00213 -0.00266
Li5 -0.00308 -0.00266 0.00165
Li6 -0.00772 -0.00416 -0.00801
Li7 0.00010 0.00101 -0.00018
Li8 -0.00008 -0.00020 0.00019
Li9 -0.00194 0.00211 -0.00005
Li10 -0.00135 -0.00144 -0.00141
Li11 -0.00245 0.00214 -0.00011
Li12 -0.00200 0.00076 0.00073
Li13 0.00111 0.00272 -0.00002
Li14 0.00213 0.01592 0.00051
Li15 -0.01011 -0.00300 -0.00409
Li16 0.00206 0.00182 -0.00082
Li17 -0.00042 -0.00024 -0.00055
Li18 -0.00071 0.00096 0.00052
Al1 -0.00023 0.00265 0.00088
P1 -0.00121 -0.00338 -0.00052
P2 -0.06406 0.05481 0.01661
P3 0.00081 0.00065 0.00074
P4 0.00106 -0.00058 0.00189
P5 0.00100 0.00074 0.00022
P6 0.00032 -0.00099 -0.00005
P7 0.00044 -0.00082 0.00031
P8 -0.02015 0.04036 -0.04082
P9 -0.00225 0.02470 0.01812
P10 0.00032 -0.00059 0.00016
P11 -0.00762 0.01168 -0.00086
P12 -0.00121 -0.00363 -0.00060
Sc1 0.10898 -0.13995 -0.01126
Cr1 -0.00098 -0.00069 -0.00125
Fe1 -0.00005 0.00077 0.00025
Ga1 0.00399 -0.02408 0.02929
Ga2 0.00079 0.00224 -0.00080

Sc1 moved by -0.00666 0.00000 0.01344
Li1 0.00077 0.00020 0.00408
Li2 0.00452 -0.00151 -0.00322
Li3 0.00029 0.00008 0.00114
Li4 -0.00029 0.00166 -0.00317
Li5 -0.00148 -0.00217 0.00288
Li6 0.00253 -0.00234 -0.00531
Li7 0.00023 0.00109 -0.00009
Li8 0.00017 -0.00009 0.00029
Li9 -0.00143 0.00119 0.00116
Li10 -0.00215 0.00228 0.00384
Li11 0.00139 -0.00141 -0.00107
Li12 -0.00114 -0.00149 0.00328
Li13 -0.00364 0.00007 0.00225
Li14 0.00017 -0.00152 -0.00580
Li15 0.00178 0.00251 -0.00423
Li16 0.00387 0.00269 -0.00214
Li17 -0.00115 -0.00209 -0.00307
Li18 -0.00201 -0.00007 0.00142
Al1 0.00108 0.00132 0.00161
P1 -0.00327 -0.00134 -0.00145
P2 -0.03876 0.02677 0.01892
P3 -0.00087 0.00052 0.00056
P4 -0.00033 0.00013 0.00129
P5 0.00167 0.00017 0.00032
P6 -0.00210 0.00009 -0.00046
P7 0.00217 0.00089 0.00105
P8 0.01024 -0.02679 0.04257
P9 0.00762 0.02653 0.04368
P10 0.00264 0.00055 0.00128
P11 -0.04126 -0.02777 0.02022
P12 -0.00250 -0.00257 -0.00065
Sc1 0.10143 0.00227 -0.20313
Cr1 -0.00160 -0.00183 0.00022
Fe1 -0.00008 0.00080 -0.00035
Ga1 -0.04107 0.00039 0.08233
Ga2 0.00254 0.00081 -0.00022

Cr1 moved by 0.00893 -0.01205 -0.00005
Li1 0.00037 0.00022 0.00013
Li2 0.00030 -0.00141 0.00027
Li3 0.00245 -0.00204 -0.00081
Li4 0.00037 0.00021 0.00307
Li5 0.00183 -0.00098 -0.00003
Li6 0.00138 -0.00045 -0.00024
Li7 -0.00071 -0.00058 0.00173
Li8 -0.00018 -0.01088 -0.00173
Li9 0.00724 0.00225 0.00062
Li10 -0.00203 -0.00072 0.00006
Li11 -0.00196 0.00121 0.00115
Li12 -0.00072 -0.00023 0.00021
Li13 -0.00027 -0.00177 -0.00440
Li14 -0.00481 -0.01363 0.00150
Li15 -0.00162 -0.00027 -0.00021
Li16 0.00307 -0.00197 0.00183
Li17 0.00299 0.00216 -0.00355
Li18 0.00323 0.00460 0.00728
Al1 0.00140 -0.00029 0.00119
P1 -0.00213 -0.00262 -0.00138
P2 -0.00082 0.00112 -0.00094
P3 -0.00054 0.00129 -0.00009
P4 0.01154 -0.02783 0.02910
P5 0.00075 -0.01557 -0.01354
P6 0.00006 0.00229 -0.00023
P7 0.00376 -0.00581 0.00010
P8 0.00400 0.00076 0.00120
P9 -0.00156 0.00104 0.00014
P10 0.04856 -0.03866 -0.01359
P11 -0.00050 -0.00109 -0.00076
P12 -0.00190 -0.00043 -0.00105
Sc1 0.00088 0.00113 -0.00064
Cr1 -0.07383 0.10015 0.00391
Fe1 -0.00164 0.01037 -0.01173
Ga1 -0.00068 -0.00086 0.00115
Ga2 0.00171 -0.00070 0.00029

Cr1 moved by -0.00893 0.01205 0.00005
Li1 -0.00037 0.00019 -0.00014
Li2 -0.00030 -0.00172 -0.00026
Li3 -0.00094 0.00058 -0.00134
Li4 0.00053 -0.00069 -0.00321
Li5 -0.00115 0.00109 -0.00093
Li6 -0.00056 0.00066 -0.00084
Li7 0.00075 0.00279 -0.00176
Li8 0.00024 0.01107 0.00173
Li9 -0.00671 -0.00125 -0.00090
Li10 0.00136 0.00083 0.00094
Li11 -0.00047 0.00009 0.00001
Li12 -0.00062 -0.00114 0.00190
Li13 0.00016 0.00190 0.00431
Li14 0.00466 0.01028 -0.00153
Li15 0.00082 0.00043 0.00122
Li16 -0.00059 0.00321 -0.00287
Li17 -0.00373 -0.00250 0.00365
Li18 -0.00372 -0.00342 -0.00692
Al1 -0.00135 0.00291 -0.00118
P1 0.00132 -0.00129 0.00059
P2 0.00185 -0.00097 0.00005
P3 0.00174 -0.00068 0.00110
P4 -0.01377 0.02907 -0.02946
P5 0.00155 0.01579 0.01259
P6 -0.00140 -0.00172 -0.00080
P7 -0.00402 0.00722 -0.00061
P8 -0.00071 -0.00220 -0.00080
P9 -0.00163 -0.00244 -0.00044
P10 -0.04429 0.03755 0.01267
P11 -0.00049 0.00123 0.00165
P12 0.00261 -0.00348 0.00181
Sc1 -0.00090 0.00341 0.00059
Cr1 0.06945 -0.10196 -0.00079
Fe1 0.00170 -0.00884 0.01135
Ga1 0.00062 0.00165 -0.00114
Ga2 -0.00166 0.00233 -0.00027

Cr1 moved by -0.00666 0.00000 0.01344
Li1 -0.00013 0.00021 0.00029
Li2 0.00024 -0.00156 -0.00032
Li3 -0.00127 0.00080 -0.00052
Li4 -0.00109 0.00348 0.00348
Li5 0.00349 -0.00279 -0.00135
Li6 0.00125 -0.00162 0.00150
Li7 -0.00535 0.00098 0.00118
Li8 -0.00255 -0.00008 -0.00530
Li9 0.00240 0.00542 -0.00402
Li10 0.00268 0.00271 -0.00040
Li11 -0.00230 -0.00194 -0.00225
Li12 -0.00281 -0.00233 0.00157
Li13 0.00184 0.00015 0.00505
Li14 0.00587 -0.00149 -0.00141
Li15 0.00049 0.00192 0.00258
Li16 0.00008 0.00335 -0.00340
Li17 -0.00205 -0.00388 0.00354
Li18 0.00186 -0.00429 -0.00374
Al1 -0.00311 0.00135 -0.00043
P1 0.00170 -0.00171 0.00124
P2 -0.00247 -0.00012 -0.00043
P3 0.00372 0.00120 0.00230
P4 0.00410 -0.01698 0.02907
P5 0.00845 0.01901 0.02733
P6 0.00248 -0.00064 0.00118
P7 -0.02762 -0.01783 0.01115
P8 -0.00122 0.00065 -0.00124
P9 -0.00453 -0.00197 -0.00153
P10 -0.02627 0.01748 0.01369
P11 -0.00339 0.00026 0.00041
P12 0.00241 -0.00223 0.00212
Sc1 0.00148 0.00224 0.00174
Cr1 0.05641 -0.00182 -0.11233
Fe1 -0.01583 0.00084 0.03172
Ga1 0.00345 0.00039 0.00023
Ga2 -0.00242 0.00080 -0.00272

Fe1 moved by 0.00893 -0.01205 -0.00005
Li1 -0.00001 0.00021 0.00001
Li2 -0.00006 -0.00150 -0.00004
Li3 0.00107 -0.00094 -0.00116
Li4 0.00478 0.00120 0.00274
Li5 0.00002 0.00013 -0.00030
Li6 0.00089 -0.00064 0.00015
Li7 -0.00133 -0.00694 -0.00008
Li8 -0.00040 -0.00005 -0.00077
Li9 0.00061 0.00122 -0.00063
Li10 0.00031 -0.00028 0.00059
Li11 -0.00072 0.00029 0.00076
Li12 -0.00100 -0.00081 0.00109
Li13 -0.00064 -0.00900 0.00025
Li14 0.00003 -0.00136 -0.00022
Li15 -0.00036 0.00028 0.00059
Li16 0.00119 0.00073 -0.00098
Li17 0.00419 0.00050 0.00282
Li18 -0.00025 0.00063 -0.00008
Al1 -0.00033 0.00123 -0.00004
P1 -0.00040 -0.00210 0.00001
P2 0.00006 0.00003 -0.00067
P3 0.00127 0.00063 0.00061
P4 0.04734 -0.04012 -0.00947
P5 0.00397 -0.00490 -0.00109
P6 -0.00055 0.00039 -0.00016
P7 -0.00316 -0.01523 -0.01433
P8 0.00156 -0.00061 -0.00017
P9 -0.00160 -0.00053 -0.00014
P10 0.01756 -0.02752 0.02772
P11 -0.00028 -0.00005 0.00003
P12 0.00030 -0.00189 0.00034
Sc1 0.00005 0.00230 -0.00001
Cr1 -0.00149 0.00779 -0.01192
Fe1 -0.07229 0.09562 0.00483
Ga1 0.00001 0.00040 -0.00001
Ga2 -0.00031 0.00089 -0.00026

Fe1 moved by -0.00893 0.01205 0.00005
Li1 0.00001 0.00020 -0.00001
Li2 0.00006 -0.00164 0.00005
Li3 0.00034 -0.00044 -0.00099
Li4 -0.00402 -0.00171 -0.00289
Li5 0.00060 0.00003 -0.00067
Li6 -0.00009 0.00087 -0.00121
Li7 0.00143 0.00942 0.00012
Li8 0.00044 -0.00011 0.00082
Li9 -0.00004 -0.00016 0.00037
Li10 -0.00099 0.00039 0.00036
Li11 -0.00173 0.00098 0.00031
Li12 -0.00041 -0.00057 0.00106
Li13 0.00057 0.00888 -0.00024
Li14 -0.00003 -0.00157 0.00023
Li15 -0.00050 -0.00013 0.00044
Li16 0.00126 0.00054 -0.00010
Li17 -0.00500 -0.00085 -0.00267
Li18 -0.00036 0.00047 0.00035
Al1 0.00035 0.00141 0.00003
P1 -0.00037 -0.00182 -0.00079
P2 0.00098 0.00011 -0.00022
P3 -0.00003 -0.00005 0.00040
P4 -0.05264 0.04256 0.01194
P5 -0.00238 0.00505 0.00019
P6 -0.00073 0.00021 -0.00087
P7 0.00241 0.01682 0.01396
P8 0.00168 -0.00083 0.00051
P9 -0.00162 -0.00093 -0.00019
P10 -0.01687 0.02835 -0.02613
P11 -0.00070 0.00021 0.00090
P12 0.00047 -0.00204 0.00044
Sc1 -0.00007 0.00224 0.00002
Cr1 0.00145 -0.01141 0.01193
Fe1 0.07620 -0.09561 -0.00771
Ga1 -0.00001 0.00039 0.00000
Ga2 0.00031 0.00075 0.00028

Fe1 moved by -0.00666 0.00000 0.01344
Li1 0.00005 0.00020 -0.00002
Li2 -0.00001 -0.00158 0.00004
Li3 0.00149 -0.00157 -0.00091
Li4 0.00118 -0.00180 -0.00164
Li5 -0.00006 0.00026 -0.00028
Li6 -0.00019 0.00098 -0.00116
Li7 0.00232 0.00111 -0.00067
Li8 0.00066 -0.00008 0.00182
Li9 -0.00036 -0.00066 0.00104
Li10 -0.00070 -0.00010 0.00067
Li11 -0.00115 0.00090 0.00081
Li12 0.00007 0.00021 0.00125
Li13 -0.00071 0.00012 -0.00220
Li14 -0.00178 -0.00145 0.00044
Li15 -0.00103 -0.00079 -0.00011
Li16 0.00130 0.00039 -0.00026
Li17 0.00031 0.00134 -0.00156
Li18 -0.00096 0.00170 0.00130
Al1 0.00080 0.00133 0.00013
P1 -0.00108 -0.00198 -0.00050
P2 0.00105 0.00019 -0.00026
P3 -0.00038 0.00014 0.00016
P4 -0.03315 0.02252 0.01479
P5 -0.03029 -0.02131 0.01373
P6 -0.00164 0.00043 -0.00085
P7 0.00717 0.02144 0.03311
P8 0.00234 -0.00100 0.00071
P9 -0.00089 -0.00045 0.00037
P10 0.00846 -0.02089 0.03422
P11 0.00002 -0.00003 0.00065
P12 -0.00029 -0.00195 0.00028
Sc1 -0.00050 0.00227 -0.00055
Cr1 -0.01602 -0.00183 0.03175
Fe1 0.06396 0.00070 -0.12670
Ga1 -0.00068 0.00040 -0.00005
Ga2 0.00068 0.00083 0.00045

Ga1 moved by 0.00893 -0.01205 -0.00005
Li1 -0.00119 -0.00888 -0.00081
Li2 -0.00168 -0.00446 -0.00065
Li3 0.00048 -0.00136 -0.00046
Li4 0.00204 -0.00239 0.00078
Li5 0.00590 0.00233 0.00149
Li6 0.00204 0.00279 0.00104
Li7 0.00006 0.00134 0.00015
Li8 0.00017 0.00033 -0.00005
Li9 0.00227 -0.00139 0.00019
Li10 0.00338 0.00343 0.00532
Li11 0.00136 -0.00262 0.00038
Li12 0.00052 -0.00352 0.00346
Li13 -0.00312 -0.00901 0.00077
Li14 -0.00203 -0.00450 -0.00315
Li15 0.00240 0.00440 -0.00075
Li16 0.00234 -0.00059 -0.00087
Li17 0.00015 -0.00176 -0.00053
Li18 -0.00103 -0.00022 0.00061
Al1 0.00075 -0.00041 -0.00025
P1 -0.00136 0.00163 -0.00087
P2 0.01846 -0.02758 0.01892
P3 0.00035 0.00035 -0.00035
P4 -0.00309 0.00101 -0.00137
P5 0.00116 -0.00021 -0.00011
P6 -0.00314 0.00183 -0.00132
P7 0.00064 0.00354 -0.00003
P8 0.03757 -0.03461 -0.00167
P9 0.00423 -0.01048 0.00029
P10 0.00095 0.00221 0.00081
P11 0.00076 -0.01709 -0.00700
P12 0.00037 -0.00016 -0.00010
Sc1 -0.00402 0.02675 -0.02948
Cr1 -0.00048 -0.00308 0.00162
Fe1 -0.00003 0.00081 -0.00037
Ga1 -0.06730 0.08240 0.01351
Ga2 0.00009 -0.00083 0.00083

Ga1 moved by -0.00893 0.01205 0.00005
Li1 0.00113 0.00905 0.00081
Li2 0.00167 0.00131 0.00063
Li3 0.00096 -0.00006 -0.00168
Li4 -0.00118 0.00198 -0.00089
Li5 -0.00518 -0.00217 -0.00240
Li6 -0.00118 -0.00260 -0.00207
Li7 -0.00006 0.00083 -0.00015
Li8 -0.00018 -0.00051 0.00005
Li9 -0.00166 0.00247 -0.00044
Li10 -0.00408 -0.00337 -0.00439
Li11 -0.00380 0.00386 0.00069
Li12 -0.00197 0.00215 -0.00133
Li13 0.00316 0.00936 -0.00078
Li14 0.00201 0.00158 0.00315
Li15 -0.00326 -0.00423 0.00179
Li16 0.00012 0.00182 -0.00020
Li17 -0.00097 0.00137 0.00064
Li18 0.00045 0.00135 -0.00034
Al1 -0.00076 0.00303 0.00024
P1 0.00057 -0.00553 0.00010
P2 -0.01721 0.02703 -0.01855
P3 0.00089 0.00026 0.00136
P4 0.00106 -0.00070 0.00237
P5 0.00086 0.00050 -0.00084
P6 0.00189 -0.00123 0.00034
P7 -0.00114 -0.00212 -0.00014
P8 -0.03758 0.03540 0.00321
P9 -0.00779 0.00883 -0.00051
P10 -0.00052 -0.00074 -0.00060
P11 -0.00186 0.01728 0.00782
P12 0.00041 -0.00376 0.00087
Sc1 0.00394 -0.02220 0.02955
Cr1 0.00054 -0.00058 -0.00176
Fe1 0.00000 0.00079 0.00040
Ga1 0.07079 -0.08293 -0.01613
Ga2 -0.00009 0.00246 -0.00083

Ga1 moved by -0.00666 0.00000 0.01344
Li1 -0.00066 0.00024 -0.00414
Li2 -0.00402 -0.00157 0.00153
Li3 0.00124 -0.00168 -0.00367
Li4 0.00045 -0.00124 0.00284
Li5 0.00221 0.00222 -0.00400
Li6 -0.00112 0.00270 0.00279
Li7 -0.00018 0.00109 0.00010
Li8 -0.00019 -0.00009 -0.00029
Li9 0.00226 -0.00031 -0.00170
Li10 0.00160 -0.00211 -0.00301
Li11 -0.00329 0.00186 0.00267
Li12 -0.00019 0.00027 -0.00155
Li13 0.00354 0.00003 -0.00252
Li14 0.00072 -0.00147 0.00431
Li15 -0.00196 -0.00253 0.00383
Li16 -0.00083 -0.00062 0.00157
Li17 -0.00038 0.00085 0.00293
Li18 0.00166 0.00142 -0.00142
Al1 -0.00117 0.00130 -0.00192
P1 0.00293 -0.00323 0.00108
P2 0.00546 -0.01402 0.02251
P3 0.00180 -0.00008 0.00077
P4 -0.00174 0.00006 -0.00002
P5 0.00027 0.00023 -0.00102
P6 0.00055 0.00069 -0.00022
P7 -0.00338 0.00093 -0.00115
P8 -0.01993 0.01368 0.01038
P9 -0.02217 -0.01431 0.00987
P10 -0.00289 0.00053 -0.00094
P11 0.00402 0.01339 0.02253
P12 0.00370 -0.00070 0.00185
Sc1 -0.04082 0.00226 0.08245
Cr1 0.00218 -0.00183 -0.00031
Fe1 0.00000 0.00080 0.00027
Ga1 0.07304 0.00039 -0.14663
Ga2 -0.00271 0.00081 0.00025

Ga2 moved by 0.00893 -0.01205 -0.00005
Li1 -0.00378 -0.01108 0.00064
Li2 -0.00250 -0.00513 -0.00369
Li3 0.00441 0.00397 -0.00261
Li4 0.00156 -0.00121 -0.00020
Li5 0.00087 -0.00189 -0.00098
Li6 -0.00039 -0.00127 -0.00005
Li7 -0.00164 -0.01026 -0.00076
Li8 -0.00199 -0.00384 -0.00091
Li9 0.00016 0.00030 0.00042
Li10 0.00166 -0.00287 0.00131
Li11 0.00492 0.00343 0.00294
Li12 0.00118 0.00275 0.00260
Li13 0.00018 0.00028 -0.00011
Li14 -0.00009 -0.00108 0.00018
Li15 0.00177 -0.00274 0.00137
Li16 0.00619 0.00456 0.00521
Li17 0.00279 -0.00339 0.00010
Li18 0.00170 -0.00227 0.00318
Al1 -0.00664 0.02448 -0.02267
P1 0.00748 -0.01173 0.00170
P2 0.00181 0.00231 0.00067
P3 0.00253 -0.01987 -0.01054
P4 -0.00116 0.00164 -0.00039
P5 0.00028 0.00342 -0.00070
P6 0.01463 -0.02833 0.02707
P7 -0.00022 0.00039 -0.00031
P8 -0.00070 0.00066 -0.00149
P9 -0.00204 -0.00130 0.00156
P10 -0.00326 0.00176 -0.00080
P11 0.00026 0.00348 0.00050
P12 0.04080 -0.03747 -0.00829
Sc1 -0.00080 0.00082 0.00130
Cr1 0.00151 -0.00334 -0.00041
Fe1 -0.00029 0.00088 0.00021
Ga1 0.00007 -0.00126 -0.00176
Ga2 -0.07127 0.09519 0.00571

Ga2 moved by -0.00893 0.01205 0.00005
Li1 0.00382 0.01181 -0.00063
Li2 0.00248 0.00202 0.00369
Li3 -0.00301 -0.00535 0.00046
Li4 -0.00071 0.00082 0.00009
Li5 -0.00020 0.00199 0.00001
Li6 0.00123 0.00143 -0.00098
Li7 0.00157 0.01213 0.00078
Li8 0.00200 0.00363 0.00090
Li9 0.00044 0.00082 -0.00069
Li10 -0.00232 0.00299 -0.00036
Li11 -0.00732 -0.00215 -0.00180
Li12 -0.00258 -0.00417 -0.00046
Li13 -0.00017 -0.00016 0.00011
Li14 0.00010 -0.00186 -0.00018
Li15 -0.00259 0.00290 -0.00032
Li16 -0.00381 -0.00334 -0.00633
Li17 -0.00361 0.00296 0.00001
Li18 -0.00231 0.00341 -0.00292
Al1 0.00666 -0.02186 0.02260
P1 -0.00873 0.00748 -0.00235
P2 -0.00083 -0.00216 -0.00160
P3 -0.00136 0.02065 0.01149
P4 -0.00084 -0.00133 0.00133
P5 0.00172 -0.00312 -0.00030
P6 -0.01564 0.02819 -0.02660
P7 -0.00026 0.00107 0.00007
P8 0.00391 -0.00207 0.00183
P9 -0.00116 -0.00010 -0.00190
P10 0.00377 -0.00033 0.00100
P11 -0.00124 -0.00333 0.00044
P12 -0.04357 0.03586 0.01050
Sc1 0.00079 0.00370 -0.00129
Cr1 -0.00158 -0.00031 0.00057
Fe1 0.00030 0.00073 -0.00024
Ga1 -0.00008 0.00203 0.00176
Ga2 0.07511 -0.09498 -0.00868

Ga2 moved by -0.00666 0.00000 0.01344
Li1 0.00386 0.00016 -0.00256
Li2 0.00111 -0.00156 0.00491
Li3 -0.00128 -0.00346 0.00271
Li4 -0.00202 -0.00156 0.00154
Li5 0.00004 0.00144 0.00253
Li6 0.00254 0.00141 -0.00267
Li7 0.00010 0.00113 -0.00468
Li8 -0.00435 -0.00010 0.00252
Li9 0.00013 -0.00065 -0.00303
Li10 -0.00064 -0.00131 0.00351
Li11 0.00049 0.00280 -0.00338
Li12 -0.00269 0.00205 0.00485
Li13 0.00005 0.00006 0.00016
Li14 0.00032 -0.00147 0.00006
Li15 0.00171 -0.00124 -0.00165
Li16 0.00301 -0.00155 -0.00442
Li17 -0.00286 0.00114 0.00167
Li18 -0.00045 0.00177 -0.00278
Al1 -0.02891 0.00130 0.05912
P1 -0.02630 -0.01988 0.01023
P2 -0.00240 -0.00060 -0.00179
P3 0.00856 0.01984 0.03010
P4 0.00154 0.00029 0.00231
P5 0.00353 0.00000 0.00134
P6 0.00793 -0.02034 0.03036
P7 0.00070 0.00076 0.00019
P8 0.00097 -0.00133 -0.00124
P9 -0.00225 -0.00008 -0.00159
P10 0.00119 0.00069 0.00042
P11 -0.00340 0.00076 -0.00087
P12 -0.02688 0.01701 0.01129
Sc1 0.00181 0.00227 -0.00059
Cr1 -0.00088 -0.00182 -0.00190
Fe1 -0.00018 0.00079 0.00001
Ga1 0.00120 0.00039 0.00219
Ga2 0.06469 0.00086 -0.13886
```

### The stretched cell

Its vectors, as rows in Å, are:

```
-2.6131   0.0000   5.2754
 6.5611  -8.8621  -0.0297
 6.5611   8.8621  -0.0297
```

It returned this stress in GPa, positive in tension:

```
0.5346  0.0000  0.0002
0.0000  0.5371  0.0000
0.0002  0.0000  0.5401
```

So its pressure is -0.5389 GPa from the relaxed cell's 0.0016, at a volume +1.20% from it. The largest force left on an atom is 2.2 meV/Å. Its displaced cells returned these forces in eV/Å, with the shifts in Å:

```
at rest
Li1 0.00000 0.00019 0.00000
Li2 0.00000 -0.00157 0.00000
Li3 0.00067 -0.00068 -0.00108
Li4 0.00040 -0.00022 -0.00007
Li5 0.00033 0.00010 -0.00046
Li6 0.00043 0.00010 -0.00052
Li7 0.00000 0.00113 0.00000
Li8 0.00000 -0.00008 0.00000
Li9 0.00028 0.00050 -0.00016
Li10 -0.00033 0.00010 0.00046
Li11 -0.00119 0.00064 0.00055
Li12 -0.00067 -0.00068 0.00108
Li13 0.00000 0.00012 0.00000
Li14 0.00000 -0.00146 0.00000
Li15 -0.00043 0.00010 0.00052
Li16 0.00119 0.00064 -0.00055
Li17 -0.00040 -0.00022 0.00007
Li18 -0.00028 0.00050 0.00016
Al1 0.00000 0.00130 0.00000
P1 -0.00039 -0.00192 -0.00039
P2 0.00050 0.00005 -0.00045
P3 0.00063 0.00025 0.00048
P4 -0.00085 0.00016 0.00050
P5 0.00085 0.00016 -0.00050
P6 -0.00063 0.00025 -0.00048
P7 -0.00035 0.00071 -0.00011
P8 0.00161 -0.00069 0.00018
P9 -0.00161 -0.00069 -0.00018
P10 0.00035 0.00071 0.00011
P11 -0.00050 0.00005 0.00045
P12 0.00039 -0.00192 0.00039
Sc1 0.00000 0.00224 0.00000
Cr1 0.00000 -0.00186 0.00000
Fe1 0.00000 0.00073 0.00000
Ga1 0.00000 0.00042 0.00000
Ga2 0.00000 0.00086 0.00000

Li1 moved by 0.00893 -0.01206 -0.00004
Li1 -0.02568 0.03818 -0.00107
Li2 0.00038 0.00133 -0.00420
Li3 0.00045 -0.00131 -0.00146
Li4 0.00137 0.00137 -0.00079
Li5 -0.00024 -0.00029 -0.00066
Li6 0.00003 -0.00026 -0.00067
Li7 -0.00012 0.00087 -0.00008
Li8 -0.00013 -0.00037 -0.00003
Li9 0.00443 0.00236 0.00280
Li10 0.00072 -0.00074 0.00091
Li11 -0.00006 -0.00023 0.00151
Li12 0.00041 -0.00110 0.00142
Li13 0.00001 -0.00024 0.00000
Li14 -0.00002 -0.00178 0.00001
Li15 0.00058 -0.00043 0.00085
Li16 0.00063 0.00009 -0.00062
Li17 -0.00013 0.00117 0.00084
Li18 0.00409 0.00222 0.00230
Al1 -0.00196 -0.00196 -0.00361
P1 0.01224 -0.01029 -0.00331
P2 0.00112 -0.00531 -0.00422
P3 0.00214 0.00196 0.00156
P4 -0.00085 -0.00011 0.00061
P5 0.00006 0.00007 -0.00102
P6 -0.00106 0.00235 -0.00033
P7 -0.00119 0.00049 -0.00047
P8 0.00058 0.00119 -0.00040
P9 -0.00061 0.00080 0.00070
P10 0.00039 0.00063 0.00002
P11 0.00454 -0.00670 0.00736
P12 0.00349 -0.00432 0.00220
Sc1 -0.00107 -0.00030 -0.00002
Cr1 0.00034 -0.00186 0.00013
Fe1 -0.00001 0.00078 0.00002
Ga1 -0.00110 -0.00804 -0.00102
Ga2 -0.00380 -0.01022 0.00071

Li1 moved by -0.00893 0.01206 0.00004
Li1 0.02472 -0.03738 0.00191
Li2 -0.00038 -0.00448 0.00421
Li3 0.00090 -0.00005 -0.00069
Li4 -0.00058 -0.00181 0.00066
Li5 0.00089 0.00049 -0.00027
Li6 0.00082 0.00046 -0.00036
Li7 0.00012 0.00140 0.00008
Li8 0.00013 0.00021 0.00003
Li9 -0.00384 -0.00133 -0.00310
Li10 -0.00138 0.00094 0.00000
Li11 -0.00231 0.00150 -0.00041
Li12 -0.00177 -0.00026 0.00074
Li13 -0.00001 0.00046 0.00000
Li14 0.00002 -0.00114 -0.00001
Li15 -0.00143 0.00063 0.00019
Li16 0.00175 0.00118 -0.00048
Li17 -0.00067 -0.00162 -0.00070
Li18 -0.00468 -0.00126 -0.00203
Al1 0.00198 0.00452 0.00361
P1 -0.01215 0.00575 0.00216
P2 -0.00008 0.00541 0.00334
P3 -0.00088 -0.00146 -0.00060
P4 -0.00087 0.00043 0.00038
P5 0.00166 0.00026 0.00002
P6 -0.00019 -0.00186 -0.00065
P7 0.00050 0.00092 0.00023
P8 0.00264 -0.00256 0.00076
P9 -0.00261 -0.00218 -0.00106
P10 0.00030 0.00078 0.00021
P11 -0.00564 0.00709 -0.00688
P12 -0.00258 0.00056 -0.00147
Sc1 0.00107 0.00478 0.00002
Cr1 -0.00034 -0.00187 -0.00013
Fe1 0.00001 0.00069 -0.00002
Ga1 0.00115 0.00909 0.00102
Ga2 0.00374 0.01168 -0.00072

Li1 moved by -0.00666 0.00000 0.01344
Li1 0.01639 0.00023 -0.03544
Li2 -0.00651 -0.00158 0.01328
Li3 0.00024 -0.00048 -0.00055
Li4 -0.00013 -0.00070 0.00083
Li5 0.00080 0.00016 -0.00079
Li6 0.00036 -0.00012 -0.00005
Li7 0.00008 0.00113 0.00009
Li8 0.00015 -0.00008 0.00003
Li9 0.00072 0.00041 -0.00193
Li10 0.00014 0.00004 0.00013
Li11 -0.00124 0.00070 -0.00017
Li12 -0.00111 -0.00088 0.00160
Li13 -0.00017 0.00012 0.00001
Li14 -0.00010 -0.00146 -0.00012
Li15 -0.00049 0.00031 0.00098
Li16 0.00114 0.00057 -0.00128
Li17 -0.00092 0.00026 0.00097
Li18 0.00021 0.00058 -0.00159
Al1 0.00076 0.00129 0.00442
P1 -0.00737 0.00163 0.00338
P2 0.00321 0.00397 0.00809
P3 -0.00052 -0.00029 -0.00004
P4 -0.00092 0.00045 0.00057
P5 0.00078 -0.00012 -0.00043
P6 -0.00177 0.00078 -0.00102
P7 -0.00039 0.00094 -0.00009
P8 0.00254 -0.00110 0.00048
P9 -0.00068 -0.00028 0.00013
P10 0.00031 0.00047 0.00014
P11 0.00209 -0.00363 0.00874
P12 -0.00686 -0.00572 0.00427
Sc1 -0.00413 0.00224 0.00168
Cr1 0.00000 -0.00186 0.00015
Fe1 0.00001 0.00073 0.00000
Ga1 -0.00043 0.00039 -0.00395
Ga2 0.00380 0.00090 -0.00253

Li2 moved by 0.00893 -0.01206 -0.00004
Li1 0.00038 0.00310 -0.00418
Li2 -0.02169 0.04460 -0.00373
Li3 0.00004 -0.00117 -0.00112
Li4 0.00424 0.00162 0.00188
Li5 0.00001 -0.00040 -0.00078
Li6 0.00008 -0.00024 -0.00063
Li7 -0.00002 0.00087 -0.00004
Li8 -0.00013 -0.00035 -0.00007
Li9 0.00054 0.00176 0.00054
Li10 0.00074 -0.00048 0.00093
Li11 -0.00012 -0.00003 0.00085
Li12 0.00029 -0.00133 0.00147
Li13 -0.00007 -0.00020 0.00001
Li14 -0.00013 -0.00175 -0.00006
Li15 0.00041 -0.00046 0.00137
Li16 0.00081 -0.00006 -0.00079
Li17 0.00353 0.00149 0.00297
Li18 0.00045 0.00216 -0.00045
Al1 -0.00173 -0.01187 -0.00085
P1 0.00498 -0.00969 0.00794
P2 0.00556 -0.00279 0.00040
P3 0.00173 0.00152 0.00068
P4 -0.00062 0.00000 0.00044
P5 0.00001 -0.00007 -0.00101
P6 -0.00112 0.00251 -0.00140
P7 -0.00121 0.00061 -0.00048
P8 0.00101 0.00088 0.00029
P9 -0.00022 0.00079 0.00091
P10 0.00047 0.00051 0.00038
P11 0.00642 -0.00465 -0.00008
P12 0.00334 -0.00705 -0.00265
Sc1 -0.00401 -0.01383 0.00100
Cr1 0.00032 -0.00172 0.00024
Fe1 -0.00006 0.00086 -0.00003
Ga1 -0.00172 -0.00243 -0.00352
Ga2 -0.00249 -0.00268 -0.00047

Li2 moved by -0.00893 0.01206 0.00004
Li1 -0.00038 -0.00270 0.00416
Li2 0.02247 -0.04798 0.00302
Li3 0.00131 -0.00019 -0.00103
Li4 -0.00343 -0.00201 -0.00198
Li5 0.00065 0.00059 -0.00014
Li6 0.00078 0.00043 -0.00041
Li7 0.00003 0.00139 0.00004
Li8 0.00013 0.00018 0.00007
Li9 0.00002 -0.00075 -0.00087
Li10 -0.00139 0.00067 -0.00001
Li11 -0.00226 0.00129 0.00024
Li12 -0.00164 -0.00003 0.00069
Li13 0.00007 0.00041 -0.00001
Li14 0.00013 -0.00118 0.00006
Li15 -0.00128 0.00066 -0.00034
Li16 0.00158 0.00133 -0.00030
Li17 -0.00437 -0.00195 -0.00285
Li18 -0.00100 -0.00115 0.00077
Al1 0.00164 0.01413 0.00086
P1 -0.00571 0.00559 -0.00830
P2 -0.00464 0.00284 -0.00127
P3 -0.00047 -0.00103 0.00027
P4 -0.00112 0.00032 0.00055
P5 0.00173 0.00040 0.00003
P6 -0.00014 -0.00201 0.00045
P7 0.00054 0.00079 0.00026
P8 0.00220 -0.00225 0.00009
P9 -0.00299 -0.00217 -0.00128
P10 0.00019 0.00090 -0.00016
P11 -0.00810 0.00533 0.00125
P12 -0.00258 0.00321 0.00341
Sc1 0.00407 0.01865 -0.00099
Cr1 -0.00031 -0.00200 -0.00026
Fe1 0.00006 0.00065 0.00003
Ga1 0.00171 0.00329 0.00353
Ga2 0.00250 0.00436 0.00045

Li2 moved by -0.00666 0.00000 0.01344
Li1 -0.00656 0.00019 0.01325
Li2 0.01122 -0.00146 -0.03683
Li3 0.00133 -0.00069 -0.00154
Li4 0.00119 -0.00009 -0.00158
Li5 0.00004 0.00015 -0.00013
Li6 0.00032 0.00009 -0.00115
Li7 -0.00011 0.00113 -0.00008
Li8 -0.00010 -0.00008 -0.00001
Li9 -0.00003 0.00112 0.00079
Li10 -0.00061 0.00005 0.00079
Li11 -0.00128 0.00069 0.00109
Li12 -0.00002 -0.00066 0.00062
Li13 0.00013 0.00012 -0.00001
Li14 0.00006 -0.00146 0.00006
Li15 -0.00054 0.00011 -0.00012
Li16 0.00110 0.00059 -0.00001
Li17 0.00044 -0.00036 -0.00143
Li18 -0.00059 -0.00013 0.00111
Al1 -0.00016 0.00135 -0.00465
P1 0.00125 -0.00719 0.00913
P2 -0.00427 -0.00128 0.00314
P3 0.00166 0.00082 0.00128
P4 -0.00079 -0.00014 0.00050
P5 0.00091 0.00046 -0.00050
P6 0.00039 -0.00033 0.00034
P7 -0.00038 0.00049 -0.00010
P8 0.00057 -0.00011 -0.00001
P9 -0.00264 -0.00127 -0.00038
P10 0.00032 0.00092 0.00012
P11 -0.00549 0.00156 0.00415
P12 0.00192 0.00306 0.00959
Sc1 0.00398 0.00219 -0.00339
Cr1 0.00008 -0.00186 -0.00017
Fe1 -0.00001 0.00073 0.00000
Ga1 0.00037 0.00043 0.00365
Ga2 -0.00371 0.00085 0.00246

Li3 moved by -0.00666 0.00000 0.01344
Li1 -0.00035 0.00023 0.00057
Li2 0.00014 -0.00177 -0.00071
Li3 0.01458 0.00192 -0.03821
Li4 -0.00003 -0.00008 -0.00050
Li5 0.00036 0.00018 -0.00188
Li6 -0.00065 -0.00003 -0.00026
Li7 -0.00024 0.00133 0.00041
Li8 0.00038 -0.00016 -0.00039
Li9 -0.00026 0.00055 -0.00021
Li10 0.00018 0.00017 0.00040
Li11 -0.00113 0.00040 0.00038
Li12 -0.00078 -0.00097 0.00123
Li13 0.00099 -0.00024 -0.00102
Li14 -0.00023 -0.00221 0.00052
Li15 -0.00014 0.00013 0.00101
Li16 -0.00534 0.00085 0.01313
Li17 0.00049 -0.00065 -0.00073
Li18 0.00026 0.00027 0.00110
Al1 0.00159 0.00365 -0.00394
P1 -0.00028 -0.00272 -0.00017
P2 0.00162 0.00009 0.00009
P3 0.00218 -0.00547 0.00984
P4 0.00003 -0.00063 0.00096
P5 0.00010 0.00042 -0.00095
P6 -0.00060 -0.00075 -0.00027
P7 0.00015 0.00141 -0.00008
P8 0.00096 0.00006 -0.00018
P9 -0.00181 0.00340 0.00942
P10 -0.00268 0.00277 0.00163
P11 -0.00149 -0.00092 -0.00042
P12 -0.00617 -0.00664 0.00461
Sc1 -0.00059 0.00232 0.00209
Cr1 -0.00101 -0.00201 0.00103
Fe1 -0.00005 0.00094 -0.00026
Ga1 0.00187 0.00100 -0.00193
Ga2 -0.00204 0.00314 0.00371

Li3 moved by 0.00666 0.00000 -0.01344
Li1 0.00035 0.00015 -0.00057
Li2 -0.00014 -0.00138 0.00071
Li3 -0.01346 -0.00318 0.03595
Li4 0.00083 -0.00037 0.00036
Li5 0.00029 0.00006 0.00096
Li6 0.00150 0.00023 -0.00077
Li7 0.00024 0.00095 -0.00041
Li8 -0.00038 0.00000 0.00040
Li9 0.00081 0.00045 -0.00010
Li10 -0.00084 0.00003 0.00052
Li11 -0.00125 0.00088 0.00072
Li12 -0.00056 -0.00038 0.00092
Li13 -0.00095 0.00047 0.00105
Li14 0.00023 -0.00071 -0.00052
Li15 -0.00071 0.00006 0.00002
Li16 0.00772 0.00044 -0.01420
Li17 -0.00129 0.00016 0.00086
Li18 -0.00081 0.00072 -0.00078
Al1 -0.00166 -0.00106 0.00391
P1 -0.00049 -0.00111 -0.00062
P2 -0.00060 0.00001 -0.00100
P3 -0.00076 0.00574 -0.00855
P4 -0.00173 0.00095 0.00004
P5 0.00161 -0.00010 -0.00005
P6 -0.00066 0.00124 -0.00066
P7 -0.00084 0.00000 -0.00014
P8 0.00226 -0.00144 0.00054
P9 -0.00150 -0.00501 -0.01004
P10 0.00321 -0.00122 -0.00134
P11 0.00048 0.00102 0.00133
P12 0.00729 0.00300 -0.00392
Sc1 0.00059 0.00214 -0.00212
Cr1 0.00099 -0.00170 -0.00103
Fe1 0.00005 0.00052 0.00026
Ga1 -0.00188 -0.00017 0.00195
Ga2 0.00205 -0.00141 -0.00370

Li3 moved by 0.00893 -0.01206 -0.00004
Li1 0.00058 0.00016 -0.00019
Li2 0.00005 -0.00154 0.00048
Li3 -0.01989 0.02832 -0.00463
Li4 0.00128 -0.00025 0.00031
Li5 0.00042 -0.00648 -0.00062
Li6 0.00020 -0.00126 -0.00008
Li7 0.00029 -0.00043 0.00006
Li8 0.00042 -0.00149 -0.00009
Li9 0.00094 0.00061 0.00017
Li10 -0.00079 -0.00054 0.00063
Li11 -0.00090 0.00112 0.00097
Li12 -0.00013 -0.00003 0.00101
Li13 0.00341 0.00161 0.00191
Li14 0.00006 -0.00024 -0.00027
Li15 -0.00060 -0.00051 -0.00002
Li16 0.00143 0.00275 -0.00474
Li17 -0.00188 -0.00484 -0.00035
Li18 -0.00139 0.00065 -0.00063
Al1 0.00684 0.00378 0.00294
P1 -0.00138 -0.00299 -0.00117
P2 -0.00035 0.00061 -0.00070
P3 0.00390 -0.00886 0.00728
P4 -0.00210 0.00174 -0.00031
P5 0.00169 0.00098 0.00041
P6 -0.00188 0.00062 -0.00182
P7 -0.00106 -0.00041 -0.00013
P8 0.00200 -0.00119 0.00041
P9 -0.00027 -0.00506 -0.00318
P10 0.00402 -0.00309 -0.00063
P11 0.00036 0.00060 0.00105
P12 0.00164 -0.00685 0.00001
Sc1 0.00036 0.00144 -0.00082
Cr1 0.00172 -0.00284 -0.00137
Fe1 0.00006 0.00043 0.00120
Ga1 -0.00098 -0.00077 0.00075
Ga2 0.00194 0.00424 0.00215

Li3 moved by -0.00893 0.01206 0.00004
Li1 -0.00058 0.00023 0.00019
Li2 -0.00005 -0.00161 -0.00048
Li3 0.02189 -0.02992 0.00179
Li4 -0.00050 -0.00017 -0.00046
Li5 0.00020 0.00651 -0.00029
Li6 0.00065 0.00144 -0.00096
Li7 -0.00028 0.00268 -0.00007
Li8 -0.00042 0.00131 0.00010
Li9 -0.00039 0.00042 -0.00049
Li10 0.00013 0.00072 0.00029
Li11 -0.00148 0.00014 0.00013
Li12 -0.00123 -0.00134 0.00114
Li13 -0.00344 -0.00145 -0.00193
Li14 -0.00005 -0.00269 0.00027
Li15 -0.00025 0.00069 0.00105
Li16 0.00094 -0.00149 0.00362
Li17 0.00112 0.00454 0.00051
Li18 0.00084 0.00037 0.00095
Al1 -0.00679 -0.00113 -0.00288
P1 0.00062 -0.00084 0.00040
P2 0.00136 -0.00052 -0.00020
P3 -0.00255 0.00917 -0.00594
P4 0.00034 -0.00143 0.00128
P5 0.00008 -0.00066 -0.00138
P6 0.00064 -0.00012 0.00087
P7 0.00046 0.00183 -0.00007
P8 0.00121 -0.00016 -0.00006
P9 -0.00298 0.00369 0.00281
P10 -0.00406 0.00500 0.00109
P11 -0.00137 -0.00051 -0.00015
P12 -0.00096 0.00293 0.00080
Sc1 -0.00036 0.00301 0.00081
Cr1 -0.00176 -0.00085 0.00139
Fe1 -0.00005 0.00112 -0.00123
Ga1 0.00099 0.00160 -0.00075
Ga2 -0.00192 -0.00252 -0.00215

Li3 moved by 0.00893 0.01206 -0.00004
Li1 0.00029 0.00120 0.00004
Li2 0.00028 -0.00041 0.00056
Li3 -0.02698 -0.03460 -0.00239
Li4 0.00037 0.00016 -0.00018
Li5 -0.00104 0.00544 -0.00096
Li6 -0.00063 0.00073 -0.00075
Li7 0.00034 0.00136 0.00006
Li8 0.00007 0.00013 0.00017
Li9 0.00028 0.00087 -0.00003
Li10 -0.00017 0.00020 0.00086
Li11 -0.00082 0.00027 0.00059
Li12 -0.00046 -0.00108 0.00137
Li13 0.00371 -0.00148 0.00239
Li14 0.00037 -0.00239 0.00037
Li15 -0.00009 0.00018 0.00035
Li16 0.00101 -0.00198 -0.00488
Li17 -0.00104 0.00599 0.00030
Li18 -0.00049 0.00156 -0.00065
Al1 0.00502 -0.00262 0.00550
P1 -0.00193 -0.00146 -0.00059
P2 0.00079 -0.00177 -0.00056
P3 0.00121 0.00817 -0.00222
P4 -0.00045 0.00032 0.00069
P5 0.00102 0.00009 -0.00026
P6 -0.00152 0.00171 -0.00040
P7 -0.00026 0.00121 -0.00016
P8 0.00058 -0.00050 -0.00053
P9 0.00207 0.00583 0.00464
P10 0.00164 0.00270 0.00072
P11 -0.00165 -0.00143 0.00046
P12 0.01220 0.01030 -0.00312
Sc1 0.00100 0.00384 0.00093
Cr1 -0.00018 -0.00205 -0.00046
Fe1 -0.00008 0.00073 -0.00021
Ga1 0.00198 0.00267 0.00040
Ga2 0.00360 -0.00391 -0.00207

Li3 moved by -0.00893 -0.01206 0.00004
Li1 -0.00029 -0.00082 -0.00003
Li2 -0.00027 -0.00272 -0.00056
Li3 0.02729 0.03293 0.00107
Li4 0.00043 -0.00059 0.00003
Li5 0.00174 -0.00540 0.00003
Li6 0.00149 -0.00054 -0.00028
Li7 -0.00032 0.00087 -0.00006
Li8 -0.00007 -0.00031 -0.00016
Li9 0.00028 0.00015 -0.00028
Li10 -0.00050 -0.00004 0.00007
Li11 -0.00156 0.00099 0.00051
Li12 -0.00088 -0.00028 0.00078
Li13 -0.00374 0.00170 -0.00244
Li14 -0.00038 -0.00054 -0.00037
Li15 -0.00077 -0.00001 0.00067
Li16 0.00138 0.00324 0.00379
Li17 0.00023 -0.00624 -0.00017
Li18 -0.00007 -0.00053 0.00096
Al1 -0.00496 0.00516 -0.00547
P1 0.00115 -0.00237 -0.00020
P2 0.00022 0.00188 -0.00033
P3 0.00006 -0.00759 0.00313
P4 -0.00134 -0.00002 0.00031
P5 0.00076 0.00024 -0.00066
P6 0.00025 -0.00118 -0.00056
P7 -0.00036 0.00018 0.00000
P8 0.00264 -0.00086 0.00089
P9 -0.00539 -0.00748 -0.00541
P10 -0.00098 -0.00134 -0.00051
P11 0.00066 0.00152 0.00043
P12 -0.01045 -0.01357 0.00358
Sc1 -0.00102 0.00060 -0.00095
Cr1 0.00026 -0.00165 0.00027
Fe1 0.00006 0.00083 0.00025
Ga1 -0.00199 -0.00186 -0.00042
Ga2 -0.00357 0.00563 0.00208

Li4 moved by -0.00666 0.00000 0.01344
Li1 -0.00043 0.00122 0.00095
Li2 0.00076 -0.00106 -0.00154
Li3 0.00058 -0.00071 -0.00134
Li4 0.01506 -0.00637 -0.02997
Li5 -0.00053 -0.00022 -0.00035
Li6 0.00066 -0.00013 -0.00148
Li7 0.00012 0.00094 -0.00022
Li8 -0.00022 -0.00045 0.00007
Li9 -0.00626 0.00146 0.01294
Li10 -0.00009 0.00001 0.00072
Li11 -0.00080 0.00028 0.00134
Li12 -0.00002 -0.00079 0.00017
Li13 0.00013 -0.00017 -0.00022
Li14 0.00008 -0.00190 0.00019
Li15 -0.00017 0.00013 0.00046
Li16 0.00085 0.00048 -0.00051
Li17 -0.00023 0.00004 -0.00011
Li18 -0.00043 0.00093 0.00047
Al1 0.00024 0.00043 -0.00249
P1 -0.00336 -0.00383 0.00144
P2 0.00141 -0.00250 0.00341
P3 0.00220 0.00211 0.00129
P4 0.00010 0.00618 0.00718
P5 0.00089 0.00084 -0.00022
P6 -0.00103 0.00062 -0.00053
P7 -0.00736 0.00748 0.00325
P8 0.00013 0.00098 -0.00036
P9 -0.00115 -0.00024 0.00019
P10 0.00001 0.00136 0.00023
P11 -0.00101 -0.00075 0.00004
P12 0.00097 -0.00240 0.00063
Sc1 0.00177 0.00159 -0.00185
Cr1 -0.00137 -0.00648 0.00310
Fe1 0.00075 0.00069 -0.00143
Ga1 -0.00057 -0.00014 0.00257
Ga2 -0.00170 0.00036 0.00196

Li4 moved by 0.00666 0.00000 -0.01344
Li1 0.00042 -0.00083 -0.00096
Li2 -0.00071 -0.00208 0.00156
Li3 0.00077 -0.00066 -0.00081
Li4 -0.01449 0.00592 0.02967
Li5 0.00119 0.00040 -0.00058
Li6 0.00020 0.00028 0.00045
Li7 -0.00010 0.00130 0.00021
Li8 0.00023 0.00027 -0.00004
Li9 0.00680 -0.00044 -0.01321
Li10 -0.00058 0.00016 0.00021
Li11 -0.00157 0.00098 -0.00024
Li12 -0.00132 -0.00053 0.00199
Li13 -0.00014 0.00036 0.00022
Li14 -0.00009 -0.00103 -0.00020
Li15 -0.00069 0.00004 0.00056
Li16 0.00154 0.00078 -0.00059
Li17 -0.00056 -0.00044 0.00024
Li18 -0.00013 0.00010 -0.00016
Al1 -0.00024 0.00215 0.00247
P1 0.00240 -0.00013 -0.00213
P2 -0.00050 0.00275 -0.00448
P3 -0.00095 -0.00161 -0.00034
P4 -0.00175 -0.00567 -0.00590
P5 0.00087 -0.00048 -0.00071
P6 -0.00024 -0.00011 -0.00042
P7 0.00708 -0.00633 -0.00348
P8 0.00308 -0.00234 0.00072
P9 -0.00206 -0.00112 -0.00056
P10 0.00059 0.00005 0.00000
P11 0.00003 0.00086 0.00086
P12 -0.00021 -0.00143 0.00015
Sc1 -0.00177 0.00288 0.00184
Cr1 0.00144 0.00276 -0.00330
Fe1 -0.00082 0.00086 0.00145
Ga1 0.00057 0.00095 -0.00258
Ga2 0.00172 0.00137 -0.00195

Li4 moved by 0.00893 -0.01206 -0.00004
Li1 0.00049 0.00141 0.00032
Li2 0.00382 0.00020 0.00231
Li3 0.00087 -0.00123 -0.00139
Li4 -0.02467 0.02790 0.00353
Li5 -0.00101 -0.00012 -0.00071
Li6 -0.00120 -0.00472 -0.00159
Li7 -0.00003 0.00173 0.00000
Li8 0.00013 0.00030 -0.00001
Li9 0.00022 0.00234 -0.00421
Li10 0.00042 0.00046 0.00046
Li11 -0.00104 -0.00008 0.00022
Li12 -0.00080 -0.00648 0.00125
Li13 0.00001 -0.00065 -0.00006
Li14 -0.00039 -0.00181 0.00022
Li15 -0.00003 0.00029 0.00101
Li16 0.00096 0.00018 -0.00029
Li17 0.00011 0.00004 0.00063
Li18 0.00043 0.00049 0.00009
Al1 -0.00007 0.00095 0.00044
P1 0.00000 -0.00285 -0.00085
P2 0.00106 -0.00225 0.00366
P3 0.00073 0.00033 0.00055
P4 0.00108 -0.00532 -0.00086
P5 -0.00024 -0.00115 -0.00118
P6 -0.00083 0.00018 -0.00026
P7 0.01102 -0.01188 -0.00382
P8 0.00037 0.00079 -0.00063
P9 -0.00114 0.00102 -0.00018
P10 0.00021 0.00182 0.00016
P11 -0.00215 -0.00038 -0.00073
P12 0.00070 -0.00230 -0.00002
Sc1 0.00239 0.00052 -0.00097
Cr1 0.00265 0.00075 -0.00249
Fe1 0.00374 0.00179 0.00365
Ga1 0.00147 -0.00186 0.00180
Ga2 0.00070 -0.00045 -0.00006

Li4 moved by -0.00893 0.01206 0.00004
Li1 -0.00049 -0.00102 -0.00032
Li2 -0.00384 -0.00339 -0.00235
Li3 0.00048 -0.00014 -0.00076
Li4 0.02434 -0.02789 -0.00302
Li5 0.00168 0.00030 -0.00021
Li6 0.00211 0.00502 0.00055
Li7 0.00004 0.00051 -0.00001
Li8 -0.00013 -0.00047 0.00002
Li9 0.00035 -0.00134 0.00391
Li10 -0.00109 -0.00028 0.00046
Li11 -0.00134 0.00134 0.00087
Li12 -0.00057 0.00495 0.00090
Li13 -0.00002 0.00084 0.00007
Li14 0.00040 -0.00111 -0.00023
Li15 -0.00083 -0.00011 0.00002
Li16 0.00142 0.00109 -0.00081
Li17 -0.00090 -0.00046 -0.00049
Li18 -0.00099 0.00053 0.00023
Al1 0.00006 0.00164 -0.00043
P1 -0.00070 -0.00092 0.00008
P2 -0.00011 0.00250 -0.00483
P3 0.00051 0.00016 0.00040
P4 -0.00282 0.00560 0.00181
P5 0.00202 0.00147 0.00024
P6 -0.00042 0.00032 -0.00069
P7 -0.01062 0.01271 0.00327
P8 0.00283 -0.00214 0.00099
P9 -0.00207 -0.00239 -0.00018
P10 0.00043 -0.00041 0.00004
P11 0.00118 0.00048 0.00163
P12 0.00008 -0.00153 0.00079
Sc1 -0.00240 0.00397 0.00094
Cr1 -0.00269 -0.00449 0.00244
Fe1 -0.00369 -0.00019 -0.00361
Ga1 -0.00149 0.00269 -0.00178
Ga2 -0.00069 0.00216 0.00005

Li4 moved by 0.00893 0.01206 -0.00004
Li1 0.00075 -0.00153 -0.00040
Li2 0.00394 -0.00326 0.00261
Li3 0.00133 -0.00082 -0.00091
Li4 -0.01983 -0.02505 -0.00620
Li5 0.00059 0.00081 -0.00026
Li6 0.00052 0.00591 -0.00016
Li7 -0.00005 0.00188 0.00015
Li8 0.00008 0.00045 -0.00046
Li9 0.00072 -0.00173 -0.00494
Li10 -0.00036 0.00058 0.00002
Li11 -0.00237 0.00103 -0.00081
Li12 -0.00267 0.00433 0.00104
Li13 -0.00015 -0.00036 0.00008
Li14 0.00001 -0.00161 0.00000
Li15 -0.00070 0.00065 0.00088
Li16 0.00178 0.00039 -0.00004
Li17 0.00028 -0.00058 0.00032
Li18 0.00022 0.00025 0.00060
Al1 0.00127 0.00380 0.00319
P1 0.00338 0.00146 -0.00100
P2 0.00022 0.00211 -0.00247
P3 -0.00130 -0.00203 -0.00059
P4 0.00228 0.00903 0.00679
P5 0.00080 -0.00135 -0.00082
P6 -0.00037 -0.00190 0.00006
P7 0.00315 0.00253 0.00051
P8 0.00269 -0.00165 0.00057
P9 -0.00173 -0.00075 -0.00074
P10 -0.00077 0.00160 -0.00044
P11 -0.00057 0.00078 0.00108
P12 -0.00210 -0.00135 -0.00030
Sc1 -0.00075 0.00277 0.00081
Cr1 0.00057 -0.00196 0.00202
Fe1 0.00479 -0.00010 0.00156
Ga1 0.00064 0.00190 -0.00062
Ga2 0.00370 0.00373 -0.00114

Li4 moved by -0.00893 -0.01206 0.00004
Li1 -0.00075 0.00194 0.00041
Li2 -0.00398 0.00015 -0.00263
Li3 0.00002 -0.00055 -0.00124
Li4 0.02130 0.02486 0.00539
Li5 0.00008 -0.00064 -0.00067
Li6 0.00030 -0.00558 -0.00085
Li7 0.00005 0.00036 -0.00016
Li8 -0.00008 -0.00063 0.00047
Li9 -0.00016 0.00276 0.00461
Li10 -0.00030 -0.00041 0.00091
Li11 0.00000 0.00022 0.00191
Li12 0.00136 -0.00582 0.00112
Li13 0.00014 0.00055 -0.00008
Li14 -0.00001 -0.00132 0.00000
Li15 -0.00016 -0.00048 0.00014
Li16 0.00060 0.00087 -0.00106
Li17 -0.00107 0.00017 -0.00018
Li18 -0.00077 0.00078 -0.00029
Al1 -0.00130 -0.00125 -0.00321
P1 -0.00481 -0.00578 0.00047
P2 0.00075 -0.00203 0.00156
P3 0.00254 0.00252 0.00154
P4 -0.00397 -0.00852 -0.00542
P5 0.00099 0.00167 -0.00012
P6 -0.00089 0.00242 -0.00100
P7 -0.00388 -0.00106 -0.00066
P8 0.00050 0.00030 -0.00022
P9 -0.00148 -0.00061 0.00038
P10 0.00139 -0.00019 0.00064
P11 -0.00043 -0.00069 -0.00018
P12 0.00289 -0.00248 0.00108
Sc1 0.00076 0.00170 -0.00081
Cr1 -0.00062 -0.00175 -0.00205
Fe1 -0.00473 0.00159 -0.00151
Ga1 -0.00063 -0.00107 0.00063
Ga2 -0.00368 -0.00203 0.00111

Li5 moved by -0.00666 0.00000 0.01344
Li1 0.00001 0.00011 -0.00056
Li2 -0.00016 -0.00151 0.00039
Li3 0.00065 -0.00047 -0.00252
Li4 0.00079 -0.00039 0.00067
Li5 0.01882 0.00694 -0.03218
Li6 -0.00672 0.00005 0.01321
Li7 -0.00007 0.00035 0.00085
Li8 0.00090 -0.00050 -0.00130
Li9 0.00115 0.00051 -0.00082
Li10 -0.00044 -0.00014 0.00062
Li11 -0.00093 0.00065 0.00096
Li12 -0.00014 -0.00064 0.00103
Li13 0.00040 0.00016 -0.00032
Li14 -0.00018 -0.00128 0.00037
Li15 -0.00039 -0.00015 0.00034
Li16 -0.00002 0.00078 -0.00020
Li17 -0.00098 -0.00018 -0.00008
Li18 -0.00071 0.00054 -0.00021
Al1 0.00184 0.00179 -0.00195
P1 -0.00211 -0.00341 -0.00093
P2 -0.00726 -0.00733 0.00415
P3 0.00086 0.00200 0.00359
P4 -0.00615 0.00295 0.00485
P5 0.00103 0.00097 -0.00017
P6 -0.00129 0.00075 -0.00081
P7 -0.00119 0.00108 -0.00043
P8 0.00136 -0.00132 0.00027
P9 -0.00054 -0.00763 0.00800
P10 0.00119 -0.00016 0.00085
P11 -0.00027 -0.00044 0.00080
P12 0.00126 -0.00198 0.00076
Sc1 -0.00185 0.00515 0.00338
Cr1 0.00002 -0.00150 -0.00221
Fe1 0.00007 0.00046 0.00039
Ga1 0.00165 0.00255 -0.00359
Ga2 -0.00064 0.00123 0.00283

Li5 moved by 0.00666 0.00000 -0.01344
Li1 -0.00001 0.00028 0.00056
Li2 0.00016 -0.00163 -0.00039
Li3 0.00069 -0.00092 0.00037
Li4 0.00000 -0.00005 -0.00081
Li5 -0.01795 -0.00668 0.03138
Li6 0.00757 0.00015 -0.01423
Li7 0.00008 0.00192 -0.00085
Li8 -0.00094 0.00034 0.00127
Li9 -0.00060 0.00052 0.00051
Li10 -0.00021 0.00033 0.00031
Li11 -0.00145 0.00063 0.00014
Li12 -0.00121 -0.00072 0.00112
Li13 -0.00040 0.00007 0.00032
Li14 0.00018 -0.00165 -0.00037
Li15 -0.00047 0.00035 0.00069
Li16 0.00239 0.00050 -0.00090
Li17 0.00019 -0.00027 0.00022
Li18 0.00015 0.00045 0.00053
Al1 -0.00182 0.00082 0.00194
P1 0.00133 -0.00043 0.00015
P2 0.00792 0.00717 -0.00499
P3 0.00044 -0.00137 -0.00245
P4 0.00467 -0.00279 -0.00394
P5 0.00068 -0.00064 -0.00083
P6 0.00003 -0.00026 -0.00013
P7 0.00050 0.00032 0.00020
P8 0.00186 -0.00005 0.00007
P9 -0.00283 0.00648 -0.00865
P10 -0.00050 0.00157 -0.00061
P11 -0.00075 0.00054 0.00011
P12 -0.00049 -0.00186 0.00003
Sc1 0.00186 -0.00067 -0.00337
Cr1 -0.00001 -0.00222 0.00220
Fe1 -0.00008 0.00100 -0.00039
Ga1 -0.00160 -0.00173 0.00362
Ga2 0.00062 0.00048 -0.00284

Li5 moved by 0.00893 -0.01206 -0.00004
Li1 -0.00006 0.00020 0.00023
Li2 0.00032 -0.00158 -0.00008
Li3 0.00078 -0.00712 -0.00107
Li4 -0.00051 -0.00009 -0.00081
Li5 -0.02309 0.02799 -0.00529
Li6 0.00087 0.00230 -0.00485
Li7 0.00013 0.00226 -0.00034
Li8 0.00375 0.00160 0.00198
Li9 -0.00113 -0.00466 -0.00073
Li10 0.00023 0.00054 0.00044
Li11 -0.00128 0.00006 0.00015
Li12 -0.00116 -0.00129 0.00124
Li13 0.00044 -0.00150 0.00008
Li14 0.00001 -0.00273 0.00003
Li15 -0.00015 0.00059 0.00097
Li16 0.00119 -0.00094 -0.00011
Li17 0.00055 0.00002 0.00064
Li18 0.00044 0.00072 0.00053
Al1 -0.00102 0.00027 0.00072
P1 0.00057 -0.00083 0.00010
P2 0.00284 -0.00209 -0.00059
P3 0.00090 -0.00106 -0.00059
P4 0.00723 -0.00573 -0.00369
P5 0.00054 -0.00118 -0.00099
P6 -0.00014 -0.00023 0.00047
P7 0.00102 0.00115 0.00005
P8 0.00076 -0.00012 -0.00041
P9 0.00178 -0.00922 0.00709
P10 -0.00143 0.00290 -0.00094
P11 -0.00190 -0.00105 -0.00008
P12 0.00019 -0.00128 -0.00005
Sc1 0.00141 0.00346 0.00148
Cr1 0.00025 -0.00389 0.00416
Fe1 -0.00012 0.00103 -0.00043
Ga1 0.00525 0.00252 0.00189
Ga2 0.00055 -0.00103 -0.00120

Li5 moved by -0.00893 0.01206 0.00004
Li1 0.00006 0.00020 -0.00023
Li2 -0.00033 -0.00156 0.00008
Li3 0.00061 0.00591 -0.00110
Li4 0.00129 -0.00033 0.00066
Li5 0.02293 -0.02756 0.00517
Li6 0.00000 -0.00213 0.00383
Li7 -0.00013 -0.00002 0.00034
Li8 -0.00372 -0.00175 -0.00196
Li9 0.00165 0.00555 0.00040
Li10 -0.00089 -0.00036 0.00048
Li11 -0.00110 0.00120 0.00095
Li12 -0.00019 -0.00007 0.00092
Li13 -0.00044 0.00169 -0.00008
Li14 -0.00002 -0.00020 -0.00003
Li15 -0.00071 -0.00040 0.00006
Li16 0.00120 0.00220 -0.00098
Li17 -0.00134 -0.00044 -0.00050
Li18 -0.00100 0.00030 -0.00021
Al1 0.00101 0.00232 -0.00073
P1 -0.00133 -0.00299 -0.00086
P2 -0.00171 0.00228 -0.00036
P3 0.00038 0.00157 0.00157
P4 -0.00820 0.00545 0.00436
P5 0.00123 0.00150 0.00002
P6 -0.00111 0.00073 -0.00143
P7 -0.00163 0.00026 -0.00026
P8 0.00244 -0.00124 0.00076
P9 -0.00511 0.00810 -0.00789
P10 0.00205 -0.00150 0.00115
P11 0.00090 0.00115 0.00098
P12 0.00058 -0.00254 0.00083
Sc1 -0.00140 0.00101 -0.00147
Cr1 -0.00023 0.00014 -0.00415
Fe1 0.00012 0.00051 0.00043
Ga1 -0.00530 -0.00174 -0.00193
Ga2 -0.00057 0.00274 0.00118

Li5 moved by 0.00893 0.01206 -0.00004
Li1 0.00055 0.00140 0.00064
Li2 0.00042 -0.00052 0.00007
Li3 -0.00071 0.00478 -0.00167
Li4 0.00019 0.00087 -0.00102
Li5 -0.02577 -0.03020 0.00441
Li6 0.00047 -0.00239 -0.00504
Li7 0.00031 0.00008 0.00029
Li8 0.00421 -0.00173 0.00252
Li9 -0.00057 0.00679 0.00025
Li10 0.00004 -0.00024 0.00078
Li11 -0.00068 0.00067 0.00047
Li12 -0.00049 -0.00055 0.00144
Li13 -0.00014 0.00024 0.00002
Li14 0.00033 -0.00139 0.00005
Li15 0.00001 -0.00021 0.00056
Li16 -0.00007 0.00107 -0.00091
Li17 -0.00063 0.00016 0.00019
Li18 -0.00020 0.00092 -0.00003
Al1 0.00232 0.00359 0.00028
P1 -0.00169 -0.00364 -0.00096
P2 0.01226 0.01252 -0.00428
P3 0.00207 0.00245 0.00216
P4 0.00064 0.00220 0.00068
P5 0.00076 0.00064 -0.00063
P6 -0.00217 0.00032 -0.00182
P7 -0.00013 0.00058 0.00013
P8 0.00068 0.00063 -0.00084
P9 -0.00059 0.00557 -0.00292
P10 0.00091 0.00064 0.00019
P11 -0.00160 -0.00007 -0.00009
P12 0.00053 -0.00429 -0.00010
Sc1 0.00306 -0.00080 -0.00172
Cr1 -0.00037 -0.00211 -0.00032
Fe1 0.00046 0.00128 0.00010
Ga1 0.00369 -0.00307 0.00504
Ga2 0.00191 0.00382 0.00207

Li5 moved by -0.00893 -0.01206 0.00004
Li1 -0.00055 -0.00101 -0.00064
Li2 -0.00042 -0.00260 -0.00007
Li3 0.00201 -0.00601 -0.00049
Li4 0.00059 -0.00128 0.00088
Li5 0.02762 0.03090 -0.00598
Li6 0.00040 0.00255 0.00399
Li7 -0.00032 0.00213 -0.00029
Li8 -0.00417 0.00150 -0.00246
Li9 0.00114 -0.00591 -0.00057
Li10 -0.00071 0.00041 0.00015
Li11 -0.00170 0.00058 0.00062
Li12 -0.00087 -0.00083 0.00071
Li13 0.00015 -0.00006 -0.00001
Li14 -0.00034 -0.00154 -0.00004
Li15 -0.00087 0.00038 0.00047
Li16 0.00244 0.00020 -0.00019
Li17 -0.00017 -0.00057 -0.00005
Li18 -0.00035 0.00011 0.00033
Al1 -0.00231 -0.00098 -0.00027
P1 0.00093 -0.00017 0.00021
P2 -0.01238 -0.01312 0.00373
P3 -0.00077 -0.00176 -0.00092
P4 -0.00255 -0.00184 0.00027
P5 0.00103 -0.00028 -0.00035
P6 0.00090 0.00019 0.00086
P7 -0.00043 0.00083 -0.00035
P8 0.00254 -0.00199 0.00119
P9 -0.00264 -0.00698 0.00256
P10 -0.00030 0.00076 0.00000
P11 0.00060 0.00018 0.00100
P12 0.00024 0.00045 0.00087
Sc1 -0.00305 0.00525 0.00173
Cr1 0.00033 -0.00161 0.00041
Fe1 -0.00043 0.00030 -0.00011
Ga1 -0.00371 0.00393 -0.00507
Ga2 -0.00189 -0.00210 -0.00211

Li6 moved by -0.00666 0.00000 0.01344
Li1 -0.00009 0.00008 0.00045
Li2 0.00037 -0.00137 -0.00039
Li3 0.00131 -0.00082 0.00003
Li4 0.00042 0.00010 -0.00114
Li5 -0.00647 0.00011 0.01343
Li6 0.01490 0.00091 -0.02958
Li7 0.00053 0.00143 -0.00167
Li8 -0.00054 0.00082 0.00063
Li9 -0.00072 0.00057 -0.00027
Li10 -0.00022 0.00037 0.00032
Li11 -0.00143 0.00058 0.00009
Li12 -0.00126 -0.00074 0.00114
Li13 -0.00018 -0.00015 0.00031
Li14 0.00004 -0.00138 -0.00046
Li15 -0.00047 0.00042 0.00067
Li16 0.00234 0.00066 -0.00146
Li17 0.00021 -0.00034 0.00019
Li18 0.00013 0.00042 0.00054
Al1 -0.00152 0.00113 0.00202
P1 0.00122 -0.00049 0.00027
P2 -0.00084 0.00309 0.00517
P3 -0.00421 -0.00272 0.00394
P4 0.00022 -0.00295 0.00511
P5 0.00062 -0.00053 -0.00082
P6 0.00003 -0.00025 -0.00011
P7 0.00039 0.00049 0.00020
P8 0.00159 -0.00001 0.00016
P9 -0.00620 0.00278 0.00415
P10 -0.00055 0.00147 -0.00034
P11 -0.00074 0.00055 0.00031
P12 -0.00045 -0.00183 0.00002
Sc1 0.00242 0.00014 -0.00457
Cr1 -0.00022 -0.00181 0.00146
Fe1 0.00033 0.00053 -0.00017
Ga1 -0.00142 -0.00154 0.00333
Ga2 0.00045 0.00025 -0.00294

Li6 moved by 0.00666 0.00000 -0.01344
Li1 0.00009 0.00031 -0.00045
Li2 -0.00037 -0.00178 0.00039
Li3 0.00003 -0.00053 -0.00218
Li4 0.00037 -0.00050 0.00100
Li5 0.00710 0.00008 -0.01437
Li6 -0.01397 -0.00071 0.02861
Li7 -0.00058 0.00084 0.00164
Li8 0.00054 -0.00098 -0.00063
Li9 0.00127 0.00042 -0.00005
Li10 -0.00044 -0.00017 0.00060
Li11 -0.00095 0.00070 0.00101
Li12 -0.00009 -0.00061 0.00102
Li13 0.00018 0.00038 -0.00031
Li14 -0.00004 -0.00154 0.00047
Li15 -0.00038 -0.00023 0.00036
Li16 0.00003 0.00058 0.00036
Li17 -0.00100 -0.00011 -0.00005
Li18 -0.00068 0.00058 -0.00022
Al1 0.00151 0.00146 -0.00202
P1 -0.00201 -0.00335 -0.00104
P2 0.00176 -0.00315 -0.00632
P3 0.00571 0.00340 -0.00308
P4 -0.00185 0.00310 -0.00388
P5 0.00108 0.00086 -0.00019
P6 -0.00127 0.00074 -0.00085
P7 -0.00109 0.00092 -0.00043
P8 0.00162 -0.00137 0.00021
P9 0.00271 -0.00400 -0.00443
P10 0.00124 -0.00005 0.00056
P11 -0.00027 -0.00045 0.00057
P12 0.00124 -0.00201 0.00074
Sc1 -0.00234 0.00434 0.00461
Cr1 0.00022 -0.00193 -0.00144
Fe1 -0.00033 0.00093 0.00017
Ga1 0.00141 0.00237 -0.00333
Ga2 -0.00045 0.00148 0.00296

Li6 moved by 0.00893 -0.01206 -0.00004
Li1 0.00019 0.00028 0.00024
Li2 0.00010 -0.00157 -0.00002
Li3 0.00052 -0.00199 -0.00175
Li4 -0.00099 -0.00492 -0.00040
Li5 0.00074 0.00228 -0.00503
Li6 -0.02365 0.02598 -0.00401
Li7 0.00400 0.00269 0.00292
Li8 0.00014 0.00081 -0.00013
Li9 -0.00039 0.00057 -0.00053
Li10 0.00017 0.00042 0.00051
Li11 -0.00124 0.00000 0.00031
Li12 -0.00092 -0.00123 0.00117
Li13 0.00033 -0.00130 0.00004
Li14 0.00009 -0.00274 0.00061
Li15 -0.00017 0.00061 0.00091
Li16 0.00080 -0.00604 -0.00007
Li17 0.00019 -0.00014 0.00059
Li18 0.00022 0.00064 0.00031
Al1 0.00028 -0.00041 0.00006
P1 -0.00016 -0.00164 -0.00037
P2 0.00230 -0.00724 -0.00274
P3 0.00196 -0.00049 0.00022
P4 0.00096 -0.00387 0.00408
P5 0.00045 -0.00060 -0.00102
P6 0.00011 0.00006 -0.00069
P7 0.00051 0.00161 -0.00019
P8 0.00038 -0.00061 0.00000
P9 0.00363 -0.00840 -0.00247
P10 -0.00071 0.00199 -0.00024
P11 -0.00178 -0.00142 0.00039
P12 0.00024 -0.00136 0.00054
Sc1 0.00770 0.00634 0.00741
Cr1 0.00019 -0.00307 0.00173
Fe1 0.00085 0.00042 -0.00066
Ga1 0.00328 0.00442 -0.00176
Ga2 -0.00030 -0.00011 0.00006

Li6 moved by -0.00893 0.01206 0.00004
Li1 -0.00019 0.00012 -0.00024
Li2 -0.00010 -0.00157 0.00002
Li3 0.00084 0.00062 -0.00040
Li4 0.00173 0.00438 0.00026
Li5 -0.00007 -0.00209 0.00410
Li6 0.02540 -0.02603 0.00238
Li7 -0.00397 -0.00040 -0.00287
Li8 -0.00014 -0.00098 0.00013
Li9 0.00095 0.00045 0.00020
Li10 -0.00083 -0.00025 0.00041
Li11 -0.00115 0.00126 0.00079
Li12 -0.00043 -0.00014 0.00098
Li13 -0.00033 0.00147 -0.00005
Li14 -0.00010 -0.00019 -0.00061
Li15 -0.00069 -0.00043 0.00012
Li16 0.00160 0.00745 -0.00102
Li17 -0.00098 -0.00027 -0.00044
Li18 -0.00077 0.00039 0.00001
Al1 -0.00029 0.00300 -0.00006
P1 -0.00061 -0.00217 -0.00039
P2 -0.00133 0.00735 0.00183
P3 -0.00080 0.00093 0.00076
P4 -0.00270 0.00398 -0.00274
P5 0.00132 0.00092 0.00006
P6 -0.00136 0.00045 -0.00026
P7 -0.00112 -0.00020 0.00000
P8 0.00282 -0.00075 0.00037
P9 -0.00759 0.00749 0.00236
P10 0.00131 -0.00058 0.00045
P11 0.00079 0.00152 0.00051
P12 0.00053 -0.00246 0.00021
Sc1 -0.00776 -0.00194 -0.00745
Cr1 -0.00016 -0.00067 -0.00175
Fe1 -0.00084 0.00113 0.00065
Ga1 -0.00330 -0.00359 0.00176
Ga2 0.00031 0.00180 -0.00007

Li6 moved by 0.00893 0.01206 -0.00004
Li1 0.00042 0.00116 -0.00003
Li2 0.00040 -0.00068 0.00012
Li3 -0.00047 0.00001 -0.00248
Li4 0.00024 0.00570 -0.00019
Li5 0.00041 -0.00241 -0.00524
Li6 -0.02640 -0.02758 -0.00291
Li7 0.00470 -0.00090 0.00281
Li8 0.00079 -0.00167 -0.00021
Li9 0.00015 0.00137 0.00005
Li10 -0.00011 -0.00037 0.00082
Li11 -0.00062 0.00079 0.00068
Li12 -0.00026 -0.00054 0.00144
Li13 0.00027 0.00034 -0.00007
Li14 0.00007 -0.00135 0.00022
Li15 -0.00004 -0.00052 0.00038
Li16 -0.00098 0.00605 -0.00073
Li17 -0.00086 0.00022 -0.00002
Li18 -0.00052 0.00093 -0.00018
Al1 0.00296 0.00389 -0.00065
P1 -0.00226 -0.00420 -0.00140
P2 0.00305 0.00660 0.00257
P3 0.00779 0.00632 -0.00193
P4 -0.00018 0.00371 -0.00102
P5 0.00103 0.00112 -0.00010
P6 -0.00284 0.00052 -0.00118
P7 -0.00046 0.00093 -0.00032
P8 0.00104 0.00030 -0.00080
P9 0.00041 0.00495 0.00066
P10 0.00131 0.00037 0.00056
P11 -0.00116 -0.00004 -0.00032
P12 0.00067 -0.00430 0.00089
Sc1 0.00939 -0.00073 0.00387
Cr1 -0.00039 -0.00221 -0.00075
Fe1 -0.00033 0.00089 0.00011
Ga1 0.00111 -0.00265 0.00190
Ga2 0.00164 0.00399 0.00342

Li6 moved by -0.00893 -0.01206 0.00004
Li1 -0.00042 -0.00076 0.00003
Li2 -0.00040 -0.00246 -0.00012
Li3 0.00180 -0.00137 0.00031
Li4 0.00059 -0.00626 0.00004
Li5 0.00026 0.00259 0.00434
Li6 0.02651 0.02734 0.00249
Li7 -0.00468 0.00309 -0.00279
Li8 -0.00080 0.00147 0.00020
Li9 0.00040 -0.00034 -0.00037
Li10 -0.00055 0.00054 0.00011
Li11 -0.00176 0.00047 0.00042
Li12 -0.00110 -0.00083 0.00071
Li13 -0.00026 -0.00016 0.00007
Li14 -0.00007 -0.00158 -0.00022
Li15 -0.00081 0.00071 0.00065
Li16 0.00332 -0.00468 -0.00038
Li17 0.00006 -0.00064 0.00017
Li18 -0.00003 0.00010 0.00049
Al1 -0.00298 -0.00129 0.00067
P1 0.00150 0.00038 0.00063
P2 -0.00215 -0.00669 -0.00376
P3 -0.00573 -0.00520 0.00258
P4 -0.00158 -0.00336 0.00197
P5 0.00077 -0.00082 -0.00089
P6 0.00159 -0.00001 0.00022
P7 -0.00013 0.00049 0.00009
P8 0.00216 -0.00165 0.00116
P9 -0.00357 -0.00636 -0.00104
P10 -0.00070 0.00102 -0.00039
P11 0.00016 0.00013 0.00121
P12 0.00011 0.00046 -0.00013
Sc1 -0.00945 0.00528 -0.00394
Cr1 0.00032 -0.00153 0.00095
Fe1 0.00034 0.00068 -0.00017
Ga1 -0.00111 0.00348 -0.00190
Ga2 -0.00163 -0.00224 -0.00340

Li7 moved by 0.00893 -0.01206 -0.00004
Li1 -0.00012 -0.00004 -0.00001
Li2 -0.00003 -0.00180 -0.00008
Li3 0.00185 -0.00157 -0.00082
Li4 -0.00057 -0.00029 -0.00033
Li5 0.00047 0.00123 0.00026
Li6 0.00505 0.00209 0.00186
Li7 -0.02662 0.03917 -0.00170
Li8 0.00064 0.00238 -0.00352
Li9 -0.00006 0.00032 -0.00075
Li10 -0.00002 0.00109 -0.00011
Li11 -0.00206 -0.00020 0.00023
Li12 -0.00125 -0.00160 0.00080
Li13 0.00001 -0.00071 0.00002
Li14 0.00022 -0.00214 -0.00006
Li15 0.00365 0.00161 0.00317
Li16 0.00225 -0.00033 0.00001
Li17 0.00048 -0.00028 0.00043
Li18 -0.00006 0.00070 0.00082
Al1 -0.00182 -0.00202 -0.00060
P1 0.00105 -0.00029 -0.00008
P2 0.00076 -0.00023 -0.00047
P3 0.00522 -0.00569 0.00772
P4 0.00030 -0.00392 0.00175
P5 0.01409 -0.00865 -0.00133
P6 0.00175 -0.00391 -0.00394
P7 0.00163 0.00190 0.00062
P8 0.00180 -0.00054 0.00057
P9 -0.00239 -0.00049 -0.00055
P10 -0.00138 0.00123 -0.00032
P11 -0.00077 0.00000 0.00020
P12 -0.00030 0.00029 -0.00031
Sc1 -0.00009 0.00232 0.00010
Cr1 -0.00092 -0.00354 -0.00354
Fe1 -0.00129 -0.00696 0.00080
Ga1 0.00005 0.00067 -0.00009
Ga2 -0.00150 -0.00977 -0.00072

Li7 moved by -0.00893 0.01206 0.00004
Li1 0.00012 0.00044 0.00001
Li2 0.00003 -0.00134 0.00008
Li3 -0.00050 0.00021 -0.00132
Li4 0.00137 -0.00013 0.00018
Li5 0.00019 -0.00106 -0.00118
Li6 -0.00422 -0.00196 -0.00295
Li7 0.02562 -0.03657 0.00246
Li8 -0.00064 -0.00257 0.00354
Li9 0.00061 0.00070 0.00044
Li10 -0.00064 -0.00092 0.00104
Li11 -0.00032 0.00146 0.00087
Li12 -0.00010 0.00024 0.00135
Li13 -0.00001 0.00090 -0.00002
Li14 -0.00022 -0.00079 0.00006
Li15 -0.00446 -0.00140 -0.00212
Li16 0.00012 0.00160 -0.00111
Li17 -0.00128 -0.00014 -0.00028
Li18 -0.00049 0.00032 -0.00050
Al1 0.00182 0.00464 0.00061
P1 -0.00184 -0.00353 -0.00068
P2 0.00024 0.00033 -0.00042
P3 -0.00402 0.00644 -0.00714
P4 -0.00196 0.00431 -0.00082
P5 -0.01143 0.00824 -0.00001
P6 -0.00298 0.00444 0.00302
P7 -0.00224 -0.00050 -0.00081
P8 0.00141 -0.00082 -0.00022
P9 -0.00081 -0.00087 0.00020
P10 0.00199 0.00015 0.00051
P11 -0.00023 0.00010 0.00070
P12 0.00108 -0.00412 0.00107
Sc1 0.00009 0.00215 -0.00011
Cr1 0.00095 -0.00014 0.00354
Fe1 0.00124 0.00828 -0.00080
Ga1 -0.00005 0.00015 0.00009
Ga2 0.00157 0.01174 0.00072

Li7 moved by -0.00666 0.00000 0.01344
Li1 -0.00002 0.00020 0.00004
Li2 -0.00003 -0.00157 -0.00004
Li3 0.00055 -0.00070 -0.00061
Li4 0.00056 -0.00013 -0.00027
Li5 0.00013 0.00039 0.00033
Li6 0.00149 -0.00016 -0.00192
Li7 0.01619 0.00109 -0.03384
Li8 -0.00660 -0.00008 0.01213
Li9 0.00034 0.00081 0.00009
Li10 -0.00053 -0.00020 0.00125
Li11 -0.00059 0.00079 0.00018
Li12 -0.00080 -0.00066 0.00154
Li13 0.00027 0.00010 -0.00032
Li14 -0.00037 -0.00146 0.00039
Li15 0.00059 0.00034 -0.00091
Li16 0.00179 0.00048 -0.00092
Li17 -0.00024 -0.00030 -0.00012
Li18 -0.00021 0.00020 0.00040
Al1 -0.00376 0.00130 0.00248
P1 0.00034 -0.00166 0.00007
P2 0.00010 0.00006 -0.00076
P3 0.00207 -0.00361 0.00881
P4 -0.00824 -0.00363 0.00249
P5 -0.00624 0.00372 0.00143
P6 0.00090 0.00436 0.00814
P7 -0.00147 0.00016 -0.00026
P8 0.00156 -0.00042 0.00015
P9 -0.00165 -0.00095 -0.00021
P10 -0.00082 0.00124 -0.00005
P11 -0.00090 0.00004 0.00013
P12 0.00113 -0.00216 0.00082
Sc1 0.00033 0.00224 -0.00004
Cr1 0.00319 -0.00185 0.00514
Fe1 0.00082 0.00079 -0.00129
Ga1 0.00018 0.00041 0.00026
Ga2 -0.00006 0.00082 -0.00470

Li8 moved by 0.00893 -0.01206 -0.00004
Li1 -0.00013 -0.00008 0.00003
Li2 -0.00013 -0.00183 -0.00013
Li3 0.00171 -0.00162 -0.00023
Li4 -0.00011 -0.00031 -0.00016
Li5 0.00423 0.00188 0.00247
Li6 0.00136 0.00156 -0.00123
Li7 0.00063 0.00360 -0.00412
Li8 -0.02494 0.04197 -0.00114
Li9 -0.00022 0.00041 -0.00053
Li10 0.00369 0.00159 0.00273
Li11 -0.00153 -0.00025 0.00005
Li12 -0.00123 -0.00136 0.00098
Li13 0.00014 -0.00061 -0.00001
Li14 0.00006 -0.00198 0.00012
Li15 -0.00040 0.00108 0.00098
Li16 0.00220 -0.00001 -0.00013
Li17 0.00034 -0.00028 -0.00004
Li18 0.00028 0.00018 0.00072
Al1 -0.00354 -0.01090 0.00061
P1 0.00117 -0.00029 0.00054
P2 0.00055 -0.00033 -0.00038
P3 0.01207 -0.00774 -0.00160
P4 0.00026 -0.00606 -0.00298
P5 0.00526 -0.00656 0.00649
P6 0.00309 -0.00180 0.00127
P7 0.00075 0.00138 0.00011
P8 0.00181 -0.00067 0.00017
P9 -0.00243 -0.00083 -0.00058
P10 -0.00129 0.00099 0.00013
P11 -0.00107 0.00000 0.00026
P12 -0.00008 0.00004 0.00076
Sc1 0.00008 0.00234 0.00015
Cr1 -0.00032 -0.01240 -0.00154
Fe1 -0.00040 0.00084 0.00019
Ga1 0.00017 0.00083 -0.00004
Ga2 -0.00203 -0.00279 -0.00391

Li8 moved by -0.00893 0.01206 0.00004
Li1 0.00013 0.00048 -0.00003
Li2 0.00013 -0.00132 0.00012
Li3 -0.00037 0.00026 -0.00192
Li4 0.00091 -0.00012 0.00002
Li5 -0.00360 -0.00173 -0.00341
Li6 -0.00050 -0.00139 0.00020
Li7 -0.00063 -0.00136 0.00410
Li8 0.02599 -0.04261 0.00037
Li9 0.00078 0.00061 0.00021
Li10 -0.00432 -0.00137 -0.00176
Li11 -0.00085 0.00152 0.00105
Li12 -0.00012 0.00000 0.00117
Li13 -0.00014 0.00080 0.00001
Li14 -0.00006 -0.00094 -0.00012
Li15 -0.00046 -0.00091 0.00005
Li16 0.00019 0.00128 -0.00097
Li17 -0.00113 -0.00015 0.00018
Li18 -0.00084 0.00084 -0.00040
Al1 0.00360 0.01380 -0.00059
P1 -0.00196 -0.00354 -0.00131
P2 0.00045 0.00043 -0.00052
P3 -0.01169 0.00900 0.00292
P4 -0.00208 0.00636 0.00388
P5 -0.00343 0.00663 -0.00708
P6 -0.00449 0.00222 -0.00218
P7 -0.00137 0.00003 -0.00031
P8 0.00140 -0.00069 0.00019
P9 -0.00078 -0.00053 0.00023
P10 0.00189 0.00041 0.00008
P11 0.00007 0.00010 0.00064
P12 0.00085 -0.00386 0.00002
Sc1 -0.00008 0.00213 -0.00015
Cr1 0.00028 0.00839 0.00153
Fe1 0.00040 0.00070 -0.00018
Ga1 -0.00017 -0.00001 0.00004
Ga2 0.00201 0.00454 0.00391

Li8 moved by -0.00666 0.00000 0.01344
Li1 0.00006 0.00020 -0.00002
Li2 -0.00001 -0.00157 0.00003
Li3 0.00054 -0.00044 -0.00173
Li4 -0.00005 -0.00045 -0.00013
Li5 0.00075 0.00025 -0.00199
Li6 -0.00016 -0.00013 0.00009
Li7 -0.00573 0.00112 0.01256
Li8 0.01770 -0.00013 -0.03321
Li9 0.00044 0.00048 -0.00051
Li10 0.00004 -0.00007 -0.00109
Li11 -0.00162 0.00055 0.00094
Li12 -0.00081 -0.00092 0.00042
Li13 -0.00014 0.00010 0.00049
Li14 0.00037 -0.00146 -0.00039
Li15 -0.00102 0.00032 0.00112
Li16 0.00077 0.00072 -0.00016
Li17 -0.00084 0.00002 0.00001
Li18 -0.00012 0.00053 -0.00019
Al1 0.00365 0.00125 -0.00297
P1 -0.00121 -0.00214 -0.00055
P2 0.00090 0.00000 -0.00008
P3 -0.00675 0.00446 0.00417
P4 0.00037 0.00311 0.00937
P5 0.00222 -0.00301 0.00867
P6 -0.00772 -0.00370 0.00312
P7 0.00084 0.00155 0.00010
P8 0.00174 -0.00088 0.00027
P9 -0.00148 -0.00048 -0.00009
P10 0.00146 -0.00013 0.00031
P11 -0.00010 0.00010 0.00081
P12 -0.00045 -0.00168 0.00024
Sc1 -0.00034 0.00224 0.00004
Cr1 -0.00249 -0.00184 -0.00505
Fe1 -0.00084 0.00075 0.00098
Ga1 -0.00020 0.00041 -0.00029
Ga2 0.00022 0.00087 0.00471

Li9 moved by -0.00666 0.00000 0.01344
Li1 0.00069 -0.00031 -0.00165
Li2 -0.00029 -0.00243 0.00097
Li3 0.00077 -0.00061 -0.00082
Li4 -0.00632 -0.00074 0.01288
Li5 0.00106 0.00047 -0.00120
Li6 0.00061 0.00026 -0.00004
Li7 0.00009 0.00167 0.00026
Li8 0.00013 0.00013 -0.00037
Li9 0.02039 0.00175 -0.03240
Li10 -0.00048 0.00021 0.00023
Li11 -0.00098 0.00086 -0.00065
Li12 -0.00138 -0.00043 0.00139
Li13 -0.00034 0.00065 0.00010
Li14 0.00024 -0.00126 -0.00035
Li15 -0.00066 0.00016 0.00059
Li16 0.00150 0.00078 -0.00061
Li17 -0.00057 -0.00056 0.00038
Li18 -0.00009 0.00012 -0.00012
Al1 -0.00038 0.00185 0.00232
P1 -0.00080 -0.00006 0.00413
P2 -0.00724 0.00462 0.00546
P3 -0.00095 -0.00163 -0.00021
P4 -0.00727 -0.00519 0.00655
P5 0.00046 -0.00064 -0.00077
P6 -0.00030 -0.00024 -0.00038
P7 -0.00116 -0.00465 0.00859
P8 0.00287 -0.00213 0.00055
P9 -0.00206 -0.00111 -0.00048
P10 0.00073 0.00001 0.00027
P11 -0.00002 0.00085 0.00070
P12 -0.00019 -0.00144 0.00006
Sc1 -0.00136 0.00258 0.00148
Cr1 0.00182 0.00256 -0.00367
Fe1 -0.00063 0.00100 0.00109
Ga1 0.00013 0.00125 -0.00247
Ga2 0.00198 0.00164 -0.00179

Li9 moved by 0.00666 0.00000 -0.01344
Li1 -0.00064 0.00071 0.00167
Li2 0.00029 -0.00071 -0.00097
Li3 0.00058 -0.00075 -0.00133
Li4 0.00715 0.00032 -0.01306
Li5 -0.00039 -0.00033 0.00028
Li6 0.00024 -0.00008 -0.00098
Li7 -0.00009 0.00057 -0.00025
Li8 -0.00012 -0.00031 0.00037
Li9 -0.01996 -0.00083 0.03202
Li10 -0.00018 -0.00004 0.00069
Li11 -0.00140 0.00044 0.00175
Li12 0.00003 -0.00094 0.00075
Li13 0.00035 -0.00046 -0.00010
Li14 -0.00024 -0.00166 0.00035
Li15 -0.00020 0.00002 0.00044
Li16 0.00088 0.00049 -0.00049
Li17 -0.00023 0.00014 -0.00024
Li18 -0.00046 0.00089 0.00044
Al1 0.00039 0.00075 -0.00232
P1 -0.00003 -0.00392 -0.00511
P2 0.00795 -0.00429 -0.00628
P3 0.00221 0.00214 0.00117
P4 0.00581 0.00572 -0.00565
P5 0.00130 0.00096 -0.00021
P6 -0.00095 0.00074 -0.00058
P7 0.00066 0.00585 -0.00850
P8 0.00035 0.00076 -0.00019
P9 -0.00115 -0.00026 0.00013
P10 -0.00012 0.00139 -0.00007
P11 -0.00098 -0.00076 0.00020
P12 0.00096 -0.00238 0.00070
Sc1 0.00133 0.00191 -0.00146
Cr1 -0.00186 -0.00628 0.00365
Fe1 0.00066 0.00055 -0.00108
Ga1 -0.00013 -0.00042 0.00246
Ga2 -0.00199 0.00007 0.00180

Li9 moved by 0.00893 -0.01206 -0.00004
Li1 0.00418 0.00205 0.00246
Li2 0.00076 0.00003 -0.00039
Li3 0.00070 -0.00106 -0.00146
Li4 0.00084 0.00203 -0.00508
Li5 -0.00160 -0.00537 -0.00082
Li6 -0.00057 -0.00010 -0.00174
Li7 0.00020 0.00132 -0.00014
Li8 -0.00013 0.00009 0.00007
Li9 -0.02813 0.03147 -0.00254
Li10 0.00048 0.00023 0.00060
Li11 -0.00128 -0.00588 0.00093
Li12 -0.00055 -0.00147 0.00128
Li13 0.00007 -0.00045 -0.00045
Li14 0.00013 -0.00218 0.00023
Li15 0.00006 0.00022 0.00095
Li16 0.00074 0.00021 -0.00036
Li17 0.00002 -0.00001 0.00053
Li18 0.00022 0.00073 0.00019
Al1 0.00067 -0.00005 -0.00056
P1 -0.00003 -0.00456 -0.00225
P2 0.01058 -0.00846 -0.00365
P3 0.00152 0.00117 0.00107
P4 0.00283 -0.00263 0.00127
P5 0.00006 -0.00051 -0.00093
P6 -0.00068 0.00043 -0.00086
P7 0.00247 -0.00689 0.00654
P8 0.00006 0.00114 -0.00080
P9 -0.00108 0.00084 0.00041
P10 0.00041 0.00142 0.00068
P11 -0.00225 -0.00074 -0.00012
P12 0.00060 -0.00253 0.00115
Sc1 0.00207 0.00064 -0.00069
Cr1 0.00635 -0.00034 0.00066
Fe1 -0.00024 0.00100 0.00045
Ga1 0.00135 -0.00193 0.00280
Ga2 -0.00080 0.00011 0.00058

Li9 moved by -0.00893 0.01206 0.00004
Li1 -0.00421 -0.00168 -0.00247
Li2 -0.00076 -0.00318 0.00039
Li3 0.00065 -0.00031 -0.00069
Li4 -0.00007 -0.00244 0.00492
Li5 0.00229 0.00568 -0.00009
Li6 0.00144 0.00028 0.00071
Li7 -0.00019 0.00092 0.00014
Li8 0.00013 -0.00027 -0.00006
Li9 0.02976 -0.03100 0.00145
Li10 -0.00114 -0.00006 0.00032
Li11 -0.00114 0.00699 0.00018
Li12 -0.00080 0.00010 0.00086
Li13 -0.00006 0.00064 0.00045
Li14 -0.00013 -0.00074 -0.00023
Li15 -0.00092 -0.00004 0.00008
Li16 0.00164 0.00105 -0.00074
Li17 -0.00081 -0.00041 -0.00039
Li18 -0.00078 0.00029 0.00013
Al1 -0.00066 0.00263 0.00057
P1 -0.00077 0.00073 0.00146
P2 -0.01054 0.00930 0.00307
P3 -0.00028 -0.00067 -0.00012
P4 -0.00472 0.00290 -0.00026
P5 0.00170 0.00083 -0.00003
P6 -0.00056 0.00007 -0.00010
P7 -0.00299 0.00813 -0.00640
P8 0.00315 -0.00249 0.00116
P9 -0.00213 -0.00221 -0.00076
P10 0.00020 -0.00001 -0.00048
P11 0.00125 0.00083 0.00102
P12 0.00017 -0.00129 -0.00038
Sc1 -0.00212 0.00388 0.00070
Cr1 -0.00630 -0.00334 -0.00062
Fe1 0.00025 0.00055 -0.00044
Ga1 -0.00136 0.00276 -0.00280
Ga2 0.00081 0.00160 -0.00058

Li9 moved by 0.00893 0.01206 -0.00004
Li1 0.00431 -0.00146 0.00236
Li2 0.00023 -0.00283 0.00046
Li3 0.00131 -0.00080 -0.00107
Li4 0.00032 -0.00206 -0.00362
Li5 0.00003 0.00607 -0.00005
Li6 0.00063 0.00068 -0.00100
Li7 -0.00032 0.00131 0.00017
Li8 0.00018 0.00051 0.00018
Li9 -0.02676 -0.02909 0.00168
Li10 -0.00036 0.00042 0.00013
Li11 -0.00271 0.00619 -0.00048
Li12 -0.00212 -0.00057 0.00091
Li13 0.00013 -0.00043 0.00016
Li14 -0.00020 -0.00174 0.00002
Li15 -0.00067 0.00050 0.00073
Li16 0.00166 0.00048 0.00001
Li17 0.00040 -0.00025 0.00001
Li18 0.00002 0.00044 0.00077
Al1 0.00144 0.00354 0.00169
P1 0.00142 0.00090 0.00127
P2 0.00238 0.00278 -0.00063
P3 -0.00048 -0.00086 -0.00004
P4 0.01028 0.01160 -0.00480
P5 0.00150 -0.00019 -0.00075
P6 -0.00021 -0.00159 -0.00073
P7 0.00296 0.00624 -0.00237
P8 0.00208 -0.00053 0.00025
P9 -0.00175 -0.00060 -0.00024
P10 -0.00098 0.00181 -0.00045
P11 -0.00064 0.00030 0.00026
P12 -0.00132 -0.00166 -0.00099
Sc1 0.00056 0.00255 -0.00029
Cr1 0.00368 -0.00594 0.00704
Fe1 0.00057 0.00037 -0.00114
Ga1 -0.00014 0.00076 0.00046
Ga2 0.00259 0.00311 0.00008

Li9 moved by -0.00893 -0.01206 0.00004
Li1 -0.00435 0.00190 -0.00241
Li2 -0.00023 -0.00031 -0.00045
Li3 0.00004 -0.00057 -0.00108
Li4 0.00047 0.00164 0.00350
Li5 0.00062 -0.00574 -0.00087
Li6 0.00022 -0.00050 -0.00003
Li7 0.00033 0.00092 -0.00016
Li8 -0.00018 -0.00069 -0.00018
Li9 0.02625 0.02976 -0.00135
Li10 -0.00031 -0.00024 0.00079
Li11 0.00038 -0.00507 0.00157
Li12 0.00078 -0.00079 0.00124
Li13 -0.00012 0.00062 -0.00015
Li14 0.00020 -0.00119 -0.00002
Li15 -0.00019 -0.00032 0.00030
Li16 0.00072 0.00078 -0.00111
Li17 -0.00119 -0.00017 0.00014
Li18 -0.00058 0.00058 -0.00045
Al1 -0.00145 -0.00097 -0.00166
P1 -0.00226 -0.00493 -0.00235
P2 -0.00125 -0.00276 -0.00032
P3 0.00171 0.00135 0.00099
P4 -0.01108 -0.01068 0.00549
P5 0.00028 0.00051 -0.00022
P6 -0.00103 0.00211 -0.00023
P7 -0.00357 -0.00482 0.00215
P8 0.00113 -0.00082 0.00011
P9 -0.00145 -0.00076 -0.00011
P10 0.00158 -0.00040 0.00064
P11 -0.00035 -0.00021 0.00064
P12 0.00210 -0.00216 0.00176
Sc1 -0.00056 0.00193 0.00029
Cr1 -0.00361 0.00218 -0.00702
Fe1 -0.00055 0.00119 0.00114
Ga1 0.00014 0.00005 -0.00045
Ga2 -0.00260 -0.00143 -0.00010

Li11 moved by -0.00666 0.00000 0.01344
Li1 0.00046 0.00008 -0.00047
Li2 -0.00021 -0.00148 0.00049
Li3 0.00077 -0.00091 -0.00123
Li4 -0.00050 -0.00042 0.00009
Li5 -0.00019 0.00011 -0.00043
Li6 0.00015 0.00013 -0.00100
Li7 0.00011 0.00108 -0.00061
Li8 -0.00029 0.00006 0.00045
Li9 0.00038 0.00012 -0.00141
Li10 0.00019 0.00018 0.00166
Li11 0.01310 0.00622 -0.03253
Li12 -0.00707 -0.00072 0.01482
Li13 -0.00061 -0.00071 0.00043
Li14 0.00042 -0.00190 -0.00127
Li15 0.00073 -0.00002 -0.00039
Li16 0.00111 0.00036 -0.00038
Li17 0.00004 -0.00013 0.00049
Li18 0.00027 0.00055 0.00022
Al1 -0.00167 0.00376 0.00363
P1 0.00085 -0.00795 0.00899
P2 0.00172 -0.00119 0.00050
P3 0.00055 -0.00068 0.00063
P4 -0.00004 0.00057 0.00102
P5 -0.00022 -0.00070 -0.00080
P6 -0.00784 -0.00499 0.00382
P7 -0.00085 0.00308 0.00643
P8 -0.00106 0.00128 0.00148
P9 -0.00092 0.00005 0.00022
P10 -0.00014 0.00152 0.00017
P11 -0.00157 -0.00004 -0.00014
P12 0.00019 -0.00272 0.00041
Sc1 0.00054 0.00259 -0.00259
Cr1 0.00170 -0.00160 -0.00129
Fe1 -0.00031 0.00053 0.00007
Ga1 -0.00176 0.00076 0.00224
Ga2 0.00200 0.00311 -0.00375

Li11 moved by 0.00666 0.00000 -0.01344
Li1 -0.00046 0.00030 0.00047
Li2 0.00021 -0.00168 -0.00049
Li3 0.00058 -0.00044 -0.00093
Li4 0.00129 -0.00003 -0.00023
Li5 0.00085 0.00009 -0.00049
Li6 0.00071 0.00006 -0.00004
Li7 -0.00011 0.00119 0.00061
Li8 0.00030 -0.00022 -0.00045
Li9 0.00017 0.00084 0.00109
Li10 -0.00085 0.00001 -0.00074
Li11 -0.01519 -0.00498 0.03374
Li12 0.00569 -0.00064 -0.01266
Li13 0.00062 0.00094 -0.00043
Li14 -0.00046 -0.00102 0.00125
Li15 -0.00159 0.00025 0.00142
Li16 0.00127 0.00092 -0.00072
Li17 -0.00083 -0.00032 -0.00036
Li18 -0.00083 0.00044 0.00010
Al1 0.00167 -0.00116 -0.00364
P1 -0.00180 0.00436 -0.01014
P2 -0.00071 0.00129 -0.00140
P3 0.00069 0.00118 0.00034
P4 -0.00167 -0.00024 -0.00002
P5 0.00193 0.00103 -0.00021
P6 0.00625 0.00527 -0.00469
P7 0.00022 -0.00151 -0.00643
P8 0.00444 -0.00280 -0.00116
P9 -0.00229 -0.00144 -0.00059
P10 0.00083 -0.00011 0.00005
P11 0.00057 0.00014 0.00103
P12 0.00059 -0.00112 0.00034
Sc1 -0.00054 0.00189 0.00259
Cr1 -0.00171 -0.00213 0.00130
Fe1 0.00032 0.00094 -0.00008
Ga1 0.00176 0.00008 -0.00225
Ga2 -0.00193 -0.00138 0.00379

Li11 moved by 0.00893 -0.01206 -0.00004
Li1 0.00049 -0.00112 0.00015
Li2 0.00032 -0.00278 0.00005
Li3 0.00091 -0.00023 -0.00070
Li4 0.00009 -0.00127 0.00035
Li5 0.00089 0.00000 -0.00003
Li6 0.00100 -0.00008 -0.00034
Li7 0.00001 0.00095 0.00027
Li8 0.00050 -0.00035 0.00004
Li9 0.00003 -0.00600 -0.00034
Li10 -0.00174 -0.00045 -0.00091
Li11 -0.02070 0.02699 -0.00417
Li12 -0.00097 0.00184 -0.00326
Li13 0.00073 0.00161 -0.00014
Li14 0.00382 0.00051 0.00239
Li15 -0.00265 -0.00538 0.00023
Li16 0.00169 0.00124 -0.00060
Li17 -0.00069 -0.00063 -0.00043
Li18 -0.00065 0.00003 0.00031
Al1 0.00156 0.00443 0.00184
P1 0.00248 -0.01068 0.00660
P2 -0.00167 0.00271 -0.00142
P3 -0.00019 -0.00078 -0.00027
P4 -0.00121 0.00016 0.00007
P5 0.00193 0.00070 0.00011
P6 0.00160 -0.00409 -0.00077
P7 0.00131 -0.00246 -0.00192
P8 0.00630 -0.00394 -0.00251
P9 -0.00359 -0.00128 -0.00080
P10 0.00033 -0.00020 0.00006
P11 0.00003 0.00227 0.00107
P12 -0.00086 -0.00178 -0.00079
Sc1 0.00041 0.00016 0.00375
Cr1 -0.00147 -0.00192 0.00073
Fe1 0.00053 0.00048 0.00010
Ga1 0.00329 -0.00238 -0.00094
Ga2 0.00613 0.00373 0.00223

Li11 moved by -0.00893 0.01206 0.00004
Li1 -0.00049 0.00152 -0.00016
Li2 -0.00032 -0.00036 -0.00005
Li3 0.00044 -0.00114 -0.00145
Li4 0.00070 0.00087 -0.00049
Li5 -0.00022 0.00016 -0.00089
Li6 -0.00013 0.00025 -0.00069
Li7 -0.00002 0.00128 -0.00027
Li8 -0.00050 0.00017 -0.00004
Li9 0.00057 0.00720 0.00000
Li10 0.00106 0.00062 0.00182
Li11 0.01770 -0.02557 0.00592
Li12 -0.00038 -0.00322 0.00541
Li13 -0.00072 -0.00142 0.00015
Li14 -0.00379 -0.00341 -0.00237
Li15 0.00176 0.00543 0.00079
Li16 0.00069 0.00002 -0.00050
Li17 -0.00011 0.00021 0.00058
Li18 0.00010 0.00099 0.00000
Al1 -0.00158 -0.00185 -0.00184
P1 -0.00332 0.00703 -0.00774
P2 0.00266 -0.00262 0.00053
P3 0.00144 0.00130 0.00123
P4 -0.00061 0.00014 0.00085
P5 -0.00012 -0.00035 -0.00108
P6 -0.00274 0.00468 -0.00022
P7 -0.00184 0.00386 0.00173
P8 -0.00248 0.00214 0.00263
P9 0.00037 -0.00008 0.00043
P10 0.00026 0.00159 0.00012
P11 -0.00101 -0.00216 -0.00019
P12 0.00163 -0.00204 0.00155
Sc1 -0.00039 0.00428 -0.00374
Cr1 0.00142 -0.00179 -0.00061
Fe1 -0.00051 0.00111 -0.00012
Ga1 -0.00330 0.00319 0.00096
Ga2 -0.00618 -0.00208 -0.00227

Li11 moved by 0.00893 0.01206 -0.00004
Li1 0.00007 0.00027 0.00006
Li2 0.00036 -0.00144 0.00016
Li3 0.00109 -0.00107 -0.00104
Li4 -0.00033 -0.00014 -0.00050
Li5 0.00020 0.00063 -0.00034
Li6 0.00039 0.00072 -0.00075
Li7 0.00019 0.00272 0.00062
Li8 0.00017 0.00118 -0.00028
Li9 -0.00110 0.00608 -0.00049
Li10 -0.00020 0.00155 -0.00042
Li11 -0.02513 -0.02937 0.00261
Li12 -0.00033 -0.00289 -0.00332
Li13 0.00012 -0.00067 -0.00001
Li14 0.00351 -0.00271 0.00242
Li15 -0.00077 0.00672 0.00108
Li16 0.00145 0.00021 -0.00022
Li17 0.00025 -0.00040 0.00029
Li18 0.00011 0.00031 0.00043
Al1 0.00336 -0.00281 -0.00163
P1 -0.00017 0.00490 -0.00314
P2 0.00087 -0.00022 -0.00049
P3 -0.00092 0.00042 0.00015
P4 -0.00044 -0.00062 0.00109
P5 -0.00037 -0.00153 -0.00111
P6 0.00962 0.01147 -0.00437
P7 0.00115 0.00443 0.00382
P8 0.00218 -0.00054 0.00075
P9 -0.00112 -0.00050 -0.00064
P10 -0.00001 0.00147 0.00006
P11 -0.00076 -0.00049 0.00085
P12 -0.00079 -0.00041 0.00035
Sc1 -0.00002 0.00283 -0.00010
Cr1 0.00245 0.00005 -0.00147
Fe1 -0.00010 0.00067 0.00018
Ga1 0.00043 0.00205 -0.00001
Ga2 0.00460 -0.00287 0.00542

Li11 moved by -0.00893 -0.01206 0.00004
Li1 -0.00007 0.00013 -0.00006
Li2 -0.00036 -0.00170 -0.00017
Li3 0.00026 -0.00030 -0.00111
Li4 0.00112 -0.00028 0.00035
Li5 0.00046 -0.00045 -0.00058
Li6 0.00047 -0.00054 -0.00028
Li7 -0.00019 -0.00049 -0.00063
Li8 -0.00017 -0.00135 0.00027
Li9 0.00160 -0.00491 0.00018
Li10 -0.00046 -0.00138 0.00134
Li11 0.02381 0.03102 -0.00222
Li12 -0.00102 0.00152 0.00546
Li13 -0.00012 0.00085 0.00000
Li14 -0.00347 -0.00026 -0.00237
Li15 -0.00008 -0.00669 -0.00005
Li16 0.00093 0.00105 -0.00087
Li17 -0.00104 -0.00001 -0.00015
Li18 -0.00067 0.00072 -0.00011
Al1 -0.00338 0.00539 0.00163
P1 -0.00063 -0.00880 0.00241
P2 0.00014 0.00030 -0.00040
P3 0.00216 0.00009 0.00082
P4 -0.00133 0.00092 -0.00012
P5 0.00215 0.00187 0.00015
P6 -0.01185 -0.01155 0.00373
P7 -0.00167 -0.00280 -0.00370
P8 0.00096 -0.00077 -0.00037
P9 -0.00209 -0.00086 0.00029
P10 0.00061 -0.00007 0.00014
P11 -0.00024 0.00058 0.00004
P12 0.00158 -0.00343 0.00042
Sc1 0.00002 0.00164 0.00009
Cr1 -0.00245 -0.00377 0.00148
Fe1 0.00011 0.00089 -0.00018
Ga1 -0.00044 -0.00123 0.00002
Ga2 -0.00464 0.00464 -0.00545

Li13 moved by 0.00893 -0.01206 -0.00004
Li1 0.00001 -0.00013 -0.00010
Li2 -0.00007 -0.00186 0.00005
Li3 0.00431 0.00100 0.00169
Li4 0.00115 -0.00042 0.00063
Li5 0.00145 -0.00101 0.00031
Li6 0.00148 -0.00076 0.00013
Li7 0.00001 0.00032 0.00019
Li8 0.00014 -0.00080 -0.00002
Li9 0.00109 0.00052 -0.00049
Li10 -0.00115 -0.00057 0.00039
Li11 -0.00126 0.00153 0.00082
Li12 0.00286 0.00075 0.00314
Li13 -0.02587 0.03786 0.00009
Li14 0.00070 0.00108 -0.00412
Li15 -0.00089 -0.00071 -0.00008
Li16 0.00211 0.00199 -0.00124
Li17 -0.00127 -0.00030 -0.00050
Li18 -0.00090 0.00047 0.00012
Al1 0.00020 0.00149 0.00009
P1 -0.00088 -0.00203 -0.00053
P2 -0.00040 0.00174 -0.00063
P3 -0.00004 0.00012 0.00000
P4 -0.00267 0.00102 -0.00102
P5 0.00219 0.00132 0.00036
P6 -0.00043 0.00045 -0.00067
P7 0.00476 -0.00523 0.00615
P8 0.00353 -0.00342 0.00128
P9 0.01238 -0.01004 -0.00262
P10 0.00061 -0.00491 -0.00293
P11 0.00136 0.00177 0.00101
P12 0.00014 -0.00228 0.00041
Sc1 -0.00113 -0.00043 -0.00301
Cr1 -0.00008 -0.00373 0.00082
Fe1 -0.00047 -0.00740 -0.00066
Ga1 -0.00314 -0.00851 0.00081
Ga2 0.00017 0.00108 0.00012

Li13 moved by -0.00893 0.01206 0.00004
Li1 -0.00001 0.00053 0.00010
Li2 0.00007 -0.00128 -0.00005
Li3 -0.00292 -0.00233 -0.00382
Li4 -0.00036 0.00000 -0.00077
Li5 -0.00078 0.00118 -0.00123
Li6 -0.00063 0.00093 -0.00115
Li7 -0.00001 0.00192 -0.00019
Li8 -0.00014 0.00062 0.00002
Li9 -0.00053 0.00051 0.00017
Li10 0.00049 0.00075 0.00053
Li11 -0.00113 -0.00027 0.00028
Li12 -0.00424 -0.00215 -0.00103
Li13 0.02472 -0.03728 0.00065
Li14 -0.00070 -0.00401 0.00414
Li15 0.00003 0.00088 0.00111
Li16 0.00027 -0.00072 0.00014
Li17 0.00048 -0.00012 0.00064
Li18 0.00034 0.00055 0.00020
Al1 -0.00020 0.00109 -0.00009
P1 0.00011 -0.00179 -0.00024
P2 0.00139 -0.00165 -0.00029
P3 0.00129 0.00039 0.00095
P4 0.00091 -0.00067 0.00198
P5 -0.00042 -0.00099 -0.00133
P6 -0.00082 0.00006 -0.00029
P7 -0.00541 0.00687 -0.00672
P8 -0.00019 0.00215 -0.00096
P9 -0.01461 0.00789 0.00191
P10 0.00005 0.00635 0.00316
P11 -0.00235 -0.00167 -0.00010
P12 0.00063 -0.00155 0.00036
Sc1 0.00115 0.00490 0.00301
Cr1 0.00006 -0.00004 -0.00080
Fe1 0.00054 0.00921 0.00067
Ga1 0.00310 0.00912 -0.00081
Ga2 -0.00017 0.00063 -0.00012

Li13 moved by -0.00666 0.00000 0.01344
Li1 0.00000 0.00020 0.00009
Li2 0.00007 -0.00157 -0.00004
Li3 0.00125 -0.00049 -0.00231
Li4 0.00045 -0.00009 -0.00033
Li5 0.00028 0.00021 -0.00102
Li6 0.00018 0.00005 -0.00023
Li7 0.00004 0.00112 -0.00043
Li8 -0.00012 -0.00009 0.00050
Li9 -0.00002 0.00083 -0.00004
Li10 -0.00038 -0.00004 -0.00010
Li11 -0.00162 0.00087 0.00108
Li12 -0.00006 -0.00088 -0.00013
Li13 0.01830 0.00012 -0.03219
Li14 -0.00565 -0.00146 0.01268
Li15 -0.00067 0.00013 0.00080
Li16 0.00076 0.00039 -0.00001
Li17 -0.00034 -0.00033 -0.00020
Li18 -0.00058 0.00020 0.00029
Al1 -0.00028 0.00129 -0.00030
P1 0.00005 -0.00196 -0.00026
P2 0.00006 0.00002 -0.00066
P3 0.00069 0.00056 0.00063
P4 -0.00008 -0.00023 0.00122
P5 0.00169 0.00056 0.00026
P6 -0.00057 -0.00005 -0.00032
P7 0.00241 -0.00233 0.00623
P8 -0.00730 -0.00472 0.00315
P9 -0.01025 0.00311 0.00273
P10 0.00311 0.00396 0.00668
P11 -0.00094 0.00008 0.00025
P12 0.00082 -0.00187 0.00051
Sc1 0.00088 0.00224 0.00451
Cr1 -0.00615 -0.00187 0.00078
Fe1 0.00077 0.00074 -0.00134
Ga1 0.00349 0.00044 -0.00248
Ga2 -0.00029 0.00085 -0.00002

Li14 moved by 0.00893 -0.01206 -0.00004
Li1 -0.00002 -0.00011 -0.00008
Li2 -0.00013 -0.00184 -0.00003
Li3 0.00069 0.00051 -0.00055
Li4 0.00055 -0.00016 0.00045
Li5 0.00131 -0.00047 -0.00026
Li6 0.00128 -0.00062 -0.00014
Li7 0.00022 0.00045 -0.00014
Li8 0.00006 -0.00061 0.00028
Li9 0.00091 0.00017 0.00013
Li10 -0.00096 -0.00071 0.00021
Li11 0.00195 0.00209 0.00278
Li12 -0.00025 0.00027 0.00046
Li13 0.00070 0.00264 -0.00346
Li14 -0.02474 0.04376 0.00063
Li15 -0.00113 -0.00060 0.00027
Li16 0.00534 0.00236 0.00142
Li17 -0.00092 -0.00046 -0.00051
Li18 -0.00098 0.00041 0.00015
Al1 0.00006 0.00152 -0.00015
P1 -0.00054 -0.00205 -0.00063
P2 -0.00004 0.00171 -0.00106
P3 -0.00001 0.00011 0.00012
P4 -0.00137 0.00000 -0.00035
P5 0.00223 0.00123 0.00070
P6 -0.00051 0.00006 -0.00032
P7 0.01346 -0.00853 -0.00382
P8 0.00517 -0.00384 0.00042
P9 0.00193 -0.00471 0.00271
P10 0.00245 -0.00395 0.00073
P11 0.00117 0.00144 0.00062
P12 0.00070 -0.00225 0.00038
Sc1 -0.00203 -0.01434 -0.00088
Cr1 -0.00448 -0.01304 0.00131
Fe1 0.00005 0.00092 -0.00107
Ga1 -0.00202 -0.00261 -0.00051
Ga2 -0.00010 0.00125 0.00017

Li14 moved by -0.00893 0.01206 0.00004
Li1 0.00002 0.00051 0.00008
Li2 0.00013 -0.00129 0.00003
Li3 0.00066 -0.00187 -0.00161
Li4 0.00025 -0.00025 -0.00060
Li5 -0.00065 0.00064 -0.00066
Li6 -0.00042 0.00079 -0.00089
Li7 -0.00022 0.00179 0.00014
Li8 -0.00006 0.00043 -0.00028
Li9 -0.00036 0.00086 -0.00045
Li10 0.00030 0.00088 0.00071
Li11 -0.00436 -0.00086 -0.00169
Li12 -0.00110 -0.00164 0.00170
Li13 -0.00070 -0.00244 0.00343
Li14 0.02581 -0.04707 -0.00133
Li15 0.00028 0.00077 0.00076
Li16 -0.00293 -0.00105 -0.00247
Li17 0.00013 0.00004 0.00066
Li18 0.00043 0.00061 0.00017
Al1 -0.00006 0.00107 0.00015
P1 -0.00024 -0.00179 -0.00013
P2 0.00104 -0.00161 0.00016
P3 0.00126 0.00039 0.00084
P4 -0.00040 0.00032 0.00132
P5 -0.00046 -0.00091 -0.00167
P6 -0.00074 0.00045 -0.00064
P7 -0.01505 0.01072 0.00401
P8 -0.00196 0.00244 -0.00011
P9 -0.00507 0.00314 -0.00278
P10 -0.00194 0.00525 -0.00049
P11 -0.00215 -0.00134 0.00027
P12 0.00008 -0.00158 0.00038
Sc1 0.00192 0.01846 0.00089
Cr1 0.00452 0.00963 -0.00130
Fe1 -0.00006 0.00064 0.00107
Ga1 0.00201 0.00340 0.00050
Ga2 0.00010 0.00047 -0.00017

Li14 moved by -0.00666 0.00000 0.01344
Li1 0.00002 0.00020 -0.00006
Li2 0.00001 -0.00157 0.00004
Li3 0.00059 -0.00041 -0.00048
Li4 0.00071 -0.00044 0.00023
Li5 0.00026 0.00000 -0.00004
Li6 0.00100 -0.00012 -0.00072
Li7 -0.00026 0.00112 0.00045
Li8 0.00013 -0.00009 -0.00051
Li9 0.00049 0.00049 -0.00051
Li10 -0.00040 0.00017 0.00089
Li11 -0.00030 0.00073 -0.00048
Li12 -0.00076 -0.00095 0.00167
Li13 -0.00668 0.00010 0.01216
Li14 0.02019 -0.00153 -0.02954
Li15 0.00014 0.00030 0.00031
Li16 0.00204 0.00054 -0.00160
Li17 -0.00008 0.00002 0.00038
Li18 -0.00006 0.00053 -0.00020
Al1 0.00028 0.00129 0.00025
P1 -0.00084 -0.00190 -0.00049
P2 0.00083 -0.00011 -0.00008
P3 0.00043 -0.00003 0.00031
P4 -0.00176 0.00085 -0.00028
P5 0.00000 -0.00054 -0.00126
P6 -0.00083 0.00053 -0.00065
P7 -0.00979 0.00476 0.00493
P8 0.00194 0.00065 0.00629
P9 -0.00121 -0.00220 0.00617
P10 -0.00885 -0.00311 0.00506
P11 -0.00016 0.00020 0.00080
P12 -0.00007 -0.00193 0.00028
Sc1 0.00063 0.00229 -0.00545
Cr1 0.00562 -0.00189 -0.00126
Fe1 -0.00035 0.00078 0.00106
Ga1 -0.00324 0.00040 0.00229
Ga2 0.00034 0.00086 0.00007

Al1 moved by 0.00893 -0.01206 -0.00004
Li1 -0.00196 -0.00303 -0.00048
Li2 -0.00165 -0.01438 -0.00093
Li3 0.00749 0.00179 0.00126
Li4 -0.00047 -0.00115 0.00043
Li5 0.00013 -0.00034 0.00022
Li6 0.00145 -0.00107 -0.00087
Li7 -0.00183 -0.00221 -0.00342
Li8 -0.00359 -0.01261 0.00066
Li9 0.00071 -0.00100 -0.00070
Li10 0.00119 -0.00281 0.00288
Li11 0.00194 0.00492 -0.00123
Li12 0.00430 0.00319 0.00674
Li13 0.00020 0.00030 -0.00009
Li14 0.00006 -0.00123 0.00021
Li15 0.00180 -0.00304 0.00046
Li16 0.00300 0.00358 0.00144
Li17 0.00168 -0.00214 0.00049
Li18 0.00140 -0.00159 0.00123
Al1 -0.08391 0.11262 0.00668
P1 0.00240 -0.02482 -0.01063
P2 0.00054 0.00158 -0.00079
P3 0.01019 -0.01110 0.00291
P4 -0.00008 0.00160 0.00116
P5 0.00141 0.00268 0.00060
P6 0.04802 -0.04281 -0.01027
P7 -0.00021 0.00042 0.00079
P8 -0.00058 0.00049 -0.00126
P9 -0.00228 -0.00075 -0.00010
P10 -0.00233 0.00178 -0.00103
P11 -0.00106 0.00322 -0.00043
P12 0.01699 -0.03281 0.02640
Sc1 0.00021 0.00095 0.00080
Cr1 0.00119 -0.00338 -0.00111
Fe1 -0.00033 0.00070 0.00031
Ga1 0.00074 -0.00127 -0.00039
Ga2 -0.00678 0.02368 -0.02195

Al1 moved by -0.00893 0.01206 0.00004
Li1 0.00195 0.00344 0.00048
Li2 0.00172 0.01161 0.00091
Li3 -0.00622 -0.00320 -0.00348
Li4 0.00127 0.00074 -0.00058
Li5 0.00053 0.00051 -0.00115
Li6 -0.00061 0.00124 -0.00016
Li7 0.00185 0.00443 0.00341
Li8 0.00355 0.01210 -0.00067
Li9 -0.00015 0.00202 0.00039
Li10 -0.00184 0.00297 -0.00195
Li11 -0.00429 -0.00367 0.00234
Li12 -0.00558 -0.00452 -0.00456
Li13 -0.00020 -0.00011 0.00008
Li14 -0.00006 -0.00169 -0.00021
Li15 -0.00266 0.00324 0.00057
Li16 -0.00065 -0.00231 -0.00254
Li17 -0.00248 0.00173 -0.00036
Li18 -0.00195 0.00260 -0.00090
Al1 0.07991 -0.10861 -0.00360
P1 -0.00310 0.02087 0.00995
P2 0.00045 -0.00149 -0.00011
P3 -0.00848 0.01191 -0.00204
P4 -0.00168 -0.00126 -0.00018
P5 0.00035 -0.00233 -0.00158
P6 -0.04546 0.04073 0.00782
P7 -0.00044 0.00097 -0.00100
P8 0.00379 -0.00185 0.00161
P9 -0.00093 -0.00061 -0.00025
P10 0.00295 -0.00039 0.00123
P11 0.00008 -0.00313 0.00132
P12 -0.01655 0.02989 -0.02722
Sc1 -0.00022 0.00352 -0.00080
Cr1 -0.00117 -0.00034 0.00108
Fe1 0.00033 0.00085 -0.00030
Ga1 -0.00074 0.00209 0.00039
Ga2 0.00671 -0.02196 0.02203

Al1 moved by -0.00666 0.00000 0.01344
Li1 -0.00396 0.00020 0.00208
Li2 -0.00006 -0.00163 -0.00460
Li3 0.00261 0.00127 -0.00485
Li4 0.00265 0.00095 -0.00156
Li5 0.00057 -0.00107 -0.00321
Li6 -0.00124 -0.00103 0.00144
Li7 0.00049 0.00112 0.00459
Li8 0.00357 -0.00003 -0.00301
Li9 0.00032 0.00151 0.00239
Li10 -0.00009 0.00124 -0.00226
Li11 -0.00286 -0.00180 0.00419
Li12 0.00118 -0.00262 -0.00274
Li13 0.00001 0.00011 -0.00017
Li14 -0.00024 -0.00146 -0.00001
Li15 -0.00209 0.00124 0.00245
Li16 -0.00050 0.00308 0.00308
Li17 0.00184 -0.00138 -0.00141
Li18 -0.00022 -0.00053 0.00269
Al1 0.06819 0.00130 -0.14000
P1 0.00868 0.01997 0.03168
P2 0.00319 0.00064 0.00043
P3 -0.02984 -0.02150 0.01185
P4 -0.00309 0.00001 -0.00132
P5 -0.00134 0.00033 -0.00233
P6 -0.02964 0.02087 0.01057
P7 -0.00100 0.00077 -0.00057
P8 0.00226 -0.00028 0.00104
P9 -0.00095 -0.00110 0.00069
P10 -0.00030 0.00062 -0.00034
P11 0.00218 -0.00054 0.00132
P12 0.00883 -0.02269 0.03114
Sc1 -0.00149 0.00224 0.00033
Cr1 0.00084 -0.00186 0.00131
Fe1 0.00023 0.00073 -0.00012
Ga1 -0.00094 0.00042 -0.00179
Ga2 -0.02779 0.00087 0.05699

P1 moved by -0.00666 0.00000 0.01344
Li1 -0.00648 0.00540 0.00424
Li2 0.00070 -0.00699 0.00881
Li3 0.00087 -0.00018 -0.00081
Li4 -0.00207 -0.00134 0.00185
Li5 0.00038 0.00013 -0.00013
Li6 0.00028 0.00010 -0.00072
Li7 -0.00058 0.00118 -0.00020
Li8 0.00056 0.00017 0.00053
Li9 -0.00054 0.00220 0.00434
Li10 -0.00101 0.00022 0.00006
Li11 0.00109 -0.00430 0.01071
Li12 -0.00802 0.00361 0.00493
Li13 0.00019 0.00015 0.00000
Li14 -0.00023 -0.00144 0.00000
Li15 0.00003 0.00003 0.00080
Li16 0.00117 0.00004 -0.00042
Li17 -0.00041 -0.00086 0.00001
Li18 -0.00018 0.00115 0.00017
Al1 0.00493 0.01752 0.02903
P1 0.04832 -0.00339 -0.11026
P2 -0.00049 0.00070 0.00355
P3 0.00065 0.00004 0.00009
P4 -0.00092 -0.00018 -0.00025
P5 0.00083 0.00030 0.00001
P6 -0.00750 0.00083 0.01324
P7 -0.00195 0.00047 0.00348
P8 0.00193 -0.00068 -0.00025
P9 -0.00179 -0.00079 0.00007
P10 -0.00020 0.00073 0.00087
P11 -0.00035 -0.00006 -0.00005
P12 -0.00525 -0.00161 0.01353
Sc1 -0.00003 0.00250 0.00033
Cr1 -0.00042 -0.00197 0.00066
Fe1 0.00030 0.00048 0.00029
Ga1 -0.00036 0.00018 -0.00035
Ga2 -0.02350 -0.01437 0.01184

P1 moved by 0.00666 0.00000 -0.01344
Li1 0.00618 -0.00474 -0.00418
Li2 -0.00085 0.00413 -0.00911
Li3 0.00046 -0.00116 -0.00135
Li4 0.00304 0.00103 -0.00205
Li5 0.00027 0.00005 -0.00081
Li6 0.00056 0.00008 -0.00030
Li7 0.00058 0.00107 0.00021
Li8 -0.00055 -0.00034 -0.00052
Li9 0.00114 -0.00104 -0.00445
Li10 0.00034 -0.00003 0.00086
Li11 -0.00327 0.00531 -0.00927
Li12 0.00701 -0.00521 -0.00283
Li13 -0.00019 0.00008 0.00000
Li14 0.00023 -0.00147 0.00000
Li15 -0.00090 0.00016 0.00023
Li16 0.00119 0.00125 -0.00068
Li17 -0.00038 0.00041 0.00012
Li18 -0.00037 -0.00016 0.00015
Al1 -0.00564 -0.01611 -0.03035
P1 -0.04721 0.00157 0.11032
P2 0.00148 -0.00054 -0.00446
P3 0.00068 0.00054 0.00091
P4 -0.00085 0.00049 0.00121
P5 0.00088 0.00003 -0.00101
P6 0.00627 -0.00056 -0.01415
P7 0.00131 0.00094 -0.00368
P8 0.00124 -0.00066 0.00061
P9 -0.00141 -0.00058 -0.00043
P10 0.00088 0.00067 -0.00064
P11 -0.00064 0.00012 0.00097
P12 0.00584 -0.00220 -0.01283
Sc1 0.00005 0.00198 -0.00033
Cr1 0.00042 -0.00179 -0.00065
Fe1 -0.00030 0.00099 -0.00029
Ga1 0.00037 0.00065 0.00036
Ga2 0.02212 0.01500 -0.01158

P1 moved by 0.00893 -0.01206 -0.00004
Li1 0.01092 -0.00809 -0.00221
Li2 0.00585 -0.00869 0.00828
Li3 -0.00017 -0.00166 -0.00070
Li4 0.00081 -0.00119 -0.00010
Li5 0.00059 0.00067 -0.00015
Li6 0.00095 0.00060 -0.00046
Li7 0.00079 0.00225 0.00065
Li8 0.00077 0.00095 0.00004
Li9 0.00121 -0.00176 -0.00167
Li10 -0.00153 0.00147 0.00040
Li11 0.00179 -0.00825 0.00860
Li12 0.01090 -0.01308 -0.00241
Li13 -0.00055 -0.00004 0.00006
Li14 -0.00008 -0.00152 -0.00035
Li15 -0.00160 0.00139 -0.00055
Li16 0.00108 -0.00008 -0.00145
Li17 -0.00136 0.00036 -0.00045
Li18 -0.00127 0.00079 -0.00029
Al1 0.00384 -0.02064 -0.01154
P1 -0.04984 0.07972 0.00957
P2 0.00133 -0.00426 -0.00175
P3 -0.00426 0.00078 -0.00178
P4 -0.00203 -0.00039 0.00010
P5 0.00103 -0.00083 -0.00074
P6 -0.00078 -0.00621 -0.00567
P7 0.00073 0.00169 -0.00078
P8 0.00670 -0.00539 0.00106
P9 -0.00159 -0.00130 -0.00065
P10 0.00139 0.00047 0.00030
P11 0.00233 -0.00613 0.00212
P12 0.00539 0.00164 -0.00056
Sc1 0.00137 0.00405 -0.00178
Cr1 -0.00031 -0.00163 0.00047
Fe1 0.00005 0.00067 -0.00031
Ga1 -0.00167 0.00341 0.00247
Ga2 0.00723 -0.00979 0.00224

P1 moved by -0.00893 0.01206 0.00004
Li1 -0.01183 0.00916 0.00260
Li2 -0.00590 0.00580 -0.00878
Li3 0.00150 0.00030 -0.00146
Li4 -0.00007 0.00065 -0.00002
Li5 0.00006 -0.00048 -0.00079
Li6 -0.00011 -0.00041 -0.00056
Li7 -0.00079 0.00001 -0.00065
Li8 -0.00077 -0.00112 -0.00004
Li9 -0.00062 0.00274 0.00140
Li10 0.00088 -0.00127 0.00053
Li11 -0.00412 0.00939 -0.00707
Li12 -0.01127 0.01116 0.00423
Li13 0.00055 0.00027 -0.00006
Li14 0.00008 -0.00139 0.00035
Li15 0.00076 -0.00120 0.00158
Li16 0.00128 0.00136 0.00034
Li17 0.00056 -0.00080 0.00059
Li18 0.00072 0.00022 0.00060
Al1 -0.00404 0.02330 0.01137
P1 0.04883 -0.08399 -0.01011
P2 -0.00031 0.00436 0.00086
P3 0.00553 -0.00023 0.00274
P4 0.00034 0.00073 0.00091
P5 0.00068 0.00116 -0.00026
P6 -0.00046 0.00671 0.00464
P7 -0.00142 -0.00029 0.00054
P8 -0.00346 0.00399 -0.00071
P9 -0.00161 -0.00007 0.00030
P10 -0.00067 0.00093 -0.00007
P11 -0.00336 0.00627 -0.00123
P12 -0.00459 -0.00549 0.00141
Sc1 -0.00137 0.00043 0.00177
Cr1 0.00030 -0.00209 -0.00047
Fe1 -0.00005 0.00079 0.00031
Ga1 0.00166 -0.00258 -0.00246
Ga2 -0.00689 0.01169 -0.00234

P1 moved by 0.00893 0.01206 -0.00004
Li1 0.00389 0.00202 0.00047
Li2 0.00241 0.00398 -0.00242
Li3 -0.00102 -0.00013 -0.00256
Li4 0.00475 0.00372 -0.00178
Li5 -0.00031 -0.00216 -0.00325
Li6 -0.00177 -0.00197 0.00074
Li7 -0.00002 -0.00159 0.00070
Li8 0.00032 -0.00264 -0.00059
Li9 0.00161 0.00392 0.00211
Li10 0.00083 -0.00155 0.00168
Li11 -0.00097 0.00755 -0.00404
Li12 0.00088 0.00405 0.00172
Li13 -0.00020 0.00043 0.00015
Li14 0.00022 -0.00106 -0.00018
Li15 0.00088 -0.00154 0.00051
Li16 -0.00114 0.00130 -0.00113
Li17 -0.00161 0.00131 0.00031
Li18 -0.00079 0.00166 -0.00090
Al1 0.01546 0.03311 0.03176
P1 -0.08684 -0.11119 -0.01403
P2 -0.00061 0.00636 -0.00120
P3 0.01256 0.01245 0.00594
P4 0.00240 0.00350 0.00256
P5 0.00194 0.00228 0.00031
P6 -0.00102 0.00652 -0.00493
P7 0.00535 0.00248 0.00085
P8 0.00002 -0.00015 -0.00075
P9 -0.00008 0.00087 0.00060
P10 0.00249 -0.00078 0.00029
P11 -0.00294 0.00142 -0.00041
P12 0.00556 -0.00558 -0.00102
Sc1 0.00105 0.00097 -0.00083
Cr1 -0.00324 -0.00246 -0.00038
Fe1 -0.00017 0.00079 -0.00047
Ga1 0.00073 -0.00192 0.00146
Ga2 0.03939 0.03402 -0.01128

P1 moved by -0.00893 -0.01206 0.00004
Li1 -0.00381 -0.00165 -0.00048
Li2 -0.00246 -0.00706 0.00232
Li3 0.00235 -0.00125 0.00042
Li4 -0.00328 -0.00363 0.00140
Li5 0.00097 0.00233 0.00233
Li6 0.00262 0.00214 -0.00178
Li7 0.00001 0.00381 -0.00072
Li8 -0.00034 0.00244 0.00060
Li9 -0.00099 -0.00271 -0.00210
Li10 -0.00150 0.00171 -0.00075
Li11 -0.00134 -0.00621 0.00513
Li12 -0.00228 -0.00535 0.00047
Li13 0.00021 -0.00024 -0.00014
Li14 -0.00022 -0.00187 0.00018
Li15 -0.00172 0.00170 0.00051
Li16 0.00351 -0.00005 0.00001
Li17 0.00080 -0.00172 -0.00016
Li18 0.00022 -0.00062 0.00120
Al1 -0.01576 -0.03134 -0.03340
P1 0.08923 0.10968 0.01349
P2 0.00157 -0.00623 0.00027
P3 -0.01152 -0.01216 -0.00511
P4 -0.00415 -0.00316 -0.00159
P5 -0.00015 -0.00193 -0.00127
P6 -0.00027 -0.00598 0.00408
P7 -0.00596 -0.00107 -0.00106
P8 0.00315 -0.00118 0.00110
P9 -0.00312 -0.00222 -0.00096
P10 -0.00185 0.00217 -0.00008
P11 0.00193 -0.00135 0.00131
P12 -0.00475 0.00177 0.00187
Sc1 -0.00101 0.00349 0.00084
Cr1 0.00322 -0.00125 0.00040
Fe1 0.00018 0.00075 0.00047
Ga1 -0.00070 0.00273 -0.00144
Ga2 -0.04279 -0.03449 0.01263

P2 moved by -0.00666 0.00000 0.01344
Li1 0.00034 0.00490 0.00718
Li2 -0.00458 -0.00311 0.00388
Li3 0.00060 -0.00092 -0.00112
Li4 0.00204 -0.00358 0.00426
Li5 -0.00802 -0.00469 0.00363
Li6 -0.00047 0.00301 0.00553
Li7 -0.00020 0.00115 -0.00022
Li8 0.00011 -0.00006 0.00022
Li9 -0.00680 0.00455 0.00588
Li10 -0.00020 0.00019 0.00075
Li11 -0.00128 0.00046 0.00086
Li12 -0.00010 -0.00091 0.00096
Li13 -0.00006 -0.00024 -0.00003
Li14 -0.00074 -0.00163 -0.00017
Li15 -0.00032 0.00065 0.00056
Li16 0.00186 0.00055 -0.00027
Li17 -0.00016 -0.00079 0.00003
Li18 -0.00014 0.00074 0.00024
Al1 -0.00072 0.00117 -0.00081
P1 -0.00182 -0.00109 0.00341
P2 0.06576 -0.01420 -0.09776
P3 0.00092 0.00047 0.00005
P4 -0.00345 0.00013 0.00332
P5 0.00094 0.00027 0.00028
P6 -0.00094 0.00044 0.00003
P7 0.00170 0.00003 -0.00009
P8 0.00287 -0.00007 -0.00401
P9 -0.00470 -0.00215 0.01213
P10 0.00011 0.00087 0.00024
P11 -0.00435 -0.00277 0.01167
P12 0.00086 -0.00194 0.00004
Sc1 -0.03865 0.02833 0.01917
Cr1 -0.00069 -0.00258 0.00092
Fe1 -0.00038 0.00045 -0.00026
Ga1 0.00054 -0.00811 0.01931
Ga2 0.00013 0.00044 0.00016

P2 moved by 0.00666 0.00000 -0.01344
Li1 -0.00050 -0.00477 -0.00743
Li2 0.00434 -0.00025 -0.00382
Li3 0.00074 -0.00044 -0.00104
Li4 -0.00110 0.00295 -0.00425
Li5 0.00904 0.00516 -0.00457
Li6 0.00145 -0.00264 -0.00630
Li7 0.00020 0.00109 0.00022
Li8 -0.00010 -0.00012 -0.00021
Li9 0.00767 -0.00381 -0.00623
Li10 -0.00046 -0.00001 0.00017
Li11 -0.00110 0.00081 0.00025
Li12 -0.00125 -0.00046 0.00117
Li13 0.00007 0.00044 0.00003
Li14 0.00073 -0.00129 0.00018
Li15 -0.00054 -0.00048 0.00047
Li16 0.00051 0.00072 -0.00083
Li17 -0.00063 0.00037 0.00011
Li18 -0.00041 0.00028 0.00007
Al1 0.00072 0.00142 0.00081
P1 0.00102 -0.00278 -0.00418
P2 -0.06338 0.01268 0.09765
P3 0.00032 0.00001 0.00088
P4 0.00169 0.00017 -0.00236
P5 0.00081 0.00008 -0.00127
P6 -0.00032 0.00006 -0.00099
P7 -0.00231 0.00135 -0.00012
P8 0.00043 -0.00135 0.00432
P9 0.00152 0.00091 -0.01252
P10 0.00054 0.00055 -0.00004
P11 0.00327 0.00286 -0.01086
P12 -0.00006 -0.00185 0.00075
Sc1 0.03724 -0.02272 -0.01894
Cr1 0.00067 -0.00114 -0.00089
Fe1 0.00039 0.00108 0.00026
Ga1 -0.00108 0.00985 -0.02033
Ga2 -0.00013 0.00127 -0.00016

P2 moved by 0.00893 -0.01206 -0.00004
Li1 0.00177 -0.00431 -0.00084
Li2 0.00473 -0.00468 0.00036
Li3 0.00125 0.00094 -0.00009
Li4 0.00079 -0.00281 0.00325
Li5 0.00044 -0.00373 0.00107
Li6 0.00310 -0.00661 -0.00286
Li7 0.00015 0.00076 -0.00020
Li8 -0.00004 -0.00053 0.00029
Li9 0.01110 -0.00891 -0.00431
Li10 -0.00241 -0.00050 -0.00085
Li11 -0.00371 0.00303 0.00121
Li12 -0.00146 0.00108 -0.00083
Li13 0.00049 0.00282 -0.00002
Li14 0.00038 0.00087 0.00054
Li15 -0.00245 -0.00083 -0.00020
Li16 0.00245 0.00230 -0.00072
Li17 -0.00106 -0.00138 -0.00133
Li18 -0.00158 -0.00060 0.00056
Al1 0.00087 0.00342 0.00167
P1 -0.00188 -0.00793 -0.00235
P2 -0.10837 0.11886 0.00009
P3 -0.00066 -0.00049 -0.00012
P4 0.00381 -0.00106 0.00278
P5 0.00242 0.00149 0.00090
P6 0.00073 -0.00189 -0.00015
P7 0.00333 -0.00247 0.00153
P8 0.00934 -0.00974 0.00651
P9 -0.00523 -0.00607 -0.00558
P10 0.00195 -0.00126 0.00042
P11 0.00510 0.00771 -0.00181
P12 -0.00267 -0.00374 -0.00111
Sc1 0.06210 -0.05015 -0.01632
Cr1 -0.00226 -0.00143 -0.00251
Fe1 -0.00016 0.00092 0.00012
Ga1 0.01583 -0.02647 0.02132
Ga2 0.00183 0.00342 -0.00043

P2 moved by -0.00893 0.01206 0.00004
Li1 -0.00183 0.00467 0.00073
Li2 -0.00469 0.00153 -0.00035
Li3 0.00010 -0.00230 -0.00206
Li4 0.00004 0.00223 -0.00307
Li5 0.00016 0.00384 -0.00199
Li6 -0.00219 0.00677 0.00188
Li7 -0.00015 0.00149 0.00020
Li8 0.00004 0.00035 -0.00029
Li9 -0.00953 0.00921 0.00361
Li10 0.00175 0.00069 0.00178
Li11 0.00134 -0.00176 -0.00012
Li12 0.00011 -0.00244 0.00299
Li13 -0.00050 -0.00262 0.00002
Li14 -0.00039 -0.00380 -0.00056
Li15 0.00160 0.00102 0.00123
Li16 -0.00007 -0.00103 -0.00038
Li17 0.00027 0.00095 0.00147
Li18 0.00102 0.00162 -0.00024
Al1 -0.00084 -0.00083 -0.00167
P1 0.00108 0.00408 0.00156
P2 0.11262 -0.12108 -0.00093
P3 0.00187 0.00096 0.00106
P4 -0.00558 0.00140 -0.00181
P5 -0.00066 -0.00116 -0.00186
P6 -0.00199 0.00239 -0.00081
P7 -0.00397 0.00389 -0.00174
P8 -0.00629 0.00853 -0.00622
P9 0.00206 0.00468 0.00531
P10 -0.00131 0.00266 -0.00021
P11 -0.00610 -0.00771 0.00281
P12 0.00345 -0.00005 0.00188
Sc1 -0.06588 0.05713 0.01767
Cr1 0.00228 -0.00230 0.00250
Fe1 0.00017 0.00061 -0.00011
Ga1 -0.01616 0.02808 -0.02273
Ga2 -0.00181 -0.00170 0.00045

P2 moved by 0.00893 0.01206 -0.00004
Li1 0.00386 0.00782 0.00684
Li2 0.00728 0.00286 -0.00059
Li3 -0.00046 -0.00146 -0.00086
Li4 0.00037 0.00175 -0.00182
Li5 0.01538 0.01163 -0.00503
Li6 0.00225 0.00741 0.00245
Li7 -0.00019 0.00108 -0.00035
Li8 -0.00050 -0.00011 -0.00002
Li9 0.00232 0.00315 -0.00019
Li10 -0.00075 0.00047 0.00085
Li11 -0.00047 0.00010 0.00060
Li12 -0.00021 -0.00096 0.00152
Li13 0.00046 -0.00059 -0.00007
Li14 0.00074 -0.00218 0.00044
Li15 -0.00035 0.00056 -0.00005
Li16 0.00019 -0.00046 -0.00168
Li17 -0.00146 -0.00022 -0.00008
Li18 -0.00086 0.00042 -0.00054
Al1 -0.00138 -0.00129 0.00162
P1 0.00083 0.00269 0.00010
P2 -0.04358 -0.07040 0.00924
P3 0.00405 0.00455 0.00271
P4 0.00170 -0.00126 -0.00019
P5 0.00140 0.00029 -0.00038
P6 -0.00085 0.00153 -0.00040
P7 -0.00251 0.00131 -0.00076
P8 -0.00192 -0.00075 -0.00037
P9 -0.00214 0.00396 -0.00754
P10 0.00057 0.00111 0.00030
P11 0.00122 -0.00476 0.00129
P12 0.00384 0.00381 0.00227
Sc1 0.00736 0.01412 0.00126
Cr1 0.00057 -0.00135 -0.00127
Fe1 -0.00006 0.00111 0.00033
Ga1 0.00308 0.01617 -0.00724
Ga2 0.00022 -0.00213 -0.00241

P2 moved by -0.00893 -0.01206 0.00004
Li1 -0.00395 -0.00771 -0.00731
Li2 -0.00801 -0.00654 0.00088
Li3 0.00181 0.00009 -0.00128
Li4 0.00046 -0.00212 0.00170
Li5 -0.01360 -0.01080 0.00373
Li6 -0.00132 -0.00708 -0.00316
Li7 0.00017 0.00116 0.00034
Li8 0.00049 -0.00007 0.00002
Li9 -0.00184 -0.00206 -0.00010
Li10 0.00008 -0.00028 0.00007
Li11 -0.00191 0.00116 0.00050
Li12 -0.00115 -0.00041 0.00062
Li13 -0.00046 0.00080 0.00009
Li14 -0.00074 -0.00074 -0.00045
Li15 -0.00051 -0.00037 0.00108
Li16 0.00220 0.00172 0.00058
Li17 0.00068 -0.00022 0.00022
Li18 0.00031 0.00058 0.00086
Al1 0.00137 0.00388 -0.00162
P1 -0.00160 -0.00650 -0.00087
P2 0.04392 0.07076 -0.00967
P3 -0.00278 -0.00402 -0.00174
P4 -0.00348 0.00162 0.00111
P5 0.00038 0.00001 -0.00063
P6 -0.00039 -0.00104 -0.00054
P7 0.00195 0.00006 0.00053
P8 0.00512 -0.00064 0.00075
P9 -0.00106 -0.00531 0.00710
P10 0.00009 0.00032 -0.00012
P11 -0.00220 0.00489 -0.00033
P12 -0.00309 -0.00767 -0.00152
Sc1 -0.00689 -0.00999 -0.00140
Cr1 -0.00067 -0.00238 0.00146
Fe1 0.00006 0.00044 -0.00038
Ga1 -0.00322 -0.01539 0.00710
Ga2 -0.00022 0.00384 0.00239

P3 moved by -0.00666 0.00000 0.01344
Li1 0.00053 0.00022 0.00029
Li2 -0.00077 -0.00176 -0.00008
Li3 0.00217 -0.00499 0.00802
Li4 0.00032 -0.00029 -0.00008
Li5 0.00003 0.00118 0.00222
Li6 -0.00461 -0.00259 0.00306
Li7 0.00047 -0.00446 0.00808
Li8 -0.00607 0.00424 0.00413
Li9 0.00041 0.00045 0.00000
Li10 -0.00023 0.00082 0.00049
Li11 -0.00112 0.00106 0.00077
Li12 -0.00082 -0.00138 0.00118
Li13 -0.00031 0.00004 -0.00003
Li14 0.00005 -0.00137 -0.00004
Li15 -0.00056 -0.00044 0.00050
Li16 -0.00703 0.00524 0.00323
Li17 0.00013 -0.00028 0.00047
Li18 -0.00088 0.00054 -0.00021
Al1 -0.02504 -0.01485 0.01303
P1 -0.00064 -0.00230 -0.00091
P2 0.00096 0.00033 -0.00079
P3 0.05555 0.00332 -0.10736
P4 -0.00244 0.00017 0.00409
P5 0.00102 0.00023 -0.00102
P6 -0.00722 0.00014 0.01203
P7 -0.00039 0.00056 -0.00013
P8 0.00107 -0.00056 0.00151
P9 -0.00281 -0.00173 0.00379
P10 0.00051 0.00073 -0.00042
P11 -0.00062 -0.00025 0.00106
P12 -0.00664 -0.00223 0.01402
Sc1 -0.00010 0.00233 0.00071
Cr1 -0.00013 -0.00190 0.00030
Fe1 0.00012 0.00101 0.00018
Ga1 -0.00021 0.00105 -0.00044
Ga2 0.00533 0.01772 0.02833

P3 moved by 0.00666 0.00000 -0.01344
Li1 -0.00053 0.00018 -0.00030
Li2 0.00076 -0.00138 0.00007
Li3 -0.00100 0.00388 -0.01048
Li4 0.00049 -0.00015 -0.00007
Li5 0.00058 -0.00111 -0.00333
Li6 0.00522 0.00259 -0.00400
Li7 -0.00033 0.00645 -0.00781
Li8 0.00636 -0.00467 -0.00418
Li9 0.00014 0.00055 -0.00030
Li10 -0.00042 -0.00062 0.00043
Li11 -0.00124 0.00021 0.00034
Li12 -0.00051 0.00001 0.00098
Li13 0.00031 0.00019 0.00003
Li14 -0.00005 -0.00155 0.00005
Li15 -0.00029 0.00064 0.00054
Li16 0.00907 -0.00371 -0.00429
Li17 -0.00092 -0.00017 -0.00033
Li18 0.00033 0.00045 0.00053
Al1 0.02654 0.01863 -0.01330
P1 -0.00023 -0.00163 0.00011
P2 0.00011 -0.00022 -0.00009
P3 -0.05613 -0.00487 0.10738
P4 0.00075 0.00010 -0.00309
P5 0.00066 0.00013 0.00001
P6 0.00615 0.00033 -0.01288
P7 -0.00032 0.00084 -0.00010
P8 0.00214 -0.00082 -0.00114
P9 -0.00045 0.00033 -0.00418
P10 0.00022 0.00064 0.00066
P11 -0.00038 0.00034 -0.00016
P12 0.00738 -0.00138 -0.01324
Sc1 0.00008 0.00218 -0.00069
Cr1 0.00012 -0.00182 -0.00032
Fe1 -0.00013 0.00045 -0.00018
Ga1 0.00020 -0.00020 0.00041
Ga2 -0.00466 -0.01486 -0.02705

P3 moved by 0.00893 -0.01206 -0.00004
Li1 0.00080 0.00139 0.00012
Li2 0.00097 -0.00039 0.00064
Li3 0.00335 -0.01002 0.00602
Li4 0.00100 0.00024 -0.00041
Li5 0.00064 -0.00120 -0.00169
Li6 0.00114 -0.00112 -0.00074
Li7 0.00479 -0.00496 0.00712
Li8 0.01258 -0.00864 -0.00268
Li9 0.00032 0.00082 0.00051
Li10 -0.00113 0.00055 0.00008
Li11 -0.00176 -0.00024 0.00105
Li12 -0.00052 -0.00135 0.00028
Li13 -0.00002 0.00043 -0.00024
Li14 -0.00031 -0.00136 -0.00003
Li15 -0.00112 0.00095 0.00016
Li16 0.01198 -0.01022 -0.00409
Li17 -0.00187 0.00068 -0.00058
Li18 -0.00123 0.00137 -0.00055
Al1 0.00743 -0.01159 0.00305
P1 -0.00549 -0.00159 -0.00270
P2 -0.00086 -0.00073 -0.00113
P3 -0.04871 0.07958 0.00962
P4 -0.00017 -0.00328 0.00034
P5 0.00316 -0.00544 0.00018
P6 0.00508 0.00382 -0.00225
P7 -0.00134 0.00027 -0.00020
P8 0.00244 -0.00115 0.00028
P9 -0.00029 0.00036 -0.00113
P10 0.00531 -0.00352 0.00144
P11 -0.00051 -0.00108 0.00040
P12 -0.00004 -0.00818 -0.00377
Sc1 0.00053 0.00242 -0.00089
Cr1 0.00042 0.00031 0.00154
Fe1 0.00018 0.00080 -0.00048
Ga1 -0.00039 0.00035 0.00094
Ga2 0.00363 -0.01827 -0.01022

P3 moved by -0.00893 0.01206 0.00004
Li1 -0.00080 -0.00098 -0.00012
Li2 -0.00097 -0.00274 -0.00064
Li3 -0.00206 0.00882 -0.00861
Li4 -0.00017 -0.00064 0.00026
Li5 0.00001 0.00139 0.00074
Li6 -0.00022 0.00137 -0.00030
Li7 -0.00476 0.00695 -0.00668
Li8 -0.01166 0.00775 0.00227
Li9 0.00025 0.00023 -0.00081
Li10 0.00048 -0.00039 0.00085
Li11 -0.00060 0.00151 0.00005
Li12 -0.00081 -0.00001 0.00188
Li13 0.00001 -0.00024 0.00023
Li14 0.00030 -0.00156 0.00003
Li15 0.00027 -0.00078 0.00087
Li16 -0.01057 0.01205 0.00334
Li17 0.00108 -0.00109 0.00074
Li18 0.00068 -0.00034 0.00085
Al1 -0.00781 0.01397 -0.00293
P1 0.00469 -0.00230 0.00192
P2 0.00182 0.00082 0.00022
P3 0.05025 -0.07867 -0.00883
P4 -0.00164 0.00364 0.00059
P5 -0.00134 0.00570 -0.00114
P6 -0.00635 -0.00329 0.00122
P7 0.00074 0.00107 0.00000
P8 0.00075 -0.00021 0.00007
P9 -0.00292 -0.00171 0.00078
P10 -0.00471 0.00496 -0.00125
P11 -0.00049 0.00117 0.00049
P12 0.00078 0.00436 0.00462
Sc1 -0.00052 0.00204 0.00089
Cr1 -0.00042 -0.00400 -0.00151
Fe1 -0.00021 0.00077 0.00044
Ga1 0.00039 0.00047 -0.00093
Ga2 -0.00345 0.01993 0.01038

P3 moved by 0.00893 0.01206 -0.00004
Li1 0.00028 -0.00241 -0.00110
Li2 -0.00035 -0.00390 0.00102
Li3 0.00175 0.00676 -0.00461
Li4 -0.00197 -0.00214 0.00147
Li5 0.00169 0.00214 0.00169
Li6 0.00748 0.00502 -0.00272
Li7 0.00223 0.00539 -0.00147
Li8 0.00349 0.00211 0.00060
Li9 0.00004 -0.00124 -0.00302
Li10 -0.00058 0.00109 -0.00055
Li11 -0.00295 0.00097 -0.00122
Li12 -0.00296 -0.00028 0.00086
Li13 -0.00045 0.00038 0.00009
Li14 -0.00022 -0.00102 -0.00049
Li15 -0.00121 0.00140 0.00100
Li16 0.00286 0.00537 0.00017
Li17 0.00112 -0.00142 0.00025
Li18 0.00103 -0.00067 0.00145
Al1 0.05034 0.04304 -0.01554
P1 0.01197 0.01034 0.00552
P2 0.00395 0.00426 0.00168
P3 -0.09804 -0.11519 -0.00646
P4 -0.00166 0.00632 -0.00200
P5 -0.00087 0.00081 -0.00148
P6 0.00472 -0.00305 -0.00225
P7 0.00171 0.00152 0.00038
P8 0.00419 -0.00154 0.00081
P9 0.00314 0.00084 0.00214
P10 -0.00117 0.00090 -0.00058
P11 0.00064 0.00235 0.00063
P12 0.00028 0.00450 -0.00496
Sc1 -0.00163 0.00150 -0.00158
Cr1 -0.00073 -0.00265 0.00204
Fe1 0.00050 0.00040 -0.00047
Ga1 -0.00238 -0.00119 -0.00071
Ga2 0.01376 0.02930 0.02940

P3 moved by -0.00893 -0.01206 0.00004
Li1 -0.00026 0.00282 0.00109
Li2 0.00036 0.00078 -0.00101
Li3 -0.00046 -0.00821 0.00245
Li4 0.00277 0.00173 -0.00161
Li5 -0.00107 -0.00211 -0.00291
Li6 -0.00744 -0.00543 0.00200
Li7 -0.00217 -0.00321 0.00158
Li8 -0.00358 -0.00225 -0.00059
Li9 0.00052 0.00227 0.00270
Li10 -0.00008 -0.00093 0.00148
Li11 0.00059 0.00031 0.00231
Li12 0.00162 -0.00107 0.00130
Li13 0.00045 -0.00019 -0.00009
Li14 0.00022 -0.00191 0.00049
Li15 0.00036 -0.00124 0.00002
Li16 -0.00043 -0.00417 -0.00130
Li17 -0.00193 0.00101 -0.00010
Li18 -0.00159 0.00171 -0.00115
Al1 -0.04651 -0.03795 0.01408
P1 -0.01253 -0.01396 -0.00617
P2 -0.00298 -0.00420 -0.00260
P3 0.09589 0.11324 0.00739
P4 -0.00009 -0.00602 0.00299
P5 0.00264 -0.00044 0.00052
P6 -0.00602 0.00354 0.00121
P7 -0.00233 -0.00011 -0.00058
P8 -0.00099 0.00019 -0.00047
P9 -0.00637 -0.00221 -0.00251
P10 0.00182 0.00048 0.00079
P11 -0.00165 -0.00226 0.00026
P12 0.00052 -0.00838 0.00564
Sc1 0.00165 0.00298 0.00159
Cr1 0.00072 -0.00108 -0.00206
Fe1 -0.00050 0.00115 0.00047
Ga1 0.00239 0.00202 0.00072
Ga2 -0.01353 -0.02689 -0.02796

P4 moved by -0.00666 0.00000 0.01344
Li1 0.00000 0.00005 0.00007
Li2 -0.00023 -0.00154 -0.00010
Li3 0.00054 -0.00068 -0.00111
Li4 0.00204 0.00332 0.00664
Li5 -0.00621 0.00437 0.00351
Li6 0.00084 -0.00210 0.00357
Li7 -0.00435 -0.00304 0.00324
Li8 0.00072 0.00488 0.00889
Li9 -0.00858 -0.00497 0.00497
Li10 -0.00070 -0.00015 0.00056
Li11 -0.00105 0.00107 0.00076
Li12 -0.00017 -0.00037 0.00125
Li13 -0.00041 0.00058 0.00006
Li14 -0.00016 -0.00083 -0.00037
Li15 -0.00048 -0.00037 0.00028
Li16 0.00126 0.00064 -0.00028
Li17 -0.00076 -0.00001 0.00004
Li18 -0.00077 0.00091 -0.00008
Al1 0.00094 0.00162 -0.00031
P1 -0.00003 -0.00174 -0.00088
P2 -0.00083 -0.00102 0.00296
P3 -0.00136 -0.00073 0.00390
P4 0.04595 0.00003 -0.09106
P5 -0.00119 0.00075 0.00401
P6 -0.00116 0.00011 -0.00132
P7 -0.00346 0.00032 0.00441
P8 0.00168 -0.00144 0.00028
P9 -0.00019 -0.00128 -0.00006
P10 -0.00197 0.00253 0.00107
P11 0.00000 0.00046 0.00141
P12 0.00023 -0.00227 0.00088
Sc1 -0.00086 0.00206 0.00003
Cr1 0.00760 -0.02099 0.02738
Fe1 -0.02601 0.01740 0.01537
Ga1 -0.00051 0.00104 -0.00040
Ga2 -0.00036 0.00136 0.00039

P4 moved by 0.00666 0.00000 -0.01344
Li1 0.00000 0.00034 -0.00008
Li2 0.00022 -0.00160 0.00011
Li3 0.00085 -0.00074 -0.00101
Li4 -0.00140 -0.00414 -0.00711
Li5 0.00651 -0.00386 -0.00440
Li6 -0.00016 0.00258 -0.00487
Li7 0.00480 0.00552 -0.00324
Li8 -0.00046 -0.00477 -0.00850
Li9 0.00876 0.00560 -0.00521
Li10 -0.00004 0.00025 0.00036
Li11 -0.00129 0.00025 0.00037
Li12 -0.00113 -0.00092 0.00092
Li13 0.00035 -0.00035 -0.00014
Li14 0.00008 -0.00208 0.00036
Li15 -0.00044 0.00048 0.00070
Li16 0.00112 0.00061 -0.00083
Li17 -0.00006 -0.00032 0.00004
Li18 0.00018 0.00021 0.00043
Al1 -0.00087 0.00098 0.00031
P1 -0.00078 -0.00207 0.00010
P2 0.00190 0.00110 -0.00386
P3 0.00258 0.00119 -0.00297
P4 -0.04922 0.00159 0.09202
P5 0.00304 -0.00011 -0.00469
P6 -0.00019 0.00040 0.00032
P7 0.00250 0.00092 -0.00454
P8 0.00157 0.00003 0.00010
P9 -0.00295 -0.00009 -0.00024
P10 0.00224 -0.00103 -0.00044
P11 -0.00091 -0.00036 -0.00050
P12 0.00050 -0.00156 -0.00012
Sc1 0.00081 0.00241 -0.00006
Cr1 -0.00628 0.01632 -0.02789
Fe1 0.02734 -0.01691 -0.01552
Ga1 0.00043 -0.00022 0.00038
Ga2 0.00041 0.00037 -0.00034

P4 moved by 0.00893 -0.01206 -0.00004
Li1 -0.00028 -0.00031 -0.00044
Li2 -0.00036 -0.00220 0.00013
Li3 -0.00088 0.00064 -0.00055
Li4 0.00065 -0.00687 -0.00467
Li5 0.00699 -0.00569 -0.00290
Li6 0.00199 -0.00395 0.00345
Li7 0.00398 -0.00087 0.00048
Li8 0.00253 -0.00530 -0.00060
Li9 0.00190 -0.00384 0.00115
Li10 -0.00120 -0.00087 0.00090
Li11 -0.00062 0.00131 0.00099
Li12 0.00028 0.00002 0.00128
Li13 -0.00003 0.00225 0.00088
Li14 0.00127 -0.00033 -0.00058
Li15 -0.00044 -0.00098 -0.00028
Li16 0.00029 0.00261 -0.00254
Li17 -0.00291 -0.00049 -0.00059
Li18 -0.00108 -0.00018 -0.00124
Al1 0.00139 0.00317 -0.00070
P1 -0.00120 -0.00221 -0.00051
P2 0.00598 -0.00061 0.00055
P3 -0.00118 -0.00514 -0.00156
P4 -0.08747 0.10261 -0.00933
P5 0.00062 0.00216 -0.00169
P6 -0.00372 -0.00138 -0.00189
P7 -0.00046 0.00057 -0.00090
P8 0.00211 -0.00222 0.00083
P9 0.00249 -0.00485 0.00156
P10 0.00462 -0.00513 0.00434
P11 0.00153 0.00103 0.00160
P12 0.00177 -0.00379 0.00119
Sc1 -0.00188 0.00303 -0.00048
Cr1 0.01416 -0.02772 0.02659
Fe1 0.05015 -0.03888 -0.01515
Ga1 -0.00175 0.00144 -0.00130
Ga2 0.00076 0.00299 0.00195

P4 moved by -0.00893 0.01206 0.00004
Li1 0.00027 0.00070 0.00044
Li2 0.00036 -0.00094 -0.00013
Li3 0.00222 -0.00200 -0.00159
Li4 0.00008 0.00650 0.00448
Li5 -0.00717 0.00646 0.00231
Li6 -0.00117 0.00433 -0.00488
Li7 -0.00403 0.00308 -0.00048
Li8 -0.00247 0.00519 0.00073
Li9 -0.00129 0.00491 -0.00148
Li10 0.00052 0.00104 0.00003
Li11 -0.00176 -0.00004 0.00011
Li12 -0.00162 -0.00138 0.00087
Li13 0.00002 -0.00204 -0.00086
Li14 -0.00124 -0.00258 0.00057
Li15 -0.00042 0.00115 0.00130
Li16 0.00209 -0.00133 0.00143
Li17 0.00209 0.00006 0.00073
Li18 0.00052 0.00119 0.00155
Al1 -0.00139 -0.00058 0.00069
P1 0.00044 -0.00160 -0.00025
P2 -0.00498 0.00071 -0.00146
P3 0.00245 0.00565 0.00253
P4 0.08308 -0.10037 0.01012
P5 0.00107 -0.00175 0.00072
P6 0.00246 0.00186 0.00093
P7 -0.00022 0.00091 0.00071
P8 0.00111 0.00086 -0.00047
P9 -0.00569 0.00348 -0.00190
P10 -0.00388 0.00642 -0.00410
P11 -0.00251 -0.00092 -0.00070
P12 -0.00098 -0.00004 -0.00042
Sc1 0.00188 0.00142 0.00047
Cr1 -0.01385 0.02329 -0.02535
Fe1 -0.04697 0.03828 0.01401
Ga1 0.00174 -0.00063 0.00130
Ga2 -0.00078 -0.00127 -0.00195

P4 moved by 0.00893 0.01206 -0.00004
Li1 -0.00051 0.00004 -0.00004
Li2 -0.00025 -0.00182 -0.00036
Li3 0.00150 -0.00075 -0.00079
Li4 0.00515 0.00724 0.00803
Li5 0.00265 0.00162 -0.00040
Li6 0.00139 0.00342 -0.00210
Li7 0.01032 0.01206 -0.00345
Li8 0.00303 0.00761 0.00526
Li9 0.01267 0.00974 -0.00287
Li10 0.00003 0.00092 -0.00005
Li11 -0.00165 0.00054 0.00128
Li12 -0.00072 -0.00088 0.00032
Li13 -0.00046 0.00024 -0.00004
Li14 -0.00040 -0.00124 -0.00018
Li15 -0.00078 0.00076 0.00082
Li16 0.00188 0.00037 -0.00013
Li17 0.00090 -0.00070 0.00014
Li18 0.00030 0.00015 0.00089
Al1 -0.00008 -0.00077 -0.00158
P1 0.00252 0.00166 0.00068
P2 0.00233 -0.00084 -0.00132
P3 0.00243 0.00450 0.00039
P4 -0.04310 -0.06982 0.01078
P5 0.00362 -0.00399 -0.00081
P6 0.00294 0.00482 0.00144
P7 -0.00235 0.00240 -0.00252
P8 0.00182 -0.00094 0.00034
P9 -0.00344 -0.00037 -0.00076
P10 0.00048 0.00118 -0.00099
P11 -0.00052 -0.00016 0.00039
P12 0.00025 -0.00068 0.00015
Sc1 -0.00014 0.00292 0.00033
Cr1 -0.00174 0.01484 -0.01284
Fe1 0.00175 0.00662 -0.00036
Ga1 -0.00017 0.00099 -0.00062
Ga2 -0.00163 -0.00168 0.00097

P4 moved by -0.00893 -0.01206 0.00004
Li1 0.00052 0.00035 0.00004
Li2 0.00025 -0.00133 0.00036
Li3 -0.00015 -0.00061 -0.00136
Li4 -0.00444 -0.00786 -0.00862
Li5 -0.00194 -0.00149 -0.00053
Li6 -0.00058 -0.00323 0.00099
Li7 -0.00938 -0.00911 0.00308
Li8 -0.00296 -0.00752 -0.00483
Li9 -0.01311 -0.00930 0.00287
Li10 -0.00070 -0.00074 0.00098
Li11 -0.00073 0.00073 -0.00019
Li12 -0.00062 -0.00047 0.00183
Li13 0.00045 -0.00006 0.00004
Li14 0.00041 -0.00168 0.00018
Li15 -0.00009 -0.00058 0.00020
Li16 0.00050 0.00089 -0.00097
Li17 -0.00169 0.00028 0.00000
Li18 -0.00086 0.00087 -0.00057
Al1 0.00009 0.00336 0.00159
P1 -0.00333 -0.00551 -0.00146
P2 -0.00132 0.00093 0.00043
P3 -0.00118 -0.00402 0.00056
P4 0.04163 0.06969 -0.00982
P5 -0.00183 0.00439 -0.00017
P6 -0.00418 -0.00428 -0.00238
P7 0.00168 -0.00102 0.00235
P8 0.00139 -0.00043 0.00003
P9 0.00024 -0.00100 0.00041
P10 0.00015 0.00019 0.00121
P11 -0.00048 0.00026 0.00051
P12 0.00052 -0.00315 0.00061
Sc1 0.00014 0.00155 -0.00033
Cr1 0.00191 -0.01846 0.01286
Fe1 -0.00208 -0.00482 0.00047
Ga1 0.00016 -0.00017 0.00062
Ga2 0.00164 0.00340 -0.00097

P7 moved by -0.00666 0.00000 0.01344
Li1 -0.00003 0.00009 0.00000
Li2 0.00019 -0.00150 0.00015
Li3 0.00084 -0.00097 -0.00120
Li4 -0.00734 0.00422 0.00311
Li5 0.00009 0.00049 -0.00046
Li6 -0.00002 0.00034 -0.00079
Li7 0.00019 0.00148 0.00047
Li8 0.00041 0.00054 -0.00015
Li9 0.00117 -0.00439 0.00919
Li10 -0.00064 0.00006 0.00064
Li11 -0.00089 0.00370 0.00731
Li12 -0.00296 -0.00231 0.00297
Li13 0.00061 -0.00397 0.00546
Li14 -0.00844 0.00423 0.00533
Li15 -0.00032 0.00015 0.00055
Li16 0.00124 0.00053 -0.00022
Li17 -0.00032 -0.00011 0.00032
Li18 0.00019 0.00078 0.00037
Al1 0.00081 0.00093 0.00025
P1 -0.00273 -0.00226 0.00288
P2 0.00079 0.00039 -0.00129
P3 0.00054 -0.00030 0.00047
P4 -0.00259 -0.00022 0.00547
P5 0.00160 0.00200 0.00138
P6 -0.00143 -0.00037 -0.00147
P7 0.04548 -0.00254 -0.09263
P8 -0.00038 -0.00195 0.00311
P9 -0.00083 -0.00069 -0.00032
P10 -0.00169 0.00097 0.00413
P11 -0.00074 -0.00028 0.00056
P12 -0.00060 -0.00162 0.00096
Sc1 -0.00010 0.00228 -0.00008
Cr1 -0.02646 -0.01932 0.01219
Fe1 0.00391 0.01737 0.03085
Ga1 -0.00007 0.00079 0.00045
Ga2 0.00053 0.00144 0.00008

P7 moved by 0.00666 0.00000 -0.01344
Li1 0.00002 0.00031 0.00000
Li2 -0.00019 -0.00163 -0.00016
Li3 0.00045 -0.00035 -0.00097
Li4 0.00776 -0.00422 -0.00319
Li5 0.00063 -0.00039 -0.00045
Li6 0.00093 -0.00024 -0.00021
Li7 -0.00028 0.00069 -0.00049
Li8 -0.00046 -0.00074 0.00010
Li9 -0.00078 0.00582 -0.00987
Li10 -0.00003 0.00011 0.00030
Li11 -0.00167 -0.00276 -0.00650
Li12 0.00134 0.00068 -0.00080
Li13 -0.00037 0.00390 -0.00512
Li14 0.00891 -0.00748 -0.00535
Li15 -0.00049 0.00006 0.00049
Li16 0.00110 0.00078 -0.00091
Li17 -0.00052 -0.00037 -0.00015
Li18 -0.00073 0.00019 -0.00010
Al1 -0.00087 0.00164 -0.00027
P1 0.00202 -0.00154 -0.00361
P2 0.00016 -0.00032 0.00041
P3 0.00076 0.00085 0.00051
P4 0.00061 0.00067 -0.00484
P5 0.00034 -0.00177 -0.00281
P6 0.00028 0.00091 0.00054
P7 -0.04699 0.00262 0.09133
P8 0.00357 0.00065 -0.00276
P9 -0.00245 -0.00066 -0.00007
P10 0.00247 0.00015 -0.00403
P11 -0.00027 0.00038 0.00032
P12 0.00143 -0.00222 -0.00016
Sc1 0.00013 0.00217 0.00011
Cr1 0.02695 0.01655 -0.01099
Fe1 -0.00328 -0.01471 -0.02968
Ga1 0.00013 0.00001 -0.00045
Ga2 -0.00059 0.00026 -0.00012

P7 moved by 0.00893 -0.01206 -0.00004
Li1 -0.00031 0.00042 -0.00038
Li2 -0.00043 -0.00130 -0.00004
Li3 0.00069 -0.00120 -0.00137
Li4 0.01413 -0.00968 -0.00387
Li5 0.00082 -0.00009 -0.00120
Li6 -0.00004 0.00006 -0.00006
Li7 -0.00033 0.00065 -0.00045
Li8 -0.00055 -0.00059 -0.00025
Li9 0.00457 -0.00572 0.00587
Li10 0.00056 0.00034 0.00067
Li11 0.00000 -0.00286 -0.00131
Li12 0.00067 -0.00269 0.00156
Li13 0.00302 -0.00763 0.00636
Li14 0.01210 -0.01343 -0.00419
Li15 0.00023 0.00014 0.00093
Li16 0.00096 -0.00008 -0.00019
Li17 0.00036 0.00024 0.00085
Li18 0.00037 0.00083 0.00013
Al1 -0.00037 0.00067 -0.00059
P1 0.00110 -0.00060 -0.00047
P2 0.00288 -0.00403 0.00270
P3 0.00079 0.00081 0.00067
P4 -0.00304 -0.00146 -0.00220
P5 -0.00048 -0.00147 -0.00089
P6 -0.00160 0.00044 -0.00082
P7 -0.04440 0.07087 0.01135
P8 0.00294 -0.00448 -0.00026
P9 0.00097 -0.00477 0.00145
P10 0.00252 0.00449 0.00014
P11 -0.00064 -0.00060 0.00039
P12 0.00083 -0.00172 0.00028
Sc1 -0.00054 0.00384 0.00117
Cr1 0.00388 -0.00861 -0.00032
Fe1 -0.00071 -0.01321 -0.01352
Ga1 -0.00014 0.00249 -0.00229
Ga2 -0.00081 -0.00009 0.00017

P7 moved by -0.00893 0.01206 0.00004
Li1 0.00031 -0.00002 0.00039
Li2 0.00043 -0.00184 0.00004
Li3 0.00065 -0.00015 -0.00078
Li4 -0.01436 0.00983 0.00408
Li5 -0.00016 0.00027 0.00028
Li6 0.00090 0.00011 -0.00098
Li7 0.00033 0.00159 0.00045
Li8 0.00055 0.00042 0.00025
Li9 -0.00411 0.00691 -0.00657
Li10 -0.00122 -0.00017 0.00026
Li11 -0.00242 0.00411 0.00233
Li12 -0.00199 0.00138 0.00059
Li13 -0.00295 0.00759 -0.00592
Li14 -0.01109 0.00975 0.00378
Li15 -0.00109 0.00004 0.00009
Li16 0.00141 0.00135 -0.00091
Li17 -0.00115 -0.00067 -0.00070
Li18 -0.00092 0.00019 0.00018
Al1 0.00037 0.00192 0.00059
P1 -0.00187 -0.00322 -0.00028
P2 -0.00189 0.00415 -0.00363
P3 0.00047 -0.00031 0.00029
P4 0.00124 0.00178 0.00314
P5 0.00228 0.00181 -0.00006
P6 0.00035 0.00008 -0.00013
P7 0.04403 -0.06890 -0.01163
P8 0.00027 0.00314 0.00060
P9 -0.00416 0.00337 -0.00179
P10 -0.00186 -0.00313 0.00003
P11 -0.00036 0.00070 0.00050
P12 -0.00004 -0.00212 0.00049
Sc1 0.00055 0.00064 -0.00118
Cr1 -0.00425 0.00463 0.00051
Fe1 0.00083 0.01463 0.01360
Ga1 0.00014 -0.00167 0.00230
Ga2 0.00081 0.00181 -0.00017

P7 moved by 0.00893 0.01206 -0.00004
Li1 -0.00051 0.00071 -0.00005
Li2 -0.00029 -0.00101 -0.00038
Li3 -0.00011 0.00046 -0.00049
Li4 0.00050 0.00415 0.00139
Li5 0.00129 -0.00068 -0.00021
Li6 0.00151 -0.00067 0.00033
Li7 0.00053 -0.00111 -0.00095
Li8 -0.00001 -0.00158 0.00150
Li9 0.00189 0.00726 -0.00474
Li10 -0.00233 -0.00191 0.00087
Li11 0.00058 0.00379 0.00286
Li12 0.00301 0.00304 -0.00053
Li13 0.00248 0.00413 0.00029
Li14 0.00488 0.00119 -0.00028
Li15 -0.00107 -0.00144 -0.00108
Li16 0.00111 0.00161 -0.00168
Li17 -0.00237 0.00001 -0.00164
Li18 -0.00210 0.00119 0.00014
Al1 -0.00222 -0.00014 -0.00152
P1 0.00494 0.00016 0.00093
P2 -0.00055 -0.00023 -0.00020
P3 0.00143 0.00201 0.00068
P4 -0.00095 0.00041 -0.00173
P5 0.00677 0.00484 -0.00058
P6 0.00391 0.00490 0.00179
P7 -0.08303 -0.09763 -0.01174
P8 0.00076 0.00568 -0.00184
P9 -0.00463 0.00052 -0.00176
P10 0.00033 -0.00160 -0.00157
P11 0.00150 0.00174 0.00113
P12 0.00322 -0.00294 0.00135
Sc1 -0.00021 0.00106 0.00164
Cr1 0.04542 0.03516 -0.01107
Fe1 0.01526 0.02938 0.03083
Ga1 0.00178 -0.00177 -0.00104
Ga2 -0.00270 -0.00075 -0.00065

P7 moved by -0.00893 -0.01206 0.00004
Li1 0.00050 -0.00031 0.00004
Li2 0.00029 -0.00212 0.00038
Li3 0.00144 -0.00183 -0.00164
Li4 0.00031 -0.00461 -0.00155
Li5 -0.00061 0.00085 -0.00072
Li6 -0.00065 0.00084 -0.00135
Li7 -0.00050 0.00332 0.00094
Li8 0.00002 0.00136 -0.00147
Li9 -0.00137 -0.00627 0.00437
Li10 0.00164 0.00205 0.00005
Li11 -0.00303 -0.00275 -0.00216
Li12 -0.00509 -0.00496 0.00297
Li13 -0.00241 -0.00401 -0.00014
Li14 -0.00490 -0.00408 0.00027
Li15 0.00019 0.00159 0.00210
Li16 0.00128 -0.00034 0.00056
Li17 0.00155 -0.00041 0.00176
Li18 0.00151 -0.00014 0.00017
Al1 0.00221 0.00273 0.00151
P1 -0.00569 -0.00399 -0.00168
P2 0.00157 0.00030 -0.00067
P3 -0.00016 -0.00150 0.00027
P4 -0.00094 -0.00013 0.00272
P5 -0.00486 -0.00439 -0.00034
P6 -0.00516 -0.00437 -0.00274
P7 0.07971 0.09705 0.01133
P8 0.00246 -0.00704 0.00220
P9 0.00140 -0.00185 0.00139
P10 0.00019 0.00288 0.00184
P11 -0.00246 -0.00163 -0.00022
P12 -0.00244 -0.00089 -0.00057
Sc1 0.00019 0.00341 -0.00162
Cr1 -0.04215 -0.03672 0.00975
Fe1 -0.01494 -0.02709 -0.02942
Ga1 -0.00178 0.00258 0.00101
Ga2 0.00267 0.00246 0.00064

P8 moved by -0.00666 0.00000 0.01344
Li1 0.00024 0.00045 -0.00004
Li2 0.00060 -0.00157 0.00061
Li3 0.00055 -0.00081 -0.00118
Li4 0.00014 -0.00018 0.00000
Li5 -0.00021 -0.00012 -0.00050
Li6 0.00022 -0.00053 -0.00064
Li7 0.00022 0.00097 0.00010
Li8 -0.00009 -0.00002 -0.00001
Li9 0.00000 0.00054 -0.00057
Li10 0.00153 0.00499 0.00905
Li11 -0.00465 0.00351 0.00156
Li12 -0.00109 -0.00436 0.01059
Li13 -0.00641 -0.00485 0.00404
Li14 -0.00030 0.00005 0.00599
Li15 -0.00456 -0.00281 0.00507
Li16 0.00093 0.00123 -0.00061
Li17 -0.00094 -0.00008 -0.00005
Li18 -0.00002 0.00066 0.00020
Al1 0.00004 0.00172 0.00056
P1 -0.00173 -0.00109 -0.00165
P2 0.00325 -0.00065 -0.00391
P3 -0.00008 0.00007 0.00172
P4 -0.00053 -0.00004 0.00068
P5 0.00088 -0.00017 -0.00111
P6 -0.00185 -0.00064 0.00349
P7 -0.00232 0.00041 0.00279
P8 0.03917 0.01322 -0.10943
P9 -0.00798 0.00227 0.00986
P10 0.00056 0.00094 -0.00035
P11 -0.00851 0.00189 0.01033
P12 0.00005 -0.00220 0.00056
Sc1 0.00799 -0.02352 0.04158
Cr1 -0.00004 -0.00163 0.00025
Fe1 -0.00021 0.00092 0.00003
Ga1 -0.01589 0.00920 0.01158
Ga2 0.00103 0.00220 -0.00059

P8 moved by 0.00666 0.00000 -0.01344
Li1 -0.00024 -0.00006 0.00004
Li2 -0.00061 -0.00159 -0.00061
Li3 0.00080 -0.00055 -0.00098
Li4 0.00065 -0.00027 -0.00012
Li5 0.00087 0.00032 -0.00042
Li6 0.00063 0.00073 -0.00039
Li7 -0.00022 0.00130 -0.00010
Li8 0.00009 -0.00014 0.00001
Li9 0.00056 0.00045 0.00024
Li10 -0.00237 -0.00508 -0.00840
Li11 0.00209 -0.00205 -0.00047
Li12 -0.00043 0.00328 -0.00869
Li13 0.00672 0.00535 -0.00405
Li14 0.00039 -0.00275 -0.00577
Li15 0.00341 0.00282 -0.00398
Li16 0.00144 0.00004 -0.00049
Li17 0.00015 -0.00037 0.00019
Li18 -0.00052 0.00033 0.00012
Al1 -0.00004 0.00088 -0.00056
P1 0.00096 -0.00275 0.00087
P2 -0.00225 0.00080 0.00290
P3 0.00134 0.00042 -0.00077
P4 -0.00117 0.00036 0.00032
P5 0.00084 0.00052 0.00012
P6 0.00058 0.00113 -0.00445
P7 0.00161 0.00102 -0.00301
P8 -0.03743 -0.01296 0.10911
P9 0.00488 -0.00364 -0.01020
P10 0.00012 0.00043 0.00055
P11 0.00751 -0.00192 -0.00947
P12 0.00074 -0.00163 0.00021
Sc1 -0.00733 0.02687 -0.04031
Cr1 0.00004 -0.00209 -0.00025
Fe1 0.00021 0.00054 -0.00002
Ga1 0.01704 -0.00929 -0.01176
Ga2 -0.00105 -0.00047 0.00059

P8 moved by 0.00893 -0.01206 -0.00004
Li1 -0.00027 0.00262 0.00085
Li2 0.00034 0.00067 -0.00104
Li3 0.00057 -0.00155 -0.00222
Li4 -0.00002 0.00188 -0.00274
Li5 -0.00181 -0.00032 -0.00111
Li6 -0.00115 -0.00012 -0.00193
Li7 -0.00026 0.00092 -0.00040
Li8 -0.00041 -0.00054 0.00006
Li9 -0.00157 0.00210 0.00106
Li10 0.00023 -0.00648 -0.00486
Li11 0.00294 -0.00212 -0.00076
Li12 0.00336 -0.00693 0.00651
Li13 0.00347 -0.00151 -0.00058
Li14 0.00302 -0.00499 0.00048
Li15 0.00183 -0.00535 0.00169
Li16 0.00017 -0.00067 0.00007
Li17 0.00088 0.00089 0.00139
Li18 0.00099 0.00148 0.00010
Al1 -0.00227 0.00241 -0.00105
P1 0.00418 -0.00696 0.00213
P2 0.00893 -0.00876 0.00402
P3 0.00325 0.00109 0.00131
P4 0.00068 -0.00060 0.00188
P5 -0.00057 0.00013 -0.00088
P6 0.00413 -0.00127 0.00018
P7 -0.00174 -0.00516 -0.00104
P8 -0.08679 0.11271 -0.02901
P9 0.00310 0.00493 0.00049
P10 -0.00185 0.00008 -0.00051
P11 -0.00308 -0.00613 -0.00434
P12 0.00178 -0.00355 0.00085
Sc1 0.02117 -0.03760 0.03930
Cr1 0.00112 -0.00112 -0.00197
Fe1 0.00004 0.00093 0.00065
Ga1 0.03824 -0.03305 -0.00733
Ga2 -0.00264 0.00192 -0.00121

P8 moved by -0.00893 0.01206 0.00004
Li1 0.00027 -0.00223 -0.00084
Li2 -0.00032 -0.00381 0.00103
Li3 0.00078 0.00020 0.00007
Li4 0.00081 -0.00229 0.00259
Li5 0.00247 0.00048 0.00020
Li6 0.00202 0.00029 0.00089
Li7 0.00026 0.00132 0.00040
Li8 0.00041 0.00036 -0.00006
Li9 0.00212 -0.00107 -0.00138
Li10 -0.00094 0.00670 0.00576
Li11 -0.00598 0.00383 0.00212
Li12 -0.00483 0.00584 -0.00483
Li13 -0.00353 0.00162 0.00061
Li14 -0.00297 0.00214 -0.00039
Li15 -0.00269 0.00556 -0.00069
Li16 0.00221 0.00194 -0.00117
Li17 -0.00168 -0.00132 -0.00125
Li18 -0.00155 -0.00046 0.00021
Al1 0.00227 0.00018 0.00106
P1 -0.00498 0.00315 -0.00290
P2 -0.00781 0.00869 -0.00476
P3 -0.00200 -0.00059 -0.00036
P4 -0.00246 0.00091 -0.00093
P5 0.00238 0.00023 -0.00008
P6 -0.00538 0.00177 -0.00111
P7 0.00115 0.00657 0.00085
P8 0.08717 -0.11183 0.02905
P9 -0.00629 -0.00625 -0.00086
P10 0.00246 0.00127 0.00069
P11 0.00209 0.00619 0.00516
P12 -0.00100 -0.00027 -0.00009
Sc1 -0.02086 0.04129 -0.03781
Cr1 -0.00115 -0.00260 0.00205
Fe1 -0.00002 0.00063 -0.00065
Ga1 -0.03509 0.03175 0.00621
Ga2 0.00265 -0.00020 0.00120

P8 moved by 0.00893 0.01206 -0.00004
Li1 0.00025 -0.00073 0.00038
Li2 0.00045 -0.00236 0.00006
Li3 0.00013 -0.00086 -0.00110
Li4 0.00067 -0.00058 0.00058
Li5 0.00071 0.00042 -0.00101
Li6 0.00025 0.00078 0.00000
Li7 -0.00033 0.00059 0.00005
Li8 -0.00020 -0.00040 -0.00019
Li9 0.00107 0.00041 -0.00023
Li10 0.00349 0.00833 0.00921
Li11 -0.00062 0.00076 0.00079
Li12 0.00027 0.00397 -0.00238
Li13 0.01236 0.01067 -0.00368
Li14 0.00410 0.00215 0.00369
Li15 0.00455 0.00801 -0.00272
Li16 0.00073 0.00012 -0.00100
Li17 -0.00132 -0.00088 -0.00048
Li18 -0.00118 0.00003 -0.00020
Al1 -0.00059 0.00130 0.00051
P1 -0.00145 -0.00176 -0.00069
P2 -0.00359 0.00042 -0.00106
P3 0.00144 0.00070 0.00063
P4 -0.00173 0.00072 -0.00054
P5 0.00461 0.00458 0.00283
P6 0.00070 -0.00077 0.00030
P7 0.00162 0.00497 -0.00160
P8 -0.03763 -0.07802 0.01837
P9 0.00357 -0.00665 -0.00457
P10 0.00204 0.00542 0.00153
P11 -0.00205 0.00392 -0.00104
P12 0.00053 -0.00139 0.00042
Sc1 0.00147 0.02724 -0.01659
Cr1 0.00108 -0.00427 -0.00041
Fe1 -0.00008 0.00066 0.00025
Ga1 0.00474 0.01134 0.00090
Ga2 -0.00004 0.00115 -0.00100

P8 moved by -0.00893 -0.01206 0.00004
Li1 -0.00025 0.00112 -0.00037
Li2 -0.00045 -0.00079 -0.00006
Li3 0.00121 -0.00050 -0.00105
Li4 0.00012 0.00016 -0.00071
Li5 -0.00004 -0.00025 0.00010
Li6 0.00062 -0.00061 -0.00102
Li7 0.00033 0.00164 -0.00004
Li8 0.00021 0.00021 0.00019
Li9 -0.00051 0.00061 -0.00010
Li10 -0.00427 -0.00838 -0.00879
Li11 -0.00170 0.00041 0.00028
Li12 -0.00171 -0.00534 0.00445
Li13 -0.01131 -0.00972 0.00331
Li14 -0.00404 -0.00487 -0.00334
Li15 -0.00614 -0.00828 0.00402
Li16 0.00165 0.00116 -0.00011
Li17 0.00053 0.00047 0.00061
Li18 0.00061 0.00099 0.00052
Al1 0.00059 0.00129 -0.00050
P1 0.00068 -0.00204 -0.00008
P2 0.00457 -0.00029 0.00017
P3 -0.00019 -0.00019 0.00033
P4 -0.00006 -0.00040 0.00147
P5 -0.00284 -0.00424 -0.00381
P6 -0.00194 0.00127 -0.00124
P7 -0.00223 -0.00355 0.00137
P8 0.04070 0.07605 -0.01784
P9 -0.00680 0.00529 0.00419
P10 -0.00142 -0.00401 -0.00133
P11 0.00109 -0.00379 0.00198
P12 0.00025 -0.00244 0.00035
Sc1 -0.00131 -0.02261 0.01669
Cr1 -0.00109 0.00053 0.00048
Fe1 0.00009 0.00090 -0.00025
Ga1 -0.00500 -0.01035 -0.00083
Ga2 0.00005 0.00056 0.00100

Sc1 moved by 0.00893 -0.01206 -0.00004
Li1 -0.00109 -0.00235 -0.00330
Li2 -0.00408 -0.01799 0.00064
Li3 0.00079 -0.00165 -0.00151
Li4 0.00204 -0.00253 0.00251
Li5 0.00378 0.00284 -0.00263
Li6 0.00828 0.00434 0.00686
Li7 -0.00009 0.00121 0.00018
Li8 0.00008 0.00002 -0.00019
Li9 0.00250 -0.00104 -0.00027
Li10 0.00070 0.00160 0.00233
Li11 0.00000 -0.00085 0.00119
Li12 0.00059 -0.00213 0.00137
Li13 -0.00113 -0.00256 0.00000
Li14 -0.00192 -0.01767 -0.00056
Li15 0.00887 0.00300 0.00481
Li16 0.00038 -0.00055 -0.00026
Li17 -0.00038 -0.00017 0.00069
Li18 0.00018 0.00011 -0.00022
Al1 0.00021 0.00001 -0.00089
P1 0.00046 -0.00050 -0.00023
P2 0.06605 -0.05514 -0.01790
P3 0.00044 -0.00009 0.00026
P4 -0.00290 0.00086 -0.00088
P5 0.00085 -0.00041 -0.00118
P6 -0.00155 0.00152 -0.00093
P7 -0.00102 0.00221 -0.00053
P8 0.02262 -0.03962 0.03735
P9 -0.00021 -0.02573 -0.01702
P10 0.00021 0.00196 0.00006
P11 0.00714 -0.01166 0.00179
P12 0.00199 -0.00023 0.00139
Sc1 -0.10975 0.14142 0.01361
Cr1 0.00096 -0.00295 0.00119
Fe1 0.00005 0.00080 -0.00025
Ga1 -0.00423 0.02447 -0.02829
Ga2 -0.00080 -0.00055 0.00079

Sc1 moved by -0.00893 0.01206 0.00004
Li1 0.00107 0.00273 0.00326
Li2 0.00400 0.01448 -0.00066
Li3 0.00056 0.00027 -0.00065
Li4 -0.00122 0.00211 -0.00263
Li5 -0.00307 -0.00266 0.00169
Li6 -0.00732 -0.00410 -0.00782
Li7 0.00007 0.00102 -0.00018
Li8 -0.00010 -0.00020 0.00018
Li9 -0.00191 0.00207 -0.00007
Li10 -0.00134 -0.00142 -0.00142
Li11 -0.00237 0.00210 -0.00008
Li12 -0.00193 0.00074 0.00075
Li13 0.00113 0.00274 -0.00001
Li14 0.00202 0.01511 0.00053
Li15 -0.00979 -0.00288 -0.00386
Li16 0.00200 0.00180 -0.00083
Li17 -0.00041 -0.00025 -0.00052
Li18 -0.00071 0.00091 0.00053
Al1 -0.00022 0.00257 0.00087
P1 -0.00120 -0.00332 -0.00053
P2 -0.06118 0.05272 0.01542
P3 0.00082 0.00060 0.00071
P4 0.00110 -0.00049 0.00176
P5 0.00093 0.00071 0.00017
P6 0.00030 -0.00101 -0.00003
P7 0.00043 -0.00084 0.00029
P8 -0.01964 0.03911 -0.03870
P9 -0.00275 0.02430 0.01698
P10 0.00040 -0.00056 0.00011
P11 -0.00786 0.01188 -0.00092
P12 -0.00118 -0.00357 -0.00058
Sc1 0.10540 -0.13529 -0.01035
Cr1 -0.00105 -0.00077 -0.00097
Fe1 -0.00004 0.00076 0.00019
Ga1 0.00426 -0.02363 0.02818
Ga2 0.00078 0.00224 -0.00079

Sc1 moved by -0.00666 0.00000 0.01344
Li1 0.00078 0.00019 0.00412
Li2 0.00450 -0.00152 -0.00313
Li3 0.00028 0.00011 0.00112
Li4 -0.00030 0.00162 -0.00313
Li5 -0.00148 -0.00216 0.00294
Li6 0.00252 -0.00235 -0.00525
Li7 0.00021 0.00113 -0.00011
Li8 0.00015 -0.00009 0.00027
Li9 -0.00144 0.00115 0.00113
Li10 -0.00215 0.00235 0.00385
Li11 0.00141 -0.00136 -0.00102
Li12 -0.00107 -0.00147 0.00328
Li13 -0.00369 0.00012 0.00225
Li14 0.00009 -0.00151 -0.00572
Li15 0.00174 0.00253 -0.00418
Li16 0.00381 0.00267 -0.00211
Li17 -0.00111 -0.00209 -0.00301
Li18 -0.00199 -0.00014 0.00144
Al1 0.00104 0.00130 0.00158
P1 -0.00327 -0.00129 -0.00147
P2 -0.03698 0.02539 0.01827
P3 -0.00082 0.00046 0.00051
P4 -0.00021 0.00024 0.00126
P5 0.00153 0.00011 0.00028
P6 -0.00206 0.00003 -0.00045
P7 0.00205 0.00078 0.00102
P8 0.00965 -0.02549 0.04075
P9 0.00701 0.02524 0.04181
P10 0.00273 0.00060 0.00127
P11 -0.03946 -0.02643 0.01957
P12 -0.00248 -0.00253 -0.00067
Sc1 0.09740 0.00224 -0.19481
Cr1 -0.00155 -0.00187 0.00022
Fe1 -0.00010 0.00074 -0.00037
Ga1 -0.03925 0.00041 0.07866
Ga2 0.00249 0.00086 -0.00024

Cr1 moved by 0.00893 -0.01206 -0.00004
Li1 0.00036 0.00020 0.00013
Li2 0.00029 -0.00143 0.00026
Li3 0.00230 -0.00194 -0.00081
Li4 0.00036 0.00023 0.00298
Li5 0.00176 -0.00092 -0.00001
Li6 0.00135 -0.00041 -0.00028
Li7 -0.00073 -0.00058 0.00167
Li8 -0.00015 -0.01032 -0.00168
Li9 0.00693 0.00214 0.00049
Li10 -0.00199 -0.00068 0.00004
Li11 -0.00190 0.00117 0.00114
Li12 -0.00067 -0.00025 0.00024
Li13 -0.00024 -0.00176 -0.00430
Li14 -0.00466 -0.01299 0.00150
Li15 -0.00157 -0.00027 -0.00018
Li16 0.00297 -0.00188 0.00173
Li17 0.00295 0.00210 -0.00348
Li18 0.00302 0.00444 0.00708
Al1 0.00133 -0.00023 0.00114
P1 -0.00206 -0.00255 -0.00135
P2 -0.00081 0.00107 -0.00093
P3 -0.00053 0.00123 -0.00010
P4 0.01106 -0.02645 0.02706
P5 0.00104 -0.01495 -0.01267
P6 0.00005 0.00221 -0.00022
P7 0.00389 -0.00581 0.00009
P8 0.00392 0.00080 0.00117
P9 -0.00156 0.00100 0.00008
P10 0.04568 -0.03662 -0.01272
P11 -0.00054 -0.00107 -0.00070
P12 -0.00181 -0.00043 -0.00099
Sc1 0.00085 0.00115 -0.00059
Cr1 -0.07011 0.09496 0.00394
Fe1 -0.00176 0.01020 -0.01109
Ga1 -0.00064 -0.00078 0.00111
Ga2 0.00164 -0.00059 0.00027

Cr1 moved by -0.00893 0.01206 0.00004
Li1 -0.00036 0.00021 -0.00014
Li2 -0.00029 -0.00169 -0.00025
Li3 -0.00087 0.00050 -0.00135
Li4 0.00048 -0.00067 -0.00317
Li5 -0.00108 0.00107 -0.00091
Li6 -0.00050 0.00060 -0.00078
Li7 0.00077 0.00279 -0.00169
Li8 0.00022 0.01047 0.00168
Li9 -0.00643 -0.00118 -0.00081
Li10 0.00130 0.00082 0.00091
Li11 -0.00046 0.00010 0.00003
Li12 -0.00061 -0.00111 0.00188
Li13 0.00015 0.00190 0.00422
Li14 0.00453 0.00966 -0.00152
Li15 0.00074 0.00041 0.00116
Li16 -0.00058 0.00310 -0.00279
Li17 -0.00366 -0.00241 0.00362
Li18 -0.00349 -0.00331 -0.00668
Al1 -0.00128 0.00279 -0.00114
P1 0.00126 -0.00126 0.00058
P2 0.00181 -0.00099 0.00005
P3 0.00174 -0.00070 0.00105
P4 -0.01320 0.02765 -0.02747
P5 0.00116 0.01527 0.01181
P6 -0.00139 -0.00171 -0.00077
P7 -0.00414 0.00719 -0.00054
P8 -0.00064 -0.00214 -0.00075
P9 -0.00163 -0.00232 -0.00041
P10 -0.04156 0.03551 0.01180
P11 -0.00043 0.00115 0.00159
P12 0.00253 -0.00338 0.00175
Sc1 -0.00086 0.00332 0.00056
Cr1 0.06594 -0.09694 -0.00090
Fe1 0.00184 -0.00857 0.01072
Ga1 0.00058 0.00160 -0.00111
Ga2 -0.00159 0.00228 -0.00024

Cr1 moved by -0.00666 0.00000 0.01344
Li1 -0.00012 0.00020 0.00027
Li2 0.00022 -0.00156 -0.00030
Li3 -0.00121 0.00075 -0.00052
Li4 -0.00109 0.00336 0.00344
Li5 0.00343 -0.00268 -0.00130
Li6 0.00121 -0.00155 0.00144
Li7 -0.00522 0.00101 0.00121
Li8 -0.00249 -0.00009 -0.00522
Li9 0.00234 0.00525 -0.00398
Li10 0.00261 0.00266 -0.00039
Li11 -0.00224 -0.00186 -0.00217
Li12 -0.00269 -0.00225 0.00159
Li13 0.00174 0.00016 0.00495
Li14 0.00573 -0.00148 -0.00140
Li15 0.00042 0.00183 0.00251
Li16 0.00006 0.00327 -0.00333
Li17 -0.00200 -0.00375 0.00354
Li18 0.00183 -0.00418 -0.00365
Al1 -0.00295 0.00132 -0.00040
P1 0.00160 -0.00167 0.00117
P2 -0.00233 -0.00013 -0.00045
P3 0.00363 0.00110 0.00223
P4 0.00364 -0.01591 0.02780
P5 0.00770 0.01787 0.02618
P6 0.00239 -0.00061 0.00117
P7 -0.02620 -0.01676 0.01094
P8 -0.00116 0.00058 -0.00118
P9 -0.00446 -0.00184 -0.00149
P10 -0.02484 0.01646 0.01330
P11 -0.00324 0.00022 0.00037
P12 0.00232 -0.00217 0.00203
Sc1 0.00140 0.00221 0.00164
Cr1 0.05382 -0.00186 -0.10729
Fe1 -0.01487 0.00085 0.02965
Ga1 0.00330 0.00040 0.00022
Ga2 -0.00229 0.00084 -0.00260

Fe1 moved by 0.00893 -0.01206 -0.00004
Li1 -0.00001 0.00018 0.00001
Li2 -0.00006 -0.00152 -0.00004
Li3 0.00096 -0.00085 -0.00115
Li4 0.00450 0.00105 0.00259
Li5 -0.00002 0.00021 -0.00027
Li6 0.00087 -0.00055 0.00010
Li7 -0.00122 -0.00637 -0.00004
Li8 -0.00038 0.00000 -0.00074
Li9 0.00056 0.00112 -0.00064
Li10 0.00029 -0.00021 0.00056
Li11 -0.00071 0.00032 0.00076
Li12 -0.00096 -0.00076 0.00109
Li13 -0.00053 -0.00832 0.00027
Li14 0.00007 -0.00131 -0.00020
Li15 -0.00039 0.00030 0.00058
Li16 0.00112 0.00080 -0.00103
Li17 0.00396 0.00035 0.00268
Li18 -0.00027 0.00053 -0.00007
Al1 -0.00032 0.00123 -0.00005
P1 -0.00040 -0.00205 0.00000
P2 0.00010 -0.00001 -0.00065
P3 0.00126 0.00052 0.00059
P4 0.04493 -0.03825 -0.00844
P5 0.00379 -0.00475 -0.00118
P6 -0.00055 0.00032 -0.00013
P7 -0.00306 -0.01453 -0.01354
P8 0.00156 -0.00060 -0.00015
P9 -0.00160 -0.00054 -0.00017
P10 0.01726 -0.02646 0.02596
P11 -0.00030 -0.00008 0.00004
P12 0.00034 -0.00187 0.00034
Sc1 0.00004 0.00229 0.00001
Cr1 -0.00165 0.00756 -0.01132
Fe1 -0.06887 0.09083 0.00450
Ga1 0.00002 0.00045 -0.00002
Ga2 -0.00031 0.00096 -0.00025

Fe1 moved by -0.00893 0.01206 0.00004
Li1 0.00001 0.00021 -0.00001
Li2 0.00006 -0.00162 0.00005
Li3 0.00037 -0.00050 -0.00101
Li4 -0.00379 -0.00157 -0.00278
Li5 0.00064 0.00000 -0.00066
Li6 -0.00005 0.00077 -0.00114
Li7 0.00133 0.00887 0.00009
Li8 0.00042 -0.00016 0.00078
Li9 -0.00003 -0.00014 0.00034
Li10 -0.00098 0.00037 0.00035
Li11 -0.00166 0.00095 0.00033
Li12 -0.00037 -0.00058 0.00107
Li13 0.00046 0.00827 -0.00027
Li14 -0.00006 -0.00161 0.00021
Li15 -0.00049 -0.00015 0.00044
Li16 0.00125 0.00047 -0.00007
Li17 -0.00473 -0.00071 -0.00250
Li18 -0.00031 0.00049 0.00038
Al1 0.00034 0.00136 0.00004
P1 -0.00038 -0.00177 -0.00077
P2 0.00093 0.00009 -0.00023
P3 -0.00001 -0.00004 0.00037
P4 -0.04995 0.04065 0.01081
P5 -0.00235 0.00498 0.00030
P6 -0.00073 0.00019 -0.00084
P7 0.00221 0.01605 0.01316
P8 0.00167 -0.00077 0.00052
P9 -0.00161 -0.00085 -0.00019
P10 -0.01647 0.02723 -0.02442
P11 -0.00068 0.00018 0.00087
P12 0.00045 -0.00197 0.00043
Sc1 -0.00006 0.00219 0.00000
Cr1 0.00161 -0.01127 0.01137
Fe1 0.07264 -0.09077 -0.00726
Ga1 -0.00002 0.00038 0.00000
Ga2 0.00032 0.00076 0.00027

Fe1 moved by -0.00666 0.00000 0.01344
Li1 0.00005 0.00020 -0.00002
Li2 -0.00002 -0.00157 0.00005
Li3 0.00144 -0.00154 -0.00093
Li4 0.00113 -0.00177 -0.00163
Li5 -0.00007 0.00029 -0.00027
Li6 -0.00016 0.00094 -0.00115
Li7 0.00228 0.00110 -0.00062
Li8 0.00069 -0.00010 0.00179
Li9 -0.00036 -0.00067 0.00098
Li10 -0.00073 -0.00013 0.00064
Li11 -0.00110 0.00090 0.00084
Li12 0.00009 0.00018 0.00123
Li13 -0.00073 0.00010 -0.00213
Li14 -0.00177 -0.00146 0.00041
Li15 -0.00103 -0.00078 -0.00011
Li16 0.00128 0.00035 -0.00025
Li17 0.00032 0.00136 -0.00150
Li18 -0.00093 0.00171 0.00129
Al1 0.00080 0.00129 0.00013
P1 -0.00107 -0.00192 -0.00051
P2 0.00104 0.00015 -0.00026
P3 -0.00038 0.00011 0.00012
P4 -0.03150 0.02125 0.01424
P5 -0.02871 -0.02004 0.01329
P6 -0.00164 0.00040 -0.00083
P7 0.00661 0.02023 0.03158
P8 0.00235 -0.00094 0.00072
P9 -0.00087 -0.00042 0.00035
P10 0.00780 -0.01969 0.03258
P11 0.00005 -0.00006 0.00064
P12 -0.00029 -0.00190 0.00025
Sc1 -0.00048 0.00223 -0.00054
Cr1 -0.01496 -0.00186 0.02968
Fe1 0.06088 0.00078 -0.12045
Ga1 -0.00069 0.00040 -0.00006
Ga2 0.00069 0.00086 0.00045

Ga1 moved by 0.00893 -0.01206 -0.00004
Li1 -0.00115 -0.00848 -0.00082
Li2 -0.00171 -0.00444 -0.00062
Li3 0.00044 -0.00131 -0.00047
Li4 0.00200 -0.00241 0.00082
Li5 0.00576 0.00234 0.00140
Li6 0.00200 0.00282 0.00107
Li7 0.00006 0.00138 0.00015
Li8 0.00017 0.00033 -0.00005
Li9 0.00223 -0.00141 0.00015
Li10 0.00322 0.00347 0.00523
Li11 0.00147 -0.00265 0.00037
Li12 0.00056 -0.00349 0.00346
Li13 -0.00310 -0.00860 0.00078
Li14 -0.00203 -0.00445 -0.00316
Li15 0.00239 0.00444 -0.00079
Li16 0.00228 -0.00052 -0.00088
Li17 0.00013 -0.00178 -0.00053
Li18 -0.00102 -0.00029 0.00064
Al1 0.00073 -0.00039 -0.00025
P1 -0.00133 0.00163 -0.00088
P2 0.01799 -0.02653 0.01730
P3 0.00036 0.00029 -0.00035
P4 -0.00293 0.00098 -0.00136
P5 0.00102 -0.00019 -0.00013
P6 -0.00314 0.00176 -0.00129
P7 0.00054 0.00352 -0.00004
P8 0.03539 -0.03302 -0.00102
P9 0.00445 -0.01064 0.00028
P10 0.00107 0.00213 0.00079
P11 0.00120 -0.01676 -0.00631
P12 0.00037 -0.00013 -0.00009
Sc1 -0.00428 0.02630 -0.02835
Cr1 -0.00052 -0.00306 0.00169
Fe1 0.00000 0.00079 -0.00040
Ga1 -0.06470 0.07912 0.01283
Ga2 0.00007 -0.00074 0.00083

Ga1 moved by -0.00893 0.01206 0.00004
Li1 0.00109 0.00864 0.00083
Li2 0.00170 0.00128 0.00060
Li3 0.00090 -0.00005 -0.00169
Li4 -0.00120 0.00200 -0.00097
Li5 -0.00503 -0.00212 -0.00228
Li6 -0.00112 -0.00263 -0.00209
Li7 -0.00007 0.00085 -0.00015
Li8 -0.00017 -0.00051 0.00005
Li9 -0.00166 0.00243 -0.00047
Li10 -0.00393 -0.00334 -0.00434
Li11 -0.00384 0.00388 0.00072
Li12 -0.00195 0.00214 -0.00134
Li13 0.00317 0.00901 -0.00076
Li14 0.00204 0.00155 0.00318
Li15 -0.00327 -0.00425 0.00182
Li16 0.00009 0.00179 -0.00022
Li17 -0.00093 0.00136 0.00069
Li18 0.00047 0.00131 -0.00032
Al1 -0.00075 0.00297 0.00025
P1 0.00056 -0.00544 0.00011
P2 -0.01677 0.02594 -0.01698
P3 0.00091 0.00022 0.00131
P4 0.00112 -0.00068 0.00226
P5 0.00079 0.00056 -0.00087
P6 0.00190 -0.00126 0.00036
P7 -0.00111 -0.00210 -0.00018
P8 -0.03529 0.03381 0.00254
P9 -0.00799 0.00905 -0.00053
P10 -0.00045 -0.00078 -0.00064
P11 -0.00229 0.01688 0.00711
P12 0.00044 -0.00369 0.00086
Sc1 0.00420 -0.02181 0.02842
Cr1 0.00042 -0.00067 -0.00147
Fe1 0.00004 0.00078 0.00037
Ga1 0.06806 -0.07956 -0.01535
Ga2 -0.00009 0.00246 -0.00084

Ga1 moved by -0.00666 0.00000 0.01344
Li1 -0.00072 0.00022 -0.00409
Li2 -0.00402 -0.00158 0.00147
Li3 0.00114 -0.00167 -0.00370
Li4 0.00047 -0.00132 0.00283
Li5 0.00217 0.00229 -0.00396
Li6 -0.00110 0.00274 0.00276
Li7 -0.00017 0.00113 0.00010
Li8 -0.00017 -0.00008 -0.00027
Li9 0.00227 -0.00039 -0.00172
Li10 0.00157 -0.00210 -0.00301
Li11 -0.00331 0.00194 0.00263
Li12 -0.00020 0.00032 -0.00157
Li13 0.00356 0.00008 -0.00244
Li14 0.00078 -0.00146 0.00428
Li15 -0.00196 -0.00255 0.00379
Li16 -0.00094 -0.00067 0.00151
Li17 -0.00031 0.00089 0.00296
Li18 0.00170 0.00138 -0.00139
Al1 -0.00115 0.00129 -0.00190
P1 0.00292 -0.00314 0.00108
P2 0.00485 -0.01306 0.02146
P3 0.00183 -0.00013 0.00075
P4 -0.00162 0.00002 -0.00005
P5 0.00011 0.00032 -0.00105
P6 0.00057 0.00062 -0.00019
P7 -0.00344 0.00094 -0.00118
P8 -0.01875 0.01273 0.01025
P9 -0.02100 -0.01334 0.00970
P10 -0.00274 0.00047 -0.00095
P11 0.00342 0.01239 0.02148
P12 0.00371 -0.00070 0.00185
Sc1 -0.03901 0.00224 0.07878
Cr1 0.00209 -0.00186 -0.00024
Fe1 0.00004 0.00074 0.00028
Ga1 0.07009 0.00042 -0.14053
Ga2 -0.00268 0.00086 0.00025

Ga2 moved by 0.00893 -0.01206 -0.00004
Li1 -0.00375 -0.01060 0.00066
Li2 -0.00252 -0.00507 -0.00371
Li3 0.00434 0.00402 -0.00267
Li4 0.00153 -0.00119 -0.00020
Li5 0.00083 -0.00185 -0.00098
Li6 -0.00037 -0.00124 -0.00005
Li7 -0.00157 -0.00976 -0.00078
Li8 -0.00200 -0.00377 -0.00087
Li9 0.00015 0.00026 0.00040
Li10 0.00163 -0.00282 0.00134
Li11 0.00479 0.00341 0.00283
Li12 0.00117 0.00277 0.00265
Li13 0.00017 0.00033 -0.00011
Li14 -0.00010 -0.00107 0.00018
Li15 0.00170 -0.00266 0.00133
Li16 0.00597 0.00452 0.00515
Li17 0.00287 -0.00343 0.00009
Li18 0.00165 -0.00226 0.00315
Al1 -0.00673 0.02412 -0.02199
P1 0.00759 -0.01196 0.00174
P2 0.00181 0.00222 0.00066
P3 0.00302 -0.01959 -0.00972
P4 -0.00103 0.00162 -0.00033
P5 0.00015 0.00339 -0.00070
P6 0.01423 -0.02738 0.02537
P7 -0.00034 0.00035 -0.00030
P8 -0.00066 0.00066 -0.00144
P9 -0.00201 -0.00126 0.00151
P10 -0.00312 0.00170 -0.00074
P11 0.00025 0.00341 0.00055
P12 0.03862 -0.03591 -0.00750
Sc1 -0.00079 0.00084 0.00126
Cr1 0.00152 -0.00330 -0.00053
Fe1 -0.00031 0.00085 0.00025
Ga1 0.00006 -0.00119 -0.00175
Ga2 -0.06877 0.09184 0.00528

Ga2 moved by -0.00893 0.01206 0.00004
Li1 0.00379 0.01129 -0.00066
Li2 0.00250 0.00196 0.00371
Li3 -0.00301 -0.00538 0.00052
Li4 -0.00072 0.00077 0.00005
Li5 -0.00016 0.00201 0.00005
Li6 0.00122 0.00141 -0.00097
Li7 0.00153 0.01170 0.00080
Li8 0.00202 0.00356 0.00086
Li9 0.00041 0.00077 -0.00070
Li10 -0.00230 0.00299 -0.00043
Li11 -0.00711 -0.00211 -0.00167
Li12 -0.00248 -0.00414 -0.00050
Li13 -0.00019 -0.00014 0.00010
Li14 0.00008 -0.00186 -0.00018
Li15 -0.00256 0.00281 -0.00030
Li16 -0.00365 -0.00331 -0.00628
Li17 -0.00364 0.00302 0.00005
Li18 -0.00223 0.00332 -0.00283
Al1 0.00676 -0.02153 0.02193
P1 -0.00884 0.00781 -0.00239
P2 -0.00083 -0.00215 -0.00157
P3 -0.00184 0.02025 0.01062
P4 -0.00078 -0.00129 0.00131
P5 0.00163 -0.00304 -0.00019
P6 -0.01526 0.02718 -0.02491
P7 -0.00030 0.00102 0.00014
P8 0.00387 -0.00202 0.00182
P9 -0.00117 -0.00008 -0.00186
P10 0.00370 -0.00030 0.00099
P11 -0.00122 -0.00332 0.00039
P12 -0.04127 0.03433 0.00966
Sc1 0.00078 0.00363 -0.00126
Cr1 -0.00140 -0.00041 0.00029
Fe1 0.00027 0.00073 -0.00019
Ga1 -0.00008 0.00201 0.00174
Ga2 0.07247 -0.09149 -0.00814

Ga2 moved by -0.00666 0.00000 0.01344
Li1 0.00388 0.00016 -0.00249
Li2 0.00119 -0.00156 0.00489
Li3 -0.00131 -0.00350 0.00266
Li4 -0.00210 -0.00164 0.00148
Li5 0.00012 0.00156 0.00257
Li6 0.00254 0.00141 -0.00263
Li7 0.00004 0.00116 -0.00466
Li8 -0.00438 -0.00010 0.00244
Li9 0.00010 -0.00069 -0.00301
Li10 -0.00056 -0.00136 0.00351
Li11 0.00053 0.00284 -0.00335
Li12 -0.00264 0.00213 0.00482
Li13 0.00005 0.00010 0.00015
Li14 0.00032 -0.00146 0.00006
Li15 0.00170 -0.00124 -0.00162
Li16 0.00298 -0.00157 -0.00442
Li17 -0.00290 0.00121 0.00164
Li18 -0.00045 0.00172 -0.00272
Al1 -0.02784 0.00129 0.05696
P1 -0.02490 -0.01873 0.01000
P2 -0.00240 -0.00060 -0.00180
P3 0.00789 0.01866 0.02881
P4 0.00165 0.00030 0.00227
P5 0.00341 0.00002 0.00131
P6 0.00723 -0.01923 0.02911
P7 0.00064 0.00073 0.00018
P8 0.00094 -0.00128 -0.00124
P9 -0.00226 -0.00008 -0.00161
P10 0.00128 0.00067 0.00040
P11 -0.00340 0.00070 -0.00089
P12 -0.02544 0.01593 0.01107
Sc1 0.00178 0.00224 -0.00058
Cr1 -0.00087 -0.00186 -0.00184
Fe1 -0.00017 0.00076 0.00002
Ga1 0.00121 0.00041 0.00217
Ga2 0.06216 0.00090 -0.13366
```

### The modes' shifts

Each relaxed mode's eigenvector was applied to the two cells' dynamical matrices, which gives its frequency in each to first order and keeps the modes paired. The bulk modulus from the two cells is 1.1052/0.02400 = 46.1 GPa. For the highest mode the slope is (451.80 − 440.94)/1.1052 = 9.82 cm⁻¹ per GPa, and its Grüneisen parameter, the modulus times the slope over the frequency, is 46.1 × 9.82/446.4 = 1.01. An error bar is half the difference between the slopes from squeezing and from stretching, so it holds both the noise and the curvature.

| cm⁻¹ | Symmetry | Squeezed | Stretched | Slope (cm⁻¹ per GPa) | Grüneisen parameter | Kinetic energy and motion |
| --- | --- | --- | --- | --- | --- | --- |
| 94.96 | B | 96.38 | 93.58 | 2.54 ± 0.03 | 1.23 | Ga 44%, P 33% |
| 95.69 | B | 96.98 | 94.39 | 2.34 ± 0.07 | 1.13 | P 35%, Fe 20%, Cr 18% |
| 104.25 | B | 105.25 | 103.30 | 1.76 ± 0.02 | 0.78 | P 33%, Ga 21%, Fe 21% |
| 105.77 | B | 106.73 | 104.83 | 1.72 ± 0.04 | 0.75 | Ga 59%, P 30% |
| 107.15 | A | 108.19 | 106.11 | 1.88 ± 0.05 | 0.81 | Ga 42%, P 31% |
| 108.57 | A | 109.63 | 107.54 | 1.89 ± 0.02 | 0.80 | Ga 43%, P 33% |
| 130.33 | B | 131.03 | 129.65 | 1.25 ± 0.02 | 0.44 | P 41%, Cr 17%, Fe 15% |
| 136.28 | A | 137.45 | 135.15 | 2.08 ± 0.02 | 0.70 | P 35%, Sc 21%, Cr 16% |
| 138.02 | B | 138.74 | 137.34 | 1.27 ± 0.01 | 0.42 | P 48%, Sc 25% |
| 139.68 | A | 140.90 | 138.48 | 2.19 ± 0.03 | 0.72 | P 25%, Fe 23%, Cr 17% |
| 140.62 | B | 141.53 | 139.73 | 1.63 ± 0.03 | 0.53 | P 68%, Li 21% |
| 144.56 | B | 145.61 | 143.53 | 1.89 ± 0.04 | 0.60 | P 46%, Cr 16% |
| 152.78 | A | 153.90 | 151.68 | 2.00 ± 0.03 | 0.60 | P 42%, Ga 23%, Al 16% |
| 154.57 | B | 155.56 | 153.61 | 1.77 ± 0.03 | 0.53 | P 37%, Ga 26%, Al 19% |
| 173.91 | B | 175.61 | 172.30 | 2.99 ± 0.02 | 0.79 | Cr 35%, P 32%, Fe 27% |
| 179.92 | A | 181.39 | 178.45 | 2.66 ± 0.07 | 0.68 | P 67% |
| 181.19 | B | 182.52 | 179.89 | 2.38 ± 0.03 | 0.61 | P 75% |
| 183.43 | B | 184.27 | 182.59 | 1.52 ± 0.04 | 0.38 | P 82% |
| 186.02 | A | 188.22 | 183.89 | 3.93 ± 0.03 | 0.97 | P 62%, Li 25% |
| 193.09 | B | 195.13 | 191.08 | 3.66 ± 0.07 | 0.87 | P 51%, Ga 22%, Li 22% |
| 197.87 | B | 200.48 | 195.36 | 4.63 ± 0.04 | 1.08 | P 40%, Li 28%, Ga 18% |
| 198.23 | A | 200.88 | 195.62 | 4.76 ± 0.07 | 1.11 | P 59%, Li 30% |
| 204.38 | A | 208.07 | 200.74 | 6.63 ± 0.12 | 1.49 | P 50%, Li 35% |
| 205.96 | A | 209.17 | 202.80 | 5.76 ± 0.09 | 1.29 | P 42%, Li 36% |
| 206.52 | B | 211.76 | 201.46 | 9.33 ± 0.08 | 2.08 | Li 66%, P 17% |
| 206.97 | B | 211.21 | 202.79 | 7.62 ± 0.14 | 1.70 | Li 52%, P 24%, Ga 17% |
| 207.86 | A | 209.98 | 205.77 | 3.81 ± 0.07 | 0.84 | P 81%, Li 17% |
| 213.00 | B | 215.32 | 210.72 | 4.16 ± 0.07 | 0.90 | P 50%, Li 35% |
| 214.64 | B | 217.46 | 211.87 | 5.06 ± 0.09 | 1.09 | Li 38%, P 37% |
| 218.14 | A | 219.93 | 216.39 | 3.21 ± 0.05 | 0.68 | P 66%, Li 21% |
| 221.83 | A | 227.87 | 215.97 | 10.77 ± 0.11 | 2.24 | Li 81%, P 17% |
| 224.34 | A | 226.45 | 222.23 | 3.81 ± 0.09 | 0.78 | P 81%, Li 19% |
| 224.52 | B | 228.34 | 220.79 | 6.83 ± 0.09 | 1.40 | Li 42%, P 37% |
| 227.32 | B | 230.72 | 223.98 | 6.10 ± 0.10 | 1.23 | Li 38%, P 36%, Sc 15% |
| 229.66 | B | 235.46 | 223.98 | 10.38 ± 0.14 | 2.08 | Li 73% |
| 236.08 | B | 240.05 | 232.18 | 7.12 ± 0.12 | 1.39 | Li 50%, P 28% |
| 242.82 | B | 247.35 | 238.30 | 8.18 ± 0.19 | 1.55 | Li 82% |
| 243.02 | A | 246.06 | 240.02 | 5.46 ± 0.10 | 1.03 | P 58%, Li 28% |
| 247.13 | B | 251.78 | 242.58 | 8.33 ± 0.13 | 1.55 | Li 61%, P 33% |
| 247.88 | A | 251.18 | 244.62 | 5.94 ± 0.11 | 1.10 | P 54%, Li 41% |
| 253.41 | A | 258.26 | 248.70 | 8.65 ± 0.10 | 1.57 | Li 58%, P 36% |
| 254.28 | B | 258.66 | 249.97 | 7.87 ± 0.14 | 1.42 | Li 45%, P 38% |
| 257.17 | A | 262.50 | 251.99 | 9.51 ± 0.12 | 1.70 | Li 56%, P 43% |
| 264.67 | B | 270.21 | 259.25 | 9.91 ± 0.15 | 1.72 | Li 59%, P 33% |
| 265.03 | A | 269.61 | 260.56 | 8.18 ± 0.11 | 1.42 | Li 57%, P 35% |
| 270.87 | B | 275.03 | 266.81 | 7.44 ± 0.11 | 1.26 | Li 51%, P 34% |
| 275.96 | A | 278.63 | 273.32 | 4.80 ± 0.10 | 0.80 | P 82%, Li 18% |
| 276.38 | B | 281.74 | 271.09 | 9.63 ± 0.18 | 1.60 | Li 77%, P 16% |
| 279.27 | A | 283.93 | 274.72 | 8.33 ± 0.11 | 1.37 | P 64%, Li 35% |
| 284.67 | B | 289.71 | 279.69 | 9.06 ± 0.17 | 1.47 | Li 64%, P 30% |
| 285.70 | B | 290.91 | 280.52 | 9.40 ± 0.22 | 1.51 | Li 67%, P 21% |
| 287.58 | A | 292.31 | 282.97 | 8.46 ± 0.10 | 1.35 | P 72%, Li 28% |
| 291.12 | B | 296.16 | 286.15 | 9.05 ± 0.16 | 1.43 | Li 65%, P 29% |
| 293.92 | A | 298.77 | 289.12 | 8.74 ± 0.18 | 1.37 | Li 50%, P 46% |
| 295.56 | B | 300.63 | 290.57 | 9.11 ± 0.15 | 1.42 | Li 60%, P 32% |
| 299.61 | B | 304.93 | 294.35 | 9.57 ± 0.20 | 1.47 | Li 64%, P 28% |
| 299.64 | A | 302.69 | 296.60 | 5.51 ± 0.13 | 0.85 | P 63%, Li 35% |
| 305.69 | B | 310.92 | 300.54 | 9.39 ± 0.16 | 1.41 | Li 69%, P 22% |
| 309.72 | B | 315.14 | 304.34 | 9.77 ± 0.21 | 1.45 | Li 57%, P 36% |
| 310.30 | A | 315.32 | 305.33 | 9.04 ± 0.18 | 1.34 | Li 54%, P 43% |
| 314.47 | B | 320.33 | 308.70 | 10.52 ± 0.19 | 1.54 | Li 58%, P 33% |
| 317.53 | A | 323.37 | 311.75 | 10.51 ± 0.21 | 1.52 | Li 48%, P 39% |
| 321.27 | A | 327.04 | 315.53 | 10.41 ± 0.22 | 1.49 | Li 66%, P 28% |
| 323.39 | A | 327.11 | 319.70 | 6.71 ± 0.15 | 0.95 | P 59%, Li 39% |
| 325.87 | B | 331.87 | 319.95 | 10.78 ± 0.21 | 1.52 | Li 47%, P 35% |
| 327.66 | A | 333.43 | 321.97 | 10.37 ± 0.19 | 1.46 | Li 77%, P 22% |
| 327.96 | B | 333.71 | 322.28 | 10.34 ± 0.20 | 1.45 | Li 49%, P 37% |
| 333.15 | B | 339.42 | 326.98 | 11.26 ± 0.20 | 1.56 | Li 61%, P 31% |
| 334.98 | A | 342.80 | 327.35 | 13.98 ± 0.18 | 1.92 | Li 74%, P 23% |
| 337.03 | B | 343.33 | 330.79 | 11.34 ± 0.23 | 1.55 | Li 73%, P 24% |
| 337.90 | A | 345.12 | 330.79 | 12.97 ± 0.22 | 1.77 | Li 74%, P 25% |
| 339.93 | B | 345.94 | 334.01 | 10.79 ± 0.19 | 1.46 | Li 68%, P 22% |
| 346.66 | A | 353.69 | 339.76 | 12.61 ± 0.20 | 1.68 | Li 84% |
| 347.30 | A | 352.88 | 341.80 | 10.02 ± 0.18 | 1.33 | Li 70%, P 21% |
| 348.97 | B | 355.93 | 342.18 | 12.43 ± 0.16 | 1.64 | Li 88% |
| 350.97 | A | 356.72 | 345.28 | 10.35 ± 0.21 | 1.36 | Li 59%, P 26% |
| 357.64 | A | 363.04 | 352.28 | 9.73 ± 0.21 | 1.25 | Li 66%, P 23% |
| 357.69 | B | 363.76 | 351.68 | 10.93 ± 0.21 | 1.41 | Li 66%, P 21% |
| 359.20 | A | 365.91 | 352.58 | 12.06 ± 0.23 | 1.55 | Li 79%, P 18% |
| 361.95 | B | 367.99 | 356.00 | 10.85 ± 0.20 | 1.38 | Li 72%, P 20% |
| 364.36 | A | 371.32 | 357.45 | 12.55 ± 0.27 | 1.59 | Li 82%, P 15% |
| 364.84 | B | 371.03 | 358.73 | 11.13 ± 0.21 | 1.40 | Li 60%, P 24% |
| 370.34 | A | 377.27 | 363.49 | 12.47 ± 0.26 | 1.55 | Li 78%, P 18% |
| 372.46 | B | 378.70 | 366.32 | 11.20 ± 0.19 | 1.38 | Li 61%, P 23% |
| 374.18 | B | 380.48 | 367.97 | 11.32 ± 0.19 | 1.39 | Li 76%, P 16% |
| 377.44 | B | 383.11 | 371.85 | 10.19 ± 0.19 | 1.24 | Li 83% |
| 378.06 | A | 384.78 | 371.40 | 12.10 ± 0.25 | 1.47 | Li 77%, P 19% |
| 379.60 | A | 386.26 | 373.02 | 11.98 ± 0.23 | 1.45 | Li 87% |
| 380.56 | B | 386.89 | 374.34 | 11.36 ± 0.20 | 1.37 | Li 77%, P 16% |
| 384.96 | A | 390.89 | 379.09 | 10.68 ± 0.22 | 1.28 | Li 79%, P 17% |
| 389.64 | B | 395.45 | 383.92 | 10.43 ± 0.19 | 1.23 | Li 76% |
| 391.76 | A | 398.60 | 385.00 | 12.31 ± 0.25 | 1.45 | Li 83% |
| 392.90 | B | 398.53 | 387.31 | 10.15 ± 0.21 | 1.19 | Li 80% |
| 397.77 | A | 403.93 | 391.69 | 11.07 ± 0.21 | 1.28 | Li 91% |
| 398.29 | B | 404.39 | 392.26 | 10.98 ± 0.22 | 1.27 | Li 64%, P 23% |
| 401.75 | B | 407.99 | 395.58 | 11.23 ± 0.22 | 1.29 | Li 73% |
| 405.84 | B | 410.78 | 400.98 | 8.87 ± 0.16 | 1.01 | Li 80% |
| 408.91 | B | 414.60 | 403.30 | 10.23 ± 0.19 | 1.15 | Li 89% |
| 410.81 | B | 416.61 | 405.09 | 10.42 ± 0.19 | 1.17 | Li 59%, P 22% |
| 412.78 | A | 418.48 | 407.16 | 10.25 ± 0.18 | 1.14 | Li 74%, P 19% |
| 423.01 | B | 427.16 | 418.90 | 7.47 ± 0.14 | 0.81 | Li 58%, Al 24% |
| 424.73 | A | 430.38 | 419.14 | 10.16 ± 0.20 | 1.10 | Li 69% |
| 435.77 | A | 441.47 | 430.11 | 10.28 ± 0.23 | 1.09 | Li 76%, P 15% |
| 441.26 | B | 446.06 | 436.52 | 8.63 ± 0.18 | 0.90 | Li 70% |
| 446.37 | A | 451.80 | 440.94 | 9.82 ± 0.25 | 1.01 | Li 74%, P 16% |

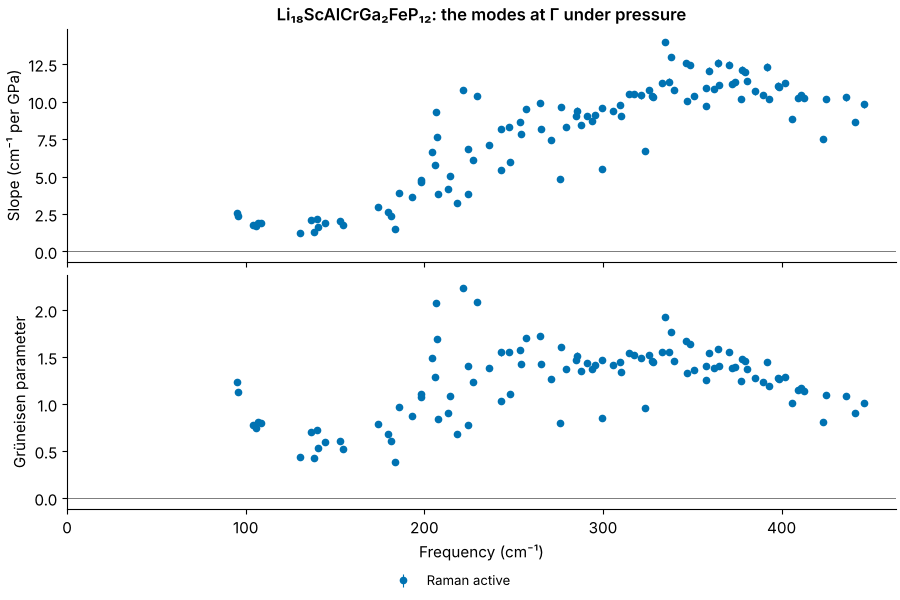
The slope with pressure (top) and the Grüneisen parameter (bottom) of each mode at Γ of polymorph F1 of Li18ScAlCrGa2FeP12. An error bar is half the difference between the slopes from squeezing and from stretching.

The error bars are numerical, and rounded up. They leave out the functional's own error, which is usually the larger, and all effects of temperature.

```
Our DFT code, r²SCAN+rVV10+U with spin, the forces in the squeezed cell: 36 atoms (C2 at rest), 6×3×3 k-points, 500 eV, 11 s (median of 109 runs) on one NVIDIA GB200 GPU
Our DFT code, r²SCAN+rVV10+U with spin, the forces in the stretched cell: 36 atoms (C2 at rest), 6×3×3 k-points, 500 eV, 12 s (median of 109 runs) on one NVIDIA GB200 GPU
```

## The linear electro-optic effect: polymorph F1 of Li18ScAlCrGa2FeP12

The state of this polymorph that was run is F1-1.

The modes are from r²SCAN+rVV10 with a Hubbard U of 3.83 eV on Cr and 4.67 eV on Fe, and the response to a field from HSE06, in our DFT code. The log of the vibrations tells of the spins and the U.

A field changes the inverse of ε∞ by r times the field, which is the linear electro-optic effect. In a field too fast for the crystal to change its shape, r has two parts. The electrons' is −4d/n⁴ along a principal axis, from the second-harmonic tensor d that was calculated for the second harmonics, in HSE06. In pm/V, with the light's pairs xx, yy, zz, yz, xz and xy as rows and the field along x, y and z as columns, it is:

```
 0.000   1.661   0.000
 0.000  -0.306   0.000
 0.000  -1.097   0.000
-0.796   0.000  -1.209
 0.000  -0.846   0.000
 1.810   0.000  -1.124
```

The ions' part comes from modes that both carry a dipole p and have a Raman tensor R. A field E moves the mode by p·E/ω², which changes ε∞ by 4πR/V times that. The dipoles and tensors are those calculated for the infrared and Raman spectra. The tensors are from frozen modes in HSE06, in version 0.2.0. Each mode gives the following to r₁₂, the largest entry of the whole, and to its own largest entry, in pm/V:

| cm⁻¹ | Symmetry | Size of p (e/√amu) | Size of R (Å²/√amu) | To r₁₂ | Its largest |
| --- | --- | --- | --- | --- | --- |
| 95.0 | B | 0.0396 | 0.750 | 0.0000 | 0.0207 |
| 95.7 | B | 0.0823 | 1.002 | 0.0000 | 0.0486 |
| 104.3 | B | 0.0492 | 1.089 | 0.0000 | 0.0320 |
| 105.8 | B | 0.0274 | 0.149 | 0.0000 | 0.0027 |
| 107.1 | A | 0.0626 | 0.390 | -0.0103 | 0.0134 |
| 108.6 | A | 0.0687 | 0.678 | 0.0389 | 0.0389 |
| 130.3 | B | 0.0844 | 4.662 | 0.0000 | 0.1352 |
| 136.3 | A | 0.0441 | 3.341 | 0.0355 | 0.0439 |
| 138.0 | B | 0.0497 | 0.982 | 0.0000 | 0.0098 |
| 139.7 | A | 0.0323 | 5.646 | -0.0445 | 0.0639 |
| 140.6 | B | 0.0338 | 2.274 | 0.0000 | 0.0248 |
| 144.6 | B | 0.0272 | 4.059 | 0.0000 | 0.0258 |
| 152.8 | A | 0.0602 | 3.542 | -0.0089 | 0.0607 |
| 154.6 | B | 0.0892 | 1.311 | 0.0000 | 0.0289 |
| 173.9 | B | 0.2720 | 3.121 | 0.0000 | 0.1791 |
| 179.9 | A | 0.0437 | 3.533 | -0.0370 | 0.0370 |
| 181.2 | B | 0.0476 | 4.544 | 0.0000 | 0.0424 |
| 183.4 | B | 0.0821 | 1.831 | 0.0000 | 0.0273 |
| 186.0 | A | 0.2059 | 5.429 | 0.0352 | 0.1874 |
| 193.1 | B | 0.1372 | 1.514 | 0.0000 | 0.0371 |
| 197.9 | B | 0.1419 | 2.217 | 0.0000 | 0.0612 |
| 198.2 | A | 0.0254 | 5.144 | 0.0039 | 0.0206 |
| 204.4 | A | 0.0594 | 6.344 | 0.0385 | 0.0408 |
| 206.0 | A | 0.1499 | 6.883 | -0.0346 | 0.1914 |
| 206.5 | B | 0.2715 | 4.124 | 0.0000 | 0.1942 |
| 207.0 | B | 0.1612 | 2.986 | 0.0000 | 0.0653 |
| 207.9 | A | 0.0316 | 3.994 | -0.0137 | 0.0168 |
| 213.0 | B | 0.1987 | 1.111 | 0.0000 | 0.0322 |
| 214.6 | B | 0.1892 | 3.529 | 0.0000 | 0.0774 |
| 218.1 | A | 0.0005 | 4.011 | 0.0001 | 0.0002 |
| 221.8 | A | 0.3604 | 4.021 | 0.1619 | 0.1640 |
| 224.3 | A | 0.0975 | 7.733 | -0.0326 | 0.0790 |
| 224.5 | B | 0.3592 | 1.704 | 0.0000 | 0.0681 |
| 227.3 | B | 0.1230 | 1.794 | 0.0000 | 0.0197 |
| 229.7 | B | 0.1943 | 1.889 | 0.0000 | 0.0496 |
| 236.1 | B | 0.2158 | 4.366 | 0.0000 | 0.1009 |
| 242.8 | B | 0.2366 | 3.047 | 0.0000 | 0.0964 |
| 243.0 | A | 0.0419 | 3.558 | -0.0042 | 0.0208 |
| 247.1 | B | 0.2722 | 0.312 | 0.0000 | 0.0072 |
| 247.9 | A | 0.1764 | 14.401 | 0.0229 | 0.2640 |
| 253.4 | A | 0.0771 | 6.572 | 0.0423 | 0.0423 |
| 254.3 | B | 0.4044 | 0.684 | 0.0000 | 0.0190 |
| 257.2 | A | 0.1702 | 12.864 | 0.0188 | 0.2283 |
| 264.7 | B | 0.1319 | 1.071 | 0.0000 | 0.0136 |
| 265.0 | A | 0.4376 | 5.311 | -0.2032 | 0.2032 |
| 270.9 | B | 0.0126 | 2.687 | 0.0000 | 0.0026 |
| 276.0 | A | 0.0023 | 15.451 | 0.0026 | 0.0029 |
| 276.4 | B | 0.2519 | 3.065 | 0.0000 | 0.0528 |
| 279.3 | A | 0.0248 | 11.067 | -0.0025 | 0.0181 |
| 284.7 | B | 0.4464 | 6.013 | 0.0000 | 0.1964 |
| 285.7 | B | 0.1441 | 1.796 | 0.0000 | 0.0179 |
| 287.6 | A | 0.1176 | 3.994 | 0.0149 | 0.0383 |
| 291.1 | B | 0.3078 | 2.605 | 0.0000 | 0.0558 |
| 293.9 | A | 0.2633 | 2.575 | -0.0537 | 0.0537 |
| 295.6 | B | 0.5193 | 1.909 | 0.0000 | 0.0570 |
| 299.6 | B | 0.0956 | 1.102 | 0.0000 | 0.0077 |
| 299.6 | A | 0.1567 | 1.573 | 0.0225 | 0.0225 |
| 305.7 | B | 0.7472 | 1.465 | 0.0000 | 0.0586 |
| 309.7 | B | 0.3577 | 1.224 | 0.0000 | 0.0302 |
| 310.3 | A | 0.4987 | 5.449 | 0.2722 | 0.2722 |
| 314.5 | B | 1.1429 | 4.396 | 0.0000 | 0.2875 |
| 317.5 | A | 1.1393 | 6.359 | 0.1604 | 0.5298 |
| 321.3 | A | 0.6643 | 4.365 | -0.0409 | 0.1818 |
| 323.4 | A | 0.1684 | 11.543 | 0.1367 | 0.1367 |
| 325.9 | B | 0.8556 | 2.869 | 0.0000 | 0.0861 |
| 327.7 | A | 0.2801 | 7.124 | 0.1211 | 0.1211 |
| 328.0 | B | 0.5774 | 2.442 | 0.0000 | 0.0760 |
| 333.1 | B | 1.2926 | 3.565 | 0.0000 | 0.2570 |
| 335.0 | A | 0.3190 | 3.896 | -0.0307 | 0.0669 |
| 337.0 | B | 1.5163 | 2.971 | 0.0000 | 0.2933 |
| 337.9 | A | 0.1665 | 11.017 | -0.0665 | 0.0980 |
| 339.9 | B | 0.6735 | 2.175 | 0.0000 | 0.0632 |
| 346.7 | A | 0.4837 | 6.693 | 0.1712 | 0.1712 |
| 347.3 | A | 0.9491 | 2.861 | -0.0936 | 0.1703 |
| 349.0 | B | 0.3618 | 2.337 | 0.0000 | 0.0512 |
| 351.0 | A | 0.7892 | 4.065 | -0.1661 | 0.2332 |
| 357.6 | A | 0.0316 | 3.733 | -0.0036 | 0.0072 |
| 357.7 | B | 0.7680 | 2.777 | 0.0000 | 0.0670 |
| 359.2 | A | 0.4283 | 5.134 | 0.1129 | 0.1294 |
| 362.0 | B | 0.4827 | 4.022 | 0.0000 | 0.0737 |
| 364.4 | A | 0.1147 | 3.982 | -0.0114 | 0.0203 |
| 364.8 | B | 0.7382 | 2.421 | 0.0000 | 0.0803 |
| 370.3 | A | 0.0352 | 5.257 | 0.0043 | 0.0102 |
| 372.5 | B | 0.4964 | 3.077 | 0.0000 | 0.0501 |
| 374.2 | B | 0.3410 | 1.315 | 0.0000 | 0.0250 |
| 377.4 | B | 0.2652 | 1.023 | 0.0000 | 0.0104 |
| 378.1 | A | 0.8524 | 1.076 | -0.0203 | 0.0370 |
| 379.6 | A | 0.4674 | 3.096 | 0.0270 | 0.0598 |
| 380.6 | B | 0.2093 | 4.508 | 0.0000 | 0.0441 |
| 385.0 | A | 0.3754 | 4.059 | 0.0417 | 0.0528 |
| 389.6 | B | 0.5326 | 1.635 | 0.0000 | 0.0281 |
| 391.8 | A | 0.3215 | 3.028 | -0.0097 | 0.0424 |
| 392.9 | B | 0.1548 | 3.551 | 0.0000 | 0.0212 |
| 397.8 | A | 0.0515 | 4.229 | 0.0113 | 0.0113 |
| 398.3 | B | 0.4164 | 1.877 | 0.0000 | 0.0281 |
| 401.8 | B | 0.2718 | 3.331 | 0.0000 | 0.0390 |
| 405.8 | B | 0.1343 | 2.109 | 0.0000 | 0.0097 |
| 408.9 | B | 0.3232 | 1.104 | 0.0000 | 0.0136 |
| 410.8 | B | 0.1860 | 2.056 | 0.0000 | 0.0149 |
| 412.8 | A | 0.3268 | 9.413 | 0.1443 | 0.1443 |
| 423.0 | B | 0.4352 | 1.631 | 0.0000 | 0.0233 |
| 424.7 | A | 0.3211 | 2.767 | -0.0298 | 0.0339 |
| 435.8 | A | 0.0827 | 8.838 | -0.0249 | 0.0322 |
| 441.3 | B | 0.2999 | 1.584 | 0.0000 | 0.0155 |
| 446.4 | A | 0.0050 | 4.440 | -0.0005 | 0.0009 |

Together with the electrons' part, the tensor at zero strain is:

```
 0.000   2.359   0.000
 0.000  -0.531   0.000
 0.000  -1.837   0.000
-1.568   0.000  -1.720
 0.000  -1.406   0.000
 2.278   0.000  -1.097
```

So r₁₂ is 1.661 from the electrons plus 0.698 from the ions, or 2.359 pm/V. The estimate for d gives an error of 0.089, an error of 8.42 Å² in each atom's Raman slopes 0.665, the tests of the frequencies 0.000 and the error of ε∞ 0.101, which is 0.678 in quadrature. A slow field also strains the crystal, which adds a part that isn't included. The light's frequency is taken as zero.

The entries depend on the axes, which are the Cartesian ones of the relaxed cell. Over all directions the largest coefficient is 3.06, with the light polarised along (-0.78, 0.55, 0.29) and the field along (-0.80, 0.58, 0.13).

### A check with other Raman tensors

The tensors above were kept so that r agrees with the Raman spectrum. Averaged over the symmetry, they are these slopes of the cell's polarisability in Å², for a shift of one atom of each site along each axis, as xx, yy, zz, yz, xz and xy:

```
Li1 x 0.000 0.000 0.000 -1.515 0.000 1.534
Li1 y 4.653 2.181 -1.709 0.000 -2.449 0.000
Li1 z 0.000 0.000 0.000 -0.909 0.000 0.041
Li2 x 0.000 0.000 0.000 1.907 0.000 -1.132
Li2 y 0.198 1.676 2.321 0.000 1.142 0.000
Li2 z 0.000 0.000 0.000 1.284 0.000 0.222
Li3 x -6.573 -7.278 -3.949 2.282 -2.289 -3.692
Li3 y -1.362 3.036 1.186 -1.091 4.068 0.709
Li3 z 1.118 -0.645 2.013 -0.112 -1.203 2.317
Li4 x 0.184 1.897 4.507 0.100 1.889 0.323
Li4 y 6.089 0.846 -3.759 1.610 -3.593 3.950
Li4 z 6.490 -0.433 -4.485 0.365 -4.557 -0.499
Li5 x 7.060 4.931 4.761 -0.409 -1.529 0.439
Li5 y -2.319 -4.301 -7.509 -0.112 -0.925 -0.201
Li5 z -4.744 -1.530 0.525 -3.802 0.837 -0.394
Li6 x 0.576 0.982 -1.128 1.705 1.025 -1.860
Li6 y -5.848 -4.199 2.646 -1.557 -0.055 0.089
Li6 z 6.405 4.242 3.814 4.132 0.207 0.443
Li7 x 0.000 0.000 0.000 -7.396 0.000 0.484
Li7 y -5.137 -3.048 -3.409 0.000 1.536 0.000
Li7 z 0.000 0.000 0.000 4.030 0.000 -4.143
Li8 x 0.000 0.000 0.000 0.270 0.000 -4.624
Li8 y -12.142 -8.586 -0.969 0.000 0.573 0.000
Li8 z 0.000 0.000 0.000 -6.870 0.000 2.458
Li9 x 7.804 3.566 1.523 3.520 -0.499 -0.614
Li9 y 3.001 0.980 -0.009 1.400 -1.436 2.124
Li9 z -0.119 3.359 6.226 1.247 3.826 -2.421
Li11 x 4.683 3.271 2.856 -1.595 -0.979 2.882
Li11 y 5.190 3.574 3.206 0.195 -1.575 0.224
Li11 z 4.301 5.363 8.323 0.560 2.239 -2.704
Li13 x 0.000 0.000 0.000 1.291 0.000 3.385
Li13 y 0.770 2.245 4.039 0.000 0.972 0.000
Li13 z 0.000 0.000 0.000 -7.554 0.000 4.608
Li14 x 0.000 0.000 0.000 -3.732 0.000 4.903
Li14 y 2.260 7.683 7.596 0.000 5.039 0.000
Li14 z 0.000 0.000 0.000 6.416 0.000 -0.374
Al1 x 0.000 0.000 0.000 -4.128 0.000 -1.489
Al1 y -1.923 3.478 -1.828 0.000 -0.280 0.000
Al1 z 0.000 0.000 0.000 -1.293 0.000 -3.982
P1 x 12.378 2.635 5.580 -1.103 -0.762 10.099
P1 y 4.703 6.042 6.347 -0.848 -0.116 6.366
P1 z 0.807 -1.341 0.847 4.791 5.293 1.311
P2 x 9.934 2.895 6.980 -5.890 7.342 -6.625
P2 y -10.415 -11.133 -7.751 7.854 -1.900 2.586
P2 z 3.426 2.119 2.413 -5.451 2.575 -2.390
P3 x -7.559 -0.548 -4.468 3.406 -0.370 -1.536
P3 y 2.293 -10.977 -7.703 -3.591 -0.010 -2.883
P3 z -3.062 -0.680 -3.791 -3.658 -2.350 1.858
P4 x -41.479 -13.962 -60.358 -1.444 15.208 11.949
P4 y 28.657 37.041 24.946 -1.731 -8.180 -6.306
P4 z -9.645 -9.220 56.287 -8.998 -31.035 -2.210
P7 x -26.390 -19.155 -2.223 -7.826 -22.886 1.709
P7 y -17.958 -39.826 -30.945 -4.478 0.083 -5.550
P7 z -32.680 -6.150 -76.062 -6.652 33.279 -9.779
P8 x -12.261 -5.172 -2.397 0.564 -4.398 1.659
P8 y 8.414 15.151 3.146 2.447 -2.370 -4.912
P8 z -8.454 -4.148 -5.165 0.768 0.727 -2.644
Sc1 x 0.000 0.000 0.000 5.609 0.000 -1.716
Sc1 y -3.798 -1.430 6.858 0.000 2.099 0.000
Sc1 z 0.000 0.000 0.000 4.035 0.000 5.558
Cr1 x 0.000 0.000 0.000 33.086 0.000 -24.457
Cr1 y -33.076 6.204 39.055 0.000 28.176 0.000
Cr1 z 0.000 0.000 0.000 30.469 0.000 7.673
Fe1 x 0.000 0.000 0.000 -16.382 0.000 -1.728
Fe1 y 14.981 -1.082 -22.713 0.000 -9.215 0.000
Fe1 z 0.000 0.000 0.000 0.383 0.000 19.980
Ga1 x 0.000 0.000 0.000 2.249 0.000 3.793
Ga1 y 2.414 -2.666 3.569 0.000 1.024 0.000
Ga1 z 0.000 0.000 0.000 2.853 0.000 2.827
Ga2 x 0.000 0.000 0.000 2.124 0.000 -8.422
Ga2 y -10.091 0.876 -0.409 0.000 3.400 0.000
Ga2 z 0.000 0.000 0.000 0.776 0.000 -0.639
```

With them the tensor at zero strain, in pm/V, is:

```
 0.000   2.312   0.000
 0.000  -0.554   0.000
 0.000  -1.806   0.000
-1.538   0.000  -1.695
 0.000  -1.373   0.000
 2.258   0.000  -1.080
```

So they differ from the spectrum's by 11.9% in root mean square, have an estimated error of 13.6% of their largest entry, and give r₁₂ = 2.31, which is 2.0% from the first value.

The error bars are numerical, and rounded up. They leave out the functional's own error, which is usually the larger, and all effects of temperature.

For polymorph F1 of Li18ScAlCrGa2FeP12, the program warns that its third-order run isn't converged in its k-points, as a finer mesh didn't fit in the GPU's memory, and that the Raman and second-harmonic tensors of that run may each be off by about 14%.

## The gap against temperature of Li18ScAlCrGa2FeP12 in polymorph F1

Structure: F1-1 (C2), 36 atoms; these results are for that ordering alone
Spins: collinear, with opposed sublattices (Cr↓, Fe↑), held fully ordered at every temperature; U − J: Cr 2 eV, Fe 2.2 eV, from the calculation of the Hubbard U

Atoms move even at 0 K, and that moves the band edges. The shift is found here by freezing the motion. In a supercell every phonon is given its root mean square amplitude at a temperature, with a random sign, and DFT gives the levels of that one arrangement. Each pattern of signs is calculated forward and reversed, which cancels every term that is odd in the displacements, and several patterns show how much is left of the cross terms between modes. The same signs serve at every temperature. Freezing the atoms is sound between levels that lie far more than a phonon's energy apart, and is rough for closer ones.

The levels are from VASP with r²SCAN+rVV10+U at a cutoff of 500 eV. The density is summed at the one wave vector (¼, ¼, ¼) of the supercell, which can split degenerate levels a little, and the wave vectors of the band edges are added with no weight. The weighted point alone sets the Fermi level, so the occupations that VASP prints at the others mean nothing, and the edges are found by counting bands. Only differences from the same supercell at rest are used. A single edge's shift is measured from the cell's mean electrostatic potential, and only the gap's is free of that reference.

### The magnetic state

The crystal's own cell was first run in r²SCAN+rVV10+U with its moment free, at 600 eV and on a 5×3×3 mesh. VASP's last line, and its levels at the edges, were:

```
   1 F= -.27822019E+03 E0= -.27822019E+03  d E =-.278201E-20  mag=     2.0000
 spin component 2
 k-point    11 :       0.4000    0.3333    0.3333
  band No.  band energies     occupation
     90       3.1484      1.00000
     91       3.4090      1.00000
     92       4.3788      0.00000
     93       4.4584      0.00000
 spin component 2
 k-point    16 :       0.4000   -0.3333    0.3333
  band No.  band energies     occupation
     90       3.1642      1.00000
     91       3.3675      1.00000
     92       4.3739      0.00000
     93       4.4399      0.00000
```

The moments within the atoms' spheres, in μB, are −2.32 on Cr and +3.45 on Fe, and the gap is 0.965 eV. Every supercell is held at this cell's net moment, 2 μB for each cell in it, and takes these edges' wave vectors. The supercells' energies can't be compared with this one, as their cutoff and wave vectors differ.

### The supercells and their phonons

A displaced supercell samples only the phonons whose waves fit it, so it should be wide in every direction. Among the multiples of the cell of its size, the roundest was taken, and a smaller one to show how much the size matters.

| Supercell | Atoms | Rows, in the cell's vectors | Lengths (Å) | Volume (Å³) |
| --- | --- | --- | --- | --- |
| Main | 72 | 1 1 0; 1 0 1; 2 0 0 | 10.93, 10.93, 11.54 | 1179 |
| Small | 36 | 1 0 0; 0 1 0; 0 0 1 | 5.77, 10.92, 10.92 | 590 |

The phonons come from PET-MAD, a potential learned from r²SCAN, which is the one meant here unless another is named, by displacements of 0.02 Å at DFT's lattice. Its atoms were first relaxed, and moved by at most 0.116 Å. The modes are then laid on DFT's own positions. The main supercell has 213 modes besides the translations, all real. Their frequencies in THz are:

```
2.61 2.84 3.04 3.09 3.11 3.12 3.15 3.20 3.21 3.27 3.44 3.44 3.61 3.62 3.64 3.90
4.01 4.12 4.19 4.29 4.29 4.32 4.39 4.56 4.67 4.73 4.79 4.94 4.95 5.01 5.04 5.07
5.08 5.17 5.25 5.40 5.48 5.57 5.59 5.61 5.76 5.79 5.86 5.86 5.98 6.02 6.11 6.22
6.25 6.30 6.38 6.42 6.45 6.48 6.51 6.52 6.65 6.68 6.71 6.83 6.86 6.94 6.97 6.98
7.19 7.20 7.30 7.40 7.54 7.55 7.59 7.67 7.70 7.70 7.72 7.78 7.79 7.88 7.89 7.90
8.03 8.05 8.20 8.27 8.29 8.34 8.40 8.44 8.46 8.49 8.57 8.58 8.65 8.69 8.77 8.78
8.88 8.89 8.91 8.96 8.98 9.00 9.06 9.08 9.13 9.21 9.26 9.30 9.30 9.38 9.42 9.44
9.46 9.48 9.57 9.58 9.60 9.67 9.81 9.87 9.89 9.92 9.97 9.98 10.02 10.03 10.08 10.11
10.19 10.22 10.30 10.30 10.36 10.37 10.43 10.48 10.49 10.52 10.55 10.56 10.58 10.62 10.64 10.66
10.70 10.76 10.79 10.84 10.85 10.89 10.94 10.99 11.02 11.05 11.05 11.15 11.15 11.15 11.20 11.21
11.24 11.28 11.29 11.30 11.35 11.38 11.40 11.47 11.49 11.58 11.60 11.60 11.61 11.61 11.66 11.71
11.80 11.81 11.81 11.84 11.86 11.90 12.07 12.08 12.17 12.22 12.25 12.27 12.29 12.38 12.38 12.39
12.40 12.43 12.49 12.57 12.59 12.63 12.67 12.71 12.71 12.74 12.78 12.79 12.86 13.03 13.12 13.13
13.19 13.26 13.26 13.42 13.78
```

A mode of angular frequency ω has the mean square amplitude σ² = (ħ/2ω) coth(ħω/2kT), in coordinates weighted by the square root of the mass. Summed over the modes, that gives each element's root mean square displacement along one axis, in pm:

| T (K) | Li | Al | P | Sc | Cr | Fe | Ga |
| --- | --- | --- | --- | --- | --- | --- | --- |
| 0 | 8.8 | 4.9 | 4.9 | 4.2 | 3.9 | 4.0 | 4.0 |
| 75 | 8.9 | 5.1 | 5.1 | 4.4 | 4.1 | 4.3 | 4.4 |
| 150 | 9.6 | 5.8 | 5.9 | 5.2 | 4.8 | 5.2 | 5.5 |
| 300 | 11.6 | 7.4 | 7.6 | 6.8 | 6.3 | 6.9 | 7.4 |
| 600 | 15.6 | 10.1 | 10.4 | 9.3 | 8.7 | 9.5 | 10.3 |

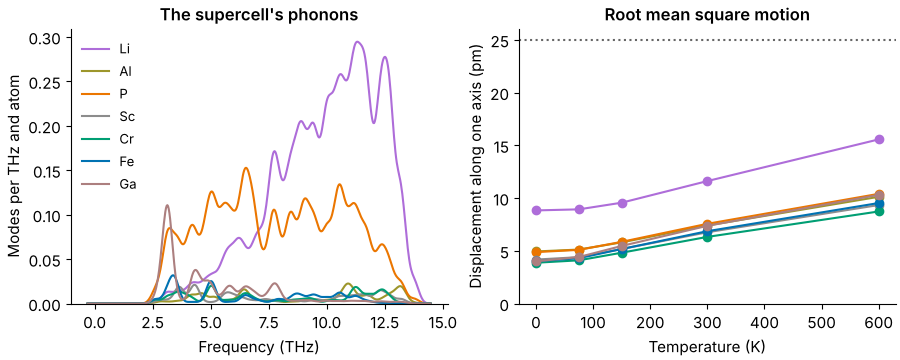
The phonons from which the supercell of 72 atoms is displaced, divided among the elements by their shares of each mode's kinetic energy (left), and each element's harmonic motion (right). Temperatures at which any element passes the dotted line aren't used.

Harmonic motion is taken as a guide only up to 25 pm, and the supercells are displaced as at 0, 300 and 600 K.

### The main supercell, of 72 atoms

At rest its 368 electrons fill 186 and 182 bands in the two spins. VASP's settings, its cycles and its levels round the gap were:

```
ENCUT = 500
EDIFF = 2.16e-05
NBANDS = 251
ISMEAR = 0
SIGMA = 0.02
ISPIN = 2
NUPDOWN = 4
LDAU = True
LDAUL = -1 -1 -1 -1 2 2 -1
LDAUU = 0.0 0.0 0.0 0.0 2.0 2.2 0.0
METAGGA = R2SCAN
LUSE_VDW = True
BPARAM = 11.95
CPARAM = 0.0093
ISYM = -1
```

```
       N       E                     dE             d eps       ncg     rms          rms(c)
DAV:   1     0.431909772270E+04    0.43191E+04   -0.16202E+05  3580   0.150E+03
DAV:   2     0.134702875713E+03   -0.41844E+04   -0.39749E+04  4420   0.672E+02
DAV:   3    -0.592699778544E+03   -0.72740E+03   -0.68721E+03  5760   0.343E+02
DAV:   4    -0.674862635675E+03   -0.82163E+02   -0.79300E+02  6120   0.172E+02
DAV:   5    -0.687164458847E+03   -0.12302E+02   -0.11925E+02  6120   0.624E+01
DAV:   6    -0.690189539316E+03   -0.30251E+01   -0.29327E+01  6120   0.331E+01    0.914E+01
DAV:   7    -0.577329898205E+03    0.11286E+03   -0.33099E+02  5330   0.140E+02    0.665E+01
DAV:   8    -0.552358218564E+03    0.24972E+02   -0.14252E+02  5810   0.153E+02    0.425E+01
DAV:   9    -0.553707553369E+03   -0.13493E+01   -0.19161E+01  6020   0.405E+01    0.339E+01
DAV:  10    -0.555553420572E+03   -0.18459E+01   -0.18102E+01  5850   0.287E+01    0.282E+01
DAV:  11    -0.556731619754E+03   -0.11782E+01   -0.15929E+01  5590   0.349E+01    0.129E+01
DAV:  12    -0.555949906437E+03    0.78171E+00   -0.62937E+00  5620   0.191E+01    0.519E+00
DAV:  13    -0.556089352868E+03   -0.13945E+00   -0.13150E+00  6010   0.536E+00    0.370E+00
DAV:  14    -0.556067966127E+03    0.21387E-01   -0.22818E-01  5960   0.482E+00    0.270E+00
DAV:  15    -0.556061544420E+03    0.64217E-02   -0.12576E-01  6070   0.210E+00    0.251E+00
DAV:  16    -0.556067591681E+03   -0.60473E-02   -0.43387E-02  5720   0.154E+00    0.234E+00
DAV:  17    -0.556069831649E+03   -0.22400E-02   -0.40404E-02  5640   0.149E+00    0.129E+00
DAV:  18    -0.556069272478E+03    0.55917E-03   -0.57370E-02  5780   0.177E+00    0.332E-01
DAV:  19    -0.556070212696E+03   -0.94022E-03   -0.23137E-02  5610   0.748E-01    0.565E-01
DAV:  20    -0.556071107990E+03   -0.89529E-03   -0.93512E-03  5730   0.340E-01    0.769E-01
DAV:  21    -0.556071879551E+03   -0.77156E-03   -0.49683E-03  5150   0.303E-01    0.141E+00
DAV:  22    -0.556071984216E+03   -0.10466E-03   -0.40144E-03  5130   0.267E-01    0.135E+00
DAV:  23    -0.556071816058E+03    0.16816E-03   -0.29392E-03  5170   0.267E-01    0.973E-01
DAV:  24    -0.556071870089E+03   -0.54031E-04   -0.17554E-03  4680   0.155E-01    0.975E-01
DAV:  25    -0.556071829309E+03    0.40780E-04   -0.12121E-03  4530   0.134E-01    0.902E-01
DAV:  26    -0.556071709532E+03    0.11978E-03   -0.88245E-04  4520   0.116E-01    0.772E-01
DAV:  27    -0.556071425209E+03    0.28432E-03   -0.59594E-04  4630   0.119E-01    0.464E-01
DAV:  28    -0.556071209978E+03    0.21523E-03   -0.36093E-04  4430   0.880E-02    0.249E-01
DAV:  29    -0.556071143729E+03    0.66249E-04   -0.22274E-04  4230   0.779E-02    0.172E-01
DAV:  30    -0.556071037688E+03    0.10604E-03   -0.12928E-04  3650   0.637E-02    0.609E-02
DAV:  31    -0.556070975056E+03    0.62632E-04   -0.76975E-05  3250   0.563E-02    0.174E-02
DAV:  32    -0.556070971452E+03    0.36035E-05   -0.46107E-05  3100   0.468E-02
   1 F= -.55607097E+03 E0= -.55607097E+03  d E =-.120193E-38  mag=     4.0000
```

```
 spin component 2
 k-point     2 :      -0.2667   -0.2667   -0.2000
  band No.  band energies     occupation
    177       2.8078      1.00000
    178       2.8759      1.00000
    179       3.0734      1.00000
    180       3.1222      1.00000
    181       3.1656      1.00000
    182       3.4239      1.00000
    183       4.3940      0.00000
    184       4.4692      0.00000
    185       4.5178      0.00000
    186       4.5309      0.00000
    187       5.1068      0.00000
    188       5.2099      0.00000
 spin component 2
 k-point     1 :       0.2500    0.2500    0.2500
  band No.  band energies     occupation
    177       2.7808      1.00000
    178       2.8704      1.00000
    179       3.0912      1.00000
    180       3.1543      1.00000
    181       3.1662      1.00000
    182       3.4019      1.00000
    183       4.3867      0.00000
    184       4.4663      0.00000
    185       4.5191      0.00000
    186       4.5228      0.00000
    187       5.1020      0.00000
    188       5.1922      0.00000
```

In the supercell's zone the valence edge lies at (−0.267, −0.267, −0.2) in spin 2, and the conduction edge at (0.25, 0.25, 0.25) in spin 2. The gap at rest is 4.3867 − 3.4239 = 0.9628 eV, the energy is −556.0710 eV, and the root mean square force 0.145 eV/Å.

Vibrations mix levels that are closer than a phonon's energy, which here reaches 57 meV. So each edge is followed as the mean of a group of levels, cut off at the widest spacing that starts within 57 meV of the edge and ends beyond 35 meV. That is one level for the valence edge, at 3.4239 eV, and one level for the conduction edge, at 4.3867 eV. Their separation at rest is 0.9628 eV, and its change is taken as the gap's shift.

#### Main supercell at 0 K

Pattern 1, forward: 35 cycles, energy −554.1500 eV, root mean square force 0.373 eV/Å.

```
 spin component 2
 k-point     2 :      -0.2667   -0.2667   -0.2000
  band No.  band energies     occupation
    177       2.8294      1.00000
    178       2.8858      1.00000
    179       3.0021      1.00000
    180       3.0868      1.00000
    181       3.1227      1.00000
    182       3.4279      1.00000
    183       4.3358      0.00000
    184       4.3890      0.00000
    185       4.4947      0.00000
    186       4.5306      0.00000
    187       5.1179      0.00000
    188       5.2236      0.00000
 spin component 2
 k-point     1 :       0.2500    0.2500    0.2500
  band No.  band energies     occupation
    177       2.8094      1.00000
    178       2.8800      1.00000
    179       3.0167      1.00000
    180       3.1022      1.00000
    181       3.1407      1.00000
    182       3.4071      1.00000
    183       4.3289      0.00000
    184       4.3840      0.00000
    185       4.4935      0.00000
    186       4.5249      0.00000
    187       5.1129      0.00000
    188       5.2106      0.00000
```

Pattern 1, reversed: 45 cycles, energy −554.1680 eV, root mean square force 0.383 eV/Å.

```
 spin component 2
 k-point     2 :      -0.2667   -0.2667   -0.2000
  band No.  band energies     occupation
    177       2.8258      1.00000
    178       2.8974      1.00000
    179       3.1164      1.00000
    180       3.1767      1.00000
    181       3.2307      1.00000
    182       3.4399      1.00000
    183       4.3741      0.00000
    184       4.4839      0.00000
    185       4.5998      0.00000
    186       4.6243      0.00000
    187       5.0629      0.00000
    188       5.1499      0.00000
 spin component 2
 k-point     1 :       0.2500    0.2500    0.2500
  band No.  band energies     occupation
    177       2.8036      1.00000
    178       2.8926      1.00000
    179       3.1350      1.00000
    180       3.2079      1.00000
    181       3.2227      1.00000
    182       3.4221      1.00000
    183       4.3710      0.00000
    184       4.4796      0.00000
    185       4.5977      0.00000
    186       4.6176      0.00000
    187       5.0584      0.00000
    188       5.1413      0.00000
```

Pattern 2, forward: 34 cycles, energy −554.1425 eV, root mean square force 0.373 eV/Å.

```
 spin component 2
 k-point     2 :      -0.2667   -0.2667   -0.2000
  band No.  band energies     occupation
    177       2.8087      1.00000
    178       2.8769      1.00000
    179       3.0338      1.00000
    180       3.1158      1.00000
    181       3.1301      1.00000
    182       3.4186      1.00000
    183       4.3654      0.00000
    184       4.4335      0.00000
    185       4.4766      0.00000
    186       4.5122      0.00000
    187       5.1319      0.00000
    188       5.2411      0.00000
 spin component 2
 k-point     1 :       0.2500    0.2500    0.2500
  band No.  band energies     occupation
    177       2.7912      1.00000
    178       2.8703      1.00000
    179       3.0553      1.00000
    180       3.1158      1.00000
    181       3.1557      1.00000
    182       3.3971      1.00000
    183       4.3575      0.00000
    184       4.4308      0.00000
    185       4.4752      0.00000
    186       4.5072      0.00000
    187       5.1265      0.00000
    188       5.2207      0.00000
```

Pattern 2, reversed: 31 cycles, energy −554.0920 eV, root mean square force 0.385 eV/Å.

```
 spin component 2
 k-point     2 :      -0.2667   -0.2667   -0.2000
  band No.  band energies     occupation
    177       2.8761      1.00000
    178       2.9414      1.00000
    179       3.1056      1.00000
    180       3.1683      1.00000
    181       3.1954      1.00000
    182       3.4430      1.00000
    183       4.4016      0.00000
    184       4.4669      0.00000
    185       4.5450      0.00000
    186       4.5763      0.00000
    187       5.0569      0.00000
    188       5.1595      0.00000
 spin component 2
 k-point     1 :       0.2500    0.2500    0.2500
  band No.  band energies     occupation
    177       2.8596      1.00000
    178       2.9351      1.00000
    179       3.1228      1.00000
    180       3.1855      1.00000
    181       3.2076      1.00000
    182       3.4229      1.00000
    183       4.3954      0.00000
    184       4.4611      0.00000
    185       4.5465      0.00000
    186       4.5688      0.00000
    187       5.0549      0.00000
    188       5.1442      0.00000
```

Pattern 3, forward: 31 cycles, energy −554.2387 eV, root mean square force 0.366 eV/Å.

```
 spin component 2
 k-point     2 :      -0.2667   -0.2667   -0.2000
  band No.  band energies     occupation
    177       2.8558      1.00000
    178       2.9140      1.00000
    179       3.0035      1.00000
    180       3.0638      1.00000
    181       3.0931      1.00000
    182       3.3581      1.00000
    183       4.2603      0.00000
    184       4.3556      0.00000
    185       4.3876      0.00000
    186       4.4400      0.00000
    187       4.9844      0.00000
    188       5.0904      0.00000
 spin component 2
 k-point     1 :       0.2500    0.2500    0.2500
  band No.  band energies     occupation
    177       2.8366      1.00000
    178       2.9140      1.00000
    179       3.0115      1.00000
    180       3.0732      1.00000
    181       3.1140      1.00000
    182       3.3450      1.00000
    183       4.2541      0.00000
    184       4.3498      0.00000
    185       4.3893      0.00000
    186       4.4333      0.00000
    187       4.9810      0.00000
    188       5.0740      0.00000
```

Pattern 3, reversed: 41 cycles, energy −554.0445 eV, root mean square force 0.440 eV/Å.

```
 spin component 2
 k-point     2 :      -0.2667   -0.2667   -0.2000
  band No.  band energies     occupation
    177       2.7939      1.00000
    178       2.9168      1.00000
    179       3.1615      1.00000
    180       3.2165      1.00000
    181       3.2901      1.00000
    182       3.5533      1.00000
    183       4.5024      0.00000
    184       4.5729      0.00000
    185       4.6108      0.00000
    186       4.6644      0.00000
    187       5.2033      0.00000
    188       5.3027      0.00000
 spin component 2
 k-point     1 :       0.2500    0.2500    0.2500
  band No.  band energies     occupation
    177       2.7777      1.00000
    178       2.9029      1.00000
    179       3.1765      1.00000
    180       3.2567      1.00000
    181       3.2820      1.00000
    182       3.5321      1.00000
    183       4.4965      0.00000
    184       4.5683      0.00000
    185       4.6137      0.00000
    186       4.6566      0.00000
    187       5.1972      0.00000
    188       5.2801      0.00000
```

| Pattern | Separation, forward (eV) | Reversed (eV) | Their mean (eV) | Less that at rest (meV) | Valence edge's shift (meV) | Conduction edge's shift (meV) |
| --- | --- | --- | --- | --- | --- | --- |
| 1 | 0.9010 | 0.9311 | 0.9161 | −46.8 | +10.0 | −36.8 |
| 2 | 0.9389 | 0.9524 | 0.9457 | −17.1 | +6.9 | −10.3 |
| 3 | 0.8960 | 0.9432 | 0.9196 | −43.2 | +31.8 | −11.4 |

The mean shift of the gap is −35.7 meV, with a standard error of 9.3 meV over the 3 patterns.

#### Main supercell at 300 K

Pattern 1, forward: 32 cycles, energy −552.8101 eV, root mean square force 0.459 eV/Å.

```
 spin component 2
 k-point     2 :      -0.2667   -0.2667   -0.2000
  band No.  band energies     occupation
    177       2.8411      1.00000
    178       2.9048      1.00000
    179       2.9943      1.00000
    180       3.0882      1.00000
    181       3.1308      1.00000
    182       3.4353      1.00000
    183       4.3236      0.00000
    184       4.3644      0.00000
    185       4.4998      0.00000
    186       4.5423      0.00000
    187       5.1146      0.00000
    188       5.2126      0.00000
 spin component 2
 k-point     1 :       0.2500    0.2500    0.2500
  band No.  band energies     occupation
    177       2.8260      1.00000
    178       2.8970      1.00000
    179       3.0075      1.00000
    180       3.1002      1.00000
    181       3.1501      1.00000
    182       3.4152      1.00000
    183       4.3170      0.00000
    184       4.3596      0.00000
    185       4.4969      0.00000
    186       4.5362      0.00000
    187       5.1103      0.00000
    188       5.2028      0.00000
```

Pattern 1, reversed: 36 cycles, energy −552.8933 eV, root mean square force 0.467 eV/Å.

```
 spin component 2
 k-point     2 :      -0.2667   -0.2667   -0.2000
  band No.  band energies     occupation
    177       2.8444      1.00000
    178       2.9063      1.00000
    179       3.1202      1.00000
    180       3.1900      1.00000
    181       3.2517      1.00000
    182       3.4462      1.00000
    183       4.3472      0.00000
    184       4.4900      0.00000
    185       4.6168      0.00000
    186       4.6433      0.00000
    187       5.0453      0.00000
    188       5.1211      0.00000
 spin component 2
 k-point     1 :       0.2500    0.2500    0.2500
  band No.  band energies     occupation
    177       2.8224      1.00000
    178       2.9018      1.00000
    179       3.1384      1.00000
    180       3.2172      1.00000
    181       3.2442      1.00000
    182       3.4306      1.00000
    183       4.3454      0.00000
    184       4.4865      0.00000
    185       4.6123      0.00000
    186       4.6378      0.00000
    187       5.0403      0.00000
    188       5.1168      0.00000
```

Pattern 2, forward: 12 cycles, energy −552.8129 eV, root mean square force 0.455 eV/Å.

```
 spin component 2
 k-point     2 :      -0.2667   -0.2667   -0.2000
  band No.  band energies     occupation
    177       2.8253      1.00000
    178       2.9103      1.00000
    179       3.0297      1.00000
    180       3.1220      1.00000
    181       3.1400      1.00000
    182       3.4256      1.00000
    183       4.3612      0.00000
    184       4.4323      0.00000
    185       4.4700      0.00000
    186       4.5135      0.00000
    187       5.1400      0.00000
    188       5.2453      0.00000
 spin component 2
 k-point     1 :       0.2500    0.2500    0.2500
  band No.  band energies     occupation
    177       2.8097      1.00000
    178       2.9053      1.00000
    179       3.0531      1.00000
    180       3.1125      1.00000
    181       3.1704      1.00000
    182       3.4050      1.00000
    183       4.3525      0.00000
    184       4.4319      0.00000
    185       4.4657      0.00000
    186       4.5090      0.00000
    187       5.1342      0.00000
    188       5.2253      0.00000
```

Pattern 2, reversed: 31 cycles, energy −552.7084 eV, root mean square force 0.476 eV/Å.

```
 spin component 2
 k-point     2 :      -0.2667   -0.2667   -0.2000
  band No.  band energies     occupation
    177       2.9078      1.00000
    178       2.9771      1.00000
    179       3.1102      1.00000
    180       3.1850      1.00000
    181       3.1977      1.00000
    182       3.4396      1.00000
    183       4.3950      0.00000
    184       4.4570      0.00000
    185       4.5424      0.00000
    186       4.5866      0.00000
    187       5.0348      0.00000
    188       5.1379      0.00000
 spin component 2
 k-point     1 :       0.2500    0.2500    0.2500
  band No.  band energies     occupation
    177       2.8940      1.00000
    178       2.9730      1.00000
    179       3.1278      1.00000
    180       3.1863      1.00000
    181       3.2224      1.00000
    182       3.4201      1.00000
    183       4.3890      0.00000
    184       4.4500      0.00000
    185       4.5448      0.00000
    186       4.5789      0.00000
    187       5.0346      0.00000
    188       5.1233      0.00000
```

Pattern 3, forward: 36 cycles, energy −552.9619 eV, root mean square force 0.440 eV/Å.

```
 spin component 2
 k-point     2 :      -0.2667   -0.2667   -0.2000
  band No.  band energies     occupation
    177       2.8803      1.00000
    178       2.9384      1.00000
    179       2.9937      1.00000
    180       3.0610      1.00000
    181       3.1019      1.00000
    182       3.3693      1.00000
    183       4.2321      0.00000
    184       4.3393      0.00000
    185       4.3702      0.00000
    186       4.4339      0.00000
    187       4.9637      0.00000
    188       5.0676      0.00000
 spin component 2
 k-point     1 :       0.2500    0.2500    0.2500
  band No.  band energies     occupation
    177       2.8656      1.00000
    178       2.9392      1.00000
    179       3.0004      1.00000
    180       3.0770      1.00000
    181       3.1140      1.00000
    182       3.3596      1.00000
    183       4.2269      0.00000
    184       4.3309      0.00000
    185       4.3736      0.00000
    186       4.4279      0.00000
    187       4.9601      0.00000
    188       5.0518      0.00000
```

Pattern 3, reversed: 32 cycles, energy −552.6518 eV, root mean square force 0.537 eV/Å.

```
 spin component 2
 k-point     2 :      -0.2667   -0.2667   -0.2000
  band No.  band energies     occupation
    177       2.7959      1.00000
    178       2.9405      1.00000
    179       3.1801      1.00000
    180       3.2466      1.00000
    181       3.3135      1.00000
    182       3.5832      1.00000
    183       4.5097      0.00000
    184       4.5778      0.00000
    185       4.6238      0.00000
    186       4.6885      0.00000
    187       5.2099      0.00000
    188       5.3023      0.00000
 spin component 2
 k-point     1 :       0.2500    0.2500    0.2500
  band No.  band energies     occupation
    177       2.7821      1.00000
    178       2.9256      1.00000
    179       3.1931      1.00000
    180       3.2835      1.00000
    181       3.3070      1.00000
    182       3.5635      1.00000
    183       4.5052      0.00000
    184       4.5727      0.00000
    185       4.6297      0.00000
    186       4.6784      0.00000
    187       5.2022      0.00000
    188       5.2795      0.00000
```

| Pattern | Separation, forward (eV) | Reversed (eV) | Their mean (eV) | Less that at rest (meV) | Valence edge's shift (meV) | Conduction edge's shift (meV) |
| --- | --- | --- | --- | --- | --- | --- |
| 1 | 0.8817 | 0.8992 | 0.8904 | −72.4 | +16.8 | −55.5 |
| 2 | 0.9269 | 0.9494 | 0.9382 | −24.7 | +8.7 | −16.0 |
| 3 | 0.8576 | 0.9220 | 0.8898 | −73.0 | +52.4 | −20.7 |

The mean shift of the gap is −56.7 meV, with a standard error of 16.0 meV over the 3 patterns.

#### Main supercell at 600 K

Pattern 1, forward: 41 cycles, energy −550.1701 eV, root mean square force 0.616 eV/Å.

```
 spin component 2
 k-point     2 :      -0.2667   -0.2667   -0.2000
  band No.  band energies     occupation
    177       2.8561      1.00000
    178       2.9385      1.00000
    179       2.9916      1.00000
    180       3.0932      1.00000
    181       3.1443      1.00000
    182       3.4440      1.00000
    183       4.2958      0.00000
    184       4.3303      0.00000
    185       4.4958      0.00000
    186       4.5575      0.00000
    187       5.0971      0.00000
    188       5.1907      0.00000
 spin component 2
 k-point     1 :       0.2500    0.2500    0.2500
  band No.  band energies     occupation
    177       2.8493      1.00000
    178       2.9310      1.00000
    179       2.9999      1.00000
    180       3.0970      1.00000
    181       3.1680      1.00000
    182       3.4253      1.00000
    183       4.2905      0.00000
    184       4.3249      0.00000
    185       4.4906      0.00000
    186       4.5515      0.00000
    187       5.0949      0.00000
    188       5.1831      0.00000
```

Pattern 1, reversed: 31 cycles, energy −550.4045 eV, root mean square force 0.623 eV/Å.

```
 spin component 2
 k-point     2 :      -0.2667   -0.2667   -0.2000
  band No.  band energies     occupation
    177       2.8710      1.00000
    178       2.9271      1.00000
    179       3.1263      1.00000
    180       3.2039      1.00000
    181       3.2826      1.00000
    182       3.4708      1.00000
    183       4.3057      0.00000
    184       4.4953      0.00000
    185       4.6426      0.00000
    186       4.6807      0.00000
    187       5.0169      0.00000
    188       5.0828      0.00000
 spin component 2
 k-point     1 :       0.2500    0.2500    0.2500
  band No.  band energies     occupation
    177       2.8527      1.00000
    178       2.9220      1.00000
    179       3.1440      1.00000
    180       3.2258      1.00000
    181       3.2759      1.00000
    182       3.4588      1.00000
    183       4.3046      0.00000
    184       4.4933      0.00000
    185       4.6345      0.00000
    186       4.6777      0.00000
    187       5.0103      0.00000
    188       5.0847      0.00000
```

Pattern 2, forward: 32 cycles, energy −550.1904 eV, root mean square force 0.608 eV/Å.

```
 spin component 2
 k-point     2 :      -0.2667   -0.2667   -0.2000
  band No.  band energies     occupation
    177       2.8529      1.00000
    178       2.9595      1.00000
    179       3.0340      1.00000
    180       3.1104      1.00000
    181       3.1667      1.00000
    182       3.4362      1.00000
    183       4.3453      0.00000
    184       4.4152      0.00000
    185       4.4574      0.00000
    186       4.5081      0.00000
    187       5.1434      0.00000
    188       5.2396      0.00000
 spin component 2
 k-point     1 :       0.2500    0.2500    0.2500
  band No.  band energies     occupation
    177       2.8349      1.00000
    178       2.9626      1.00000
    179       3.0541      1.00000
    180       3.1001      1.00000
    181       3.1910      1.00000
    182       3.4174      1.00000
    183       4.3365      0.00000
    184       4.4172      0.00000
    185       4.4495      0.00000
    186       4.5041      0.00000
    187       5.1377      0.00000
    188       5.2233      0.00000
```

Pattern 2, reversed: 40 cycles, energy −549.9580 eV, root mean square force 0.648 eV/Å.

```
 spin component 2
 k-point     2 :      -0.2667   -0.2667   -0.2000
  band No.  band energies     occupation
    177       2.9553      1.00000
    178       3.0359      1.00000
    179       3.1275      1.00000
    180       3.2021      1.00000
    181       3.2257      1.00000
    182       3.4435      1.00000
    183       4.3842      0.00000
    184       4.4459      0.00000
    185       4.5443      0.00000
    186       4.6048      0.00000
    187       4.9996      0.00000
    188       5.1022      0.00000
 spin component 2
 k-point     1 :       0.2500    0.2500    0.2500
  band No.  band energies     occupation
    177       2.9438      1.00000
    178       3.0363      1.00000
    179       3.1441      1.00000
    180       3.1964      1.00000
    181       3.2522      1.00000
    182       3.4254      1.00000
    183       4.3783      0.00000
    184       4.4376      0.00000
    185       4.5471      0.00000
    186       4.5972      0.00000
    187       5.0023      0.00000
    188       5.0884      0.00000
```

Pattern 3, forward: 12 cycles, energy −550.5027 eV, root mean square force 0.575 eV/Å.

```
 spin component 2
 k-point     2 :      -0.2667   -0.2667   -0.2000
  band No.  band energies     occupation
    177       2.9189      1.00000
    178       2.9760      1.00000
    179       2.9892      1.00000
    180       3.0510      1.00000
    181       3.1174      1.00000
    182       3.3884      1.00000
    183       4.1785      0.00000
    184       4.2972      0.00000
    185       4.3414      0.00000
    186       4.4081      0.00000
    187       4.9198      0.00000
    188       5.0209      0.00000
 spin component 2
 k-point     1 :       0.2500    0.2500    0.2500
  band No.  band energies     occupation
    177       2.9103      1.00000
    178       2.9799      1.00000
    179       2.9869      1.00000
    180       3.0707      1.00000
    181       3.1235      1.00000
    182       3.3837      1.00000
    183       4.1744      0.00000
    184       4.2877      0.00000
    185       4.3449      0.00000
    186       4.4037      0.00000
    187       4.9162      0.00000
    188       5.0058      0.00000
```

Pattern 3, reversed: 40 cycles, energy −549.8513 eV, root mean square force 0.727 eV/Å.

```
 spin component 2
 k-point     2 :      -0.2667   -0.2667   -0.2000
  band No.  band energies     occupation
    177       2.8069      1.00000
    178       2.9842      1.00000
    179       3.2193      1.00000
    180       3.3006      1.00000
    181       3.3554      1.00000
    182       3.6417      1.00000
    183       4.5292      0.00000
    184       4.5961      0.00000
    185       4.6508      0.00000
    186       4.7304      0.00000
    187       5.2103      0.00000
    188       5.2768      0.00000
 spin component 2
 k-point     1 :       0.2500    0.2500    0.2500
  band No.  band energies     occupation
    177       2.7970      1.00000
    178       2.9678      1.00000
    179       3.2298      1.00000
    180       3.3313      1.00000
    181       3.3523      1.00000
    182       3.6244      1.00000
    183       4.5268      0.00000
    184       4.5917      0.00000
    185       4.6586      0.00000
    186       4.7176      0.00000
    187       5.2031      0.00000
    188       5.2508      0.00000
```

| Pattern | Separation, forward (eV) | Reversed (eV) | Their mean (eV) | Less that at rest (meV) | Valence edge's shift (meV) | Conduction edge's shift (meV) |
| --- | --- | --- | --- | --- | --- | --- |
| 1 | 0.8465 | 0.8338 | 0.8401 | −122.7 | +33.5 | −89.2 |
| 2 | 0.9003 | 0.9348 | 0.9176 | −45.2 | +15.9 | −29.3 |
| 3 | 0.7860 | 0.8851 | 0.8356 | −127.3 | +91.1 | −36.1 |

The mean shift of the gap is −98.4 meV, with a standard error of 26.6 meV over the 3 patterns.

### The small supercell, of 36 atoms

At rest its 184 electrons fill 93 and 91 bands in the two spins. VASP's settings, its cycles and its levels round the gap were:

```
ENCUT = 500
EDIFF = 1.08e-05
NBANDS = 126
ISMEAR = 0
SIGMA = 0.02
ISPIN = 2
NUPDOWN = 2
LDAU = True
LDAUL = -1 -1 -1 -1 2 2 -1
LDAUU = 0.0 0.0 0.0 0.0 2.0 2.2 0.0
METAGGA = R2SCAN
LUSE_VDW = True
BPARAM = 11.95
CPARAM = 0.0093
ISYM = -1
```

```
       N       E                     dE             d eps       ncg     rms          rms(c)
DAV:   1     0.212842949058E+04    0.21284E+04   -0.81813E+04  1880   0.149E+03
DAV:   2     0.415868915377E+02   -0.20868E+04   -0.19827E+04  2368   0.719E+02
DAV:   3    -0.312201360178E+03   -0.35379E+03   -0.33824E+03  2992   0.319E+02
DAV:   4    -0.343463163889E+03   -0.31262E+02   -0.30507E+02  2904   0.951E+01
DAV:   5    -0.346238638957E+03   -0.27755E+01   -0.27185E+01  2904   0.310E+01
DAV:   6    -0.346658504589E+03   -0.41987E+00   -0.41266E+00  2840   0.115E+01    0.647E+01
DAV:   7    -0.288617036952E+03    0.58041E+02   -0.25963E+02  2632   0.136E+02    0.476E+01
DAV:   8    -0.275883195902E+03    0.12734E+02   -0.76937E+01  2872   0.145E+02    0.301E+01
DAV:   9    -0.276972596270E+03   -0.10894E+01   -0.14974E+01  2792   0.393E+01    0.244E+01
DAV:  10    -0.277533599809E+03   -0.56100E+00   -0.13714E+01  2920   0.283E+01    0.206E+01
DAV:  11    -0.278280992795E+03   -0.74739E+00   -0.73944E+00  2680   0.358E+01    0.982E+00
DAV:  12    -0.277890119573E+03    0.39087E+00   -0.24857E+00  2776   0.169E+01    0.399E+00
DAV:  13    -0.277947759161E+03   -0.57640E-01   -0.59440E-01  2912   0.474E+00    0.277E+00
DAV:  14    -0.277958663377E+03   -0.10904E-01   -0.80597E-02  2944   0.311E+00    0.255E+00
DAV:  15    -0.277959801893E+03   -0.11385E-02   -0.17461E-02  2856   0.496E-01    0.274E+00
DAV:  16    -0.277958673228E+03    0.11287E-02   -0.39396E-02  2728   0.223E+00    0.291E+00
DAV:  17    -0.277960990989E+03   -0.23178E-02   -0.53444E-02  2776   0.146E+00    0.446E+00
DAV:  18    -0.277961266060E+03   -0.27507E-03   -0.79716E-03  2264   0.344E-01    0.460E+00
DAV:  19    -0.277960992280E+03    0.27378E-03   -0.12541E-03  2688   0.232E-01    0.489E+00
DAV:  20    -0.277967680080E+03   -0.66878E-02   -0.67684E-02  2728   0.169E+00    0.155E+00
DAV:  21    -0.277968512681E+03   -0.83260E-03   -0.21696E-02  2848   0.918E-01    0.376E+00
DAV:  22    -0.277966692160E+03    0.18205E-02   -0.91062E-03  2688   0.880E-01    0.234E+00
DAV:  23    -0.277967032627E+03   -0.34047E-03   -0.51828E-03  2768   0.487E-01    0.948E-01
DAV:  24    -0.277967415185E+03   -0.38256E-03   -0.15294E-03  2600   0.298E-01    0.103E+00
DAV:  25    -0.277968117432E+03   -0.70225E-03   -0.13185E-03  2664   0.327E-01    0.116E+00
DAV:  26    -0.277968452079E+03   -0.33465E-03   -0.18107E-03  2792   0.375E-01    0.534E-01
DAV:  27    -0.277968618540E+03   -0.16646E-03   -0.42106E-04  2584   0.135E-01    0.556E-01
DAV:  28    -0.277968876417E+03   -0.25788E-03   -0.66635E-04  2680   0.145E-01    0.101E-01
DAV:  29    -0.277968963031E+03   -0.86614E-04   -0.20277E-04  2232   0.753E-02    0.251E-01
DAV:  30    -0.277968897109E+03    0.65922E-04   -0.60396E-05  2032   0.811E-02    0.170E-01
DAV:  31    -0.277968826536E+03    0.70573E-04   -0.68864E-05  2008   0.871E-02    0.400E-02
DAV:  32    -0.277968832630E+03   -0.60941E-05   -0.25503E-05  1576   0.406E-02
   1 F= -.27796883E+03 E0= -.27796883E+03  d E =-.962848E-16  mag=     2.0000
```

```
 spin component 2
 k-point     2 :       0.4000    0.3333    0.3333
  band No.  band energies     occupation
     86       2.5051      1.00000
     87       2.5896      1.00000
     88       2.6842      1.00000
     89       2.8037      1.00000
     90       3.1607      1.00000
     91       3.4178      0.00013
     92       4.3852      0.00000
     93       4.4578      0.00000
     94       5.1877      0.00000
     95       5.4436      0.00000
     96       5.5587      0.00000
     97       5.6090      0.00000
 spin component 2
 k-point     3 :       0.4000   -0.3333    0.3333
  band No.  band energies     occupation
     86       2.5190      1.00000
     87       2.5796      1.00000
     88       2.7043      1.00000
     89       2.7237      1.00000
     90       3.1761      1.00000
     91       3.3766      0.23181
     92       4.3820      0.00000
     93       4.4379      0.00000
     94       5.1723      0.00000
     95       5.3950      0.00000
     96       5.6006      0.00000
     97       5.6753      0.00000
```

In the supercell's zone the valence edge lies at (0.4, 0.333, 0.333) in spin 2, and the conduction edge at (0.4, −0.333, 0.333) in spin 2. The gap at rest is 4.3820 − 3.4178 = 0.9642 eV, the energy is −277.9688 eV, and the root mean square force 0.145 eV/Å.

Vibrations mix levels that are closer than a phonon's energy, which here reaches 57 meV. So each edge is followed as the mean of a group of levels, cut off at the widest spacing that starts within 57 meV of the edge and ends beyond 35 meV. That is one level for the valence edge, at 3.4178 eV, and the mean of 2 levels within 0.056 eV for the conduction edge, at 4.4100 eV. Their separation at rest is 0.9922 eV, and its change is taken as the gap's shift.

#### Small supercell at 300 K

Pattern 1, forward: 29 cycles, energy −276.5240 eV, root mean square force 0.403 eV/Å.

```
 spin component 2
 k-point     2 :       0.4000    0.3333    0.3333
  band No.  band energies     occupation
     86       2.4991      1.00000
     87       2.6462      1.00000
     88       2.8427      1.00000
     89       2.8975      1.00000
     90       3.0174      1.00000
     91       3.3160      0.71888
     92       4.1865      0.00000
     93       4.2936      0.00000
     94       5.1458      0.00000
     95       5.3129      0.00000
     96       5.4566      0.00000
     97       5.4988      0.00000
 spin component 2
 k-point     3 :       0.4000   -0.3333    0.3333
  band No.  band energies     occupation
     86       2.5469      1.00000
     87       2.5895      1.00000
     88       2.8407      1.00000
     89       2.8698      1.00000
     90       3.0353      1.00000
     91       3.2791      0.99929
     92       4.1869      0.00000
     93       4.2595      0.00000
     94       5.1296      0.00000
     95       5.2817      0.00000
     96       5.4916      0.00000
     97       5.5319      0.00000
```

Pattern 1, reversed: 35 cycles, energy −276.2225 eV, root mean square force 0.494 eV/Å.

```
 spin component 2
 k-point     2 :       0.4000    0.3333    0.3333
  band No.  band energies     occupation
     86       2.5783      1.00000
     87       2.6685      1.00000
     88       2.6930      1.00000
     89       2.8357      1.00000
     90       3.3118      1.00000
     91       3.5635      1.00000
     92       4.5145      0.00000
     93       4.6643      0.00000
     94       5.2366      0.00000
     95       5.4607      0.00000
     96       5.6076      0.00000
     97       5.7760      0.00000
 spin component 2
 k-point     3 :       0.4000   -0.3333    0.3333
  band No.  band energies     occupation
     86       2.5969      1.00000
     87       2.6220      1.00000
     88       2.7157      1.00000
     89       2.7683      1.00000
     90       3.3239      1.00000
     91       3.5201      1.00000
     92       4.4987      0.00000
     93       4.6594      0.00000
     94       5.2203      0.00000
     95       5.4860      0.00000
     96       5.6216      0.00000
     97       5.8371      0.00000
```

Pattern 2, forward: 39 cycles, energy −276.1911 eV, root mean square force 0.519 eV/Å.

```
 spin component 2
 k-point     2 :       0.4000    0.3333    0.3333
  band No.  band energies     occupation
     86       2.4934      1.00000
     87       2.6535      1.00000
     88       2.8403      1.00000
     89       2.9158      1.00000
     90       3.0310      1.00000
     91       3.2704      0.18449
     92       4.1702      0.00000
     93       4.3742      0.00000
     94       4.9248      0.00000
     95       5.2693      0.00000
     96       5.3841      0.00000
     97       5.4558      0.00000
 spin component 2
 k-point     3 :       0.4000   -0.3333    0.3333
  band No.  band energies     occupation
     86       2.5140      1.00000
     87       2.5965      1.00000
     88       2.8277      1.00000
     89       2.9131      1.00000
     90       3.0690      1.00000
     91       3.2160      0.99842
     92       4.1549      0.00000
     93       4.3634      0.00000
     94       4.9168      0.00000
     95       5.2012      0.00000
     96       5.3910      0.00000
     97       5.4930      0.00000
```

Pattern 2, reversed: 27 cycles, energy −276.4258 eV, root mean square force 0.479 eV/Å.

```
 spin component 2
 k-point     2 :       0.4000    0.3333    0.3333
  band No.  band energies     occupation
     86       2.5671      1.00000
     87       2.6099      1.00000
     88       2.6941      1.00000
     89       2.8450      1.00000
     90       3.3113      1.00000
     91       3.5708      1.00000
     92       4.5038      0.00000
     93       4.6341      0.00000
     94       5.3797      0.00000
     95       5.4581      0.00000
     96       5.7081      0.00000
     97       5.7674      0.00000
 spin component 2
 k-point     3 :       0.4000   -0.3333    0.3333
  band No.  band energies     occupation
     86       2.5676      1.00000
     87       2.6236      1.00000
     88       2.6968      1.00000
     89       2.7328      1.00000
     90       3.3217      1.00000
     91       3.5323      1.00000
     92       4.4917      0.00000
     93       4.6350      0.00000
     94       5.3680      0.00000
     95       5.4825      0.00000
     96       5.7173      0.00000
     97       5.7828      0.00000
```

| Pattern | Separation, forward (eV) | Reversed (eV) | Their mean (eV) | Less that at rest (meV) | Valence edge's shift (meV) | Conduction edge's shift (meV) |
| --- | --- | --- | --- | --- | --- | --- |
| 1 | 0.9072 | 1.0156 | 0.9614 | −30.8 | +21.9 | −8.8 |
| 2 | 0.9888 | 0.9925 | 0.9906 | −1.5 | +2.8 | +1.3 |

The mean shift of the gap is −16.1 meV, with a standard error of 14.6 meV over the 2 patterns.

### Wider groups of levels

Displacements also make the edge's levels repel those a little further out. That narrows the gap in the real crystal too, but a supercell holds only a few of those levels, and one that happens to lie close can push far too hard. In a flat band the outermost level is also just that of the site which the displacements favour most. The mean of a wider group, cut off at the widest spacing between 0.15 and 0.35 eV from the edge, has none of these effects among its own levels, real or not, though it keeps those with deeper ones, and may take in other bands that move differently. Its difference from the edge's own shift is counted as an error. In the main supercell the wide groups have 1 and 4 of the valence and conduction levels, whose means lie 1.0498 eV apart at rest. In the small supercell the wide groups have 2 and 2 of the valence and conduction levels, whose means lie 1.1207 eV apart at rest.

| Supercell | T (K) | Pattern | Separation, forward (eV) | Reversed (eV) | Their mean less that at rest (meV) |
| --- | --- | --- | --- | --- | --- |
| Main | 0 | 1 | 1.0049 | 1.0766 | −9.1 |
| Main | 0 | 2 | 1.0241 | 1.0500 | −12.8 |
| Main | 0 | 3 | 0.9985 | 1.0305 | −35.3 |
| Main | 300 | 1 | 0.9921 | 1.0743 | −16.6 |
| Main | 300 | 2 | 1.0142 | 1.0511 | −17.2 |
| Main | 300 | 3 | 0.9705 | 1.0133 | −57.9 |
| Main | 600 | 1 | 0.9704 | 1.0567 | −36.3 |
| Main | 600 | 2 | 0.9906 | 1.0466 | −31.2 |
| Main | 600 | 3 | 0.9143 | 0.9820 | −101.7 |
| Small | 300 | 1 | 1.0565 | 1.1414 | −21.7 |
| Small | 300 | 2 | 1.1084 | 1.1223 | −5.3 |

### The amplitudes against DFT's forces

The displaced supercells also test the amplitudes. DFT's forces F do the work W = −F·u against the displacements u, which for harmonic motion is twice the energy E above rest. So 2E − W/2 is the quadratic part of DFT's energy, which should equal the potential's harmonic energy, and W/2 − E is the quartic part.

| T (K) | Pattern | Potential's harmonic energy (eV) | E, mean of the pair (eV) | W, mean of the pair (eV) | Quadratic part (eV) | Quartic part (eV) |
| --- | --- | --- | --- | --- | --- | --- |
| 0 | 1 | 1.937 | 1.912 | 3.916 | 1.866 | 0.046 |
| 0 | 2 | 1.937 | 1.954 | 3.994 | 1.910 | 0.043 |
| 0 | 3 | 1.937 | 1.929 | 3.934 | 1.892 | 0.038 |
| 300 | 1 | 3.235 | 3.219 | 6.542 | 3.167 | 0.052 |
| 300 | 2 | 3.235 | 3.310 | 6.805 | 3.218 | 0.092 |
| 300 | 3 | 3.235 | 3.264 | 6.650 | 3.203 | 0.061 |
| 600 | 1 | 5.756 | 5.784 | 11.809 | 5.663 | 0.121 |
| 600 | 2 | 5.756 | 5.997 | 12.417 | 5.785 | 0.212 |
| 600 | 3 | 5.756 | 5.894 | 12.109 | 5.733 | 0.161 |

The mean work over twice the potential's mean harmonic energy is r = 1.019 at 0 K, r = 1.030 at 300 K and r = 1.052 at 600 K. A ratio above 1, from either part, means that DFT's own amplitudes would be smaller. Their squares, and with them the shift, go as 1/√r at 0 K and nearer to 1/r when warm.

### Polar waves longer than the supercell

A periodic supercell holds no wave longer than itself, and so misses the long-range field of those longitudinal optical phonons, which binds a free electron and a free hole. That part is added by Fröhlich's model, to lowest order, over a sphere of wave vectors with the volume of the supercell's zone. Its radius is q = (6π²/1179)^(1/3) = 0.3689 Å⁻¹. A phonon of energy ħω and strength s moves an edge of mass m into the gap by s (e²k/π) [(n + 1) arctan(q/k) + (n/2) ln|(q − k)/(q + k)|], where k = √(2mω/ħ), n is its Bose occupation and e² = 14.400 eV Å. The second term, for absorption, works against the first, so this part need not grow on warming. Its singularity at q = k is rounded off over a tenth of k.

The phonons and strengths are the poles of the inverse of the direction-averaged permittivity, from this structure's Born charges, modes at Γ and electronic permittivity, ε∞ = 7.463. Those three are taken from the calculation of the permittivity and Born charges, by perturbation theory and finite displacements. The strengths add up to 0.0503, which is 1/ε∞ less the inverse of the static permittivity. The bands' curvatures are second differences of VASP's r²SCAN levels in the relaxed structure, at each edge and 0.05 Å⁻¹ to either side of it:

| Inverse mass (1/mₑ) | Along x | Along y | Along z |
| --- | --- | --- | --- |
| Holes | −0.294 | 0.619 | −0.052 |
| Electrons | 0.430 | 0.283 | 0.766 |

The masses are the inverses of these, and are capped at 50 electron masses. An inverse mass under 0.1 means that the level moves by under 1 meV over that step, or the wrong way, so it shows little more than that the band is flat there. The formula is averaged over 400 directions d, along each of which the inverse mass is the sum of d²/m over x, y and z. Those masses are from a run without a U that started from parallel spins, and the permittivity has its own calculation's spin order and U, so they need not be of the supercell's electronic state.

| Phonon (meV) | Strength s | Hole at 0 K (meV) | Electron at 0 K (meV) | Hole at 300 K (meV) | Electron at 300 K (meV) | Hole at 600 K (meV) | Electron at 600 K (meV) |
| --- | --- | --- | --- | --- | --- | --- | --- |
| 11.87 | 0.0001 | 0.1 | 0.1 | 0.1 | 0.2 | 0.2 | 0.3 |
| 21.61 | 0.0003 | 0.3 | 0.2 | 0.3 | 0.3 | 0.4 | 0.5 |
| 23.09 | 0.0002 | 0.2 | 0.1 | 0.2 | 0.2 | 0.2 | 0.2 |
| 25.69 | 0.0002 | 0.2 | 0.1 | 0.2 | 0.2 | 0.2 | 0.3 |
| 27.56 | 0.0002 | 0.2 | 0.1 | 0.2 | 0.2 | 0.2 | 0.3 |
| 27.91 | 0.0004 | 0.4 | 0.3 | 0.4 | 0.4 | 0.4 | 0.5 |
| 28.49 | 0.0001 | 0.1 | 0.1 | 0.1 | 0.1 | 0.1 | 0.2 |
| 31.59 | 0.0002 | 0.3 | 0.2 | 0.3 | 0.2 | 0.3 | 0.3 |
| 32.93 | 0.0003 | 0.3 | 0.2 | 0.3 | 0.3 | 0.3 | 0.4 |
| 35.34 | 0.0001 | 0.1 | 0.1 | 0.1 | 0.1 | 0.1 | 0.1 |
| 36.71 | 0.0001 | 0.2 | 0.1 | 0.2 | 0.1 | 0.2 | 0.2 |
| 37.99 | 0.0001 | 0.1 | 0.1 | 0.1 | 0.1 | 0.1 | 0.2 |
| 39.13 | 0.0001 | 0.1 | 0.1 | 0.1 | 0.1 | 0.1 | 0.1 |
| 39.62 | 0.0003 | 0.3 | 0.2 | 0.3 | 0.2 | 0.3 | 0.3 |
| 39.96 | 0.0002 | 0.3 | 0.2 | 0.3 | 0.2 | 0.3 | 0.3 |
| 40.51 | 0.0001 | 0.1 | 0.1 | 0.1 | 0.1 | 0.1 | 0.1 |
| 40.77 | 0.0002 | 0.2 | 0.2 | 0.2 | 0.2 | 0.2 | 0.2 |
| 42.67 | 0.0006 | 0.7 | 0.5 | 0.7 | 0.6 | 0.7 | 0.7 |
| 43.39 | 0.0001 | 0.2 | 0.1 | 0.2 | 0.1 | 0.2 | 0.2 |
| 44.08 | 0.0007 | 0.8 | 0.6 | 0.8 | 0.6 | 0.7 | 0.8 |
| 44.78 | 0.0003 | 0.3 | 0.2 | 0.3 | 0.3 | 0.3 | 0.3 |
| 45.06 | 0.0003 | 0.4 | 0.3 | 0.4 | 0.3 | 0.4 | 0.4 |
| 45.91 | 0.0002 | 0.3 | 0.2 | 0.3 | 0.2 | 0.2 | 0.3 |
| 45.94 | 0.0009 | 1.1 | 0.8 | 1.1 | 0.9 | 1.0 | 1.1 |
| 46.32 | 0.0002 | 0.3 | 0.2 | 0.3 | 0.2 | 0.3 | 0.3 |
| 46.53 | 0.0005 | 0.6 | 0.5 | 0.6 | 0.5 | 0.6 | 0.7 |
| 47.65 | 0.0003 | 0.4 | 0.3 | 0.4 | 0.3 | 0.4 | 0.4 |
| 48.13 | 0.0008 | 1.0 | 0.7 | 1.0 | 0.8 | 0.9 | 1.0 |
| 48.53 | 0.0002 | 0.2 | 0.1 | 0.2 | 0.2 | 0.2 | 0.2 |
| 49.23 | 0.0010 | 1.2 | 0.9 | 1.2 | 1.0 | 1.2 | 1.2 |
| 49.75 | 0.0005 | 0.5 | 0.4 | 0.5 | 0.4 | 0.5 | 0.5 |
| 50.28 | 0.0006 | 0.7 | 0.5 | 0.7 | 0.5 | 0.6 | 0.7 |
| 50.52 | 0.0020 | 2.4 | 1.7 | 2.3 | 1.9 | 2.3 | 2.3 |
| 50.88 | 0.0005 | 0.6 | 0.4 | 0.6 | 0.5 | 0.6 | 0.6 |
| 51.06 | 0.0008 | 1.0 | 0.7 | 1.0 | 0.8 | 0.9 | 1.0 |
| 51.92 | 0.0063 | 7.6 | 5.6 | 7.5 | 6.1 | 7.3 | 7.4 |
| 52.59 | 0.0003 | 0.4 | 0.3 | 0.4 | 0.3 | 0.4 | 0.4 |
| 53.80 | 0.0148 | 18.0 | 13.3 | 17.8 | 14.3 | 17.1 | 17.1 |
| 54.09 | 0.0036 | 4.3 | 3.2 | 4.3 | 3.4 | 4.1 | 4.1 |
| 55.09 | 0.0115 | 14.0 | 10.4 | 13.8 | 11.1 | 13.3 | 13.2 |
| Sum | 0.0503 | 60.3 | 44.2 | 59.7 | 48.5 | 58.0 | 59.3 |

Both edges move into the gap, so its shift is minus their sum. A band isn't parabolic over the whole sphere, so the sum is repeated with every mass halved and doubled, and the larger change is its error bar.

| T (K) | Shift of the gap (meV) | With the masses halved | Doubled | Error bar |
| --- | --- | --- | --- | --- |
| 0 | −104.5 | −86.1 | −122.6 | 18.5 |
| 300 | −108.2 | −91.1 | −122.3 | 17.1 |
| 600 | −117.3 | −103.8 | −120.9 | 13.5 |

Fröhlich's coupling constant, the sum of s e²k/2ħω averaged over directions, is 2.57 for holes and 1.21 for electrons with these masses. The carriers' calculation uses its own bands' thermally averaged masses and one effective phonon, so its constants differ.

### Thermal expansion

The supercells keep the static lattice. In the calculation of compression and biaxial strain, VASP's relaxations under pressure changed this polymorph's gap by dE/d ln V = 0.48 eV. The calculation of thermal expansion and heat capacity works to first order in the phonons' Grüneisen tensors, in the structure search's learned potential, which isn't PET-MAD. It gave the volume's expansion coefficient, in 10⁻⁶/K, as 17.6 at 100 K, 41.2 at 200 K, 50.6 at 300 K, 54.7 at 400 K and 57.9 at 600 K. That is joined by straight lines from zero at 0 K and integrated. This leaves out the expansion by zero-point motion, and takes the cell to swell in the shape in which it shrinks under pressure.

| T (K) | ΔV/V | Shift of the gap (meV) |
| --- | --- | --- |
| 300 | 0.00841 | 0.48 eV × 0.00841 = +4.1 |
| 600 | 0.02493 | 0.48 eV × 0.02493 = +12.1 |

### Error bars and the sum

The sampling error is the standard error over the patterns. The error from the choice of levels is the difference from the wide groups' mean shifts, of −19.1 meV at 0 K, −30.6 meV at 300 K and −56.4 meV at 600 K. The error from the size is the difference between the two supercells' wide groups at 300 K, |−30.6 − (−13.5)| = 17.0 meV, or that difference's standard error of 15.9 meV if it is more. It includes the smaller supercell's sampling noise and its coarser sum over the electrons' wave vectors, and tests no direction in which the two are equally long. At another temperature it is multiplied by the ratio of the wide groups' shifts, capped at 2. The error from the amplitudes is the shift times |1/√r − 1| at 0 K, and times |1/r − 1| above.

| T (K) | Sampling (meV) | Choice of levels (meV) | Supercell's size, by the wider groups (meV) | Amplitudes (meV) | In quadrature (meV) | DFT's restoring work over the harmonic one |
| --- | --- | --- | --- | --- | --- | --- |
| 0 | 9.3 | 16.6 | 10.6 | 0.3 | 21.8 | 1.02 |
| 300 | 16.0 | 26.1 | 17.0 | 1.7 | 35.1 | 1.03 |
| 600 | 26.6 | 42.0 | 31.4 | 4.9 | 59.0 | 1.05 |

The parts add up as follows, and their bars in quadrature.

| T (K) | In the supercell (meV) | By longer polar waves (meV) | By expansion (meV) | In all (meV) |
| --- | --- | --- | --- | --- |
| 0 | −36 ± 22 | −105 ± 18 | 0 | −141 ± 29 |
| 300 | −57 ± 35 | −108 ± 17 | +4 | −161 ± 39 |
| 600 | −98 ± 59 | −117 ± 14 | +12 | −203 ± 61 |

Between 300 and 600 K the slope is (−203 − (−161))/300 = −0.140 meV/K. The patterns' own slopes in the supercell are −0.168, −0.069 and −0.181 meV/K, with a standard error of 0.035. The errors from the levels, the size and the amplitudes change between those temperatures by 0.053, 0.048 and 0.011 meV/K, and all four in quadrature give ±0.080 meV/K.

If one phonon of energy E did it all, the supercell's shift would be A coth(E/2kT). A least-squares fit to the three temperatures gives A = −36.0 meV and E = 39.5 meV, and misses by at most 0.8 meV. Fitted one at a time, the patterns give 41.9, 40.7 and 36.8 meV, a standard error of 1.5. Fitted in the same way, the wider groups of levels give 36.1. The supercell's mean phonon has 36.4 meV.

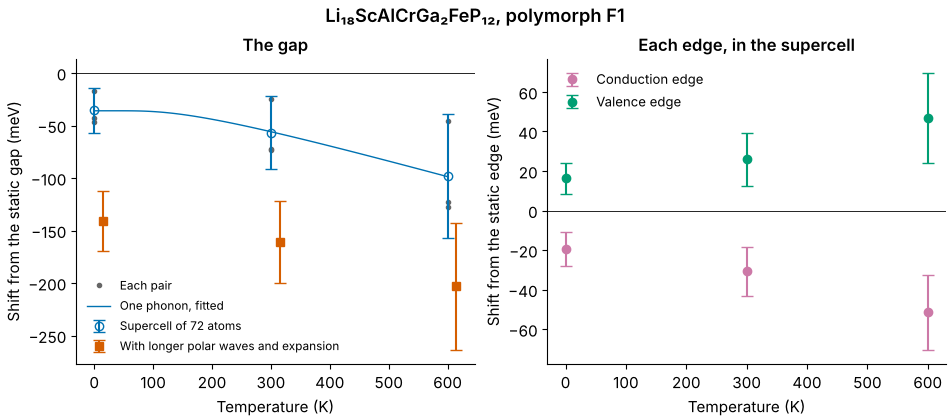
The gap's shift from its value with the atoms at rest, with its error bars (left), and each edge's shift in the main supercell, with its standard error (right). Points of one temperature are set a little apart.

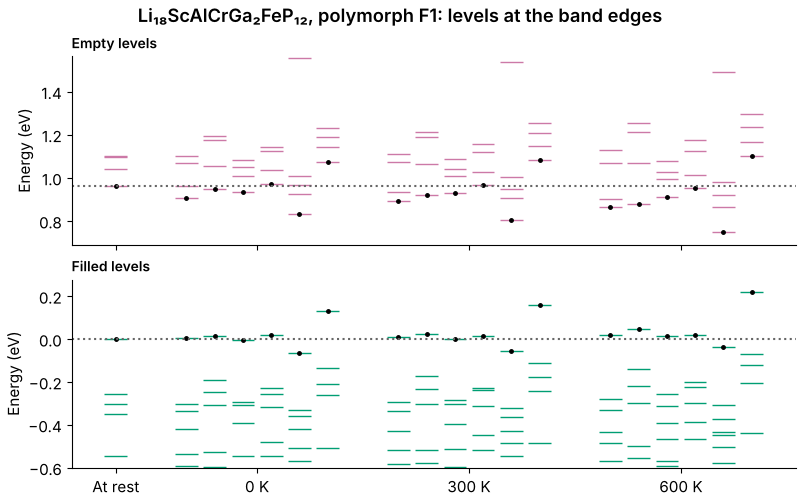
The levels at each band edge's wave vector in the main supercell, at rest and in each displaced arrangement that is used, measured from the highest filled level at rest. Black dots are the means that stand for the edges, and the dotted lines are those at rest.

### Limits

No bar covers the functional's error in the coupling, or the error of the expansion's part. Self-trapping, spin disorder and spin–orbit coupling are left out. Each edge is followed at one wave vector and in one spin, and another may pass it.

The phonons are those of the potential's own structure, whose atoms lie up to 0.12 Å from DFT's.

The longer polar waves' part is for a free electron and a free hole, and would be smaller for a bound pair. Its bar is from halving and doubling the masses. They come from a run without a U that started from parallel spins, so this state's own may lie outside that range.

The expansion by zero-point motion is left out.

### Wall time and hardware

Phonons by finite displacements in PET-MAD, supercells of 72 and 36 atoms: 68 s of wall time on 16 virtual x86-64 CPUs (Intel(R) Xeon(R) Processor), loading included

## Absorption with the atoms in motion, of Li18ScAlCrGa2FeP12 in polymorph F1

Structure: F1-1 (C2), 36 atoms; these results are for that ordering alone
Spins: collinear, with opposed sublattices (Cr↓, Fe↑), held fully ordered at every temperature; U − J: Cr 2 eV, Fe 2.2 eV, from the calculation of the Hubbard U

Displacing a supercell's atoms lets light drive transitions that the static crystal forbids, by momentum or by symmetry, and it shifts and smears the allowed ones. So the independent-particle spectrum of the main supercell of 72 atoms, from the calculation of the gap against temperature, is compared at rest and as displaced for 300 K. Each is VASP's, in r²SCAN+rVV10+U at the held density, on a 3×3×3 mesh of 14 distinct wave vectors, with Gaussians of 0.1 eV. It is used up to 4.89 eV, within which the empty bands cover every transition. The density comes from one wave vector and the mesh need not have the crystal's symmetry, so directions that should be alike can differ a little.

### At rest

The least gap on the mesh is 0.8859 eV. VASP printed these diagonal components:

```
  frequency dependent IMAGINARY DIELECTRIC FUNCTION (independent particle, no local field effects) density-density
     E(ev)      X         Y         Z
    0.500000    0.000000    0.000000    0.000000
    0.600000    0.000001    0.000001    0.000001
    0.700000    0.000571    0.000431    0.000267
    0.800000    0.034996    0.025387    0.014472
    0.900000    0.368353    0.303316    0.134920
    1.000000    0.906799    1.038055    0.311288
    1.100000    0.732653    1.203353    0.249229
    1.200000    0.416995    0.605868    0.138900
    1.300000    0.677561    0.805184    0.207598
    1.400000    0.495165    0.657170    0.140846
    1.500000    0.349433    0.362734    0.099290
    1.600000    0.531378    0.326899    0.307294
    1.700000    0.981333    0.636310    0.863716
    1.800000    1.284692    1.060682    1.365724
    1.900000    1.953754    1.334274    3.542049
    2.000000    3.172801    1.352210    8.243272
    2.100000    2.400192    1.156881    5.582826
    2.200000    1.620132    1.018915    2.664010
    2.300000    2.111031    1.332416    3.371572
    2.400000    2.733664    1.661164    4.089095
    2.500000    2.875106    2.441593    4.469544
    2.600000    3.261169    3.273062    4.799213
    2.700000    4.242477    3.394760    5.508633
    2.800000    5.257881    3.705801    5.876997
    2.900000    5.596655    4.908853    5.698691
    3.000000    6.154249    5.995145    6.464234
    3.100000    6.845646    6.629646    6.953213
    3.200000    7.677620    7.150493    7.103078
    3.300000    7.923026    7.726636    6.976640
    3.400000    8.076859    8.371272    7.225315
    3.500000    8.143794    8.883252    7.904923
    3.600000    8.355243    9.235632    8.470525
    3.700000    8.624766    9.061391    8.708429
    3.800000    8.341185    9.016662    8.702909
    3.900000    8.632325    9.233384    8.830988
    4.000000    9.043693    9.254997    9.340523
    4.100000    8.827787    8.959709    9.076183
    4.200000    8.753120    8.036618    8.328283
    4.300000    8.880694    7.894759    8.136065
    4.400000    8.821848    8.661983    8.290664
    4.500000    8.698146    8.924838    8.657410
    4.600000    8.616462    7.929100    8.716666
    4.700000    8.396476    7.721136    8.896275
    4.800000    8.196386    7.726688    8.957390
```

### At 300 K, pattern 1, forward

The least gap on the mesh is 0.8299 eV. VASP printed these diagonal components:

```
  frequency dependent IMAGINARY DIELECTRIC FUNCTION (independent particle, no local field effects) density-density
     E(ev)      X         Y         Z
    0.500000    0.000000    0.000000    0.000000
    0.600000    0.000077    0.000144    0.000160
    0.700000    0.007805    0.013099    0.014246
    0.800000    0.134429    0.192930    0.199382
    0.900000    0.480210    0.625171    0.570492
    1.000000    0.492330    0.780224    0.554460
    1.100000    0.503495    1.007207    0.573683
    1.200000    0.530865    0.946691    0.466677
    1.300000    0.525291    0.699873    0.332653
    1.400000    0.522598    0.645947    0.368867
    1.500000    0.604085    0.658419    0.580207
    1.600000    0.759061    0.714870    0.854733
    1.700000    0.955111    0.913655    1.206609
    1.800000    1.153782    1.076649    1.451692
    1.900000    1.403012    1.090488    2.242164
    2.000000    1.965955    1.105350    4.471014
    2.100000    2.211057    1.032672    5.889090
    2.200000    2.134868    1.227799    5.021722
    2.300000    2.589254    1.722666    4.887737
    2.400000    3.126952    2.248192    5.250947
    2.500000    3.410920    2.712333    5.288485
    2.600000    3.940684    3.316789    5.573391
    2.700000    4.834277    3.946467    6.012099
    2.800000    5.296181    4.651096    6.350087
    2.900000    5.562932    5.638421    6.481310
    3.000000    5.975863    6.367916    6.658211
    3.100000    6.631375    6.916785    7.004785
    3.200000    7.219051    7.431150    7.359189
    3.300000    7.556869    8.152135    7.379188
    3.400000    8.054790    8.439720    7.560731
    3.500000    8.235431    8.806762    7.760116
    3.600000    8.168689    9.017038    8.124182
    3.700000    8.403849    9.094197    8.472643
    3.800000    8.641042    9.062407    8.637349
    3.900000    9.212793    9.056064    8.739718
    4.000000    9.512806    9.042177    8.880836
    4.100000    9.440614    8.593869    8.804005
    4.200000    9.571488    8.328508    8.736777
    4.300000    9.190846    8.302279    8.645067
    4.400000    8.914618    8.289889    8.740207
    4.500000    8.957080    8.122536    8.865201
    4.600000    9.157721    8.166479    9.040001
    4.700000    9.277725    8.123208    9.225476
    4.800000    8.803804    7.809956    8.904932
```

### At 300 K, pattern 1, reversed

The least gap on the mesh is 0.8327 eV. VASP printed these diagonal components:

```
  frequency dependent IMAGINARY DIELECTRIC FUNCTION (independent particle, no local field effects) density-density
     E(ev)      X         Y         Z
    0.500000    0.000000    0.000000    0.000000
    0.600000    0.000163    0.000123    0.000014
    0.700000    0.014762    0.010052    0.001217
    0.800000    0.222115    0.133458    0.017480
    0.900000    0.643548    0.378835    0.056657
    1.000000    0.541108    0.448671    0.108028
    1.100000    0.786559    0.698529    0.223555
    1.200000    1.084928    1.219959    0.312330
    1.300000    0.648693    0.947008    0.290204
    1.400000    0.462989    0.512687    0.279588
    1.500000    0.542523    0.437240    0.307684
    1.600000    0.866178    0.471110    0.580161
    1.700000    1.502500    0.674190    1.987196
    1.800000    2.620210    0.954889    4.996004
    1.900000    2.789226    1.231329    5.934208
    2.000000    2.134577    1.406068    4.177451
    2.100000    1.845524    1.434850    2.723642
    2.200000    2.186399    1.559566    2.904542
    2.300000    2.624854    1.851886    3.675506
    2.400000    2.928419    2.352341    4.175851
    2.500000    3.291805    3.036652    4.591168
    2.600000    3.767512    3.503170    5.188151
    2.700000    4.701791    3.946815    5.630156
    2.800000    5.767663    4.758918    5.882064
    2.900000    6.330617    5.740364    6.274077
    3.000000    6.658214    6.151449    6.458508
    3.100000    7.209547    6.709718    6.618008
    3.200000    7.847827    7.541899    7.511625
    3.300000    8.104656    8.172129    7.815902
    3.400000    8.187706    8.652404    7.729307
    3.500000    8.282418    8.757938    8.172136
    3.600000    8.358589    8.661957    8.748184
    3.700000    8.426296    8.828092    9.049265
    3.800000    8.480818    9.100590    9.200801
    3.900000    8.635199    8.936291    9.104303
    4.000000    8.922935    8.846591    9.181354
    4.100000    8.850075    8.612676    8.993679
    4.200000    8.791541    8.293020    8.769047
    4.300000    8.764686    8.300007    8.731245
    4.400000    8.460146    8.450929    8.636013
    4.500000    8.523900    8.295144    8.792237
    4.600000    8.597012    8.133888    8.917657
    4.700000    8.277051    8.241446    9.330457
    4.800000    8.117239    8.272311    9.486722
```

### At 300 K, pattern 2, forward

The least gap on the mesh is 0.8451 eV. VASP printed these diagonal components:

```
  frequency dependent IMAGINARY DIELECTRIC FUNCTION (independent particle, no local field effects) density-density
     E(ev)      X         Y         Z
    0.500000    0.000000    0.000000    0.000000
    0.600000    0.000025    0.000014    0.000013
    0.700000    0.004226    0.002336    0.002178
    0.800000    0.110474    0.066031    0.057246
    0.900000    0.565245    0.449807    0.290762
    1.000000    0.880899    1.071801    0.419928
    1.100000    0.601539    0.955523    0.271589
    1.200000    0.510257    0.714432    0.276959
    1.300000    0.564732    0.746529    0.331536
    1.400000    0.486046    0.577884    0.277327
    1.500000    0.565232    0.474762    0.456287
    1.600000    0.692743    0.610900    0.937022
    1.700000    0.806266    0.852300    1.134583
    1.800000    1.071339    1.001339    1.355763
    1.900000    1.437289    1.102356    2.120142
    2.000000    2.012514    1.242591    4.461294
    2.100000    2.699076    1.204201    7.268805
    2.200000    2.539470    1.299801    5.250464
    2.300000    2.824089    1.740590    4.553600
    2.400000    3.125793    2.348736    5.022171
    2.500000    3.452592    3.085620    5.147111
    2.600000    3.951909    3.492845    5.371791
    2.700000    4.517534    3.804745    5.822480
    2.800000    5.032256    4.558593    5.774719
    2.900000    5.682212    5.366846    6.015631
    3.000000    6.466335    5.936025    6.500005
    3.100000    7.254815    6.572321    6.852248
    3.200000    7.554554    7.246138    7.082030
    3.300000    7.617632    7.690193    7.209544
    3.400000    7.878505    8.236178    7.492219
    3.500000    8.000093    8.647710    7.996934
    3.600000    8.368613    9.089723    8.581147
    3.700000    8.664343    9.207211    8.919254
    3.800000    8.816232    9.241825    8.946439
    3.900000    8.982912    9.255557    9.100813
    4.000000    8.962836    9.151646    9.173041
    4.100000    8.835825    8.802911    8.851511
    4.200000    8.822877    8.382886    8.521381
    4.300000    8.874116    8.312351    8.357208
    4.400000    8.748797    8.404374    8.462371
    4.500000    8.543787    8.453620    8.687168
    4.600000    8.680377    8.608807    8.913305
    4.700000    8.602452    8.235084    9.214954
    4.800000    8.522066    7.940122    9.549284
```

### At 300 K, pattern 2, reversed

The least gap on the mesh is 0.8806 eV. VASP printed these diagonal components:

```
  frequency dependent IMAGINARY DIELECTRIC FUNCTION (independent particle, no local field effects) density-density
     E(ev)      X         Y         Z
    0.500000    0.000000    0.000000    0.000000
    0.600000    0.000003    0.000004    0.000002
    0.700000    0.000855    0.001024    0.000560
    0.800000    0.040344    0.044361    0.021612
    0.900000    0.384823    0.395347    0.148552
    1.000000    0.969683    1.045473    0.288430
    1.100000    0.791606    1.085075    0.250101
    1.200000    0.582119    0.937516    0.244246
    1.300000    0.746525    0.875673    0.305730
    1.400000    0.636727    0.699114    0.343927
    1.500000    0.629024    0.536819    0.432776
    1.600000    0.987704    0.633427    0.611143
    1.700000    1.500404    0.975323    0.996368
    1.800000    2.331179    1.279803    3.219485
    1.900000    3.477225    1.429981    8.296731
    2.000000    2.560506    1.492476    5.746150
    2.100000    1.779308    1.514617    2.744701
    2.200000    2.069169    1.716856    2.915172
    2.300000    2.664311    2.042942    3.853867
    2.400000    3.075917    2.516765    4.473103
    2.500000    3.560296    3.036952    4.715049
    2.600000    4.193747    3.600491    5.171200
    2.700000    4.859949    4.243943    5.712675
    2.800000    5.433164    4.948459    5.930886
    2.900000    5.798592    5.508787    6.044899
    3.000000    6.261190    6.064427    6.436062
    3.100000    7.101853    6.649098    7.090217
    3.200000    7.809695    7.484792    7.826851
    3.300000    8.087306    8.190707    8.108322
    3.400000    8.318326    8.286570    8.086623
    3.500000    8.275282    8.404106    8.478529
    3.600000    8.282915    8.835155    8.676978
    3.700000    8.709192    9.176643    8.774062
    3.800000    9.168266    9.177961    8.742804
    3.900000    9.354595    9.028099    8.832922
    4.000000    8.946315    8.841918    9.007520
    4.100000    8.754505    8.360295    8.911612
    4.200000    8.956627    8.371424    8.850213
    4.300000    8.984975    8.384477    8.950763
    4.400000    8.704832    8.325978    8.724238
    4.500000    8.475036    8.348648    8.652323
    4.600000    8.531765    8.096690    8.876169
    4.700000    8.559042    7.865260    9.219136
    4.800000    8.544567    7.869354    9.326115
```

### The onset and the weight

VASP's data file has the same curves more finely. Averaged over the three directions, over steps of 0.02 eV, and over each pair of arrangements, they are:

```
E (eV), at rest, pattern 1, pattern 2
0.60 0.0000 0.0001 0.0000
0.62 0.0000 0.0003 0.0000
0.64 0.0000 0.0009 0.0001
0.66 0.0001 0.0022 0.0003
0.68 0.0002 0.0050 0.0008
0.70 0.0004 0.0105 0.0019
0.72 0.0012 0.0205 0.0044
0.74 0.0028 0.0374 0.0092
0.76 0.0063 0.0636 0.0181
0.78 0.0131 0.1011 0.0333
0.80 0.0255 0.1507 0.0574
0.82 0.0463 0.2109 0.0930
0.84 0.0790 0.2780 0.1422
0.86 0.1262 0.3461 0.2060
0.88 0.1899 0.4083 0.2837
0.90 0.2697 0.4581 0.3729
0.92 0.3632 0.4911 0.4688
0.94 0.4654 0.5062 0.5653
0.96 0.5694 0.5062 0.6542
0.98 0.6673 0.4973 0.7275
1.00 0.7506 0.4880 0.7776
1.02 0.8110 0.4867 0.7998
1.04 0.8413 0.5000 0.7933
1.06 0.8368 0.5305 0.7620
1.08 0.7970 0.5766 0.7140
1.10 0.7272 0.6322 0.6595
1.12 0.6382 0.6883 0.6086
1.14 0.5452 0.7350 0.5694
1.16 0.4646 0.7646 0.5459
1.18 0.4101 0.7725 0.5387
1.20 0.3894 0.7592 0.5448
1.22 0.4021 0.7291 0.5589
1.24 0.4399 0.6894 0.5755
1.26 0.4889 0.6473 0.5892
1.28 0.5338 0.6081 0.5962
1.30 0.5620 0.5743 0.5946
1.32 0.5670 0.5456 0.5842
1.34 0.5496 0.5208 0.5670
1.36 0.5159 0.4987 0.5455
1.38 0.4741 0.4798 0.5234
1.40 0.4313 0.4659 0.5038
1.42 0.3914 0.4594 0.4896
1.44 0.3554 0.4622 0.4826
1.46 0.3229 0.4746 0.4842
1.48 0.2941 0.4953 0.4954
1.50 0.2711 0.5219 0.5164
1.52 0.2581 0.5519 0.5473
1.54 0.2603 0.5842 0.5873
1.56 0.2821 0.6193 0.6350
1.58 0.3256 0.6595 0.6885
1.60 0.3896 0.7085 0.7456
1.62 0.4698 0.7702 0.8040
1.64 0.5600 0.8487 0.8624
1.66 0.6529 0.9470 0.9206
1.68 0.7429 1.0668 0.9802
1.70 0.8267 1.2077 1.0449
1.72 0.9043 1.3667 1.1208
1.74 0.9787 1.5380 1.2162
1.76 1.0552 1.7138 1.3410
1.78 1.1397 1.8845 1.5045
1.80 1.2384 2.0408 1.7126
1.82 1.3584 2.1748 1.9632
1.84 1.5092 2.2816 2.2429
1.86 1.7037 2.3602 2.5264
1.88 1.9570 2.4135 2.7802
1.90 2.2813 2.4477 2.9719
1.92 2.6771 2.4701 3.0808
1.94 3.1244 2.4876 3.1054
1.96 3.5786 2.5051 3.0649
1.98 3.9751 2.5241 2.9921
2.00 4.2445 2.5432 2.9210
2.02 4.3332 2.5587 2.8747
2.04 4.2210 2.5662 2.8595
2.06 3.9290 2.5625 2.8654
2.08 3.5134 2.5469 2.8737
2.10 3.0482 2.5227 2.8668
2.12 2.6056 2.4963 2.8357
2.14 2.2393 2.4756 2.7828
2.16 1.9780 2.4679 2.7205
2.18 1.8263 2.4777 2.6656
2.20 1.7726 2.5070 2.6340
2.22 1.7969 2.5554 2.6362
2.24 1.8776 2.6211 2.6749
2.26 1.9946 2.7015 2.7459
2.28 2.1305 2.7932 2.8402
2.30 2.2713 2.8921 2.9467
2.32 2.4067 2.9932 3.0554
2.34 2.5303 3.0916 3.1593
2.36 2.6402 3.1840 3.2554
2.38 2.7381 3.2688 3.3439
2.40 2.8277 3.3468 3.4269
2.42 2.9133 3.4203 3.5072
2.44 2.9982 3.4922 3.5870
2.46 3.0843 3.5652 3.6675
2.48 3.1722 3.6414 3.7495
2.50 3.2622 3.7222 3.8331
2.52 3.3550 3.8086 3.9188
2.54 3.4518 3.9009 4.0074
2.56 3.5542 3.9993 4.0996
2.58 3.6632 4.1041 4.1961
2.60 3.7781 4.2154 4.2973
2.62 3.8971 4.3333 4.4023
2.64 4.0180 4.4572 4.5099
2.66 4.1391 4.5854 4.6179
2.68 4.2603 4.7156 4.7241
2.70 4.3820 4.8451 4.8266
2.72 4.5044 4.9720 4.9244
2.74 4.6260 5.0955 5.0176
2.76 4.7430 5.2158 5.1071
2.78 4.8507 5.3341 5.1940
2.80 4.9461 5.4509 5.2797
2.82 5.0299 5.5669 5.3656
2.84 5.1077 5.6816 5.4530
2.86 5.1892 5.7940 5.5434
2.88 5.2851 5.9023 5.6377
2.90 5.4030 6.0041 5.7364
2.92 5.5449 6.0968 5.8392
2.94 5.7062 6.1791 5.9453
2.96 5.8773 6.2513 6.0537
2.98 6.0462 6.3161 6.1643
3.00 6.2034 6.3786 6.2776
3.02 6.3438 6.4455 6.3952
3.04 6.4684 6.5232 6.5186
3.06 6.5829 6.6160 6.6482
3.08 6.6950 6.7253 6.7830
3.10 6.8097 6.8490 6.9200
3.12 6.9276 6.9817 7.0549
3.14 7.0435 7.1172 7.1834
3.16 7.1499 7.2491 7.3015
3.18 7.2395 7.3725 7.4072
3.20 7.3093 7.4843 7.4999
3.22 7.3616 7.5834 7.5805
3.24 7.4033 7.6696 7.6506
3.26 7.4430 7.7439 7.7122
3.28 7.4882 7.8077 7.7671
3.30 7.5427 7.8631 7.8171
3.32 7.6062 7.9130 7.8638
3.34 7.6758 7.9600 7.9091
3.36 7.7478 8.0067 7.9547
3.38 7.8198 8.0547 8.0015
3.40 7.8912 8.1042 8.0498
3.42 7.9638 8.1543 8.0990
3.44 8.0402 8.2037 8.1485
3.46 8.1234 8.2509 8.1979
3.48 8.2141 8.2950 8.2481
3.50 8.3107 8.3356 8.3007
3.52 8.4082 8.3732 8.3577
3.54 8.4996 8.4086 8.4207
3.56 8.5783 8.4429 8.4898
3.58 8.6404 8.4775 8.5636
3.60 8.6864 8.5132 8.6389
3.62 8.7201 8.5508 8.7115
3.64 8.7467 8.5903 8.7770
3.66 8.7694 8.6312 8.8321
3.68 8.7876 8.6723 8.8754
3.70 8.7974 8.7122 8.9079
3.72 8.7941 8.7494 8.9327
3.74 8.7759 8.7826 8.9532
3.76 8.7461 8.8110 8.9728
3.78 8.7130 8.8345 8.9935
3.80 8.6881 8.8536 9.0156
3.82 8.6823 8.8697 9.0378
3.84 8.7022 8.8847 9.0581
3.86 8.7488 8.9013 9.0747
3.88 8.8172 8.9218 9.0862
3.90 8.8991 8.9477 9.0921
3.92 8.9845 8.9783 9.0923
3.94 9.0646 9.0107 9.0862
3.96 9.1323 9.0396 9.0722
3.98 9.1826 9.0589 9.0484
4.00 9.2115 9.0633 9.0132
4.02 9.2158 9.0502 8.9669
4.04 9.1925 9.0204 8.9124
4.06 9.1399 8.9783 8.8549
4.08 9.0589 8.9302 8.8003
4.10 8.9535 8.8829 8.7534
4.12 8.8311 8.8413 8.7167
4.14 8.7019 8.8081 8.6900
4.16 8.5767 8.7830 8.6716
4.18 8.4651 8.7641 8.6593
4.20 8.3743 8.7484 8.6511
4.22 8.3088 8.7334 8.6462
4.24 8.2707 8.7170 8.6441
4.26 8.2594 8.6984 8.6440
4.28 8.2723 8.6776 8.6446
4.30 8.3047 8.6557 8.6437
4.32 8.3507 8.6343 8.6390
4.34 8.4051 8.6150 8.6282
4.36 8.4643 8.5995 8.6107
4.38 8.5268 8.5885 8.5876
4.40 8.5915 8.5822 8.5619
4.42 8.6560 8.5800 8.5378
4.44 8.7142 8.5809 8.5199
4.46 8.7567 8.5837 8.5117
4.48 8.7735 8.5877 8.5144
4.50 8.7581 8.5928 8.5272
4.52 8.7109 8.5997 8.5470
4.54 8.6402 8.6097 8.5696
4.56 8.5596 8.6243 8.5907
4.58 8.4833 8.6442 8.6072
4.60 8.4220 8.6690 8.6175
4.62 8.3799 8.6961 8.6219
4.64 8.3557 8.7217 8.6220
4.66 8.3443 8.7411 8.6200
4.68 8.3400 8.7498 8.6176
4.70 8.3379 8.7450 8.6161
4.72 8.3346 8.7257 8.6157
4.74 8.3283 8.6935 8.6164
4.76 8.3183 8.6524 8.6180
4.78 8.3057 8.6078 8.6206
4.80 8.2939 8.5664 8.6255
4.82 8.2885 8.5341 8.6346
4.84 8.2959 8.5154 8.6505
4.86 8.3205 8.5127 8.6759
```

Each is summed from zero, a row standing for 0.01 eV on either side, and the table gives the photon energy by which the area reaches each value. Areas are used since the mesh leaves spikes in the curve itself.

| Area under ε₂ from zero (eV) | Reached at rest by (eV) | At 300 K, pattern 1 (eV) | At 300 K, pattern 2 (eV) | Shift (meV) |
| --- | --- | --- | --- | --- |
| 0.01 | 0.891 | 0.820 | 0.864 | −49 ± 22 |
| 0.03 | 0.946 | 0.883 | 0.922 | −43 ± 20 |
| 0.1 | 1.045 | 1.027 | 1.025 | −19 ± 1 |
| 0.3 | 1.410 | 1.337 | 1.349 | −67 ± 6 |
| 1 | 1.995 | 1.931 | 1.934 | −63 ± 1 |
| 3 | 2.665 | 2.599 | 2.571 | −80 ± 14 |

The area in each window, in eV, shows how the motion changes the absorption there.

| Window (eV) | At rest | At 300 K |
| --- | --- | --- |
| 0.5 to 1.0 | 0.0640 | 0.0837 ± 0.0031 |
| 1.0 to 1.5 | 0.2660 | 0.2937 ± 0.0017 |
| 1.5 to 2.0 | 0.6901 | 0.8086 ± 0.0145 |
| 2.0 to 2.5 | 1.3720 | 1.4783 ± 0.0407 |
| 2.5 to 3.0 | 2.3218 | 2.5379 ± 0.0196 |
| 3.0 to 3.5 | 3.6830 | 3.7633 ± 0.0033 |
| 3.5 to 4.0 | 4.3865 | 4.4046 ± 0.0303 |
| 4.0 to 4.5 | 4.3230 | 4.3525 ± 0.0169 |

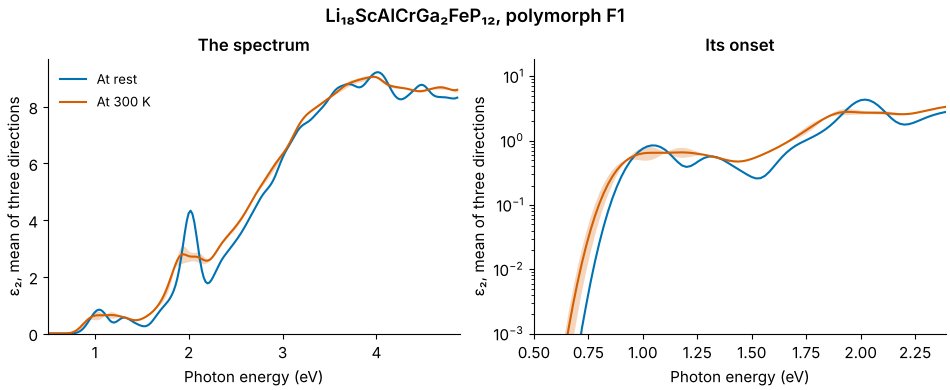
The imaginary part of the permittivity in a supercell of 72 atoms, at rest and displaced as at 300 K, on a linear and a logarithmic scale. The shading spans the two pairs of arrangements. Both curves have the same Gaussian smearing of 0.1 eV.

### Limits

The mesh's least gap at rest is 0.89 eV, against 0.96 eV at the wave vectors where the gap's shift is followed. A mesh this coarse can leave false peaks in either curve, and no finer one was tried.

The smallest areas can follow the smearing's tail and each arrangement's outermost levels, whose least gaps on the mesh are 0.83, 0.83, 0.85 and 0.88 eV. Those depend on the supercell's size, so these shifts aren't the gap's.

Electrons and holes don't interact, the gap is that of r²SCAN+rVV10+U, and spin–orbit coupling, thermal expansion and polar waves longer than the supercell are left out.

The bars are half the difference between two pairs of arrangements, and at least one in the last digit. They cover sampling alone, and two pairs can agree by chance.

The displacements are those of PET-MAD's harmonic phonons, and DFT's restoring work on them is 1.03 times the harmonic one.

### Wall time and hardware

The supercells ran on VASP 6.6.1, in the patched build r10

## Molecular dynamics of Li18ScAlCrGa2FeP12, polymorph F1

Classical molecular dynamics in a learned interatomic potential, by velocity Verlet with stochastic rescaling of the velocities and of the cell, which sample the constant-temperature, constant-pressure ensemble. It asks whether the structure survives heat, where it melts, and how its atoms move. The nuclei are classical, which overstates the heat capacity and the expansion of light or stiffly bound atoms near room temperature, and understates their motion. The potential has no explicit electrons or spins. The runs last tens of picoseconds in small boxes, so surviving them shows that nothing happens quickly, and says nothing of slow decomposition.

Polymorph F1 has several orderings. Only F1-1 was run, and it stands for orderings that have 100% of the weight at 300 K. No run is long enough for the orderings to come to equilibrium, so each keeps the one that it began with unless atoms are seen to move.

### The box

Relaxed again in the learned potential, the cell has 36 atoms, with a = 5.789, b = 10.897 and c = 10.897 Å, α = 107.0°, β = 105.4° and γ = 105.4°. Its volume is 16.337 Å³ per atom, 0.3% less than in r²SCAN+rVV10. This is the smallest cell with its shortest edges, and all directions below refer to it.

| Atom | Element | x | y | z |
| --- | --- | --- | --- | --- |
| 1 | Li | 0.0000 | 0.3888 | 0.6112 |
| 2 | Li | 0.5000 | 0.3896 | 0.6104 |
| 3 | Li | 0.2518 | 0.2969 | 0.1915 |
| 4 | Li | 0.7520 | 0.6374 | 0.8638 |
| 5 | Li | 0.2588 | 0.4792 | 0.0366 |
| 6 | Li | 0.7626 | 0.4813 | 0.0406 |
| 7 | Li | 0.0000 | 0.7209 | 0.2791 |
| 8 | Li | 0.5000 | 0.7195 | 0.2805 |
| 9 | Li | 0.2388 | 0.6320 | 0.8587 |
| 10 | Li | 0.7412 | 0.9634 | 0.5208 |
| 11 | Li | 0.2540 | 0.8055 | 0.7029 |
| 12 | Li | 0.7482 | 0.8085 | 0.7031 |
| 13 | Li | 0.0000 | 0.0491 | 0.9509 |
| 14 | Li | 0.5000 | 0.0498 | 0.9502 |
| 15 | Li | 0.2374 | 0.9594 | 0.5187 |
| 16 | Li | 0.7460 | 0.2971 | 0.1945 |
| 17 | Li | 0.2480 | 0.1362 | 0.3626 |
| 18 | Li | 0.7612 | 0.1413 | 0.3680 |
| 19 | Al | 0.5000 | 0.5540 | 0.4460 |
| 20 | P | 0.8634 | 0.5958 | 0.6409 |
| 21 | P | 0.3641 | 0.4231 | 0.8231 |
| 22 | P | 0.6325 | 0.5119 | 0.2528 |
| 23 | P | 0.1431 | 0.7004 | 0.0756 |
| 24 | P | 0.8569 | 0.9244 | 0.2996 |
| 25 | P | 0.3675 | 0.7472 | 0.4881 |
| 26 | P | 0.6298 | 0.8457 | 0.9286 |
| 27 | P | 0.1154 | 0.0173 | 0.7370 |
| 28 | P | 0.8846 | 0.2630 | 0.9827 |
| 29 | P | 0.3702 | 0.0714 | 0.1543 |
| 30 | P | 0.6359 | 0.1769 | 0.5769 |
| 31 | P | 0.1366 | 0.3591 | 0.4042 |
| 32 | Sc | 0.5000 | 0.2196 | 0.7804 |
| 33 | Cr | 0.5000 | 0.8854 | 0.1146 |
| 34 | Fe | 0.0000 | 0.8858 | 0.1142 |
| 35 | Ga | 0.0000 | 0.2201 | 0.7799 |
| 36 | Ga | 0.0000 | 0.5534 | 0.4466 |

It was repeated 3×2×2 times, which gives 432 atoms and a box 15.5 Å wide at its narrowest. The time step was 2 fs, set by the lightest atom.

### Heating until it flows

Three independent runs began at 100 K and were heated at 20 K/ps at zero pressure, with the cell free to change size and shape. The first run's table has every element. Each row is a mean over 2 ps. An element's order is the projection of its 20 strongest Bragg amplitudes on those of the crystal at rest, Re Σ F(hkl) F₀(hkl)* / Σ |F₀(hkl)|². Vibration lowers it gently, and melting takes it to 0. Its move is the mean squared shift, in Å², of its atoms' mean positions since two rows before. The order counts as lost from where its mean over the atoms stays under 0.25, which sliding layers or turning groups can bring about too. The box flows from where every element's move stays over 1.5 Å².

| T (K) | Enthalpy (meV/atom) | V (Å³/atom) | Li order | Al order | P order | Sc order | Cr order | Fe order | Ga order | Mean order | Li move | Al move | P move | Sc move | Cr move | Fe move | Ga move |
| --- | --- | --- | --- | --- | --- | --- | --- | --- | --- | --- | --- | --- | --- | --- | --- | --- | --- |
| 120 | 0.0 | 16.433 | 0.97 | 1.00 | 0.99 | 1.00 | 1.00 | 1.00 | 1.00 | 0.98 | 0.00 | 0.00 | 0.00 | 0.00 | 0.00 | 0.00 | 0.00 |
| 160 | 10.4 | 16.520 | 0.96 | 1.00 | 0.98 | 1.00 | 1.00 | 1.00 | 0.99 | 0.98 | 0.00 | 0.00 | 0.00 | 0.00 | 0.00 | 0.00 | 0.00 |
| 200 | 20.2 | 16.528 | 0.96 | 1.00 | 0.98 | 1.00 | 1.00 | 1.00 | 0.99 | 0.97 | 0.00 | 0.00 | 0.00 | 0.00 | 0.00 | 0.00 | 0.00 |
| 240 | 29.6 | 16.561 | 0.94 | 1.00 | 0.98 | 1.00 | 1.00 | 1.00 | 0.99 | 0.96 | 0.00 | 0.00 | 0.00 | 0.00 | 0.00 | 0.00 | 0.00 |
| 280 | 40.8 | 16.607 | 0.94 | 1.00 | 0.97 | 1.00 | 1.00 | 1.00 | 0.99 | 0.96 | 0.00 | 0.00 | 0.00 | 0.00 | 0.00 | 0.00 | 0.00 |
| 320 | 53.3 | 16.638 | 0.92 | 1.00 | 0.97 | 1.00 | 1.00 | 1.00 | 0.99 | 0.95 | 0.00 | 0.00 | 0.00 | 0.00 | 0.00 | 0.00 | 0.00 |
| 360 | 62.5 | 16.668 | 0.91 | 0.99 | 0.96 | 1.00 | 1.00 | 0.99 | 0.98 | 0.94 | 0.00 | 0.00 | 0.00 | 0.00 | 0.00 | 0.00 | 0.00 |
| 400 | 77.9 | 16.737 | 0.90 | 0.99 | 0.96 | 0.99 | 0.99 | 0.99 | 0.98 | 0.93 | 0.00 | 0.00 | 0.00 | 0.00 | 0.00 | 0.00 | 0.00 |
| 440 | 83.5 | 16.721 | 0.89 | 0.99 | 0.96 | 0.99 | 1.00 | 0.99 | 0.98 | 0.93 | 0.00 | 0.00 | 0.00 | 0.00 | 0.00 | 0.00 | 0.00 |
| 480 | 95.1 | 16.810 | 0.88 | 0.99 | 0.95 | 0.99 | 0.99 | 0.99 | 0.98 | 0.92 | 0.00 | 0.00 | 0.00 | 0.00 | 0.00 | 0.00 | 0.00 |
| 520 | 104.8 | 16.777 | 0.87 | 0.99 | 0.95 | 0.99 | 0.99 | 0.99 | 0.98 | 0.92 | 0.00 | 0.00 | 0.00 | 0.00 | 0.00 | 0.00 | 0.00 |
| 560 | 118.4 | 16.972 | 0.85 | 0.99 | 0.94 | 0.99 | 0.99 | 0.99 | 0.98 | 0.90 | 0.00 | 0.00 | 0.00 | 0.00 | 0.00 | 0.00 | 0.00 |
| 600 | 129.5 | 17.060 | 0.85 | 0.99 | 0.94 | 0.99 | 0.99 | 0.99 | 0.98 | 0.90 | 0.00 | 0.00 | 0.00 | 0.00 | 0.00 | 0.00 | 0.00 |
| 640 | 144.7 | 17.119 | 0.83 | 0.99 | 0.93 | 0.99 | 0.99 | 0.99 | 0.97 | 0.89 | 0.00 | 0.00 | 0.00 | 0.00 | 0.00 | 0.00 | 0.00 |
| 680 | 156.8 | 17.068 | 0.82 | 0.99 | 0.93 | 0.99 | 0.99 | 0.99 | 0.97 | 0.88 | 0.00 | 0.00 | 0.00 | 0.00 | 0.00 | 0.00 | 0.00 |
| 720 | 162.0 | 17.140 | 0.81 | 0.99 | 0.92 | 0.99 | 0.99 | 0.99 | 0.97 | 0.88 | 0.00 | 0.00 | 0.00 | 0.00 | 0.00 | 0.00 | 0.00 |
| 760 | 176.5 | 17.156 | 0.79 | 0.99 | 0.92 | 0.99 | 0.99 | 0.99 | 0.96 | 0.86 | 0.00 | 0.00 | 0.00 | 0.00 | 0.00 | 0.00 | 0.00 |
| 800 | 189.4 | 17.229 | 0.78 | 0.99 | 0.91 | 0.99 | 0.99 | 0.99 | 0.96 | 0.86 | 0.01 | 0.00 | 0.00 | 0.00 | 0.00 | 0.00 | 0.00 |
| 840 | 200.2 | 17.242 | 0.76 | 0.99 | 0.91 | 0.99 | 0.99 | 0.98 | 0.96 | 0.85 | 0.01 | 0.00 | 0.00 | 0.00 | 0.00 | 0.00 | 0.00 |
| 880 | 214.4 | 17.467 | 0.74 | 0.99 | 0.90 | 0.99 | 0.99 | 0.98 | 0.96 | 0.83 | 0.01 | 0.00 | 0.00 | 0.00 | 0.00 | 0.00 | 0.00 |
| 920 | 221.2 | 17.423 | 0.73 | 0.98 | 0.89 | 0.98 | 0.98 | 0.98 | 0.96 | 0.82 | 0.02 | 0.00 | 0.00 | 0.00 | 0.00 | 0.00 | 0.00 |
| 960 | 235.7 | 17.413 | 0.70 | 0.98 | 0.88 | 0.98 | 0.98 | 0.98 | 0.96 | 0.81 | 0.06 | 0.00 | 0.00 | 0.00 | 0.00 | 0.00 | 0.00 |
| 1000 | 255.1 | 17.616 | 0.65 | 0.98 | 0.87 | 0.98 | 0.98 | 0.97 | 0.96 | 0.78 | 0.29 | 0.00 | 0.00 | 0.00 | 0.00 | 0.00 | 0.00 |
| 1040 | 262.4 | 17.425 | 0.65 | 0.98 | 0.88 | 0.98 | 0.98 | 0.98 | 0.95 | 0.78 | 0.95 | 0.00 | 0.00 | 0.00 | 0.00 | 0.00 | 0.00 |
| 1080 | 285.5 | 17.836 | 0.55 | 0.98 | 0.85 | 0.98 | 0.98 | 0.98 | 0.94 | 0.72 | 2.07 | 0.00 | 0.00 | 0.00 | 0.00 | 0.00 | 0.01 |
| 1120 | 312.3 | 17.946 | 0.48 | 0.97 | 0.84 | 0.98 | 0.98 | 0.97 | 0.94 | 0.68 | 4.90 | 0.01 | 0.01 | 0.01 | 0.01 | 0.01 | 0.01 |
| 1160 | 316.8 | 17.911 | 0.48 | 0.98 | 0.84 | 0.98 | 0.98 | 0.97 | 0.94 | 0.68 | 8.89 | 0.01 | 0.01 | 0.01 | 0.01 | 0.01 | 0.01 |
| 1200 | 342.2 | 18.065 | 0.42 | 0.97 | 0.82 | 0.98 | 0.98 | 0.97 | 0.93 | 0.64 | 9.86 | 0.01 | 0.01 | 0.01 | 0.01 | 0.01 | 0.01 |
| 1240 | 335.0 | 18.077 | 0.47 | 0.97 | 0.82 | 0.98 | 0.98 | 0.97 | 0.94 | 0.67 | 10.48 | 0.01 | 0.01 | 0.01 | 0.01 | 0.01 | 0.01 |
| 1280 | 374.9 | 17.985 | 0.38 | 0.97 | 0.81 | 0.97 | 0.97 | 0.97 | 0.93 | 0.62 | 12.65 | 0.01 | 0.01 | 0.01 | 0.01 | 0.01 | 0.01 |
| 1320 | 391.6 | 18.339 | 0.35 | 0.97 | 0.78 | 0.97 | 0.97 | 0.97 | 0.90 | 0.59 | 17.11 | 0.01 | 0.01 | 0.01 | 0.00 | 0.01 | 0.01 |
| 1360 | 389.0 | 18.220 | 0.36 | 0.97 | 0.80 | 0.97 | 0.98 | 0.97 | 0.91 | 0.60 | 17.63 | 0.01 | 0.01 | 0.02 | 0.01 | 0.01 | 0.01 |
| 1400 | 417.3 | 18.460 | 0.32 | 0.96 | 0.77 | 0.97 | 0.97 | 0.96 | 0.92 | 0.58 | 17.08 | 0.01 | 0.01 | 0.01 | 0.01 | 0.01 | 0.01 |
| 1440 | 433.9 | 18.372 | 0.31 | 0.96 | 0.77 | 0.96 | 0.97 | 0.96 | 0.89 | 0.57 | 21.18 | 0.01 | 0.01 | 0.01 | 0.01 | 0.01 | 0.02 |
| 1480 | 423.0 | 18.562 | 0.32 | 0.96 | 0.76 | 0.96 | 0.97 | 0.96 | 0.90 | 0.57 | 22.38 | 0.01 | 0.01 | 0.01 | 0.01 | 0.01 | 0.01 |
| 1520 | 447.5 | 18.516 | 0.29 | 0.96 | 0.75 | 0.96 | 0.96 | 0.95 | 0.90 | 0.55 | 24.67 | 0.01 | 0.01 | 0.02 | 0.01 | 0.02 | 0.03 |
| 1560 | 441.6 | 18.481 | 0.32 | 0.96 | 0.76 | 0.97 | 0.97 | 0.95 | 0.90 | 0.57 | 29.31 | 0.01 | 0.01 | 0.01 | 0.01 | 0.01 | 0.01 |
| 1600 | 461.6 | 18.653 | 0.30 | 0.96 | 0.75 | 0.96 | 0.96 | 0.96 | 0.90 | 0.55 | 26.72 | 0.02 | 0.02 | 0.02 | 0.01 | 0.01 | 0.02 |
| 1640 | 476.6 | 18.719 | 0.29 | 0.96 | 0.73 | 0.96 | 0.96 | 0.91 | 0.88 | 0.54 | 27.27 | 0.01 | 0.02 | 0.01 | 0.01 | 0.20 | 0.02 |
| 1680 | 511.3 | 18.666 | 0.26 | 0.96 | 0.72 | 0.96 | 0.92 | 0.95 | 0.87 | 0.52 | 28.25 | 0.01 | 0.02 | 0.02 | 0.24 | 0.01 | 0.02 |
| 1720 | 526.2 | 19.065 | 0.25 | 0.95 | 0.69 | 0.95 | 0.94 | 0.94 | 0.85 | 0.51 | 33.78 | 0.02 | 0.02 | 0.02 | 0.04 | 0.19 | 0.08 |
| 1760 | 532.4 | 18.799 | 0.24 | 0.94 | 0.71 | 0.95 | 0.96 | 0.95 | 0.80 | 0.51 | 37.60 | 0.03 | 0.02 | 0.01 | 0.23 | 0.02 | 0.71 |
| 1800 | 557.0 | 18.956 | 0.22 | 0.93 | 0.68 | 0.95 | 0.94 | 0.94 | 0.75 | 0.48 | 35.35 | 0.05 | 0.05 | 0.02 | 0.05 | 0.04 | 0.86 |
| 1840 | 565.4 | 19.243 | 0.23 | 0.93 | 0.67 | 0.95 | 0.93 | 0.93 | 0.68 | 0.48 | 36.38 | 0.04 | 0.03 | 0.03 | 0.03 | 0.06 | 1.02 |
| 1880 | 568.4 | 18.908 | 0.21 | 0.95 | 0.66 | 0.86 | 0.92 | 0.92 | 0.72 | 0.46 | 34.75 | 0.05 | 0.05 | 1.41 | 0.11 | 0.03 | 0.72 |
| 1920 | 598.1 | 19.193 | 0.20 | 0.93 | 0.64 | 0.83 | 0.86 | 0.92 | 0.74 | 0.45 | 42.54 | 0.05 | 0.04 | 1.57 | 1.87 | 0.11 | 0.49 |
| 1960 | 647.2 | 19.477 | 0.16 | 0.90 | 0.58 | 0.68 | 0.84 | 0.89 | 0.65 | 0.40 | 56.31 | 0.05 | 0.15 | 3.33 | 1.60 | 0.08 | 0.66 |
| 2000 | 663.1 | 19.525 | 0.17 | 0.81 | 0.55 | 0.60 | 0.77 | 0.79 | 0.57 | 0.38 | 55.94 | 0.76 | 0.36 | 2.65 | 0.64 | 1.24 | 1.69 |
| 2040 | 697.5 | 19.808 | 0.12 | 0.81 | 0.43 | 0.49 | 0.73 | 0.72 | 0.47 | 0.31 | 51.00 | 0.77 | 1.07 | 2.90 | 0.85 | 2.35 | 3.78 |
| 2080 | 760.4 | 20.445 | 0.06 | 0.47 | 0.22 | 0.35 | 0.51 | 0.45 | 0.30 | 0.17 | 49.94 | 3.73 | 2.65 | 3.66 | 1.68 | 4.67 | 8.22 |
| 2120 | 817.4 | 20.637 | 0.00 | 0.13 | 0.00 | 0.18 | 0.05 | 0.13 | 0.06 | 0.02 | 57.33 | 18.07 | 12.42 | 8.58 | 8.55 | 10.65 | 18.99 |
| 2160 | 834.1 | 20.629 | 0.01 | 0.04 | 0.00 | 0.02 | 0.02 | 0.05 | 0.01 | 0.01 | 68.12 | 34.91 | 24.21 | 14.36 | 19.05 | 15.26 | 43.28 |
| 2200 | 844.3 | 20.175 | 0.00 | 0.00 | -0.01 | -0.02 | 0.01 | -0.01 | -0.02 | -0.01 | 66.66 | 28.45 | 22.44 | 10.78 | 29.62 | 16.07 | 47.32 |
| 2240 | 867.2 | 20.256 | 0.00 | 0.03 | 0.00 | -0.02 | -0.04 | 0.04 | 0.00 | 0.00 | 63.43 | 19.78 | 20.27 | 14.48 | 28.44 | 25.48 | 47.25 |
| 2280 | 878.7 | 20.626 | 0.00 | 0.03 | 0.00 | 0.03 | -0.02 | 0.00 | 0.01 | 0.00 | 68.52 | 21.73 | 22.73 | 15.16 | 17.42 | 30.08 | 53.94 |

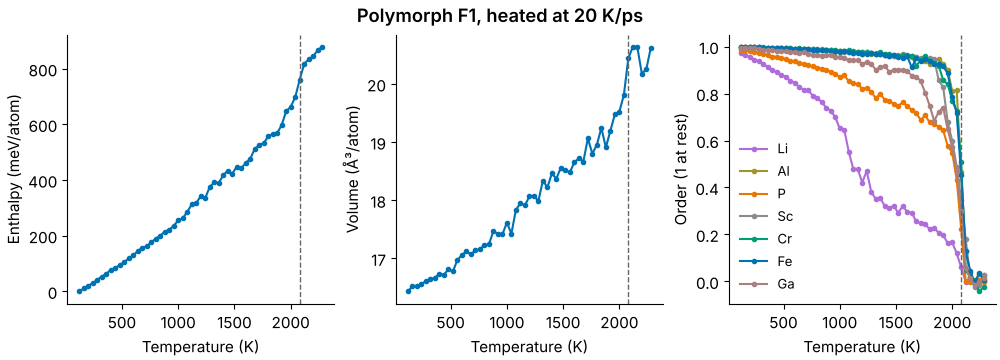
The enthalpy (from the first point), volume and each element's order as polymorph F1 is heated at 20 K/ps in the learned potential. The dashed line, at 2080 K, is where the order's mean over the atoms falls under 0.25 for good.

Heated at 20 K/ps, the crystal lost its order at about 2080 K and flowed from there. A perfect crystal with no surface superheats at this rate, so it would melt below where it flowed.

Another run, with the order's mean over the atoms, and the least move among the elements:

| T (K) | Enthalpy (meV/atom) | V (Å³/atom) | Mean order | Move |
| --- | --- | --- | --- | --- |
| 120 | 0.0 | 16.482 | 0.98 | 0.00 |
| 160 | 10.3 | 16.442 | 0.98 | 0.00 |
| 200 | 20.2 | 16.528 | 0.97 | 0.00 |
| 240 | 31.1 | 16.551 | 0.96 | 0.00 |
| 280 | 41.5 | 16.616 | 0.96 | 0.00 |
| 320 | 49.7 | 16.642 | 0.95 | 0.00 |
| 360 | 62.5 | 16.707 | 0.95 | 0.00 |
| 400 | 74.8 | 16.766 | 0.94 | 0.00 |
| 440 | 85.8 | 16.768 | 0.93 | 0.00 |
| 480 | 94.4 | 16.801 | 0.92 | 0.00 |
| 520 | 109.9 | 16.898 | 0.91 | 0.00 |
| 560 | 122.5 | 16.914 | 0.90 | 0.00 |
| 600 | 133.1 | 17.009 | 0.90 | 0.00 |
| 640 | 139.0 | 17.090 | 0.89 | 0.00 |
| 680 | 151.9 | 17.055 | 0.88 | 0.00 |
| 720 | 168.4 | 17.156 | 0.87 | 0.00 |
| 760 | 172.1 | 17.089 | 0.87 | 0.00 |
| 800 | 183.2 | 17.197 | 0.86 | 0.00 |
| 840 | 190.4 | 17.126 | 0.86 | 0.00 |
| 880 | 211.1 | 17.182 | 0.84 | 0.00 |
| 920 | 220.8 | 17.409 | 0.83 | 0.00 |
| 960 | 235.6 | 17.496 | 0.82 | 0.00 |
| 1000 | 247.1 | 17.688 | 0.80 | 0.00 |
| 1040 | 274.5 | 17.759 | 0.74 | 0.00 |
| 1080 | 285.2 | 17.587 | 0.74 | 0.00 |
| 1120 | 303.7 | 17.783 | 0.70 | 0.01 |
| 1160 | 310.5 | 17.809 | 0.69 | 0.00 |
| 1200 | 323.7 | 17.904 | 0.70 | 0.01 |
| 1240 | 360.7 | 18.164 | 0.65 | 0.01 |
| 1280 | 370.4 | 17.926 | 0.62 | 0.00 |
| 1320 | 376.8 | 18.258 | 0.61 | 0.01 |
| 1360 | 385.2 | 18.156 | 0.62 | 0.00 |
| 1400 | 404.1 | 18.307 | 0.59 | 0.01 |
| 1440 | 411.9 | 18.265 | 0.59 | 0.01 |
| 1480 | 427.1 | 18.455 | 0.58 | 0.01 |
| 1520 | 453.7 | 18.630 | 0.57 | 0.01 |
| 1560 | 469.7 | 18.550 | 0.56 | 0.01 |
| 1600 | 465.0 | 18.561 | 0.55 | 0.01 |
| 1640 | 484.9 | 18.664 | 0.54 | 0.01 |
| 1680 | 518.1 | 18.887 | 0.52 | 0.01 |
| 1720 | 525.9 | 18.982 | 0.51 | 0.01 |
| 1760 | 526.1 | 18.655 | 0.50 | 0.01 |
| 1800 | 531.6 | 19.047 | 0.50 | 0.01 |
| 1840 | 550.9 | 19.140 | 0.49 | 0.01 |
| 1880 | 571.0 | 18.979 | 0.47 | 0.02 |
| 1920 | 585.8 | 19.258 | 0.47 | 0.02 |
| 1960 | 629.0 | 19.383 | 0.43 | 0.03 |
| 2000 | 630.6 | 19.360 | 0.42 | 0.06 |
| 2040 | 694.1 | 19.719 | 0.32 | 0.21 |
| 2080 | 771.2 | 20.136 | 0.12 | 2.71 |
| 2120 | 820.9 | 20.437 | 0.01 | 12.56 |
| 2160 | 848.5 | 21.407 | 0.01 | 12.99 |
| 2200 | 859.3 | 20.926 | 0.00 | 7.04 |
| 2240 | 888.8 | 21.015 | 0.01 | 14.89 |
| 2280 | 887.8 | 20.832 | 0.00 | 20.33 |

Another run, with the order's mean over the atoms, and the least move among the elements:

| T (K) | Enthalpy (meV/atom) | V (Å³/atom) | Mean order | Move |
| --- | --- | --- | --- | --- |
| 120 | 0.0 | 16.434 | 0.98 | 0.00 |
| 160 | 9.7 | 16.497 | 0.98 | 0.00 |
| 200 | 20.0 | 16.511 | 0.97 | 0.00 |
| 240 | 29.6 | 16.551 | 0.96 | 0.00 |
| 280 | 41.1 | 16.640 | 0.96 | 0.00 |
| 320 | 53.9 | 16.692 | 0.95 | 0.00 |
| 360 | 61.7 | 16.638 | 0.94 | 0.00 |
| 400 | 70.0 | 16.762 | 0.94 | 0.00 |
| 440 | 84.7 | 16.811 | 0.93 | 0.00 |
| 480 | 92.9 | 16.785 | 0.92 | 0.00 |
| 520 | 103.6 | 16.870 | 0.91 | 0.00 |
| 560 | 117.8 | 16.915 | 0.91 | 0.00 |
| 600 | 124.8 | 17.015 | 0.90 | 0.00 |
| 640 | 137.5 | 17.049 | 0.89 | 0.00 |
| 680 | 157.2 | 17.111 | 0.88 | 0.00 |
| 720 | 165.9 | 17.162 | 0.87 | 0.00 |
| 760 | 176.2 | 17.087 | 0.87 | 0.00 |
| 800 | 181.9 | 17.256 | 0.86 | 0.00 |
| 840 | 197.8 | 17.220 | 0.85 | 0.00 |
| 880 | 209.3 | 17.340 | 0.84 | 0.00 |
| 920 | 216.7 | 17.466 | 0.83 | 0.00 |
| 960 | 235.4 | 17.398 | 0.82 | 0.00 |
| 1000 | 246.5 | 17.513 | 0.79 | 0.00 |
| 1040 | 262.8 | 17.598 | 0.78 | 0.00 |
| 1080 | 282.5 | 17.809 | 0.75 | 0.00 |
| 1120 | 310.2 | 17.792 | 0.70 | 0.00 |
| 1160 | 329.0 | 18.020 | 0.66 | 0.00 |
| 1200 | 343.9 | 18.058 | 0.65 | 0.01 |
| 1240 | 349.8 | 18.119 | 0.64 | 0.01 |
| 1280 | 366.1 | 18.100 | 0.63 | 0.01 |
| 1320 | 391.8 | 18.183 | 0.60 | 0.01 |
| 1360 | 406.3 | 18.396 | 0.60 | 0.00 |
| 1400 | 418.7 | 18.478 | 0.59 | 0.01 |
| 1440 | 417.5 | 18.399 | 0.58 | 0.00 |
| 1480 | 448.2 | 18.572 | 0.55 | 0.01 |
| 1520 | 456.0 | 18.590 | 0.57 | 0.01 |
| 1560 | 464.0 | 18.529 | 0.56 | 0.01 |
| 1600 | 472.8 | 18.700 | 0.55 | 0.01 |
| 1640 | 486.4 | 18.676 | 0.54 | 0.01 |
| 1680 | 501.3 | 18.692 | 0.55 | 0.01 |
| 1720 | 507.6 | 18.547 | 0.52 | 0.01 |
| 1760 | 521.5 | 18.639 | 0.51 | 0.01 |
| 1800 | 542.7 | 18.672 | 0.50 | 0.01 |
| 1840 | 551.4 | 18.986 | 0.48 | 0.02 |
| 1880 | 568.0 | 19.087 | 0.47 | 0.02 |
| 1920 | 589.5 | 19.095 | 0.45 | 0.03 |
| 1960 | 623.7 | 19.221 | 0.42 | 0.07 |
| 2000 | 650.6 | 19.382 | 0.38 | 0.06 |
| 2040 | 706.9 | 19.621 | 0.29 | 0.66 |
| 2080 | 766.6 | 20.321 | 0.11 | 3.20 |
| 2120 | 811.4 | 20.395 | 0.02 | 7.08 |
| 2160 | 823.3 | 20.371 | 0.00 | 15.45 |
| 2200 | 885.3 | 21.070 | 0.00 | 16.13 |
| 2240 | 901.8 | 21.181 | 0.00 | 12.80 |
| 2280 | 893.0 | 20.909 | 0.00 | 20.94 |
| 2320 | 882.0 | 20.790 | 0.00 | 18.52 |

Read in the same way, the runs give:

| Run | Order lost (K) | Flows (K) |
| --- | --- | --- |
| 1 | 2080 | 2080 |
| 2 | 2080 | 2080 |
| 3 | 2080 | 2080 |

Over 3 independent heating runs the order was lost at 2080 ± 20 K. That error is the runs' scatter, and leaves out the potential's own. It is the standard error of the mean, or half the step between rows if that is larger.

### The crystal beside its own melt

A second copy of the box was melted, and cooled to 1480 K. That melt and the crystal were each followed there for 8 ps at zero pressure. The enthalpy is from the crystal at rest. Errors are from five blocks, and are doubled, since blocks so short are correlated.

|  | Enthalpy (meV/atom) | V (Å³/atom) |
| --- | --- | --- |
| Crystal | 470.4 ± 10.0 | 18.422 ± 0.057 |
| Melt | 614.0 ± 4.9 | 18.743 ± 0.100 |

So the heat of melting at that temperature is 614.0 − 470.4 = 144 ± 11 meV per atom, and the volume changes by 18.743/18.422 − 1 = 2%. A melt that is thick at that temperature may not have had time to settle, which those errors leave out.

A surface takes away the barrier to melting, so such a melt was stacked on a slab of the crystal 40.3 Å thick, cut across the b axis where that leaves the least dipole. That gave 1296 atoms, 61.9 Å long, with two interfaces of 398 Å². Copies settled for 4 ps at each temperature and then ran for 40 ps at zero pressure. Melting takes up heat and freezing gives it out, so the enthalpy shows which side grows. The table has it in meV per atom, from the mean of each run's first three values.

| Time (ps) | 1190 K | 1340 K | 1480 K | 1630 K | 1780 K | 1930 K |
| --- | --- | --- | --- | --- | --- | --- |
| 1 | 2.2 | -1.8 | 3.7 | -5.0 | -2.7 | -10.8 |
| 3 | 5.7 | 2.1 | 0.2 | -2.0 | 3.1 | 1.6 |
| 5 | -7.9 | -0.2 | -3.9 | 7.0 | -0.5 | 9.2 |
| 7 | -6.4 | -1.8 | -11.3 | 5.8 | 9.2 | 18.5 |
| 9 | -5.7 | -0.6 | -7.5 | 6.5 | 5.2 | 44.6 |
| 11 | -2.3 | -10.7 | -15.3 | 5.9 | 20.5 | 41.6 |
| 13 | -6.8 | -7.9 | -2.4 | 11.0 | 21.7 | 50.0 |
| 15 | -8.6 | -0.8 | -9.7 | 13.8 | 15.5 | 56.3 |
| 17 | -9.9 | -3.3 | -12.1 | 15.0 | 30.4 | 55.0 |
| 19 | -3.0 | 1.3 | -2.1 | 15.3 | 41.6 | 64.4 |
| 21 | -5.8 | -12.7 | -4.8 | 19.1 | 34.5 | 63.4 |
| 23 | -12.7 | -17.3 | -6.7 | 13.5 | 53.0 | 63.6 |
| 25 | -14.0 | -8.7 | -14.9 | 13.9 | 50.5 | 74.9 |
| 27 | -11.4 | -14.1 | -11.1 | 19.3 | 62.5 | 67.9 |
| 29 | -22.0 | -22.0 | -5.3 | 4.5 | 61.2 | 76.9 |
| 31 | -17.5 | -22.7 | -2.9 | 1.4 | 62.4 | 83.5 |
| 33 | -14.4 | -15.5 | -17.7 | 16.0 | 69.0 | 73.4 |
| 35 | -17.2 | -14.5 | -7.9 | 23.8 | 86.0 | 68.7 |
| 37 | -10.4 | -16.4 | 2.4 | 18.7 | 81.1 | 68.9 |
| 39 | -18.3 | -16.1 | -7.6 | 19.5 | 79.5 | 73.7 |

The mean of the last three values, over the heat of melting of 144 meV per atom, is the run's rise, which is about the share of the box that melted between those times. It misses what melted sooner, so it can be small in a hot run whose slab has gone. Its error is from the scatter between successive values, taken 1.6 times since they are correlated. The table also gives the share of each element's atoms in the slab that ended within 1.5 Å of where they began, and the share of the melt's atoms within 0.7 Å of the crystal's lattice, carried on beyond its faces, at the start and at the end. A run melts if its rise is over 6% and over twice its error. If instead no element kept 30% of its places, its slab counts as gone, by melting while it settled, provided that a colder run melted. Otherwise it has only left its places, as sliding would do too. It grows if half the melt ends on the lattice, or if the enthalpy fell by 6% and the share on the lattice rose by 10 points, since a cold melt also gives out heat by relaxing.

| T (K) | Rise (%) | Li kept (%) | Al kept (%) | P kept (%) | Sc kept (%) | Cr kept (%) | Fe kept (%) | Ga kept (%) | Melt on the lattice (%) | Verdict |
| --- | --- | --- | --- | --- | --- | --- | --- | --- | --- | --- |
| 1190 | -11 ± 4 | 2 | 96 | 98 | 100 | 100 | 100 | 100 | 5 to 22 | grows |
| 1340 | -11 ± 4 | 1 | 100 | 99 | 96 | 96 | 96 | 98 | 9 to 31 | grows |
| 1480 | -3 ± 5 | 1 | 96 | 98 | 96 | 79 | 88 | 92 | 8 to 19 | steady |
| 1630 | 14 ± 4 | 0 | 75 | 89 | 79 | 67 | 67 | 54 | 6 to 7 | melts |
| 1780 | 57 ± 5 | 0 | 4 | 1 | 0 | 0 | 0 | 2 | 4 to 5 | melts |
| 1930 | 49 ± 5 | 0 | 4 | 0 | 0 | 0 | 0 | 0 | 3 to 4 | melts |

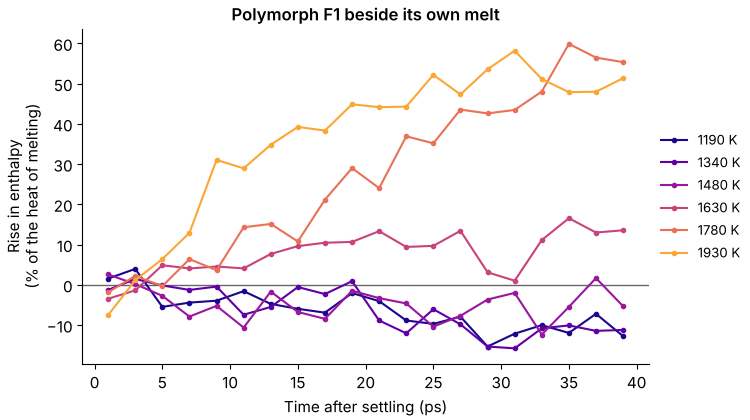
The enthalpy of a box of polymorph F1 and its melt against time, at 6 temperatures, from each run's start and as a share of the heat of melting. A rising line is melting, and a falling one is growth or a relaxing melt. A level line is a slab that neither melts nor grows, or one that has already gone.

Beside its own melt it grew at 1340 K and melted from 1630 K, so the potential's melting point lies between the two. A complex crystal grows far more slowly than it melts, and a slab this thin can melt a little below the bulk. This is melting to a liquid of the same composition, and a real sample may first split into other compounds, which takes longer than any of these runs.

### Runs at fixed temperatures

Independent runs began from the crystal at rest. Each settled for 10 ps and was measured for 20 ps at zero pressure, and then ran for 20 ps in its mean cell with a weak thermostat, so that the vibrations are undisturbed. The temperatures were chosen from the runs above. The enthalpy is measured from the crystal at rest, and errors are from five blocks.

| T set (K) | T found (K) | Enthalpy (meV/atom) | V (Å³/atom) | a (Å) | b (Å) | c (Å) | α (°) | β (°) | γ (°) |
| --- | --- | --- | --- | --- | --- | --- | --- | --- | --- |
| 300 | 297 | 78.1 ± 0.7 | 16.639 ± 0.013 | 5.821 ± 0.002 | 10.966 ± 0.003 | 10.973 ± 0.008 | 107.13 ± 0.05 | 105.37 ± 0.03 | 105.39 ± 0.07 |
| 600 | 594 | 159.4 ± 1.2 | 17.004 ± 0.017 | 5.848 ± 0.005 | 11.052 ± 0.007 | 11.069 ± 0.012 | 107.23 ± 0.09 | 105.28 ± 0.04 | 105.26 ± 0.11 |
| 900 | 899 | 252.3 ± 2.0 | 17.400 ± 0.024 | 5.882 ± 0.003 | 11.136 ± 0.006 | 11.140 ± 0.017 | 107.02 ± 0.08 | 105.22 ± 0.08 | 105.15 ± 0.12 |
| 1200 | 1198 | 367.3 ± 0.9 | 17.979 ± 0.028 | 5.942 ± 0.007 | 11.218 ± 0.015 | 11.312 ± 0.023 | 107.10 ± 0.12 | 105.39 ± 0.16 | 104.90 ± 0.15 |
| 1500 | 1506 | 477.0 ± 2.1 | 18.478 ± 0.032 | 5.983 ± 0.014 | 11.397 ± 0.036 | 11.377 ± 0.036 | 107.10 ± 0.25 | 105.22 ± 0.15 | 105.17 ± 0.30 |

A run that is still changing shows a drift. These are successive tenths of each measured stretch, as the enthalpy in meV per atom and V in Å³ per atom.

| Tenth | 300 K | 600 K | 900 K | 1200 K | 1500 K |
| --- | --- | --- | --- | --- | --- |
| 1 | 79.6, 16.643 | 156.3, 17.062 | 256.4, 17.393 | 371.9, 18.011 | 470.3, 18.480 |
| 2 | 79.4, 16.692 | 156.3, 17.036 | 250.7, 17.438 | 362.7, 17.940 | 484.0, 18.442 |
| 3 | 75.8, 16.654 | 160.6, 17.041 | 249.6, 17.404 | 360.1, 17.859 | 470.1, 18.404 |
| 4 | 76.2, 16.618 | 154.5, 16.989 | 257.3, 17.390 | 368.7, 17.901 | 470.9, 18.589 |
| 5 | 77.6, 16.644 | 162.1, 17.012 | 262.1, 17.476 | 369.9, 17.904 | 475.6, 18.429 |
| 6 | 76.3, 16.593 | 158.5, 17.031 | 254.9, 17.474 | 370.7, 18.050 | 485.3, 18.550 |
| 7 | 79.4, 16.662 | 158.7, 16.994 | 250.7, 17.505 | 363.6, 18.077 | 485.3, 18.644 |
| 8 | 79.2, 16.676 | 167.5, 16.974 | 245.5, 17.265 | 371.5, 18.020 | 479.7, 18.497 |
| 9 | 78.4, 16.586 | 162.5, 17.017 | 250.1, 17.371 | 368.7, 18.051 | 480.3, 18.378 |
| 10 | 78.6, 16.625 | 156.7, 16.882 | 245.5, 17.288 | 365.3, 17.978 | 468.8, 18.368 |

Straight lines were put through the runs at 300 and 600 K. They take the two coldest runs, and further ones for as long as the framework stands, no element diffuses and the relaxed frame stays within 3 meV per atom of the coldest's (below). A line's slope is Σ (T − T̄) y / Σ (T − T̄)², where T is the temperature found and Σ (T − T̄)² = 44104 K². With y = ln V, the volume's expansion is 3.217/44104 = 73 ± 4 × 10⁻⁶/K. The same for a, b and c gives 15 ± 3, 26 ± 2 and 29 ± 4 × 10⁻⁶/K. With y the enthalpy in meV, the heat capacity is 12075/44104 = 0.2738 meV/K per atom, or 3.18 ± 0.05 k. The errors are from the blocks' errors, or from the points' scatter about the line where that is larger. These are means over that range with classical nuclei, and a classical harmonic crystal has exactly 3 k.

### Whether it survives

The last frame of each run was relaxed at 0 K, cell and all. A crystal that only vibrated returns to its starting energy, one that gathered defects ends above it, and an end below it is a lower structure or distortion that this box can hold. The framework counts as standing if the order's mean over the atoms is over 0.2 and some element's is over 0.3.

| T (K) | Li order | Al order | P order | Sc order | Cr order | Fe order | Ga order | Mean order | Relaxed energy (meV/atom) | Relaxed V (Å³/atom) | Atoms off their sites |
| --- | --- | --- | --- | --- | --- | --- | --- | --- | --- | --- | --- |
| 300 | 0.93 | 0.99 | 0.97 | 1.00 | 1.00 | 1.00 | 0.99 | 0.95 | 0.0 | 16.337 | 0 |
| 600 | 0.84 | 0.99 | 0.94 | 0.99 | 0.99 | 0.99 | 0.98 | 0.90 | 0.0 | 16.338 | 0 |
| 900 | 0.72 | 0.98 | 0.90 | 0.99 | 0.99 | 0.98 | 0.96 | 0.82 | 0.0 | 16.336 | 0 |
| 1200 | 0.44 | 0.94 | 0.82 | 0.97 | 0.98 | 0.97 | 0.92 | 0.65 | 11.2 | 16.363 | 6 Li, 1 Al |
| 1500 | 0.31 | 0.96 | 0.75 | 0.96 | 0.96 | 0.78 | 0.86 | 0.55 | 31.4 | 16.412 | 23 Li, 2 Fe, 1 Ga |

The framework stood for 50 ps at 300, 600, 900, 1200 and 1500 K. Relaxed at 0 K, the last frame from 300, 600 and 900 K returned to the starting structure. That from 1500 K ended 31.4 meV per atom above the starting structure, with 26 atoms more than 0.7 Å from any starting site of their element, and 1200 K gave a higher state too. Li diffused through the standing framework at 900, 1200 and 1500 K, with D = 1.2 × 10⁻⁴ cm²/s at 1500 K.

### Thermal motion

The atoms' paths were followed over the last 40 ps of each run.

The mean squared displacement of Li, in Å²:

| Time (ps) | 300 K | 600 K | 900 K | 1200 K | 1500 K |
| --- | --- | --- | --- | --- | --- |
| 0.05 | 0.118 | 0.252 | 0.398 | 0.570 | 0.752 |
| 0.10 | 0.074 | 0.192 | 0.407 | 0.879 | 1.322 |
| 0.15 | 0.091 | 0.212 | 0.442 | 1.141 | 1.819 |
| 0.25 | 0.085 | 0.205 | 0.465 | 1.563 | 2.706 |
| 0.45 | 0.079 | 0.191 | 0.484 | 2.251 | 4.294 |
| 0.75 | 0.083 | 0.197 | 0.547 | 3.243 | 6.612 |
| 1.35 | 0.085 | 0.199 | 0.642 | 5.147 | 11.230 |
| 2.30 | 0.085 | 0.198 | 0.782 | 8.147 | 18.598 |
| 4.00 | 0.084 | 0.197 | 1.033 | 13.646 | 31.551 |
| 6.00 | 0.081 | 0.200 | 1.326 | 20.019 | 46.629 |
| 8.00 | 0.084 | 0.200 | 1.627 | 26.206 | 60.812 |
| 10.00 | 0.084 | 0.201 | 1.900 | 32.385 | 75.666 |
| 12.00 | 0.083 | 0.199 | 2.177 | 38.697 | 90.597 |
| 14.00 | 0.083 | 0.196 | 2.398 | 44.126 | 105.748 |
| 16.00 | 0.083 | 0.196 | 2.572 | 49.888 | 119.767 |

The mean squared displacement of Al, in Å²:

| Time (ps) | 300 K | 600 K | 900 K | 1200 K | 1500 K |
| --- | --- | --- | --- | --- | --- |
| 0.05 | 0.034 | 0.072 | 0.108 | 0.148 | 0.192 |
| 0.10 | 0.047 | 0.099 | 0.157 | 0.231 | 0.317 |
| 0.15 | 0.044 | 0.097 | 0.164 | 0.262 | 0.380 |
| 0.25 | 0.037 | 0.082 | 0.141 | 0.247 | 0.381 |
| 0.45 | 0.027 | 0.068 | 0.122 | 0.233 | 0.365 |
| 0.75 | 0.035 | 0.077 | 0.131 | 0.232 | 0.332 |
| 1.35 | 0.038 | 0.084 | 0.137 | 0.246 | 0.339 |
| 2.30 | 0.039 | 0.082 | 0.130 | 0.271 | 0.333 |
| 4.00 | 0.035 | 0.076 | 0.128 | 0.257 | 0.348 |
| 6.00 | 0.032 | 0.079 | 0.130 | 0.270 | 0.335 |
| 8.00 | 0.036 | 0.078 | 0.122 | 0.258 | 0.340 |
| 10.00 | 0.034 | 0.076 | 0.144 | 0.272 | 0.345 |
| 12.00 | 0.033 | 0.073 | 0.129 | 0.298 | 0.330 |
| 14.00 | 0.038 | 0.080 | 0.125 | 0.272 | 0.332 |
| 16.00 | 0.036 | 0.083 | 0.128 | 0.278 | 0.383 |

The mean squared displacement of P, in Å²:

| Time (ps) | 300 K | 600 K | 900 K | 1200 K | 1500 K |
| --- | --- | --- | --- | --- | --- |
| 0.05 | 0.036 | 0.075 | 0.114 | 0.157 | 0.202 |
| 0.10 | 0.050 | 0.107 | 0.172 | 0.262 | 0.364 |
| 0.15 | 0.049 | 0.107 | 0.175 | 0.286 | 0.417 |
| 0.25 | 0.040 | 0.090 | 0.159 | 0.284 | 0.437 |
| 0.45 | 0.036 | 0.080 | 0.138 | 0.249 | 0.388 |
| 0.75 | 0.038 | 0.083 | 0.146 | 0.250 | 0.374 |
| 1.35 | 0.041 | 0.086 | 0.147 | 0.251 | 0.381 |
| 2.30 | 0.042 | 0.087 | 0.140 | 0.257 | 0.384 |
| 4.00 | 0.039 | 0.085 | 0.147 | 0.256 | 0.388 |
| 6.00 | 0.037 | 0.087 | 0.145 | 0.261 | 0.382 |
| 8.00 | 0.039 | 0.085 | 0.148 | 0.252 | 0.390 |
| 10.00 | 0.038 | 0.086 | 0.147 | 0.256 | 0.386 |
| 12.00 | 0.038 | 0.086 | 0.147 | 0.265 | 0.391 |
| 14.00 | 0.039 | 0.086 | 0.146 | 0.251 | 0.386 |
| 16.00 | 0.039 | 0.082 | 0.151 | 0.258 | 0.394 |

The mean squared displacement of Sc, in Å²:

| Time (ps) | 300 K | 600 K | 900 K | 1200 K | 1500 K |
| --- | --- | --- | --- | --- | --- |
| 0.05 | 0.025 | 0.053 | 0.077 | 0.108 | 0.136 |
| 0.10 | 0.045 | 0.098 | 0.143 | 0.206 | 0.266 |
| 0.15 | 0.049 | 0.110 | 0.170 | 0.268 | 0.357 |
| 0.25 | 0.027 | 0.069 | 0.129 | 0.248 | 0.368 |
| 0.45 | 0.030 | 0.075 | 0.127 | 0.237 | 0.344 |
| 0.75 | 0.027 | 0.069 | 0.128 | 0.228 | 0.314 |
| 1.35 | 0.036 | 0.074 | 0.123 | 0.224 | 0.322 |
| 2.30 | 0.036 | 0.076 | 0.119 | 0.231 | 0.325 |
| 4.00 | 0.035 | 0.073 | 0.122 | 0.220 | 0.311 |
| 6.00 | 0.031 | 0.072 | 0.122 | 0.214 | 0.299 |
| 8.00 | 0.032 | 0.072 | 0.128 | 0.215 | 0.319 |
| 10.00 | 0.031 | 0.075 | 0.130 | 0.226 | 0.306 |
| 12.00 | 0.031 | 0.079 | 0.115 | 0.222 | 0.331 |
| 14.00 | 0.034 | 0.075 | 0.120 | 0.226 | 0.311 |
| 16.00 | 0.036 | 0.066 | 0.127 | 0.226 | 0.320 |

The mean squared displacement of Cr, in Å²:

| Time (ps) | 300 K | 600 K | 900 K | 1200 K | 1500 K |
| --- | --- | --- | --- | --- | --- |
| 0.05 | 0.023 | 0.046 | 0.072 | 0.096 | 0.124 |
| 0.10 | 0.041 | 0.082 | 0.134 | 0.188 | 0.254 |
| 0.15 | 0.044 | 0.092 | 0.159 | 0.237 | 0.334 |
| 0.25 | 0.031 | 0.069 | 0.131 | 0.219 | 0.341 |
| 0.45 | 0.028 | 0.060 | 0.107 | 0.181 | 0.286 |
| 0.75 | 0.031 | 0.063 | 0.118 | 0.185 | 0.281 |
| 1.35 | 0.034 | 0.067 | 0.121 | 0.182 | 0.280 |
| 2.30 | 0.036 | 0.065 | 0.113 | 0.195 | 0.288 |
| 4.00 | 0.032 | 0.064 | 0.118 | 0.189 | 0.302 |
| 6.00 | 0.032 | 0.067 | 0.117 | 0.200 | 0.284 |
| 8.00 | 0.033 | 0.068 | 0.122 | 0.184 | 0.315 |
| 10.00 | 0.030 | 0.068 | 0.116 | 0.177 | 0.297 |
| 12.00 | 0.034 | 0.067 | 0.115 | 0.197 | 0.298 |
| 14.00 | 0.031 | 0.066 | 0.112 | 0.178 | 0.280 |
| 16.00 | 0.032 | 0.075 | 0.112 | 0.203 | 0.292 |

The mean squared displacement of Fe, in Å²:

| Time (ps) | 300 K | 600 K | 900 K | 1200 K | 1500 K |
| --- | --- | --- | --- | --- | --- |
| 0.05 | 0.025 | 0.050 | 0.077 | 0.103 | 0.130 |
| 0.10 | 0.050 | 0.102 | 0.166 | 0.235 | 0.313 |
| 0.15 | 0.055 | 0.115 | 0.197 | 0.299 | 0.426 |
| 0.25 | 0.037 | 0.083 | 0.160 | 0.276 | 0.466 |
| 0.45 | 0.037 | 0.077 | 0.135 | 0.223 | 0.432 |
| 0.75 | 0.039 | 0.078 | 0.144 | 0.229 | 0.506 |
| 1.35 | 0.040 | 0.078 | 0.144 | 0.231 | 0.641 |
| 2.30 | 0.042 | 0.079 | 0.141 | 0.238 | 0.807 |
| 4.00 | 0.039 | 0.080 | 0.146 | 0.239 | 1.252 |
| 6.00 | 0.038 | 0.085 | 0.139 | 0.245 | 1.837 |
| 8.00 | 0.040 | 0.083 | 0.153 | 0.236 | 2.417 |
| 10.00 | 0.039 | 0.076 | 0.146 | 0.263 | 2.984 |
| 12.00 | 0.039 | 0.085 | 0.142 | 0.270 | 3.356 |
| 14.00 | 0.040 | 0.068 | 0.152 | 0.242 | 3.771 |
| 16.00 | 0.034 | 0.082 | 0.159 | 0.235 | 4.320 |

The mean squared displacement of Ga, in Å²:

| Time (ps) | 300 K | 600 K | 900 K | 1200 K | 1500 K |
| --- | --- | --- | --- | --- | --- |
| 0.05 | 0.021 | 0.044 | 0.064 | 0.088 | 0.112 |
| 0.10 | 0.050 | 0.110 | 0.161 | 0.232 | 0.303 |
| 0.15 | 0.063 | 0.142 | 0.215 | 0.333 | 0.455 |
| 0.25 | 0.043 | 0.106 | 0.188 | 0.351 | 0.541 |
| 0.45 | 0.040 | 0.088 | 0.135 | 0.253 | 0.424 |
| 0.75 | 0.038 | 0.085 | 0.144 | 0.270 | 0.430 |
| 1.35 | 0.038 | 0.087 | 0.151 | 0.270 | 0.445 |
| 2.30 | 0.043 | 0.094 | 0.140 | 0.278 | 0.469 |
| 4.00 | 0.038 | 0.095 | 0.152 | 0.276 | 0.520 |
| 6.00 | 0.038 | 0.089 | 0.148 | 0.286 | 0.556 |
| 8.00 | 0.040 | 0.092 | 0.147 | 0.270 | 0.614 |
| 10.00 | 0.039 | 0.095 | 0.156 | 0.277 | 0.671 |
| 12.00 | 0.042 | 0.094 | 0.147 | 0.292 | 0.671 |
| 14.00 | 0.037 | 0.096 | 0.132 | 0.262 | 0.723 |
| 16.00 | 0.042 | 0.091 | 0.154 | 0.288 | 0.788 |

U is the variance of an atom's position along one direction, for the atoms that kept to one site, with their mean position over each picosecond within 1 Å of it, and B = 8π²U is the thermal factor that diffraction would measure. Their errors are from the scatter among copies of one site, and from how far the run was off its temperature, and are doubled, since the copies don't move independently. The counts and the furthest move compare an atom's mean position in the last picosecond with that in the first, so they leave out vibration and fast turning. D is a sixth of the slope of the mean squared displacement, between a tenth and four tenths of the run. It is resolved if it's over three times its error, from resampling the atoms, and ten atoms went beyond 2 Å, or if it's over twice its error and five went beyond 6 Å. The element then diffuses if two went beyond 6 Å, and otherwise D is an upper limit. Short of that, it changes place if any atom went beyond 2 Å, and strays if over a quarter of its atoms didn't keep to one site. Otherwise it vibrates, off its site if half its atoms ended over 0.5 Å from any.

| T (K) | Element | Atoms | Kept one site | Median from a site (Å) | U (Å²) | B (Å²) | Over 2 Å | Over 6 Å | Furthest (Å) | D (cm²/s) | Verdict |
| --- | --- | --- | --- | --- | --- | --- | --- | --- | --- | --- | --- |
| 300 | Li | 216 | 216 | 0.02 | 0.0138 ± 0.0003 | 1.09 ± 0.02 | 0 | 0 | 0.1 | not resolved | vibrates |
| 300 | Al | 12 | 12 | 0.01 | 0.0060 ± 0.0002 | 0.47 ± 0.02 | 0 | 0 | 0.0 | not resolved | vibrates |
| 300 | P | 144 | 144 | 0.01 | 0.0065 ± 0.0001 | 0.51 ± 0.01 | 0 | 0 | 0.0 | not resolved | vibrates |
| 300 | Sc | 12 | 12 | 0.01 | 0.0055 ± 0.0002 | 0.44 ± 0.02 | 0 | 0 | 0.0 | not resolved | vibrates |
| 300 | Cr | 12 | 12 | 0.01 | 0.0052 ± 0.0001 | 0.41 ± 0.01 | 0 | 0 | 0.0 | not resolved | vibrates |
| 300 | Fe | 12 | 12 | 0.01 | 0.0062 ± 0.0002 | 0.49 ± 0.01 | 0 | 0 | 0.0 | not resolved | vibrates |
| 300 | Ga | 24 | 24 | 0.01 | 0.0066 ± 0.0002 | 0.52 ± 0.01 | 0 | 0 | 0.0 | not resolved | vibrates |
| 600 | Li | 216 | 216 | 0.03 | 0.0329 ± 0.0007 | 2.59 ± 0.05 | 0 | 0 | 0.2 | not resolved | vibrates |
| 600 | Al | 12 | 12 | 0.02 | 0.0131 ± 0.0004 | 1.04 ± 0.03 | 0 | 0 | 0.1 | not resolved | vibrates |
| 600 | P | 144 | 144 | 0.03 | 0.0142 ± 0.0003 | 1.12 ± 0.02 | 0 | 0 | 0.1 | not resolved | vibrates |
| 600 | Sc | 12 | 12 | 0.02 | 0.0125 ± 0.0005 | 0.99 ± 0.04 | 0 | 0 | 0.0 | not resolved | vibrates |
| 600 | Cr | 12 | 12 | 0.02 | 0.0108 ± 0.0004 | 0.85 ± 0.03 | 0 | 0 | 0.0 | not resolved | vibrates |
| 600 | Fe | 12 | 12 | 0.01 | 0.0131 ± 0.0005 | 1.04 ± 0.04 | 0 | 0 | 0.1 | not resolved | vibrates |
| 600 | Ga | 24 | 24 | 0.02 | 0.0151 ± 0.0004 | 1.19 ± 0.03 | 0 | 0 | 0.1 | not resolved | vibrates |
| 900 | Li | 216 | 120 | 0.07 | 0.0653 ± 0.0016 | 5.15 ± 0.13 | 77 | 4 | 6.8 | 2.18e-6 ± 2.62e-7 | diffuses |
| 900 | Al | 12 | 12 | 0.04 | 0.0222 ± 0.0005 | 1.75 ± 0.04 | 0 | 0 | 0.1 | not resolved | vibrates |
| 900 | P | 144 | 144 | 0.05 | 0.0243 ± 0.0002 | 1.92 ± 0.02 | 0 | 0 | 0.2 | not resolved | vibrates |
| 900 | Sc | 12 | 12 | 0.03 | 0.0207 ± 0.0008 | 1.64 ± 0.06 | 0 | 0 | 0.1 | not resolved | vibrates |
| 900 | Cr | 12 | 12 | 0.04 | 0.0194 ± 0.0005 | 1.53 ± 0.04 | 0 | 0 | 0.1 | not resolved | vibrates |
| 900 | Fe | 12 | 12 | 0.03 | 0.0237 ± 0.0006 | 1.87 ± 0.04 | 0 | 0 | 0.1 | not resolved | vibrates |
| 900 | Ga | 24 | 24 | 0.04 | 0.0248 ± 0.0007 | 1.96 ± 0.05 | 0 | 0 | 0.2 | not resolved | vibrates |
| 1200 | Li | 216 | 3 | 0.27 | none | none | 211 | 175 | 24.8 | 5.04e-5 ± 2.79e-6 | diffuses |
| 1200 | Al | 12 | 11 | 0.09 | 0.0376 ± 0.0008 | 2.97 ± 0.07 | 1 | 0 | 2.9 | not resolved | changes place |
| 1200 | P | 144 | 144 | 0.10 | 0.0425 ± 0.0003 | 3.36 ± 0.03 | 0 | 0 | 0.3 | not resolved | vibrates |
| 1200 | Sc | 12 | 12 | 0.09 | 0.0379 ± 0.0011 | 2.99 ± 0.08 | 0 | 0 | 0.2 | not resolved | vibrates |
| 1200 | Cr | 12 | 12 | 0.08 | 0.0316 ± 0.0008 | 2.50 ± 0.06 | 0 | 0 | 0.2 | not resolved | vibrates |
| 1200 | Fe | 12 | 12 | 0.08 | 0.0397 ± 0.0011 | 3.13 ± 0.09 | 0 | 0 | 0.2 | not resolved | vibrates |
| 1200 | Ga | 24 | 24 | 0.09 | 0.0459 ± 0.0015 | 3.63 ± 0.12 | 0 | 0 | 0.4 | not resolved | vibrates |
| 1500 | Li | 216 | 0 | 0.81 | none | none | 215 | 205 | 39.2 | 1.23e-4 ± 5.09e-6 | diffuses |
| 1500 | Al | 12 | 12 | 0.11 | 0.0579 ± 0.0015 | 4.57 ± 0.12 | 0 | 0 | 0.3 | not resolved | vibrates |
| 1500 | P | 144 | 144 | 0.15 | 0.0651 ± 0.0010 | 5.14 ± 0.08 | 0 | 0 | 0.5 | not resolved | vibrates |
| 1500 | Sc | 12 | 12 | 0.13 | 0.0541 ± 0.0020 | 4.28 ± 0.16 | 0 | 0 | 0.3 | not resolved | vibrates |
| 1500 | Cr | 12 | 12 | 0.14 | 0.0488 ± 0.0021 | 3.86 ± 0.17 | 0 | 0 | 0.3 | not resolved | vibrates |
| 1500 | Fe | 12 | 10 | 0.15 | 0.0602 ± 0.0040 | 4.76 ± 0.31 | 2 | 0 | 5.3 | not resolved | changes place |
| 1500 | Ga | 24 | 23 | 0.12 | 0.0707 ± 0.0022 | 5.58 ± 0.17 | 1 | 0 | 4.2 | not resolved | changes place |

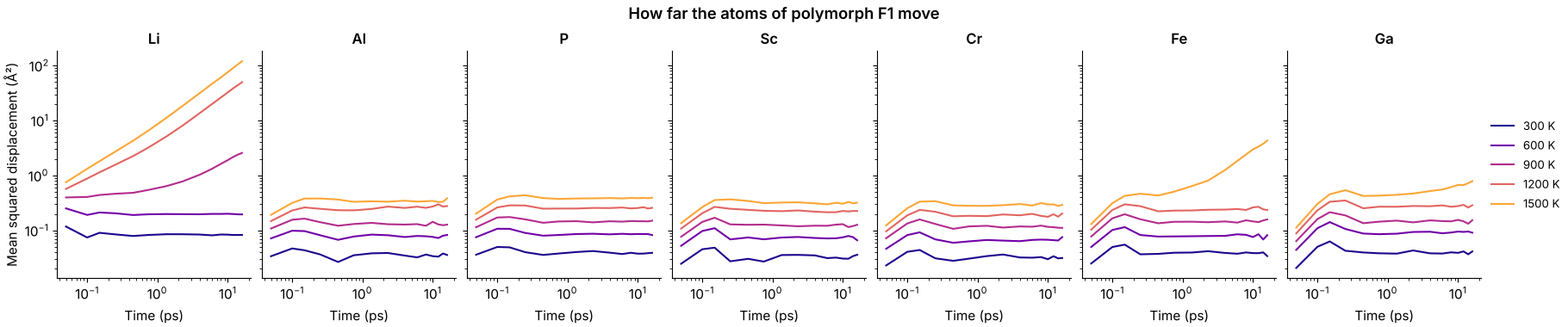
Each element's mean squared displacement against time in polymorph F1, with no defects put in. A level line is bounded motion, such as vibration or a group's turning, and one that keeps rising is hopping, diffusion or the sliding of layers or chains.

### Radial distributions

g(r) is the density of one element's atoms at a distance r from another's, over their mean density. It was gathered in the mean cell in steps of 0.05 Å, and is printed in steps of 0.1 Å from the first that isn't empty.

At 300 K:

| r (Å) | Li–Li | Li–Al | Li–P | Li–Sc | Li–Cr | Li–Fe | Li–Ga | Al–Al | Al–P | Al–Sc | Al–Cr | Al–Fe | Al–Ga | P–P | P–Sc | P–Cr | P–Fe | P–Ga | Sc–Sc | Sc–Cr | Sc–Fe | Sc–Ga | Cr–Cr | Cr–Fe | Cr–Ga | Fe–Fe | Fe–Ga | Ga–Ga |
| --- | --- | --- | --- | --- | --- | --- | --- | --- | --- | --- | --- | --- | --- | --- | --- | --- | --- | --- | --- | --- | --- | --- | --- | --- | --- | --- | --- | --- |
| 2.05 | 0 | 0 | 0 | 0 | 0 | 0 | 0 | 0 | 0 | 0 | 0 | 0 | 0 | 0 | 0 | 0.02 | 0 | 0 | 0 | 0 | 0 | 0 | 0 | 0 | 0 | 0 | 0 | 0 |
| 2.15 | 0 | 0 | 0 | 0 | 0 | 0 | 0 | 0 | 0 | 0 | 0 | 0 | 0 | 0 | 0 | 0.51 | 0.11 | 0.01 | 0 | 0 | 0 | 0 | 0 | 0 | 0 | 0 | 0 | 0 |
| 2.25 | 0 | 0 | 0.11 | 0 | 0 | 0 | 0 | 0 | 1.62 | 0 | 0 | 0 | 0 | 0 | 0 | 11.31 | 4.81 | 0.72 | 0 | 0 | 0 | 0 | 0 | 0 | 0 | 0 | 0 | 0 |
| 2.35 | 0 | 0 | 1.49 | 0 | 0 | 0 | 0 | 0 | 13.68 | 0 | 0 | 0 | 0 | 0 | 0.41 | 15.54 | 15.99 | 9.19 | 0 | 0 | 0 | 0 | 0 | 0 | 0 | 0 | 0 | 0 |
| 2.45 | 0.03 | 0 | 5.44 | 0 | 0 | 0 | 0 | 0 | 10.92 | 0 | 0 | 0 | 0 | 0 | 10.31 | 2.15 | 6.96 | 13.21 | 0 | 0 | 0 | 0 | 0 | 0 | 0 | 0 | 0 | 0 |
| 2.55 | 0.23 | 0.01 | 7.74 | 0 | 0.01 | 0.04 | 0.01 | 0 | 1.40 | 0 | 0 | 0 | 0 | 0 | 12.64 | 0.07 | 0.61 | 3.42 | 0 | 0 | 0 | 0 | 0 | 0 | 0 | 0 | 0 | 0 |
| 2.65 | 1.04 | 0.16 | 5.55 | 0.01 | 0.17 | 0.47 | 0.12 | 0 | 0.07 | 0 | 0 | 0 | 0.11 | 0 | 1.78 | 0 | 0 | 0.42 | 0 | 0 | 0 | 0.06 | 0 | 1.00 | 0 | 0 | 0 | 0 |
| 2.75 | 2.59 | 1.12 | 2.47 | 0.17 | 1.12 | 1.89 | 0.81 | 0 | 0 | 0 | 0 | 0 | 3.32 | 0 | 0.01 | 0 | 0 | 0.01 | 0 | 0 | 0 | 2.59 | 0 | 10.00 | 0 | 0 | 0 | 0 |
| 2.85 | 3.76 | 3.20 | 0.82 | 1.15 | 3.29 | 3.97 | 2.54 | 0 | 0 | 0 | 0 | 0 | 22.53 | 0 | 0 | 0 | 0 | 0 | 0 | 0 | 0 | 21.07 | 0 | 39.76 | 0 | 0 | 0 | 0 |
| 2.95 | 3.47 | 4.18 | 0.22 | 3.40 | 4.22 | 3.64 | 3.82 | 0 | 0 | 0 | 0 | 0 | 23.55 | 0 | 0 | 0 | 0 | 0 | 0 | 0 | 0 | 27.78 | 0 | 45.95 | 0 | 0 | 0 | 0 |
| 3.05 | 2.19 | 2.39 | 0.06 | 4.14 | 2.62 | 1.96 | 2.94 | 0 | 0 | 0 | 0 | 0 | 6.33 | 0 | 0 | 0 | 0 | 0 | 0 | 0 | 0 | 4.45 | 0 | 14.78 | 0 | 0 | 0 | 0 |
| 3.15 | 1.00 | 0.98 | 0.02 | 2.13 | 0.71 | 0.52 | 1.32 | 0 | 0 | 0 | 0 | 0 | 0.41 | 0 | 0 | 0 | 0 | 0 | 0 | 0 | 0 | 0.24 | 0 | 1.06 | 0 | 0 | 0 | 0 |
| 3.25 | 0.29 | 0.18 | 0 | 0.50 | 0.12 | 0.05 | 0.37 | 0 | 0 | 0 | 0 | 0 | 0 | 0 | 0 | 0 | 0 | 0 | 0 | 0 | 0 | 0 | 0 | 0 | 0 | 0 | 0 | 0 |
| 3.35 | 0.07 | 0 | 0 | 0.06 | 0.01 | 0.01 | 0.04 | 0 | 0 | 0 | 0 | 0 | 0 | 0 | 0 | 0 | 0 | 0 | 0 | 0 | 0 | 0 | 0 | 0 | 0 | 0 | 0 | 0 |
| 3.45 | 0.01 | 0 | 0 | 0.01 | 0 | 0.01 | 0.01 | 0 | 0 | 0 | 0 | 0 | 0 | 0.02 | 0 | 0 | 0 | 0 | 0 | 0 | 0 | 0 | 0 | 0 | 0 | 0 | 0 | 0 |
| 3.55 | 0.02 | 0 | 0 | 0 | 0.01 | 0 | 0 | 0 | 0 | 0 | 0 | 0 | 0 | 0.23 | 0 | 0 | 0 | 0 | 0 | 0 | 0 | 0 | 0 | 0 | 0 | 0 | 0 | 0 |
| 3.65 | 0.07 | 0 | 0 | 0 | 0.02 | 0.05 | 0 | 0 | 0 | 0 | 0 | 0 | 0 | 0.61 | 0 | 0 | 0 | 0 | 0 | 0 | 0 | 0 | 0 | 0 | 0 | 0 | 0 | 0 |
| 3.75 | 0.28 | 0.10 | 0 | 0.06 | 0.25 | 0.22 | 0.12 | 0 | 0 | 0 | 0 | 0 | 0 | 1.29 | 0 | 0 | 0 | 0 | 0 | 0 | 0 | 0 | 0 | 0 | 0 | 0 | 0 | 0 |
| 3.85 | 0.78 | 0.65 | 0 | 0.34 | 1.02 | 0.98 | 0.60 | 0 | 0 | 0 | 0 | 0 | 0 | 2.65 | 0 | 0 | 0 | 0 | 0 | 0 | 0 | 0 | 0 | 0 | 0 | 0 | 0 | 0 |
| 3.95 | 1.74 | 2.21 | 0 | 1.60 | 3.25 | 2.65 | 2.15 | 0 | 0 | 0 | 0 | 0 | 0 | 3.82 | 0 | 0 | 0 | 0 | 0 | 0 | 0 | 0 | 0 | 0 | 0 | 0 | 0 | 0 |
| 4.05 | 2.62 | 4.70 | 0 | 3.69 | 5.23 | 4.82 | 4.42 | 0 | 0 | 0 | 0 | 0 | 0 | 3.74 | 0 | 0 | 0 | 0 | 0 | 0 | 0 | 0 | 0 | 0 | 0 | 0 | 0 | 0 |
| 4.15 | 2.77 | 5.61 | 0 | 5.40 | 5.14 | 5.26 | 5.21 | 0 | 0 | 0 | 0 | 0 | 0 | 4.30 | 0 | 0 | 0 | 0 | 0 | 0 | 0 | 0 | 0 | 0 | 0 | 0 | 0 | 0 |
| 4.25 | 2.21 | 3.55 | 0.02 | 4.42 | 2.89 | 3.29 | 3.86 | 0 | 0 | 0 | 0 | 0 | 0 | 5.05 | 0 | 0 | 0 | 0 | 0 | 0 | 0 | 0 | 0 | 0 | 0 | 0 | 0 | 0 |
| 4.35 | 1.23 | 1.39 | 0.10 | 2.12 | 0.92 | 1.19 | 1.63 | 0 | 0 | 0 | 0 | 0 | 0 | 4.00 | 0 | 0 | 0.01 | 0 | 0 | 0 | 0 | 0 | 0 | 0 | 0 | 0 | 0 | 0 |
| 4.45 | 0.50 | 0.34 | 0.47 | 0.58 | 0.19 | 0.29 | 0.44 | 0 | 0 | 0 | 0 | 0 | 0 | 1.80 | 0.02 | 0.01 | 0.12 | 0 | 0 | 0 | 0 | 0 | 0 | 0 | 0 | 0 | 0 | 0 |
| 4.55 | 0.17 | 0.08 | 1.42 | 0.09 | 0.06 | 0.07 | 0.09 | 0 | 0.26 | 0 | 0 | 0 | 0 | 0.44 | 0.37 | 0.26 | 1.04 | 0.18 | 0 | 0 | 0 | 0 | 0 | 0 | 0 | 0 | 0 | 0 |
| 4.65 | 0.08 | 0.08 | 2.93 | 0.07 | 0.12 | 0.12 | 0.04 | 0 | 1.45 | 0 | 0 | 0 | 0 | 0.05 | 1.79 | 1.65 | 2.72 | 1.13 | 0 | 0 | 0 | 0 | 0 | 0 | 0 | 0 | 0 | 0 |
| 4.75 | 0.16 | 0.40 | 4.30 | 0.27 | 0.50 | 0.46 | 0.25 | 0 | 3.97 | 0 | 0 | 0 | 0 | 0 | 3.36 | 4.12 | 3.75 | 3.00 | 0 | 0 | 0 | 0 | 0 | 0 | 0 | 0 | 0 | 0 |
| 4.85 | 0.46 | 1.30 | 4.59 | 0.97 | 1.43 | 1.41 | 0.93 | 0 | 5.02 | 0 | 0 | 0 | 0 | 0 | 3.82 | 5.42 | 4.77 | 4.79 | 0 | 0 | 0 | 0 | 0 | 0 | 0 | 0 | 0 | 0 |
| 4.95 | 0.92 | 2.21 | 3.48 | 2.25 | 2.29 | 2.25 | 1.82 | 0 | 4.57 | 0 | 0 | 0 | 0 | 0 | 4.55 | 5.01 | 4.70 | 5.01 | 0 | 0 | 0 | 0 | 0 | 0 | 0 | 0 | 0 | 0 |
| 5.05 | 1.26 | 2.28 | 1.92 | 2.57 | 2.05 | 2.22 | 2.34 | 0 | 3.04 | 0 | 0 | 0 | 0 | 0 | 3.87 | 2.73 | 2.40 | 3.67 | 0 | 0 | 0 | 0 | 0 | 0 | 0 | 0 | 0 | 0 |
| 5.15 | 1.20 | 1.46 | 0.81 | 1.54 | 1.32 | 1.29 | 1.71 | 0 | 1.28 | 0 | 0 | 0 | 0 | 0 | 1.68 | 0.76 | 0.71 | 1.53 | 0 | 0 | 0 | 0 | 0 | 0 | 0 | 0 | 0 | 0 |
| 5.25 | 0.82 | 0.53 | 0.30 | 0.59 | 0.55 | 0.50 | 0.89 | 0 | 0.28 | 0 | 0 | 0 | 0 | 0 | 0.32 | 0.08 | 0.07 | 0.35 | 0 | 0 | 0 | 0 | 0 | 0 | 0 | 0 | 0 | 0 |
| 5.35 | 0.42 | 0.13 | 0.09 | 0.11 | 0.14 | 0.15 | 0.26 | 0 | 0.04 | 0 | 0 | 0 | 0 | 0 | 0.03 | 0 | 0 | 0.05 | 0 | 0 | 0 | 0 | 0 | 0 | 0 | 0 | 0 | 0 |
| 5.45 | 0.23 | 0.03 | 0.02 | 0.02 | 0.04 | 0.05 | 0.06 | 0 | 0 | 0 | 0 | 0 | 0 | 0.02 | 0 | 0 | 0 | 0 | 0 | 0 | 0 | 0 | 0 | 0 | 0 | 0.05 | 0.03 | 0.01 |
| 5.55 | 0.30 | 0.06 | 0 | 0.05 | 0.06 | 0.06 | 0.07 | 0.15 | 0 | 0.05 | 0.03 | 0 | 0 | 0.18 | 0 | 0 | 0 | 0 | 0 | 0.03 | 0 | 0 | 0.26 | 0 | 0 | 0.21 | 0.04 | 0.12 |
| 5.65 | 0.53 | 0.20 | 0 | 0.19 | 0.21 | 0.20 | 0.21 | 2.23 | 0 | 0.25 | 0.92 | 0 | 0 | 0.74 | 0 | 0 | 0 | 0 | 1.54 | 0.30 | 0 | 0 | 2.72 | 0 | 0 | 2.68 | 0.66 | 1.14 |
| 5.75 | 0.81 | 0.39 | 0.01 | 0.42 | 0.37 | 0.39 | 0.38 | 9.44 | 0 | 2.04 | 3.69 | 0 | 0 | 1.72 | 0 | 0 | 0 | 0 | 9.11 | 1.82 | 0 | 0 | 8.73 | 0 | 0 | 9.02 | 2.36 | 6.06 |
| 5.85 | 0.92 | 0.43 | 0.07 | 0.46 | 0.46 | 0.44 | 0.45 | 11.43 | 0 | 4.82 | 5.13 | 0 | 0 | 2.05 | 0 | 0 | 0 | 0 | 13.39 | 4.85 | 0 | 0 | 11.06 | 0 | 0 | 10.13 | 4.88 | 8.36 |
| 5.95 | 0.75 | 0.30 | 0.28 | 0.32 | 0.30 | 0.30 | 0.31 | 4.23 | 0 | 4.18 | 3.12 | 0 | 0 | 1.41 | 0 | 0 | 0 | 0.01 | 3.92 | 4.74 | 0 | 0 | 4.77 | 0 | 0 | 5.04 | 3.88 | 4.05 |

At 600 K:

| r (Å) | Li–Li | Li–Al | Li–P | Li–Sc | Li–Cr | Li–Fe | Li–Ga | Al–Al | Al–P | Al–Sc | Al–Cr | Al–Fe | Al–Ga | P–P | P–Sc | P–Cr | P–Fe | P–Ga | Sc–Sc | Sc–Cr | Sc–Fe | Sc–Ga | Cr–Cr | Cr–Fe | Cr–Ga | Fe–Fe | Fe–Ga | Ga–Ga |
| --- | --- | --- | --- | --- | --- | --- | --- | --- | --- | --- | --- | --- | --- | --- | --- | --- | --- | --- | --- | --- | --- | --- | --- | --- | --- | --- | --- | --- |
| 2.05 | 0 | 0 | 0 | 0 | 0 | 0 | 0 | 0 | 0 | 0 | 0 | 0 | 0 | 0 | 0 | 0.03 | 0.02 | 0 | 0 | 0 | 0 | 0 | 0 | 0 | 0 | 0 | 0 | 0 |
| 2.15 | 0 | 0 | 0.06 | 0 | 0 | 0 | 0 | 0 | 0.20 | 0 | 0 | 0 | 0 | 0 | 0 | 1.84 | 0.92 | 0.11 | 0 | 0 | 0 | 0 | 0 | 0 | 0 | 0 | 0 | 0 |
| 2.25 | 0.01 | 0 | 0.67 | 0 | 0 | 0 | 0 | 0 | 3.34 | 0 | 0 | 0 | 0 | 0 | 0.04 | 10.10 | 6.04 | 2.36 | 0 | 0 | 0 | 0 | 0 | 0 | 0 | 0 | 0 | 0 |
| 2.35 | 0.06 | 0 | 2.55 | 0 | 0 | 0.02 | 0 | 0 | 10.50 | 0 | 0 | 0 | 0 | 0 | 1.56 | 12.07 | 11.51 | 8.25 | 0 | 0 | 0 | 0 | 0 | 0 | 0 | 0 | 0 | 0 |
| 2.45 | 0.26 | 0.01 | 4.82 | 0 | 0.02 | 0.07 | 0.01 | 0 | 9.62 | 0 | 0 | 0 | 0 | 0 | 9.15 | 4.92 | 7.37 | 9.62 | 0 | 0 | 0 | 0 | 0 | 0 | 0 | 0 | 0 | 0 |
| 2.55 | 0.71 | 0.03 | 5.57 | 0.01 | 0.09 | 0.34 | 0.11 | 0 | 3.54 | 0 | 0 | 0 | 0.12 | 0 | 10.51 | 0.93 | 2.50 | 5.04 | 0 | 0 | 0 | 0.06 | 0 | 0.25 | 0 | 0 | 0 | 0 |
| 2.65 | 1.38 | 0.51 | 4.50 | 0.10 | 0.63 | 0.88 | 0.45 | 0 | 0.70 | 0 | 0 | 0 | 0.96 | 0 | 3.58 | 0.06 | 0.44 | 1.53 | 0 | 0 | 0 | 0.63 | 0 | 2.17 | 0 | 0 | 0 | 0 |
| 2.75 | 2.21 | 1.38 | 2.88 | 0.53 | 1.44 | 2.03 | 1.11 | 0 | 0.07 | 0 | 0 | 0 | 7.28 | 0 | 0.61 | 0.01 | 0.05 | 0.33 | 0 | 0 | 0 | 5.16 | 0 | 15.89 | 0 | 0 | 0 | 0 |
| 2.85 | 2.69 | 2.44 | 1.64 | 1.31 | 2.45 | 2.73 | 2.14 | 0 | 0.03 | 0 | 0 | 0 | 16.71 | 0 | 0.08 | 0 | 0 | 0.05 | 0 | 0 | 0 | 17.21 | 0 | 32.83 | 0 | 0 | 0 | 0 |
| 2.95 | 2.62 | 2.99 | 0.77 | 2.40 | 2.99 | 2.55 | 2.69 | 0 | 0.01 | 0 | 0 | 0 | 17.06 | 0 | 0 | 0 | 0 | 0.01 | 0 | 0 | 0 | 20.62 | 0 | 33.95 | 0 | 0 | 0 | 0 |
| 3.05 | 2.01 | 2.47 | 0.34 | 2.91 | 2.37 | 2.01 | 2.36 | 0 | 0 | 0 | 0 | 0 | 10.70 | 0 | 0 | 0 | 0 | 0 | 0 | 0 | 0 | 10.30 | 0 | 20.95 | 0 | 0 | 0 | 0 |
| 3.15 | 1.37 | 1.43 | 0.16 | 2.37 | 1.39 | 1.26 | 1.68 | 0 | 0 | 0 | 0 | 0 | 3.49 | 0 | 0 | 0 | 0 | 0 | 0 | 0 | 0 | 2.47 | 0 | 6.43 | 0 | 0 | 0 | 0 |
| 3.25 | 0.80 | 0.67 | 0.07 | 1.29 | 0.65 | 0.49 | 0.91 | 0 | 0 | 0 | 0 | 0 | 0.46 | 0 | 0 | 0 | 0 | 0 | 0 | 0 | 0 | 0.35 | 0 | 1.24 | 0 | 0 | 0 | 0 |
| 3.35 | 0.43 | 0.24 | 0.03 | 0.50 | 0.24 | 0.24 | 0.40 | 0 | 0 | 0 | 0 | 0 | 0.11 | 0.01 | 0 | 0 | 0 | 0 | 0 | 0 | 0 | 0 | 0 | 0.29 | 0 | 0 | 0 | 0 |
| 3.45 | 0.25 | 0.09 | 0.01 | 0.14 | 0.07 | 0.08 | 0.15 | 0 | 0 | 0 | 0 | 0 | 0 | 0.07 | 0 | 0 | 0 | 0 | 0 | 0 | 0 | 0 | 0 | 0 | 0 | 0 | 0 | 0 |
| 3.55 | 0.22 | 0.07 | 0.01 | 0.08 | 0.11 | 0.11 | 0.09 | 0 | 0 | 0 | 0 | 0 | 0 | 0.30 | 0 | 0 | 0 | 0 | 0 | 0 | 0 | 0 | 0 | 0 | 0 | 0 | 0 | 0 |
| 3.65 | 0.33 | 0.13 | 0 | 0.14 | 0.26 | 0.22 | 0.16 | 0 | 0 | 0 | 0 | 0 | 0 | 0.71 | 0 | 0 | 0 | 0 | 0 | 0 | 0 | 0 | 0 | 0 | 0 | 0 | 0 | 0 |
| 3.75 | 0.59 | 0.47 | 0 | 0.43 | 0.67 | 0.59 | 0.44 | 0 | 0 | 0 | 0 | 0 | 0 | 1.47 | 0 | 0 | 0 | 0 | 0 | 0 | 0 | 0 | 0 | 0 | 0 | 0 | 0 | 0 |
| 3.85 | 0.95 | 1.08 | 0 | 0.89 | 1.55 | 1.37 | 1.03 | 0 | 0 | 0 | 0 | 0 | 0 | 2.39 | 0 | 0 | 0 | 0 | 0 | 0 | 0 | 0 | 0 | 0 | 0 | 0 | 0 | 0 |
| 3.95 | 1.48 | 2.14 | 0.01 | 1.72 | 2.77 | 2.43 | 2.11 | 0 | 0 | 0 | 0 | 0 | 0 | 3.34 | 0 | 0 | 0 | 0 | 0 | 0 | 0 | 0 | 0 | 0 | 0 | 0 | 0 | 0 |
| 4.05 | 1.79 | 3.26 | 0.02 | 2.84 | 3.57 | 3.32 | 3.28 | 0 | 0 | 0 | 0 | 0 | 0 | 3.82 | 0 | 0 | 0 | 0 | 0 | 0 | 0 | 0 | 0 | 0 | 0 | 0 | 0 | 0 |
| 4.15 | 1.95 | 3.84 | 0.05 | 3.61 | 3.65 | 3.82 | 3.80 | 0 | 0 | 0 | 0 | 0 | 0 | 3.81 | 0 | 0 | 0 | 0 | 0 | 0 | 0 | 0 | 0 | 0 | 0 | 0 | 0 | 0 |
| 4.25 | 1.78 | 3.37 | 0.14 | 3.46 | 3.16 | 3.24 | 3.27 | 0 | 0 | 0 | 0 | 0 | 0 | 4.03 | 0 | 0 | 0.01 | 0 | 0 | 0 | 0 | 0 | 0 | 0 | 0 | 0 | 0 | 0 |
| 4.35 | 1.42 | 2.28 | 0.36 | 2.68 | 1.91 | 2.08 | 2.30 | 0 | 0.01 | 0 | 0 | 0 | 0 | 3.63 | 0.03 | 0.02 | 0.09 | 0.01 | 0 | 0 | 0 | 0 | 0 | 0 | 0 | 0 | 0 | 0 |
| 4.45 | 1.00 | 1.32 | 0.81 | 1.55 | 1.01 | 1.08 | 1.27 | 0 | 0.18 | 0 | 0 | 0 | 0 | 2.61 | 0.20 | 0.13 | 0.37 | 0.12 | 0 | 0 | 0 | 0 | 0 | 0 | 0 | 0 | 0 | 0 |
| 4.55 | 0.62 | 0.62 | 1.57 | 0.77 | 0.48 | 0.58 | 0.72 | 0 | 0.51 | 0 | 0 | 0 | 0 | 1.34 | 0.63 | 0.58 | 1.22 | 0.49 | 0 | 0 | 0 | 0 | 0 | 0 | 0 | 0 | 0 | 0 |
| 4.65 | 0.42 | 0.46 | 2.41 | 0.45 | 0.43 | 0.49 | 0.43 | 0 | 1.58 | 0 | 0 | 0 | 0 | 0.51 | 1.55 | 1.60 | 2.29 | 1.36 | 0 | 0 | 0 | 0 | 0 | 0 | 0 | 0 | 0 | 0 |
| 4.75 | 0.40 | 0.72 | 3.21 | 0.54 | 0.73 | 0.74 | 0.55 | 0 | 2.88 | 0 | 0 | 0 | 0 | 0.16 | 2.75 | 3.23 | 3.33 | 2.46 | 0 | 0 | 0 | 0 | 0 | 0 | 0 | 0 | 0 | 0 |
| 4.85 | 0.55 | 1.16 | 3.46 | 1.06 | 1.18 | 1.24 | 0.89 | 0 | 3.89 | 0 | 0 | 0 | 0 | 0.04 | 3.34 | 4.41 | 3.61 | 3.70 | 0 | 0 | 0 | 0 | 0 | 0 | 0 | 0 | 0 | 0 |
| 4.95 | 0.74 | 1.55 | 3.16 | 1.55 | 1.43 | 1.48 | 1.32 | 0 | 4.07 | 0 | 0 | 0 | 0 | 0.01 | 3.64 | 4.09 | 3.65 | 3.92 | 0 | 0 | 0 | 0 | 0 | 0 | 0 | 0 | 0 | 0 |
| 5.05 | 0.87 | 1.62 | 2.38 | 1.74 | 1.53 | 1.57 | 1.52 | 0 | 3.31 | 0 | 0 | 0 | 0 | 0 | 3.36 | 3.22 | 3.06 | 3.37 | 0 | 0 | 0 | 0 | 0 | 0 | 0 | 0 | 0 | 0 |
| 5.15 | 0.90 | 1.37 | 1.53 | 1.57 | 1.34 | 1.27 | 1.44 | 0 | 2.01 | 0 | 0 | 0 | 0 | 0 | 2.38 | 1.78 | 1.72 | 2.46 | 0 | 0 | 0 | 0 | 0 | 0 | 0 | 0 | 0 | 0 |
| 5.25 | 0.79 | 0.93 | 0.85 | 1.02 | 0.92 | 0.87 | 1.11 | 0 | 1.08 | 0 | 0 | 0 | 0 | 0 | 1.35 | 0.82 | 0.76 | 1.27 | 0 | 0 | 0 | 0 | 0 | 0 | 0 | 0 | 0 | 0 |
| 5.35 | 0.64 | 0.50 | 0.41 | 0.52 | 0.53 | 0.54 | 0.72 | 0 | 0.36 | 0 | 0 | 0 | 0 | 0.02 | 0.53 | 0.23 | 0.26 | 0.51 | 0 | 0 | 0 | 0 | 0 | 0 | 0 | 0 | 0.01 | 0 |
| 5.45 | 0.53 | 0.26 | 0.18 | 0.25 | 0.31 | 0.30 | 0.39 | 0.11 | 0.12 | 0 | 0.11 | 0 | 0 | 0.08 | 0.14 | 0.06 | 0.05 | 0.16 | 0 | 0.03 | 0 | 0 | 0.06 | 0 | 0 | 0.22 | 0.05 | 0.15 |
| 5.55 | 0.49 | 0.19 | 0.07 | 0.18 | 0.19 | 0.19 | 0.26 | 0.95 | 0.02 | 0.08 | 0.31 | 0 | 0 | 0.29 | 0.02 | 0 | 0.01 | 0.04 | 0.47 | 0.13 | 0 | 0 | 0.68 | 0 | 0 | 1.16 | 0.25 | 0.66 |
| 5.65 | 0.54 | 0.22 | 0.04 | 0.21 | 0.22 | 0.21 | 0.24 | 2.89 | 0 | 0.68 | 1.12 | 0 | 0 | 0.70 | 0 | 0 | 0 | 0.01 | 3.20 | 0.38 | 0 | 0 | 2.69 | 0 | 0 | 2.84 | 0.94 | 2.00 |
| 5.75 | 0.63 | 0.26 | 0.07 | 0.27 | 0.28 | 0.29 | 0.30 | 6.52 | 0 | 1.35 | 2.04 | 0 | 0 | 1.19 | 0 | 0 | 0 | 0 | 5.69 | 1.52 | 0 | 0 | 6.68 | 0 | 0 | 6.62 | 1.83 | 4.30 |
| 5.85 | 0.70 | 0.31 | 0.19 | 0.33 | 0.31 | 0.30 | 0.31 | 8.73 | 0 | 3.15 | 3.54 | 0 | 0 | 1.52 | 0.01 | 0 | 0.01 | 0.01 | 9.86 | 2.92 | 0 | 0.01 | 9.10 | 0 | 0 | 7.27 | 3.08 | 5.21 |
| 5.95 | 0.73 | 0.31 | 0.41 | 0.33 | 0.31 | 0.36 | 0.31 | 5.42 | 0.02 | 3.72 | 2.93 | 0 | 0 | 1.40 | 0.03 | 0.03 | 0.04 | 0.05 | 6.24 | 3.76 | 0 | 0 | 6.33 | 0 | 0.01 | 6.20 | 2.89 | 4.38 |

At 900 K:

| r (Å) | Li–Li | Li–Al | Li–P | Li–Sc | Li–Cr | Li–Fe | Li–Ga | Al–Al | Al–P | Al–Sc | Al–Cr | Al–Fe | Al–Ga | P–P | P–Sc | P–Cr | P–Fe | P–Ga | Sc–Sc | Sc–Cr | Sc–Fe | Sc–Ga | Cr–Cr | Cr–Fe | Cr–Ga | Fe–Fe | Fe–Ga | Ga–Ga |
| --- | --- | --- | --- | --- | --- | --- | --- | --- | --- | --- | --- | --- | --- | --- | --- | --- | --- | --- | --- | --- | --- | --- | --- | --- | --- | --- | --- | --- |
| 2.05 | 0 | 0 | 0.02 | 0 | 0 | 0 | 0 | 0 | 0.02 | 0 | 0 | 0 | 0 | 0 | 0 | 0.15 | 0.18 | 0.03 | 0 | 0 | 0 | 0 | 0 | 0 | 0 | 0 | 0 | 0 |
| 2.15 | 0.01 | 0 | 0.29 | 0 | 0 | 0 | 0 | 0 | 0.37 | 0 | 0 | 0 | 0 | 0 | 0 | 2.98 | 1.47 | 0.43 | 0 | 0 | 0 | 0 | 0 | 0 | 0 | 0 | 0 | 0 |
| 2.25 | 0.07 | 0 | 1.23 | 0 | 0 | 0.03 | 0 | 0 | 4.48 | 0 | 0 | 0 | 0 | 0 | 0.22 | 9.83 | 6.57 | 3.17 | 0 | 0 | 0 | 0 | 0 | 0 | 0 | 0 | 0 | 0 |
| 2.35 | 0.23 | 0.01 | 2.75 | 0 | 0.01 | 0.08 | 0.01 | 0 | 9.74 | 0 | 0 | 0 | 0 | 0 | 2.31 | 10.13 | 8.90 | 7.61 | 0 | 0 | 0 | 0 | 0 | 0 | 0 | 0 | 0 | 0 |
| 2.45 | 0.48 | 0.10 | 4.28 | 0.01 | 0.12 | 0.28 | 0.07 | 0 | 8.00 | 0 | 0 | 0 | 0 | 0 | 7.95 | 5.40 | 7.72 | 8.36 | 0 | 0 | 0 | 0 | 0 | 0.27 | 0 | 0 | 0 | 0 |
| 2.55 | 0.93 | 0.21 | 4.49 | 0.05 | 0.30 | 0.63 | 0.34 | 0 | 4.02 | 0 | 0 | 0 | 0.19 | 0 | 9.06 | 1.66 | 3.10 | 4.96 | 0 | 0 | 0 | 0 | 0 | 0.90 | 0 | 0 | 0 | 0 |
| 2.65 | 1.48 | 0.82 | 3.86 | 0.20 | 0.78 | 1.28 | 0.75 | 0 | 1.39 | 0 | 0 | 0 | 1.99 | 0 | 4.75 | 0.34 | 0.98 | 2.13 | 0 | 0 | 0 | 0.99 | 0 | 4.36 | 0 | 0 | 0 | 0 |
| 2.75 | 1.86 | 1.39 | 2.78 | 0.57 | 1.29 | 1.82 | 1.21 | 0 | 0.40 | 0 | 0 | 0 | 6.13 | 0 | 1.25 | 0.05 | 0.29 | 0.71 | 0 | 0 | 0 | 5.68 | 0 | 15.56 | 0 | 0 | 0 | 0 |
| 2.85 | 2.09 | 1.86 | 1.76 | 1.36 | 1.98 | 2.09 | 1.87 | 0 | 0.09 | 0 | 0 | 0 | 14.85 | 0 | 0.29 | 0.02 | 0.06 | 0.27 | 0 | 0 | 0 | 14.03 | 0 | 25.77 | 0 | 0 | 0 | 0 |
| 2.95 | 2.07 | 2.33 | 1.11 | 2.01 | 2.62 | 2.13 | 2.00 | 0 | 0.03 | 0 | 0 | 0 | 15.90 | 0 | 0.06 | 0 | 0.02 | 0.07 | 0 | 0 | 0 | 18.02 | 0 | 30.50 | 0 | 0 | 0 | 0 |
| 3.05 | 1.77 | 2.20 | 0.67 | 2.23 | 2.18 | 1.88 | 1.97 | 0 | 0 | 0 | 0 | 0 | 10.55 | 0 | 0 | 0 | 0 | 0.03 | 0 | 0 | 0 | 12.80 | 0 | 22.73 | 0 | 0 | 0 | 0 |
| 3.15 | 1.41 | 1.49 | 0.37 | 2.04 | 1.65 | 1.36 | 1.60 | 0 | 0 | 0 | 0 | 0 | 5.68 | 0 | 0 | 0 | 0 | 0.01 | 0 | 0 | 0 | 4.58 | 0 | 10.41 | 0 | 0 | 0 | 0 |
| 3.25 | 1.10 | 0.95 | 0.26 | 1.46 | 0.99 | 0.76 | 1.06 | 0 | 0 | 0 | 0 | 0 | 1.74 | 0.01 | 0 | 0 | 0 | 0 | 0 | 0 | 0 | 1.11 | 0 | 2.93 | 0 | 0 | 0 | 0 |
| 3.35 | 0.79 | 0.59 | 0.14 | 0.87 | 0.60 | 0.54 | 0.66 | 0 | 0 | 0 | 0 | 0 | 0.33 | 0.04 | 0 | 0 | 0 | 0 | 0 | 0 | 0 | 0.11 | 0 | 1.42 | 0 | 0 | 0 | 0 |
| 3.45 | 0.61 | 0.37 | 0.09 | 0.50 | 0.41 | 0.37 | 0.48 | 0 | 0 | 0 | 0 | 0 | 0.07 | 0.14 | 0 | 0 | 0 | 0 | 0 | 0 | 0 | 0 | 0 | 0.35 | 0 | 0 | 0 | 0 |
| 3.55 | 0.52 | 0.25 | 0.06 | 0.41 | 0.39 | 0.31 | 0.33 | 0 | 0 | 0 | 0 | 0 | 0.03 | 0.41 | 0 | 0 | 0 | 0 | 0 | 0 | 0 | 0 | 0 | 0.07 | 0 | 0 | 0 | 0 |
| 3.65 | 0.56 | 0.43 | 0.04 | 0.43 | 0.58 | 0.52 | 0.37 | 0 | 0 | 0 | 0 | 0 | 0 | 0.79 | 0 | 0 | 0 | 0 | 0 | 0 | 0 | 0 | 0 | 0 | 0 | 0 | 0 | 0 |
| 3.75 | 0.75 | 0.70 | 0.04 | 0.72 | 0.81 | 0.86 | 0.72 | 0 | 0 | 0 | 0 | 0 | 0 | 1.55 | 0 | 0 | 0 | 0 | 0 | 0 | 0 | 0 | 0 | 0 | 0 | 0 | 0 | 0 |
| 3.85 | 0.95 | 1.25 | 0.05 | 1.04 | 1.52 | 1.48 | 1.23 | 0 | 0 | 0 | 0 | 0 | 0 | 2.39 | 0 | 0 | 0 | 0 | 0 | 0 | 0 | 0 | 0 | 0 | 0 | 0 | 0 | 0 |
| 3.95 | 1.19 | 2.00 | 0.07 | 1.60 | 2.09 | 2.07 | 1.97 | 0 | 0 | 0 | 0 | 0 | 0 | 2.98 | 0 | 0 | 0 | 0 | 0 | 0 | 0 | 0 | 0 | 0 | 0 | 0 | 0 | 0 |
| 4.05 | 1.37 | 2.61 | 0.09 | 2.24 | 2.57 | 2.43 | 2.43 | 0 | 0 | 0 | 0 | 0 | 0 | 3.38 | 0 | 0 | 0 | 0 | 0 | 0 | 0 | 0 | 0 | 0 | 0 | 0 | 0 | 0 |
| 4.15 | 1.45 | 2.95 | 0.17 | 2.73 | 2.96 | 2.88 | 2.80 | 0 | 0 | 0 | 0 | 0 | 0 | 3.43 | 0 | 0 | 0.02 | 0 | 0 | 0 | 0 | 0 | 0 | 0 | 0 | 0 | 0 | 0 |
| 4.25 | 1.42 | 2.82 | 0.31 | 2.62 | 2.79 | 2.54 | 2.87 | 0 | 0.02 | 0 | 0 | 0 | 0 | 3.54 | 0.02 | 0.01 | 0.06 | 0.01 | 0 | 0 | 0 | 0 | 0 | 0 | 0 | 0 | 0 | 0 |
| 4.35 | 1.30 | 2.19 | 0.56 | 2.59 | 2.10 | 2.37 | 2.35 | 0 | 0.05 | 0 | 0 | 0 | 0 | 3.29 | 0.08 | 0.03 | 0.18 | 0.06 | 0 | 0 | 0 | 0 | 0 | 0 | 0 | 0 | 0 | 0 |
| 4.45 | 1.09 | 1.72 | 0.93 | 1.83 | 1.62 | 1.57 | 1.70 | 0 | 0.24 | 0 | 0 | 0 | 0 | 2.67 | 0.30 | 0.29 | 0.54 | 0.24 | 0 | 0 | 0 | 0 | 0 | 0 | 0 | 0 | 0 | 0 |
| 4.55 | 0.91 | 1.20 | 1.43 | 1.43 | 1.03 | 1.16 | 1.24 | 0 | 0.67 | 0 | 0 | 0 | 0 | 1.90 | 0.74 | 0.73 | 1.20 | 0.62 | 0 | 0 | 0 | 0 | 0 | 0 | 0 | 0 | 0 | 0 |
| 4.65 | 0.74 | 0.84 | 2.03 | 1.02 | 0.92 | 1.04 | 0.89 | 0 | 1.44 | 0 | 0 | 0 | 0 | 1.08 | 1.48 | 1.48 | 2.00 | 1.25 | 0 | 0 | 0 | 0 | 0 | 0 | 0 | 0 | 0 | 0 |
| 4.75 | 0.67 | 0.99 | 2.46 | 0.90 | 0.92 | 0.88 | 0.86 | 0 | 2.46 | 0 | 0 | 0 | 0 | 0.54 | 2.30 | 2.59 | 2.79 | 2.12 | 0 | 0 | 0 | 0 | 0 | 0 | 0 | 0 | 0 | 0 |
| 4.85 | 0.69 | 1.09 | 2.71 | 1.05 | 1.05 | 1.08 | 0.91 | 0 | 3.21 | 0 | 0 | 0 | 0 | 0.23 | 2.81 | 3.39 | 3.11 | 2.89 | 0 | 0 | 0 | 0 | 0 | 0 | 0 | 0 | 0 | 0 |
| 4.95 | 0.73 | 1.22 | 2.66 | 1.30 | 1.20 | 1.16 | 1.14 | 0 | 3.30 | 0 | 0 | 0 | 0 | 0.08 | 3.05 | 3.76 | 3.12 | 3.34 | 0 | 0 | 0 | 0 | 0 | 0 | 0 | 0 | 0 | 0 |
| 5.05 | 0.74 | 1.24 | 2.32 | 1.41 | 1.24 | 1.25 | 1.16 | 0 | 3.08 | 0 | 0 | 0 | 0 | 0.03 | 3.06 | 3.20 | 2.84 | 3.16 | 0 | 0 | 0 | 0 | 0 | 0 | 0 | 0 | 0 | 0 |
| 5.15 | 0.78 | 1.26 | 1.82 | 1.35 | 1.05 | 1.09 | 1.14 | 0 | 2.39 | 0 | 0 | 0 | 0 | 0.01 | 2.42 | 2.33 | 2.08 | 2.55 | 0 | 0 | 0 | 0 | 0 | 0 | 0 | 0 | 0 | 0 |
| 5.25 | 0.76 | 0.96 | 1.27 | 1.01 | 0.89 | 0.90 | 1.03 | 0 | 1.58 | 0 | 0 | 0 | 0 | 0.01 | 1.90 | 1.36 | 1.44 | 1.76 | 0 | 0 | 0 | 0 | 0 | 0 | 0 | 0 | 0.02 | 0 |
| 5.35 | 0.70 | 0.73 | 0.82 | 0.77 | 0.75 | 0.72 | 0.79 | 0.12 | 0.97 | 0 | 0.03 | 0 | 0 | 0.05 | 1.07 | 0.69 | 0.73 | 1.07 | 0 | 0 | 0 | 0 | 0.06 | 0 | 0 | 0.17 | 0.06 | 0.01 |
| 5.45 | 0.66 | 0.46 | 0.49 | 0.48 | 0.49 | 0.52 | 0.62 | 0.22 | 0.47 | 0.06 | 0.22 | 0 | 0 | 0.14 | 0.52 | 0.30 | 0.28 | 0.55 | 0.06 | 0.14 | 0 | 0 | 0.06 | 0 | 0 | 0.39 | 0.25 | 0.17 |
| 5.55 | 0.63 | 0.37 | 0.29 | 0.35 | 0.40 | 0.46 | 0.47 | 0.54 | 0.17 | 0.27 | 0.32 | 0 | 0 | 0.30 | 0.22 | 0.11 | 0.11 | 0.25 | 0.65 | 0.24 | 0 | 0 | 1.08 | 0 | 0 | 1.18 | 0.42 | 0.48 |
| 5.65 | 0.62 | 0.29 | 0.21 | 0.27 | 0.33 | 0.35 | 0.37 | 3.02 | 0.07 | 0.42 | 0.88 | 0 | 0 | 0.62 | 0.09 | 0.03 | 0.05 | 0.07 | 2.55 | 0.49 | 0 | 0 | 3.02 | 0 | 0 | 3.16 | 0.79 | 1.78 |
| 5.75 | 0.68 | 0.28 | 0.21 | 0.32 | 0.29 | 0.34 | 0.34 | 5.42 | 0.02 | 1.68 | 1.78 | 0 | 0 | 0.94 | 0.03 | 0.01 | 0.03 | 0.03 | 4.56 | 1.38 | 0 | 0 | 4.92 | 0 | 0 | 5.11 | 1.92 | 3.73 |
| 5.85 | 0.70 | 0.30 | 0.32 | 0.28 | 0.33 | 0.34 | 0.33 | 6.85 | 0.03 | 2.40 | 2.47 | 0.02 | 0 | 1.19 | 0.02 | 0.03 | 0.04 | 0.03 | 7.96 | 2.48 | 0 | 0 | 6.70 | 0 | 0 | 6.02 | 2.32 | 4.32 |
| 5.95 | 0.78 | 0.36 | 0.51 | 0.33 | 0.33 | 0.37 | 0.42 | 6.25 | 0.07 | 2.90 | 3.54 | 0.05 | 0.01 | 1.24 | 0.06 | 0.09 | 0.07 | 0.09 | 6.86 | 2.81 | 0.05 | 0 | 6.34 | 0 | 0 | 5.59 | 2.47 | 4.26 |

At 1200 K:

| r (Å) | Li–Li | Li–Al | Li–P | Li–Sc | Li–Cr | Li–Fe | Li–Ga | Al–Al | Al–P | Al–Sc | Al–Cr | Al–Fe | Al–Ga | P–P | P–Sc | P–Cr | P–Fe | P–Ga | Sc–Sc | Sc–Cr | Sc–Fe | Sc–Ga | Cr–Cr | Cr–Fe | Cr–Ga | Fe–Fe | Fe–Ga | Ga–Ga |
| --- | --- | --- | --- | --- | --- | --- | --- | --- | --- | --- | --- | --- | --- | --- | --- | --- | --- | --- | --- | --- | --- | --- | --- | --- | --- | --- | --- | --- |
| 1.95 | 0.01 | 0 | 0.01 | 0 | 0 | 0 | 0 | 0 | 0 | 0 | 0 | 0 | 0 | 0 | 0 | 0 | 0.02 | 0 | 0 | 0 | 0 | 0 | 0 | 0 | 0 | 0 | 0 | 0 |
| 2.05 | 0.02 | 0 | 0.09 | 0 | 0 | 0 | 0 | 0 | 0.03 | 0 | 0 | 0 | 0 | 0 | 0 | 0.67 | 0.22 | 0.10 | 0 | 0 | 0 | 0 | 0 | 0 | 0 | 0 | 0 | 0 |
| 2.15 | 0.07 | 0 | 0.52 | 0 | 0 | 0 | 0 | 0 | 1.30 | 0 | 0 | 0 | 0 | 0 | 0.03 | 3.95 | 2.56 | 0.85 | 0 | 0 | 0 | 0 | 0 | 0 | 0 | 0 | 0 | 0 |
| 2.25 | 0.17 | 0.01 | 1.48 | 0 | 0.01 | 0.07 | 0.01 | 0 | 4.94 | 0 | 0 | 0 | 0 | 0 | 0.35 | 8.22 | 6.51 | 3.80 | 0 | 0 | 0 | 0 | 0 | 0.17 | 0 | 0 | 0 | 0 |
| 2.35 | 0.40 | 0.06 | 2.86 | 0.01 | 0.09 | 0.32 | 0.08 | 0 | 8.05 | 0 | 0 | 0 | 0 | 0 | 2.80 | 9.44 | 8.78 | 6.89 | 0 | 0 | 0 | 0 | 0 | 0 | 0 | 0 | 0 | 0 |
| 2.45 | 0.69 | 0.13 | 3.56 | 0.03 | 0.30 | 0.57 | 0.20 | 0 | 7.31 | 0 | 0 | 0 | 0.14 | 0 | 6.51 | 5.72 | 6.73 | 7.33 | 0 | 0 | 0 | 0 | 0 | 0.29 | 0 | 0 | 0 | 0 |
| 2.55 | 1.02 | 0.47 | 3.68 | 0.11 | 0.81 | 0.95 | 0.51 | 0 | 4.28 | 0 | 0 | 0 | 0.46 | 0 | 8.03 | 2.21 | 3.20 | 4.67 | 0 | 0 | 0 | 0.06 | 0 | 1.84 | 0 | 0 | 0 | 0 |
| 2.65 | 1.33 | 0.75 | 3.24 | 0.32 | 1.29 | 1.51 | 0.92 | 0 | 2.08 | 0 | 0 | 0 | 2.68 | 0 | 5.45 | 0.73 | 1.40 | 2.52 | 0 | 0 | 0 | 1.88 | 0 | 6.70 | 0 | 0 | 0 | 0 |
| 2.75 | 1.69 | 1.56 | 2.46 | 0.62 | 1.71 | 2.07 | 1.31 | 0 | 0.83 | 0 | 0 | 0 | 6.07 | 0 | 2.29 | 0.31 | 0.53 | 1.20 | 0 | 0 | 0 | 4.52 | 0 | 13.46 | 0 | 0 | 0 | 0 |
| 2.85 | 1.70 | 1.82 | 1.84 | 1.18 | 2.18 | 2.07 | 1.45 | 0 | 0.18 | 0.11 | 0 | 0 | 10.96 | 0 | 0.61 | 0.06 | 0.17 | 0.57 | 0 | 0 | 0 | 10.54 | 0 | 22.57 | 0 | 0 | 0 | 0 |
| 2.95 | 1.65 | 1.96 | 1.27 | 1.69 | 2.12 | 1.73 | 1.84 | 0 | 0.16 | 0 | 0 | 0 | 12.48 | 0 | 0.22 | 0.03 | 0.04 | 0.21 | 0 | 0 | 0 | 15.39 | 0 | 24.50 | 0 | 0 | 0 | 0 |
| 3.05 | 1.59 | 1.79 | 0.96 | 1.73 | 1.93 | 1.92 | 1.68 | 0 | 0.02 | 0.09 | 0 | 0 | 11.08 | 0 | 0.05 | 0.02 | 0.03 | 0.10 | 0 | 0 | 0 | 13.21 | 0 | 21.57 | 0 | 0 | 0 | 0 |
| 3.15 | 1.43 | 1.59 | 0.69 | 1.72 | 1.76 | 1.37 | 1.55 | 0 | 0.02 | 0 | 0 | 0 | 6.54 | 0.01 | 0.01 | 0 | 0.01 | 0.03 | 0 | 0 | 0 | 7.54 | 0 | 12.75 | 0 | 0 | 0 | 0 |
| 3.25 | 1.23 | 1.19 | 0.53 | 1.58 | 1.44 | 1.15 | 1.35 | 0 | 0.01 | 0 | 0 | 0 | 4.31 | 0.03 | 0 | 0 | 0 | 0.03 | 0 | 0 | 0 | 3.06 | 0 | 7.34 | 0 | 0 | 0 | 0 |
| 3.35 | 1.09 | 0.96 | 0.44 | 1.09 | 1.02 | 1.01 | 0.99 | 0 | 0 | 0.08 | 0 | 0 | 1.65 | 0.10 | 0 | 0 | 0.01 | 0.02 | 0 | 0 | 0 | 1.00 | 0 | 2.68 | 0 | 0 | 0 | 0 |
| 3.45 | 0.97 | 0.77 | 0.34 | 0.93 | 0.86 | 0.81 | 0.79 | 0 | 0.01 | 0 | 0 | 0 | 0.76 | 0.30 | 0 | 0 | 0.01 | 0.01 | 0 | 0 | 0 | 0.40 | 0 | 1.66 | 0 | 0 | 0 | 0 |
| 3.55 | 0.90 | 0.72 | 0.32 | 0.96 | 0.76 | 0.69 | 0.69 | 0 | 0.01 | 0 | 0 | 0 | 0.27 | 0.57 | 0 | 0 | 0.01 | 0 | 0 | 0 | 0 | 0 | 0 | 0.62 | 0 | 0 | 0 | 0 |
| 3.65 | 0.85 | 0.78 | 0.26 | 0.86 | 0.84 | 0.65 | 0.77 | 0 | 0.01 | 0.07 | 0 | 0 | 0 | 0.96 | 0 | 0 | 0 | 0.01 | 0 | 0 | 0 | 0.03 | 0 | 0.59 | 0 | 0 | 0 | 0 |
| 3.75 | 0.82 | 0.86 | 0.25 | 0.95 | 0.94 | 0.91 | 0.90 | 0 | 0 | 0 | 0 | 0 | 0 | 1.62 | 0 | 0 | 0 | 0.01 | 0 | 0 | 0 | 0.03 | 0 | 0.06 | 0 | 0 | 0 | 0 |
| 3.85 | 0.88 | 1.14 | 0.25 | 1.21 | 0.98 | 1.12 | 1.09 | 0 | 0 | 0 | 0 | 0 | 0.06 | 2.15 | 0 | 0 | 0 | 0 | 0 | 0 | 0 | 0.03 | 0 | 0 | 0 | 0 | 0 | 0 |
| 3.95 | 0.91 | 1.40 | 0.28 | 1.33 | 1.47 | 1.40 | 1.49 | 0 | 0 | 0.05 | 0 | 0 | 0.03 | 2.62 | 0 | 0 | 0.01 | 0.01 | 0 | 0 | 0 | 0.03 | 0 | 0 | 0 | 0 | 0 | 0 |
| 4.05 | 0.94 | 1.84 | 0.31 | 1.66 | 1.71 | 1.75 | 1.70 | 0 | 0 | 0 | 0 | 0 | 0.05 | 3.01 | 0.01 | 0.01 | 0.01 | 0.02 | 0 | 0 | 0 | 0 | 0 | 0 | 0 | 0 | 0 | 0 |
| 4.15 | 0.97 | 1.95 | 0.39 | 1.90 | 1.89 | 1.98 | 1.98 | 0 | 0.01 | 0 | 0 | 0 | 0.03 | 3.12 | 0.01 | 0.01 | 0.04 | 0.04 | 0 | 0 | 0 | 0 | 0 | 0 | 0 | 0 | 0 | 0 |
| 4.25 | 0.97 | 2.10 | 0.49 | 2.06 | 2.05 | 2.04 | 2.08 | 0 | 0.04 | 0 | 0 | 0 | 0.12 | 2.97 | 0.06 | 0.06 | 0.15 | 0.05 | 0 | 0 | 0 | 0 | 0 | 0 | 0 | 0 | 0 | 0 |
| 4.35 | 0.99 | 1.96 | 0.67 | 1.90 | 1.94 | 1.97 | 1.92 | 0 | 0.14 | 0 | 0 | 0 | 0.05 | 2.82 | 0.17 | 0.20 | 0.26 | 0.15 | 0 | 0 | 0 | 0 | 0 | 0 | 0 | 0 | 0 | 0 |
| 4.45 | 0.98 | 1.80 | 0.91 | 1.84 | 1.73 | 1.79 | 1.80 | 0 | 0.39 | 0 | 0 | 0 | 0.02 | 2.46 | 0.39 | 0.43 | 0.63 | 0.33 | 0 | 0 | 0 | 0 | 0 | 0 | 0 | 0 | 0 | 0 |
| 4.55 | 0.94 | 1.58 | 1.14 | 1.51 | 1.64 | 1.51 | 1.68 | 0 | 0.71 | 0 | 0 | 0 | 0 | 2.02 | 0.69 | 0.78 | 1.18 | 0.67 | 0 | 0 | 0 | 0 | 0 | 0 | 0 | 0 | 0 | 0 |
| 4.65 | 0.94 | 1.47 | 1.42 | 1.40 | 1.29 | 1.36 | 1.34 | 0 | 1.28 | 0 | 0 | 0 | 0.02 | 1.55 | 1.30 | 1.42 | 1.69 | 1.16 | 0 | 0 | 0 | 0 | 0 | 0 | 0 | 0 | 0.02 | 0 |
| 4.75 | 0.94 | 1.26 | 1.64 | 1.27 | 1.22 | 1.23 | 1.25 | 0 | 1.95 | 0 | 0 | 0 | 0.02 | 1.06 | 2.06 | 2.25 | 2.24 | 1.75 | 0 | 0 | 0 | 0 | 0 | 0 | 0 | 0 | 0 | 0 |
| 4.85 | 0.92 | 1.14 | 1.87 | 1.23 | 1.14 | 1.09 | 1.11 | 0 | 2.58 | 0 | 0 | 0 | 0.02 | 0.70 | 2.25 | 2.57 | 2.62 | 2.29 | 0 | 0 | 0 | 0 | 0 | 0 | 0 | 0 | 0 | 0 |
| 4.95 | 0.92 | 1.11 | 1.93 | 1.22 | 1.02 | 1.07 | 1.11 | 0 | 2.63 | 0 | 0 | 0 | 0.04 | 0.39 | 2.39 | 2.92 | 2.75 | 2.63 | 0 | 0 | 0 | 0 | 0 | 0 | 0 | 0 | 0 | 0 |
| 5.05 | 0.91 | 1.11 | 1.87 | 1.30 | 0.98 | 1.09 | 0.92 | 0 | 2.64 | 0 | 0 | 0 | 0 | 0.21 | 2.60 | 2.88 | 2.51 | 2.56 | 0 | 0 | 0 | 0 | 0 | 0 | 0 | 0 | 0 | 0 |
| 5.15 | 0.91 | 0.91 | 1.68 | 1.08 | 0.92 | 0.92 | 0.91 | 0 | 2.33 | 0 | 0 | 0 | 0 | 0.12 | 2.26 | 2.44 | 2.23 | 2.40 | 0 | 0 | 0 | 0 | 0 | 0 | 0 | 0.07 | 0.02 | 0 |
| 5.25 | 0.85 | 0.77 | 1.41 | 0.98 | 0.84 | 0.85 | 0.85 | 0 | 1.92 | 0 | 0 | 0 | 0 | 0.09 | 1.92 | 1.84 | 1.63 | 2.02 | 0 | 0 | 0 | 0 | 0 | 0 | 0.02 | 0 | 0.08 | 0.02 |
| 5.35 | 0.84 | 0.80 | 1.17 | 0.85 | 0.73 | 0.86 | 0.79 | 0 | 1.54 | 0.03 | 0.06 | 0 | 0.01 | 0.12 | 1.56 | 1.28 | 1.20 | 1.55 | 0 | 0.06 | 0 | 0 | 0.06 | 0 | 0 | 0.48 | 0.08 | 0.09 |
| 5.45 | 0.82 | 0.69 | 0.93 | 0.72 | 0.72 | 0.74 | 0.70 | 0.63 | 0.92 | 0.09 | 0.11 | 0 | 0 | 0.19 | 1.11 | 0.72 | 0.75 | 1.04 | 0.12 | 0.06 | 0 | 0 | 0.46 | 0 | 0 | 0.41 | 0.22 | 0.32 |
| 5.55 | 0.82 | 0.62 | 0.76 | 0.63 | 0.63 | 0.67 | 0.63 | 1.22 | 0.58 | 0.19 | 0.50 | 0 | 0 | 0.32 | 0.66 | 0.48 | 0.44 | 0.68 | 0.44 | 0.36 | 0 | 0 | 0.95 | 0 | 0.03 | 1.11 | 0.45 | 0.67 |
| 5.65 | 0.81 | 0.57 | 0.64 | 0.54 | 0.64 | 0.64 | 0.60 | 2.63 | 0.34 | 0.67 | 0.75 | 0.03 | 0.01 | 0.50 | 0.41 | 0.20 | 0.26 | 0.43 | 1.93 | 0.67 | 0.03 | 0.01 | 2.42 | 0 | 0.01 | 2.26 | 0.98 | 1.34 |
| 5.75 | 0.82 | 0.56 | 0.62 | 0.55 | 0.61 | 0.55 | 0.60 | 3.89 | 0.21 | 1.14 | 1.61 | 0 | 0 | 0.73 | 0.22 | 0.09 | 0.15 | 0.24 | 4.10 | 1.12 | 0 | 0.01 | 4.52 | 0 | 0.03 | 4.68 | 1.45 | 2.35 |
| 5.85 | 0.84 | 0.56 | 0.63 | 0.50 | 0.52 | 0.65 | 0.59 | 4.16 | 0.14 | 1.68 | 2.21 | 0.15 | 0.05 | 0.88 | 0.14 | 0.10 | 0.12 | 0.18 | 5.51 | 1.55 | 0.05 | 0.04 | 5.17 | 0 | 0.05 | 4.07 | 1.73 | 3.51 |
| 5.95 | 0.87 | 0.60 | 0.71 | 0.53 | 0.63 | 0.65 | 0.62 | 5.19 | 0.16 | 1.70 | 1.99 | 0.05 | 0.04 | 0.99 | 0.16 | 0.12 | 0.16 | 0.19 | 5.91 | 2.47 | 0.05 | 0.13 | 4.55 | 0 | 0.11 | 4.95 | 2.02 | 3.39 |

At 1500 K:

| r (Å) | Li–Li | Li–Al | Li–P | Li–Sc | Li–Cr | Li–Fe | Li–Ga | Al–Al | Al–P | Al–Sc | Al–Cr | Al–Fe | Al–Ga | P–P | P–Sc | P–Cr | P–Fe | P–Ga | Sc–Sc | Sc–Cr | Sc–Fe | Sc–Ga | Cr–Cr | Cr–Fe | Cr–Ga | Fe–Fe | Fe–Ga | Ga–Ga |
| --- | --- | --- | --- | --- | --- | --- | --- | --- | --- | --- | --- | --- | --- | --- | --- | --- | --- | --- | --- | --- | --- | --- | --- | --- | --- | --- | --- | --- |
| 1.95 | 0.01 | 0 | 0.02 | 0 | 0 | 0 | 0 | 0 | 0 | 0 | 0 | 0 | 0 | 0 | 0 | 0.11 | 0.04 | 0 | 0 | 0 | 0 | 0 | 0 | 0 | 0 | 0 | 0 | 0 |
| 2.05 | 0.05 | 0 | 0.17 | 0 | 0 | 0.01 | 0.01 | 0 | 0.14 | 0 | 0 | 0 | 0 | 0 | 0 | 1.10 | 0.76 | 0.15 | 0 | 0 | 0 | 0 | 0 | 0 | 0 | 0 | 0 | 0 |
| 2.15 | 0.14 | 0.01 | 0.73 | 0 | 0.03 | 0.05 | 0 | 0 | 1.46 | 0 | 0 | 0 | 0 | 0 | 0.02 | 4.34 | 3.20 | 1.31 | 0 | 0 | 0 | 0 | 0 | 0.19 | 0 | 0 | 0 | 0 |
| 2.25 | 0.28 | 0.02 | 1.65 | 0 | 0.03 | 0.13 | 0.03 | 0 | 4.66 | 0 | 0 | 0 | 0 | 0 | 0.50 | 8.08 | 6.02 | 4.47 | 0 | 0 | 0 | 0 | 0 | 0 | 0 | 0 | 0 | 0 |
| 2.35 | 0.48 | 0.14 | 2.64 | 0 | 0.22 | 0.25 | 0.12 | 0 | 7.88 | 0 | 0 | 0 | 0 | 0 | 2.99 | 7.89 | 6.99 | 6.37 | 0 | 0 | 0 | 0 | 0 | 0.31 | 0 | 0 | 0.08 | 0 |
| 2.45 | 0.75 | 0.29 | 3.20 | 0.08 | 0.41 | 0.69 | 0.37 | 0 | 6.78 | 0 | 0 | 0 | 0.29 | 0 | 6.19 | 5.20 | 5.63 | 6.32 | 0 | 0 | 0 | 0.07 | 0 | 1.90 | 0 | 0.30 | 0.14 | 0 |
| 2.55 | 1.08 | 0.63 | 3.20 | 0.20 | 0.74 | 1.13 | 0.75 | 0 | 4.42 | 0 | 0 | 0 | 1.28 | 0 | 7.32 | 2.85 | 3.44 | 4.41 | 0 | 0 | 0 | 0.27 | 0 | 4.60 | 0.07 | 0.27 | 0.13 | 0 |
| 2.65 | 1.29 | 1.15 | 2.90 | 0.42 | 1.17 | 1.47 | 0.95 | 0 | 2.15 | 0 | 0 | 0 | 2.88 | 0 | 5.37 | 1.36 | 2.04 | 2.58 | 0 | 0 | 0 | 1.50 | 0 | 7.39 | 0.37 | 0.51 | 0.31 | 0 |
| 2.75 | 1.43 | 1.31 | 2.34 | 0.80 | 1.81 | 1.86 | 1.36 | 0 | 1.11 | 0 | 0 | 0 | 5.91 | 0 | 2.65 | 0.52 | 0.97 | 1.41 | 0 | 0 | 0 | 4.49 | 0 | 13.50 | 0.06 | 0.24 | 0.47 | 0 |
| 2.85 | 1.55 | 1.53 | 1.80 | 1.30 | 2.12 | 1.75 | 1.68 | 0 | 0.43 | 0 | 0 | 0 | 8.20 | 0 | 1.15 | 0.19 | 0.49 | 0.78 | 0 | 0 | 0 | 7.97 | 0 | 17.51 | 0.11 | 0 | 0.32 | 0 |
| 2.95 | 1.51 | 1.73 | 1.41 | 1.51 | 2.15 | 1.80 | 1.63 | 0 | 0.33 | 0 | 0 | 0 | 11.06 | 0 | 0.46 | 0.08 | 0.25 | 0.38 | 0 | 0 | 0 | 11.60 | 0 | 15.52 | 0.15 | 0 | 0.30 | 0 |
| 3.05 | 1.49 | 1.57 | 1.09 | 1.88 | 2.01 | 1.44 | 1.65 | 0 | 0.14 | 0 | 0 | 0.09 | 10.52 | 0 | 0.14 | 0.04 | 0.12 | 0.25 | 0 | 0 | 0 | 12.15 | 0 | 15.28 | 0.10 | 0 | 0.33 | 0 |
| 3.15 | 1.41 | 1.64 | 0.82 | 1.69 | 1.85 | 1.37 | 1.44 | 0 | 0.06 | 0 | 0 | 0.09 | 7.92 | 0.02 | 0.02 | 0.03 | 0.08 | 0.12 | 0 | 0 | 0 | 7.99 | 0 | 11.92 | 0.13 | 0 | 0.40 | 0 |
| 3.25 | 1.27 | 1.38 | 0.68 | 1.69 | 1.56 | 1.44 | 1.27 | 0 | 0.01 | 0 | 0 | 0.08 | 5.45 | 0.08 | 0.01 | 0.02 | 0.08 | 0.09 | 0 | 0 | 0.08 | 4.18 | 0 | 7.86 | 0.04 | 0.17 | 0.25 | 0 |
| 3.35 | 1.19 | 1.21 | 0.60 | 1.37 | 1.21 | 1.15 | 1.08 | 0 | 0.03 | 0 | 0 | 0 | 2.61 | 0.18 | 0.01 | 0.01 | 0.08 | 0.05 | 0 | 0 | 0.08 | 2.45 | 0 | 4.16 | 0.12 | 0 | 0.35 | 0 |
| 3.45 | 1.06 | 0.86 | 0.51 | 1.26 | 0.96 | 1.00 | 0.99 | 0 | 0.01 | 0 | 0 | 0.15 | 1.19 | 0.35 | 0 | 0.02 | 0.03 | 0.06 | 0 | 0 | 0.15 | 0.89 | 0 | 1.56 | 0.04 | 0 | 0.22 | 0 |
| 3.55 | 0.97 | 0.94 | 0.47 | 1.00 | 0.83 | 0.84 | 0.98 | 0 | 0.01 | 0 | 0 | 0.07 | 0.57 | 0.64 | 0 | 0.02 | 0.01 | 0.02 | 0 | 0 | 0.14 | 0.42 | 0 | 1.68 | 0.03 | 0 | 0.14 | 0 |
| 3.65 | 0.92 | 0.90 | 0.44 | 1.08 | 0.94 | 0.93 | 0.93 | 0 | 0.01 | 0 | 0 | 0 | 0.20 | 1.04 | 0 | 0 | 0.04 | 0.01 | 0 | 0 | 0 | 0.10 | 0 | 0.67 | 0 | 0.13 | 0.07 | 0 |
| 3.75 | 0.93 | 0.96 | 0.41 | 1.05 | 0.89 | 0.85 | 0.92 | 0 | 0.01 | 0 | 0 | 0.13 | 0.09 | 1.60 | 0 | 0 | 0.02 | 0.03 | 0 | 0 | 0.13 | 0.13 | 0 | 0.38 | 0.10 | 0 | 0.19 | 0.03 |
| 3.85 | 0.88 | 1.11 | 0.40 | 1.18 | 1.05 | 1.09 | 1.09 | 0 | 0.01 | 0 | 0 | 0.12 | 0.18 | 2.03 | 0.02 | 0.01 | 0.07 | 0.02 | 0 | 0 | 0.18 | 0.18 | 0 | 0.30 | 0.09 | 0.12 | 0.27 | 0.03 |
| 3.95 | 0.86 | 1.23 | 0.41 | 1.20 | 1.20 | 1.26 | 1.19 | 0 | 0 | 0 | 0 | 0.45 | 0.03 | 2.42 | 0.03 | 0 | 0.07 | 0.02 | 0 | 0 | 0.39 | 0.17 | 0 | 0.34 | 0.11 | 0 | 0.25 | 0.03 |
| 4.05 | 0.85 | 1.52 | 0.44 | 1.37 | 1.31 | 1.37 | 1.44 | 0 | 0.04 | 0 | 0 | 0.54 | 0 | 2.78 | 0.01 | 0.04 | 0.08 | 0.04 | 0 | 0 | 0.22 | 0.22 | 0 | 0.65 | 0.11 | 0 | 0.19 | 0.03 |
| 4.15 | 0.86 | 1.64 | 0.50 | 1.38 | 1.50 | 1.41 | 1.51 | 0 | 0.04 | 0 | 0 | 0.51 | 0 | 2.81 | 0.04 | 0.06 | 0.22 | 0.07 | 0 | 0 | 0.31 | 0.26 | 0 | 0.26 | 0.10 | 0 | 0.33 | 0.05 |
| 4.25 | 0.88 | 1.62 | 0.56 | 1.66 | 1.55 | 1.62 | 1.67 | 0 | 0.10 | 0 | 0 | 0.83 | 0 | 2.78 | 0.11 | 0.10 | 0.26 | 0.15 | 0 | 0 | 0.20 | 0.10 | 0 | 0.54 | 0.15 | 0.10 | 0.34 | 0.12 |
| 4.35 | 0.91 | 1.75 | 0.68 | 1.72 | 1.73 | 1.69 | 1.63 | 0 | 0.19 | 0 | 0 | 0.42 | 0 | 2.56 | 0.21 | 0.24 | 0.55 | 0.28 | 0 | 0 | 0.19 | 0.14 | 0 | 0.18 | 0.14 | 0.09 | 0.40 | 0.02 |
| 4.45 | 0.92 | 1.71 | 0.85 | 1.64 | 1.67 | 1.65 | 1.65 | 0 | 0.47 | 0 | 0 | 0.27 | 0 | 2.33 | 0.39 | 0.56 | 0.74 | 0.44 | 0 | 0 | 0.13 | 0.07 | 0 | 0.22 | 0.18 | 0 | 0.18 | 0.05 |
| 4.55 | 0.99 | 1.70 | 0.98 | 1.59 | 1.55 | 1.38 | 1.53 | 0 | 0.77 | 0 | 0 | 0.17 | 0 | 2.00 | 0.70 | 0.74 | 1.07 | 0.77 | 0 | 0 | 0.30 | 0.11 | 0 | 0.38 | 0.13 | 0 | 0.26 | 0 |
| 4.65 | 0.97 | 1.45 | 1.17 | 1.54 | 1.48 | 1.37 | 1.44 | 0 | 1.23 | 0 | 0 | 0.24 | 0 | 1.65 | 1.12 | 1.28 | 1.50 | 1.18 | 0 | 0 | 0.29 | 0.06 | 0 | 0.16 | 0.06 | 0.08 | 0.20 | 0.02 |
| 4.75 | 1.00 | 1.35 | 1.35 | 1.34 | 1.38 | 1.38 | 1.32 | 0 | 1.68 | 0 | 0 | 0.16 | 0 | 1.25 | 1.68 | 1.80 | 1.89 | 1.51 | 0 | 0 | 0.27 | 0.04 | 0 | 0.04 | 0.06 | 0 | 0.27 | 0.04 |
| 4.85 | 0.99 | 1.27 | 1.48 | 1.30 | 1.28 | 1.10 | 1.19 | 0 | 2.07 | 0 | 0 | 0.26 | 0 | 0.94 | 2.12 | 2.04 | 2.03 | 1.94 | 0 | 0 | 0.30 | 0.04 | 0 | 0.07 | 0.04 | 0.15 | 0.38 | 0.02 |
| 4.95 | 0.95 | 1.19 | 1.52 | 1.27 | 1.22 | 1.04 | 1.08 | 0 | 2.41 | 0 | 0 | 0.25 | 0 | 0.69 | 2.02 | 2.49 | 2.11 | 2.27 | 0 | 0 | 0.29 | 0 | 0 | 0.11 | 0.04 | 0.07 | 0.13 | 0 |
| 5.05 | 0.94 | 1.04 | 1.53 | 1.08 | 1.03 | 0.92 | 1.03 | 0 | 2.52 | 0 | 0 | 0.14 | 0.02 | 0.49 | 2.29 | 2.49 | 2.24 | 2.25 | 0 | 0 | 0.31 | 0.02 | 0.07 | 0 | 0.03 | 0.28 | 0.21 | 0.03 |
| 5.15 | 0.95 | 0.83 | 1.49 | 1.09 | 0.89 | 0.97 | 0.92 | 0.07 | 2.13 | 0.03 | 0.10 | 0.43 | 0.03 | 0.28 | 2.09 | 2.28 | 2.01 | 2.21 | 0 | 0.03 | 0.27 | 0.02 | 0 | 0.10 | 0.03 | 0.34 | 0.23 | 0.05 |
| 5.25 | 0.90 | 0.82 | 1.37 | 1.01 | 0.88 | 0.96 | 0.85 | 0.19 | 1.93 | 0.10 | 0.06 | 0.42 | 0.02 | 0.22 | 2.04 | 1.99 | 1.76 | 1.99 | 0.06 | 0.16 | 0.32 | 0.02 | 0.06 | 0 | 0.02 | 0.38 | 0.30 | 0.08 |
| 5.35 | 0.90 | 0.79 | 1.21 | 0.83 | 0.83 | 0.84 | 0.85 | 0.06 | 1.50 | 0.06 | 0.15 | 0.19 | 0.02 | 0.24 | 1.64 | 1.51 | 1.35 | 1.55 | 0.06 | 0.03 | 0.31 | 0 | 0.18 | 0.03 | 0.02 | 0.86 | 0.45 | 0.22 |
| 5.45 | 0.91 | 0.81 | 1.11 | 0.77 | 0.73 | 0.81 | 0.79 | 0.54 | 1.20 | 0.18 | 0.15 | 0.21 | 0.01 | 0.27 | 1.31 | 1.16 | 1.07 | 1.21 | 0.41 | 0.27 | 0.18 | 0 | 0.71 | 0.03 | 0 | 1.01 | 0.40 | 0.24 |
| 5.55 | 0.90 | 0.64 | 0.98 | 0.74 | 0.75 | 0.90 | 0.76 | 0.97 | 0.85 | 0.34 | 0.40 | 0.29 | 0 | 0.34 | 0.97 | 0.79 | 0.82 | 0.88 | 0.86 | 0.40 | 0.11 | 0.01 | 1.26 | 0 | 0.01 | 1.32 | 0.59 | 0.69 |
| 5.65 | 0.88 | 0.66 | 0.89 | 0.74 | 0.71 | 0.81 | 0.74 | 1.54 | 0.60 | 0.72 | 0.66 | 0.30 | 0.08 | 0.45 | 0.60 | 0.51 | 0.51 | 0.68 | 1.60 | 0.63 | 0.33 | 0.03 | 2.76 | 0.03 | 0.03 | 2.09 | 0.90 | 1.42 |
| 5.75 | 0.88 | 0.68 | 0.85 | 0.66 | 0.69 | 0.76 | 0.78 | 3.89 | 0.48 | 0.91 | 1.26 | 0.21 | 0.09 | 0.61 | 0.45 | 0.31 | 0.39 | 0.48 | 2.93 | 1.20 | 0.19 | 0.07 | 2.99 | 0.03 | 0.04 | 2.18 | 0.92 | 1.51 |
| 5.85 | 0.91 | 0.67 | 0.83 | 0.62 | 0.78 | 0.71 | 0.75 | 4.27 | 0.29 | 1.19 | 1.13 | 0.41 | 0.12 | 0.69 | 0.34 | 0.24 | 0.34 | 0.38 | 4.43 | 1.32 | 0.28 | 0.09 | 3.56 | 0.03 | 0.26 | 2.78 | 1.16 | 2.60 |
| 5.95 | 0.92 | 0.70 | 0.86 | 0.60 | 0.71 | 0.77 | 0.82 | 4.68 | 0.28 | 1.65 | 1.72 | 0.40 | 0.21 | 0.79 | 0.34 | 0.27 | 0.36 | 0.39 | 4.74 | 1.65 | 0.35 | 0.20 | 4.74 | 0.05 | 0.30 | 3.19 | 1.18 | 3.09 |

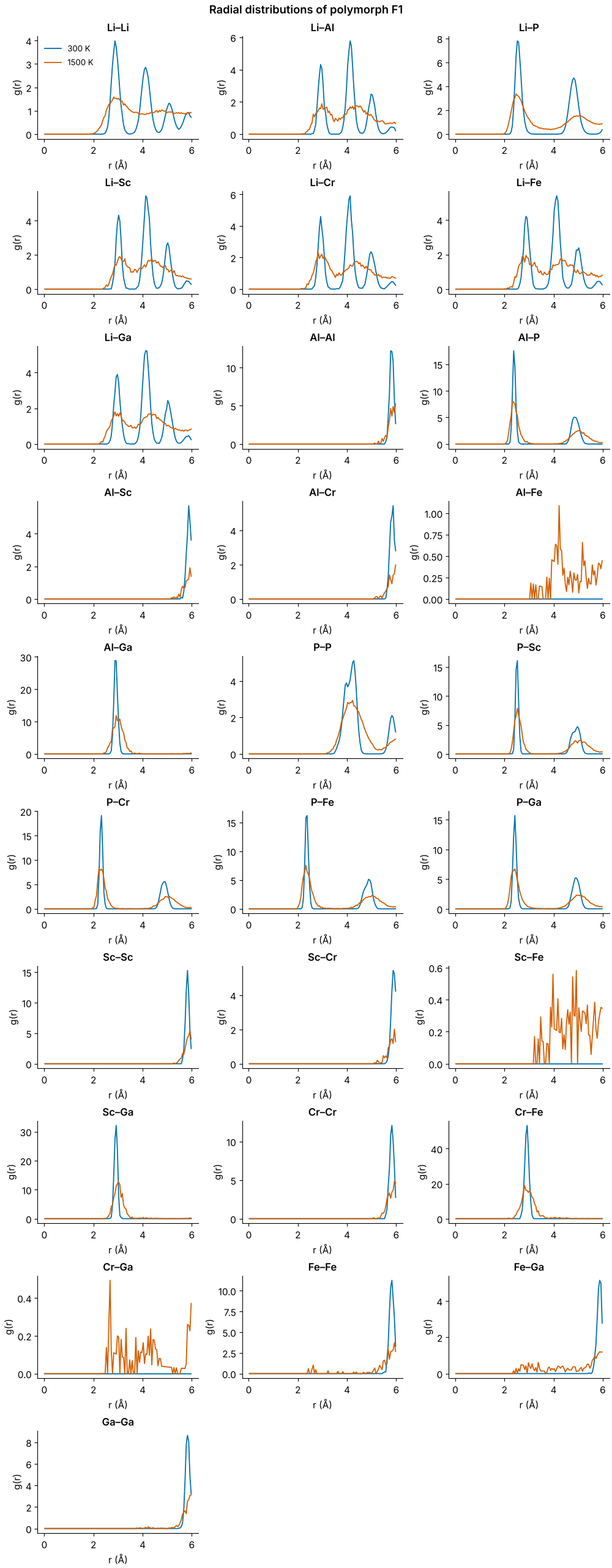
The radial distribution of each pair of elements in polymorph F1, at 300 and 1500 K.

The number of neighbours is the integral of 4πr²ρ g(r) out to the minimum after the first peak, on the finer steps. A peak under 0.8 doesn't count, and a pair is left out unless g(r), smoothed, then falls to under 1 and under 0.6 of the peak within the range gathered.

| T (K) | Pair | Peak (Å) | Height | Minimum (Å) | Of the second round the first | Of the first round the second |
| --- | --- | --- | --- | --- | --- | --- |
| 300 | Li–Li | 2.88 | 4.0 | 3.50 | 4.67 | 4.67 |
| 600 | Li–Li | 2.88 | 2.8 | 3.55 | 4.71 | 4.71 |
| 900 | Li–Li | 2.88 | 2.2 | 3.60 | 4.87 | 4.87 |
| 1200 | Li–Li | 2.88 | 1.8 | 3.75 | 5.55 | 5.55 |
| 1500 | Li–Li | 2.83 | 1.6 | 4.10 | 7.05 | 7.05 |
| 300 | Li–Al | 2.93 | 4.3 | 3.50 | 0.22 | 4.00 |
| 600 | Li–Al | 2.93 | 3.1 | 3.55 | 0.22 | 4.01 |
| 900 | Li–Al | 2.93 | 2.3 | 3.55 | 0.22 | 4.03 |
| 1200 | Li–Al | 2.98 | 2.0 | 3.60 | 0.25 | 4.44 |
| 1500 | Li–Al | 2.98 | 1.9 | 3.55 | 0.24 | 4.34 |
| 300 | Li–P | 2.53 | 7.8 | 3.45 | 4.00 | 6.00 |
| 600 | Li–P | 2.58 | 5.6 | 3.75 | 4.00 | 6.00 |
| 900 | Li–P | 2.53 | 4.5 | 3.70 | 4.01 | 6.01 |
| 1200 | Li–P | 2.53 | 3.8 | 3.85 | 4.24 | 6.36 |
| 1500 | Li–P | 2.48 | 3.4 | 3.90 | 4.39 | 6.59 |
| 300 | Li–Sc | 3.03 | 4.3 | 3.60 | 0.22 | 4.00 |
| 600 | Li–Sc | 3.03 | 3.1 | 3.60 | 0.22 | 4.01 |
| 900 | Li–Sc | 3.12 | 2.3 | 3.60 | 0.22 | 4.04 |
| 1200 | Li–Sc | 2.98 | 1.8 | 3.65 | 0.24 | 4.29 |
| 300 | Li–Cr | 2.93 | 4.6 | 3.45 | 0.22 | 4.00 |
| 600 | Li–Cr | 2.98 | 3.1 | 3.50 | 0.22 | 4.01 |
| 900 | Li–Cr | 2.98 | 2.8 | 3.55 | 0.24 | 4.27 |
| 1200 | Li–Cr | 3.03 | 2.2 | 3.60 | 0.29 | 5.16 |
| 1500 | Li–Cr | 2.83 | 2.3 | 3.55 | 0.28 | 5.09 |
| 300 | Li–Fe | 2.88 | 4.2 | 3.50 | 0.22 | 4.00 |
| 600 | Li–Fe | 2.88 | 2.9 | 3.55 | 0.22 | 4.04 |
| 900 | Li–Fe | 2.88 | 2.3 | 3.55 | 0.23 | 4.19 |
| 1200 | Li–Fe | 2.78 | 2.2 | 3.60 | 0.28 | 5.01 |
| 1500 | Li–Fe | 2.88 | 1.9 | 3.70 | 0.30 | 5.38 |
| 300 | Li–Ga | 2.98 | 3.9 | 3.60 | 0.44 | 4.00 |
| 600 | Li–Ga | 2.93 | 2.8 | 3.55 | 0.44 | 4.00 |
| 900 | Li–Ga | 3.03 | 2.1 | 3.60 | 0.45 | 4.06 |
| 1200 | Li–Ga | 2.93 | 2.0 | 3.60 | 0.48 | 4.33 |
| 1500 | Li–Ga | 2.88 | 1.8 | 3.70 | 0.54 | 4.90 |
| 300 | Al–P | 2.38 | 17.5 | 2.80 | 4.00 | 0.33 |
| 600 | Al–P | 2.38 | 12.0 | 3.10 | 4.00 | 0.33 |
| 900 | Al–P | 2.38 | 10.6 | 3.15 | 4.00 | 0.33 |
| 1200 | Al–P | 2.38 | 8.9 | 3.80 | 4.00 | 0.33 |
| 1500 | Al–P | 2.38 | 7.9 | 3.75 | 4.00 | 0.33 |
| 300 | Al–Ga | 2.88 | 28.8 | 3.35 | 2.00 | 1.00 |
| 600 | Al–Ga | 2.93 | 19.0 | 3.50 | 2.00 | 1.00 |
| 900 | Al–Ga | 2.88 | 16.9 | 3.75 | 2.00 | 1.00 |
| 1200 | Al–Ga | 2.98 | 12.5 | 5.15 | 2.01 | 1.01 |
| 1500 | Al–Ga | 2.93 | 11.9 | 4.15 | 2.00 | 1.00 |
| 300 | P–P | 4.28 | 5.1 | 4.95 | 12.00 | 12.00 |
| 600 | P–P | 4.23 | 4.0 | 5.15 | 12.00 | 12.00 |
| 900 | P–P | 4.23 | 3.6 | 5.20 | 12.00 | 12.00 |
| 1200 | P–P | 4.12 | 3.2 | 5.30 | 12.02 | 12.02 |
| 1500 | P–P | 4.23 | 2.9 | 5.30 | 11.98 | 11.98 |
| 300 | P–Sc | 2.53 | 16.1 | 2.90 | 0.33 | 4.00 |
| 600 | P–Sc | 2.53 | 12.0 | 3.00 | 0.33 | 4.00 |
| 900 | P–Sc | 2.53 | 9.9 | 3.15 | 0.33 | 4.00 |
| 1200 | P–Sc | 2.53 | 8.7 | 3.30 | 0.33 | 4.00 |
| 1500 | P–Sc | 2.53 | 7.9 | 3.50 | 0.33 | 4.00 |
| 300 | P–Cr | 2.33 | 19.1 | 2.70 | 0.33 | 4.00 |
| 600 | P–Cr | 2.33 | 13.8 | 2.90 | 0.33 | 4.00 |
| 900 | P–Cr | 2.27 | 11.7 | 3.00 | 0.33 | 4.00 |
| 1200 | P–Cr | 2.33 | 11.0 | 3.25 | 0.33 | 4.00 |
| 1500 | P–Cr | 2.23 | 8.3 | 3.75 | 0.33 | 4.00 |
| 300 | P–Fe | 2.38 | 16.2 | 2.75 | 0.33 | 4.00 |
| 600 | P–Fe | 2.38 | 11.6 | 2.95 | 0.33 | 4.00 |
| 900 | P–Fe | 2.33 | 9.1 | 3.15 | 0.33 | 4.00 |
| 1200 | P–Fe | 2.33 | 9.2 | 3.70 | 0.33 | 4.00 |
| 1500 | P–Fe | 2.33 | 7.5 | 3.55 | 0.33 | 3.97 |
| 300 | P–Ga | 2.43 | 15.7 | 2.90 | 0.67 | 4.00 |
| 600 | P–Ga | 2.43 | 10.5 | 3.10 | 0.67 | 4.00 |
| 900 | P–Ga | 2.43 | 9.2 | 3.35 | 0.67 | 4.00 |
| 1200 | P–Ga | 2.43 | 7.9 | 3.60 | 0.67 | 3.99 |
| 1500 | P–Ga | 2.43 | 6.7 | 3.65 | 0.66 | 3.98 |
| 300 | Sc–Ga | 2.93 | 32.1 | 3.35 | 2.00 | 1.00 |
| 600 | Sc–Ga | 2.93 | 20.7 | 3.40 | 2.00 | 1.00 |
| 900 | Sc–Ga | 2.98 | 19.4 | 3.55 | 2.00 | 1.00 |
| 1200 | Sc–Ga | 2.98 | 15.5 | 4.15 | 2.00 | 1.00 |
| 1500 | Sc–Ga | 3.03 | 12.6 | 5.35 | 1.97 | 0.98 |
| 300 | Cr–Fe | 2.93 | 53.3 | 3.35 | 2.00 | 2.00 |
| 600 | Cr–Fe | 2.88 | 36.0 | 3.50 | 2.00 | 2.00 |
| 900 | Cr–Fe | 2.98 | 33.6 | 3.70 | 2.00 | 2.00 |
| 1200 | Cr–Fe | 2.93 | 26.5 | 3.90 | 2.00 | 2.00 |
| 1500 | Cr–Fe | 2.83 | 18.8 | 5.10 | 1.85 | 1.85 |

### Vibrational spectra

Each element's spectrum is the power of the Fourier transform of its velocities, in overlapping windows of 4 ps, with the frequencies corrected for the time step. For comparison the 1296 harmonic modes of the same box were found at 0 K by finite displacements, up to 13.8 THz, and none is imaginary beyond 0.3i THz. The difference between the two is from expansion and anharmonic motion.

The spectrum of Li in 1/THz, smoothed by a Gaussian of σ = 0.15 THz, up to 15.9 THz and without the empty rows:

| THz | Harmonic | 300 K | 600 K | 900 K | 1200 K | 1500 K |
| --- | --- | --- | --- | --- | --- | --- |
| 0.12 | 0.001 | 0.000 | 0.000 | 0.001 | 0.015 | 0.028 |
| 0.38 | 0.000 | 0.000 | 0.000 | 0.001 | 0.017 | 0.031 |
| 0.62 | 0.000 | 0.000 | 0.000 | 0.002 | 0.020 | 0.033 |
| 0.88 | 0.000 | 0.000 | 0.000 | 0.003 | 0.023 | 0.035 |
| 1.12 | 0.000 | 0.000 | 0.001 | 0.004 | 0.026 | 0.039 |
| 1.38 | 0.000 | 0.001 | 0.001 | 0.007 | 0.030 | 0.042 |
| 1.62 | 0.000 | 0.002 | 0.003 | 0.010 | 0.034 | 0.045 |
| 1.88 | 0.004 | 0.005 | 0.005 | 0.013 | 0.037 | 0.047 |
| 2.12 | 0.005 | 0.006 | 0.008 | 0.015 | 0.039 | 0.050 |
| 2.38 | 0.006 | 0.006 | 0.009 | 0.016 | 0.041 | 0.052 |
| 2.62 | 0.005 | 0.006 | 0.011 | 0.019 | 0.043 | 0.053 |
| 2.88 | 0.008 | 0.008 | 0.012 | 0.020 | 0.045 | 0.054 |
| 3.12 | 0.008 | 0.008 | 0.011 | 0.022 | 0.047 | 0.056 |
| 3.38 | 0.005 | 0.007 | 0.013 | 0.026 | 0.051 | 0.058 |
| 3.62 | 0.005 | 0.010 | 0.019 | 0.033 | 0.053 | 0.060 |
| 3.88 | 0.010 | 0.017 | 0.025 | 0.037 | 0.055 | 0.061 |
| 4.12 | 0.020 | 0.021 | 0.028 | 0.039 | 0.056 | 0.062 |
| 4.38 | 0.018 | 0.021 | 0.029 | 0.042 | 0.059 | 0.064 |
| 4.62 | 0.016 | 0.021 | 0.032 | 0.047 | 0.063 | 0.066 |
| 4.88 | 0.017 | 0.023 | 0.036 | 0.052 | 0.066 | 0.070 |
| 5.12 | 0.017 | 0.027 | 0.044 | 0.056 | 0.069 | 0.072 |
| 5.38 | 0.021 | 0.036 | 0.052 | 0.061 | 0.071 | 0.073 |
| 5.62 | 0.031 | 0.043 | 0.056 | 0.066 | 0.072 | 0.074 |
| 5.88 | 0.036 | 0.048 | 0.058 | 0.072 | 0.074 | 0.076 |
| 6.12 | 0.039 | 0.056 | 0.066 | 0.079 | 0.077 | 0.078 |
| 6.38 | 0.053 | 0.064 | 0.075 | 0.084 | 0.080 | 0.079 |
| 6.62 | 0.058 | 0.067 | 0.083 | 0.092 | 0.083 | 0.079 |
| 6.88 | 0.060 | 0.075 | 0.091 | 0.098 | 0.085 | 0.080 |
| 7.12 | 0.074 | 0.089 | 0.100 | 0.101 | 0.087 | 0.081 |
| 7.38 | 0.095 | 0.101 | 0.108 | 0.104 | 0.091 | 0.083 |
| 7.62 | 0.104 | 0.112 | 0.111 | 0.107 | 0.093 | 0.083 |
| 7.88 | 0.117 | 0.121 | 0.114 | 0.110 | 0.093 | 0.084 |
| 8.12 | 0.131 | 0.125 | 0.120 | 0.113 | 0.093 | 0.084 |
| 8.38 | 0.127 | 0.125 | 0.126 | 0.119 | 0.093 | 0.084 |
| 8.62 | 0.114 | 0.130 | 0.131 | 0.124 | 0.094 | 0.083 |
| 8.88 | 0.127 | 0.143 | 0.137 | 0.126 | 0.093 | 0.082 |
| 9.12 | 0.146 | 0.154 | 0.144 | 0.128 | 0.093 | 0.081 |
| 9.38 | 0.149 | 0.158 | 0.149 | 0.131 | 0.093 | 0.081 |
| 9.62 | 0.161 | 0.161 | 0.153 | 0.134 | 0.094 | 0.080 |
| 9.88 | 0.156 | 0.168 | 0.155 | 0.136 | 0.092 | 0.078 |
| 10.12 | 0.181 | 0.175 | 0.158 | 0.133 | 0.090 | 0.078 |
| 10.38 | 0.188 | 0.182 | 0.159 | 0.126 | 0.087 | 0.077 |
| 10.62 | 0.172 | 0.182 | 0.155 | 0.119 | 0.084 | 0.077 |
| 10.88 | 0.185 | 0.166 | 0.146 | 0.112 | 0.083 | 0.077 |
| 11.12 | 0.192 | 0.154 | 0.132 | 0.103 | 0.083 | 0.076 |
| 11.38 | 0.162 | 0.149 | 0.121 | 0.096 | 0.081 | 0.073 |
| 11.62 | 0.167 | 0.138 | 0.112 | 0.091 | 0.077 | 0.070 |
| 11.88 | 0.156 | 0.123 | 0.102 | 0.085 | 0.073 | 0.067 |
| 12.12 | 0.142 | 0.106 | 0.091 | 0.077 | 0.069 | 0.063 |
| 12.38 | 0.132 | 0.089 | 0.078 | 0.068 | 0.066 | 0.060 |
| 12.62 | 0.103 | 0.079 | 0.064 | 0.059 | 0.061 | 0.056 |
| 12.88 | 0.081 | 0.067 | 0.050 | 0.051 | 0.056 | 0.052 |
| 13.12 | 0.073 | 0.048 | 0.038 | 0.043 | 0.051 | 0.047 |
| 13.38 | 0.072 | 0.030 | 0.029 | 0.037 | 0.047 | 0.044 |
| 13.62 | 0.031 | 0.019 | 0.023 | 0.032 | 0.043 | 0.041 |
| 13.88 | 0.014 | 0.013 | 0.019 | 0.027 | 0.038 | 0.037 |
| 14.12 | 0.002 | 0.009 | 0.017 | 0.024 | 0.034 | 0.033 |
| 14.38 | 0.000 | 0.008 | 0.015 | 0.021 | 0.030 | 0.030 |
| 14.62 | 0.000 | 0.007 | 0.013 | 0.019 | 0.026 | 0.027 |
| 14.88 | 0.000 | 0.006 | 0.011 | 0.017 | 0.023 | 0.024 |
| 15.12 | 0.000 | 0.005 | 0.010 | 0.016 | 0.021 | 0.022 |
| 15.38 | 0.000 | 0.005 | 0.009 | 0.014 | 0.019 | 0.020 |
| 15.62 | 0.000 | 0.004 | 0.009 | 0.013 | 0.017 | 0.018 |
| 15.88 | 0.000 | 0.004 | 0.008 | 0.012 | 0.016 | 0.016 |

The spectrum of Al in 1/THz, smoothed by a Gaussian of σ = 0.15 THz, up to 15.9 THz and without the empty rows:

| THz | Harmonic | 300 K | 600 K | 900 K | 1200 K | 1500 K |
| --- | --- | --- | --- | --- | --- | --- |
| 0.12 | 0.006 | 0.000 | 0.000 | 0.000 | 0.001 | 0.000 |
| 0.38 | 0.000 | 0.000 | 0.000 | 0.000 | 0.002 | 0.001 |
| 0.62 | 0.000 | 0.000 | 0.000 | 0.000 | 0.002 | 0.003 |
| 0.88 | 0.000 | 0.000 | 0.000 | 0.001 | 0.004 | 0.007 |
| 1.12 | 0.000 | 0.000 | 0.001 | 0.002 | 0.009 | 0.015 |
| 1.38 | 0.000 | 0.001 | 0.003 | 0.009 | 0.018 | 0.026 |
| 1.62 | 0.002 | 0.010 | 0.009 | 0.022 | 0.026 | 0.034 |
| 1.88 | 0.018 | 0.023 | 0.017 | 0.029 | 0.033 | 0.039 |
| 2.12 | 0.021 | 0.025 | 0.024 | 0.027 | 0.037 | 0.045 |
| 2.38 | 0.021 | 0.020 | 0.027 | 0.031 | 0.040 | 0.051 |
| 2.62 | 0.021 | 0.023 | 0.031 | 0.036 | 0.045 | 0.056 |
| 2.88 | 0.039 | 0.032 | 0.033 | 0.036 | 0.053 | 0.068 |
| 3.12 | 0.034 | 0.029 | 0.030 | 0.038 | 0.065 | 0.081 |
| 3.38 | 0.014 | 0.024 | 0.036 | 0.056 | 0.075 | 0.084 |
| 3.62 | 0.030 | 0.039 | 0.059 | 0.087 | 0.082 | 0.086 |
| 3.88 | 0.052 | 0.083 | 0.100 | 0.110 | 0.092 | 0.086 |
| 4.12 | 0.128 | 0.140 | 0.130 | 0.113 | 0.092 | 0.086 |
| 4.38 | 0.173 | 0.151 | 0.117 | 0.100 | 0.084 | 0.085 |
| 4.62 | 0.128 | 0.113 | 0.088 | 0.081 | 0.079 | 0.086 |
| 4.88 | 0.068 | 0.073 | 0.071 | 0.065 | 0.082 | 0.090 |
| 5.12 | 0.052 | 0.057 | 0.070 | 0.067 | 0.092 | 0.093 |
| 5.38 | 0.052 | 0.068 | 0.079 | 0.078 | 0.097 | 0.096 |
| 5.62 | 0.086 | 0.075 | 0.083 | 0.088 | 0.091 | 0.094 |
| 5.88 | 0.060 | 0.070 | 0.086 | 0.102 | 0.084 | 0.087 |
| 6.12 | 0.057 | 0.096 | 0.110 | 0.112 | 0.081 | 0.077 |
| 6.38 | 0.127 | 0.147 | 0.127 | 0.109 | 0.077 | 0.069 |
| 6.62 | 0.178 | 0.137 | 0.104 | 0.091 | 0.068 | 0.064 |
| 6.88 | 0.084 | 0.088 | 0.072 | 0.070 | 0.058 | 0.062 |
| 7.12 | 0.071 | 0.064 | 0.057 | 0.053 | 0.054 | 0.061 |
| 7.38 | 0.064 | 0.051 | 0.047 | 0.044 | 0.056 | 0.059 |
| 7.62 | 0.044 | 0.043 | 0.041 | 0.044 | 0.057 | 0.057 |
| 7.88 | 0.040 | 0.044 | 0.043 | 0.048 | 0.058 | 0.063 |
| 8.12 | 0.042 | 0.044 | 0.050 | 0.052 | 0.061 | 0.066 |
| 8.38 | 0.039 | 0.043 | 0.058 | 0.054 | 0.065 | 0.065 |
| 8.62 | 0.035 | 0.051 | 0.059 | 0.057 | 0.070 | 0.072 |
| 8.88 | 0.062 | 0.053 | 0.054 | 0.064 | 0.073 | 0.082 |
| 9.12 | 0.056 | 0.044 | 0.054 | 0.073 | 0.076 | 0.080 |
| 9.38 | 0.039 | 0.042 | 0.063 | 0.082 | 0.081 | 0.077 |
| 9.62 | 0.041 | 0.048 | 0.081 | 0.093 | 0.086 | 0.081 |
| 9.88 | 0.039 | 0.063 | 0.105 | 0.104 | 0.093 | 0.086 |
| 10.12 | 0.046 | 0.095 | 0.124 | 0.112 | 0.097 | 0.089 |
| 10.38 | 0.079 | 0.144 | 0.128 | 0.113 | 0.101 | 0.096 |
| 10.62 | 0.121 | 0.168 | 0.119 | 0.112 | 0.106 | 0.103 |
| 10.88 | 0.159 | 0.146 | 0.103 | 0.110 | 0.109 | 0.105 |
| 11.12 | 0.189 | 0.115 | 0.088 | 0.110 | 0.115 | 0.102 |
| 11.38 | 0.163 | 0.091 | 0.088 | 0.120 | 0.119 | 0.098 |
| 11.62 | 0.106 | 0.077 | 0.100 | 0.130 | 0.114 | 0.098 |
| 11.88 | 0.057 | 0.076 | 0.123 | 0.137 | 0.109 | 0.095 |
| 12.12 | 0.061 | 0.088 | 0.155 | 0.134 | 0.104 | 0.088 |
| 12.38 | 0.069 | 0.132 | 0.178 | 0.119 | 0.091 | 0.079 |
| 12.62 | 0.098 | 0.199 | 0.168 | 0.097 | 0.075 | 0.070 |
| 12.88 | 0.179 | 0.220 | 0.119 | 0.068 | 0.067 | 0.059 |
| 13.12 | 0.243 | 0.156 | 0.069 | 0.047 | 0.057 | 0.047 |
| 13.38 | 0.315 | 0.071 | 0.040 | 0.035 | 0.045 | 0.038 |
| 13.62 | 0.075 | 0.027 | 0.026 | 0.027 | 0.036 | 0.032 |
| 13.88 | 0.011 | 0.013 | 0.018 | 0.022 | 0.028 | 0.028 |
| 14.12 | 0.001 | 0.008 | 0.014 | 0.019 | 0.024 | 0.024 |
| 14.38 | 0.000 | 0.005 | 0.011 | 0.015 | 0.020 | 0.022 |
| 14.62 | 0.000 | 0.004 | 0.009 | 0.012 | 0.016 | 0.019 |
| 14.88 | 0.000 | 0.004 | 0.008 | 0.010 | 0.013 | 0.015 |
| 15.12 | 0.000 | 0.003 | 0.007 | 0.009 | 0.012 | 0.012 |
| 15.38 | 0.000 | 0.003 | 0.006 | 0.008 | 0.011 | 0.011 |
| 15.62 | 0.000 | 0.002 | 0.005 | 0.007 | 0.010 | 0.011 |
| 15.88 | 0.000 | 0.002 | 0.004 | 0.006 | 0.009 | 0.010 |

The spectrum of P in 1/THz, smoothed by a Gaussian of σ = 0.15 THz, up to 15.9 THz and without the empty rows:

| THz | Harmonic | 300 K | 600 K | 900 K | 1200 K | 1500 K |
| --- | --- | --- | --- | --- | --- | --- |
| 0.12 | 0.006 | 0.000 | 0.000 | 0.000 | 0.000 | 0.000 |
| 0.38 | 0.000 | 0.000 | 0.000 | 0.000 | 0.001 | 0.002 |
| 0.62 | 0.000 | 0.000 | 0.000 | 0.001 | 0.002 | 0.004 |
| 0.88 | 0.000 | 0.000 | 0.000 | 0.001 | 0.004 | 0.009 |
| 1.12 | 0.000 | 0.000 | 0.001 | 0.002 | 0.010 | 0.019 |
| 1.38 | 0.000 | 0.001 | 0.003 | 0.008 | 0.021 | 0.033 |
| 1.62 | 0.002 | 0.010 | 0.010 | 0.022 | 0.033 | 0.045 |
| 1.88 | 0.020 | 0.024 | 0.020 | 0.031 | 0.044 | 0.056 |
| 2.12 | 0.025 | 0.028 | 0.031 | 0.036 | 0.054 | 0.067 |
| 2.38 | 0.030 | 0.026 | 0.040 | 0.044 | 0.061 | 0.075 |
| 2.62 | 0.032 | 0.034 | 0.052 | 0.057 | 0.066 | 0.079 |
| 2.88 | 0.057 | 0.051 | 0.061 | 0.061 | 0.072 | 0.085 |
| 3.12 | 0.067 | 0.055 | 0.057 | 0.058 | 0.081 | 0.093 |
| 3.38 | 0.043 | 0.046 | 0.058 | 0.072 | 0.090 | 0.098 |
| 3.62 | 0.046 | 0.060 | 0.084 | 0.094 | 0.095 | 0.102 |
| 3.88 | 0.078 | 0.102 | 0.113 | 0.100 | 0.096 | 0.105 |
| 4.12 | 0.131 | 0.123 | 0.110 | 0.091 | 0.097 | 0.108 |
| 4.38 | 0.114 | 0.103 | 0.093 | 0.087 | 0.101 | 0.114 |
| 4.62 | 0.085 | 0.089 | 0.090 | 0.093 | 0.110 | 0.120 |
| 4.88 | 0.083 | 0.090 | 0.100 | 0.102 | 0.121 | 0.128 |
| 5.12 | 0.089 | 0.105 | 0.117 | 0.111 | 0.130 | 0.132 |
| 5.38 | 0.111 | 0.129 | 0.130 | 0.122 | 0.132 | 0.129 |
| 5.62 | 0.142 | 0.137 | 0.132 | 0.131 | 0.129 | 0.127 |
| 5.88 | 0.141 | 0.126 | 0.123 | 0.135 | 0.126 | 0.123 |
| 6.12 | 0.113 | 0.121 | 0.122 | 0.131 | 0.121 | 0.115 |
| 6.38 | 0.130 | 0.128 | 0.123 | 0.120 | 0.115 | 0.113 |
| 6.62 | 0.135 | 0.112 | 0.107 | 0.112 | 0.111 | 0.114 |
| 6.88 | 0.077 | 0.085 | 0.095 | 0.113 | 0.112 | 0.114 |
| 7.12 | 0.067 | 0.082 | 0.099 | 0.120 | 0.117 | 0.114 |
| 7.38 | 0.083 | 0.092 | 0.110 | 0.126 | 0.120 | 0.111 |
| 7.62 | 0.097 | 0.110 | 0.122 | 0.129 | 0.118 | 0.106 |
| 7.88 | 0.121 | 0.126 | 0.127 | 0.129 | 0.115 | 0.102 |
| 8.12 | 0.135 | 0.128 | 0.126 | 0.127 | 0.112 | 0.100 |
| 8.38 | 0.117 | 0.125 | 0.127 | 0.124 | 0.108 | 0.097 |
| 8.62 | 0.105 | 0.132 | 0.123 | 0.116 | 0.101 | 0.091 |
| 8.88 | 0.121 | 0.132 | 0.113 | 0.105 | 0.096 | 0.083 |
| 9.12 | 0.130 | 0.114 | 0.106 | 0.101 | 0.089 | 0.076 |
| 9.38 | 0.099 | 0.105 | 0.106 | 0.099 | 0.081 | 0.071 |
| 9.62 | 0.096 | 0.113 | 0.104 | 0.092 | 0.075 | 0.068 |
| 9.88 | 0.109 | 0.118 | 0.096 | 0.083 | 0.070 | 0.064 |
| 10.12 | 0.128 | 0.106 | 0.085 | 0.076 | 0.066 | 0.058 |
| 10.38 | 0.111 | 0.092 | 0.077 | 0.069 | 0.062 | 0.053 |
| 10.62 | 0.082 | 0.083 | 0.071 | 0.064 | 0.058 | 0.048 |
| 10.88 | 0.079 | 0.072 | 0.065 | 0.061 | 0.054 | 0.043 |
| 11.12 | 0.085 | 0.063 | 0.059 | 0.057 | 0.048 | 0.039 |
| 11.38 | 0.073 | 0.060 | 0.057 | 0.051 | 0.042 | 0.035 |
| 11.62 | 0.066 | 0.057 | 0.057 | 0.045 | 0.036 | 0.032 |
| 11.88 | 0.059 | 0.056 | 0.052 | 0.039 | 0.031 | 0.028 |
| 12.12 | 0.059 | 0.052 | 0.044 | 0.033 | 0.027 | 0.025 |
| 12.38 | 0.063 | 0.043 | 0.034 | 0.027 | 0.024 | 0.022 |
| 12.62 | 0.052 | 0.034 | 0.027 | 0.022 | 0.021 | 0.020 |
| 12.88 | 0.033 | 0.028 | 0.020 | 0.018 | 0.018 | 0.018 |
| 13.12 | 0.027 | 0.019 | 0.015 | 0.015 | 0.016 | 0.015 |
| 13.38 | 0.029 | 0.011 | 0.011 | 0.012 | 0.014 | 0.014 |
| 13.62 | 0.010 | 0.007 | 0.009 | 0.011 | 0.013 | 0.013 |
| 13.88 | 0.005 | 0.005 | 0.007 | 0.009 | 0.011 | 0.011 |
| 14.12 | 0.001 | 0.004 | 0.006 | 0.008 | 0.010 | 0.010 |
| 14.38 | 0.000 | 0.003 | 0.006 | 0.007 | 0.009 | 0.009 |
| 14.62 | 0.000 | 0.003 | 0.005 | 0.006 | 0.008 | 0.008 |
| 14.88 | 0.000 | 0.002 | 0.004 | 0.006 | 0.007 | 0.007 |
| 15.12 | 0.000 | 0.002 | 0.004 | 0.005 | 0.006 | 0.007 |
| 15.38 | 0.000 | 0.002 | 0.004 | 0.005 | 0.006 | 0.006 |
| 15.62 | 0.000 | 0.002 | 0.003 | 0.004 | 0.005 | 0.006 |
| 15.88 | 0.000 | 0.002 | 0.003 | 0.004 | 0.005 | 0.005 |

The spectrum of Sc in 1/THz, smoothed by a Gaussian of σ = 0.15 THz, up to 15.9 THz and without the empty rows:

| THz | Harmonic | 300 K | 600 K | 900 K | 1200 K | 1500 K |
| --- | --- | --- | --- | --- | --- | --- |
| 0.12 | 0.009 | 0.000 | 0.000 | 0.000 | 0.001 | 0.001 |
| 0.38 | 0.001 | 0.000 | 0.000 | 0.000 | 0.002 | 0.002 |
| 0.62 | 0.000 | 0.000 | 0.000 | 0.001 | 0.004 | 0.006 |
| 0.88 | 0.000 | 0.000 | 0.000 | 0.002 | 0.008 | 0.014 |
| 1.12 | 0.000 | 0.000 | 0.001 | 0.004 | 0.016 | 0.031 |
| 1.38 | 0.000 | 0.002 | 0.004 | 0.014 | 0.033 | 0.052 |
| 1.62 | 0.003 | 0.015 | 0.013 | 0.034 | 0.053 | 0.066 |
| 1.88 | 0.031 | 0.036 | 0.027 | 0.046 | 0.067 | 0.079 |
| 2.12 | 0.040 | 0.041 | 0.044 | 0.052 | 0.071 | 0.089 |
| 2.38 | 0.043 | 0.040 | 0.063 | 0.063 | 0.073 | 0.093 |
| 2.62 | 0.051 | 0.054 | 0.069 | 0.071 | 0.080 | 0.103 |
| 2.88 | 0.071 | 0.060 | 0.061 | 0.076 | 0.100 | 0.122 |
| 3.12 | 0.046 | 0.048 | 0.068 | 0.102 | 0.134 | 0.138 |
| 3.38 | 0.029 | 0.077 | 0.142 | 0.171 | 0.168 | 0.141 |
| 3.62 | 0.127 | 0.201 | 0.275 | 0.228 | 0.174 | 0.137 |
| 3.88 | 0.333 | 0.333 | 0.303 | 0.202 | 0.147 | 0.122 |
| 4.12 | 0.382 | 0.270 | 0.188 | 0.134 | 0.113 | 0.103 |
| 4.38 | 0.120 | 0.114 | 0.090 | 0.088 | 0.086 | 0.093 |
| 4.62 | 0.054 | 0.058 | 0.056 | 0.067 | 0.075 | 0.088 |
| 4.88 | 0.044 | 0.045 | 0.049 | 0.065 | 0.083 | 0.092 |
| 5.12 | 0.031 | 0.045 | 0.058 | 0.077 | 0.096 | 0.095 |
| 5.38 | 0.040 | 0.072 | 0.091 | 0.098 | 0.100 | 0.093 |
| 5.62 | 0.088 | 0.111 | 0.116 | 0.110 | 0.093 | 0.089 |
| 5.88 | 0.147 | 0.119 | 0.101 | 0.101 | 0.080 | 0.085 |
| 6.12 | 0.114 | 0.097 | 0.072 | 0.081 | 0.070 | 0.078 |
| 6.38 | 0.076 | 0.072 | 0.058 | 0.068 | 0.067 | 0.066 |
| 6.62 | 0.050 | 0.060 | 0.060 | 0.063 | 0.063 | 0.057 |
| 6.88 | 0.045 | 0.067 | 0.067 | 0.060 | 0.054 | 0.055 |
| 7.12 | 0.069 | 0.067 | 0.061 | 0.054 | 0.052 | 0.056 |
| 7.38 | 0.062 | 0.053 | 0.048 | 0.047 | 0.053 | 0.057 |
| 7.62 | 0.043 | 0.048 | 0.043 | 0.046 | 0.050 | 0.056 |
| 7.88 | 0.049 | 0.049 | 0.048 | 0.047 | 0.049 | 0.055 |
| 8.12 | 0.054 | 0.049 | 0.046 | 0.045 | 0.051 | 0.056 |
| 8.38 | 0.050 | 0.044 | 0.037 | 0.043 | 0.053 | 0.061 |
| 8.62 | 0.037 | 0.039 | 0.032 | 0.045 | 0.058 | 0.069 |
| 8.88 | 0.032 | 0.038 | 0.034 | 0.048 | 0.066 | 0.079 |
| 9.12 | 0.036 | 0.041 | 0.041 | 0.053 | 0.075 | 0.088 |
| 9.38 | 0.036 | 0.044 | 0.050 | 0.061 | 0.083 | 0.097 |
| 9.62 | 0.046 | 0.049 | 0.060 | 0.072 | 0.098 | 0.106 |
| 9.88 | 0.041 | 0.061 | 0.068 | 0.087 | 0.118 | 0.114 |
| 10.12 | 0.053 | 0.076 | 0.074 | 0.098 | 0.129 | 0.116 |
| 10.38 | 0.073 | 0.078 | 0.083 | 0.105 | 0.122 | 0.109 |
| 10.62 | 0.078 | 0.073 | 0.087 | 0.112 | 0.116 | 0.100 |
| 10.88 | 0.062 | 0.072 | 0.090 | 0.120 | 0.116 | 0.091 |
| 11.12 | 0.064 | 0.076 | 0.102 | 0.127 | 0.107 | 0.079 |
| 11.38 | 0.068 | 0.091 | 0.126 | 0.128 | 0.091 | 0.065 |
| 11.62 | 0.082 | 0.111 | 0.159 | 0.122 | 0.073 | 0.054 |
| 11.88 | 0.091 | 0.144 | 0.173 | 0.108 | 0.057 | 0.044 |
| 12.12 | 0.130 | 0.183 | 0.147 | 0.086 | 0.044 | 0.035 |
| 12.38 | 0.223 | 0.171 | 0.100 | 0.062 | 0.033 | 0.029 |
| 12.62 | 0.250 | 0.120 | 0.059 | 0.042 | 0.026 | 0.024 |
| 12.88 | 0.133 | 0.076 | 0.037 | 0.029 | 0.022 | 0.019 |
| 13.12 | 0.079 | 0.042 | 0.024 | 0.020 | 0.018 | 0.015 |
| 13.38 | 0.058 | 0.019 | 0.015 | 0.014 | 0.015 | 0.013 |
| 13.62 | 0.017 | 0.009 | 0.010 | 0.011 | 0.012 | 0.012 |
| 13.88 | 0.001 | 0.006 | 0.008 | 0.009 | 0.010 | 0.010 |
| 14.12 | 0.000 | 0.004 | 0.006 | 0.008 | 0.009 | 0.009 |
| 14.38 | 0.000 | 0.003 | 0.004 | 0.006 | 0.008 | 0.008 |
| 14.62 | 0.000 | 0.002 | 0.004 | 0.005 | 0.006 | 0.007 |
| 14.88 | 0.000 | 0.002 | 0.003 | 0.004 | 0.005 | 0.006 |
| 15.12 | 0.000 | 0.002 | 0.003 | 0.004 | 0.005 | 0.005 |
| 15.38 | 0.000 | 0.001 | 0.003 | 0.004 | 0.004 | 0.005 |
| 15.62 | 0.000 | 0.001 | 0.002 | 0.003 | 0.003 | 0.004 |
| 15.88 | 0.000 | 0.001 | 0.002 | 0.003 | 0.003 | 0.004 |

The spectrum of Cr in 1/THz, smoothed by a Gaussian of σ = 0.15 THz, up to 15.9 THz and without the empty rows:

| THz | Harmonic | 300 K | 600 K | 900 K | 1200 K | 1500 K |
| --- | --- | --- | --- | --- | --- | --- |
| 0.12 | 0.011 | 0.000 | 0.000 | 0.000 | 0.000 | 0.001 |
| 0.38 | 0.001 | 0.000 | 0.000 | 0.000 | 0.001 | 0.002 |
| 0.62 | 0.000 | 0.000 | 0.000 | 0.001 | 0.002 | 0.005 |
| 0.88 | 0.000 | 0.000 | 0.000 | 0.001 | 0.005 | 0.012 |
| 1.12 | 0.000 | 0.000 | 0.001 | 0.004 | 0.012 | 0.027 |
| 1.38 | 0.000 | 0.002 | 0.004 | 0.013 | 0.027 | 0.048 |
| 1.62 | 0.003 | 0.017 | 0.018 | 0.035 | 0.043 | 0.067 |
| 1.88 | 0.035 | 0.043 | 0.038 | 0.052 | 0.058 | 0.086 |
| 2.12 | 0.047 | 0.047 | 0.054 | 0.058 | 0.076 | 0.104 |
| 2.38 | 0.046 | 0.038 | 0.069 | 0.075 | 0.092 | 0.113 |
| 2.62 | 0.050 | 0.048 | 0.088 | 0.101 | 0.106 | 0.118 |
| 2.88 | 0.098 | 0.075 | 0.103 | 0.108 | 0.117 | 0.127 |
| 3.12 | 0.118 | 0.094 | 0.096 | 0.101 | 0.126 | 0.132 |
| 3.38 | 0.092 | 0.086 | 0.091 | 0.115 | 0.128 | 0.133 |
| 3.62 | 0.079 | 0.099 | 0.120 | 0.145 | 0.126 | 0.132 |
| 3.88 | 0.112 | 0.171 | 0.173 | 0.152 | 0.123 | 0.126 |
| 4.12 | 0.219 | 0.227 | 0.173 | 0.130 | 0.123 | 0.131 |
| 4.38 | 0.214 | 0.167 | 0.121 | 0.115 | 0.136 | 0.141 |
| 4.62 | 0.071 | 0.111 | 0.117 | 0.130 | 0.148 | 0.138 |
| 4.88 | 0.127 | 0.128 | 0.144 | 0.142 | 0.147 | 0.126 |
| 5.12 | 0.135 | 0.132 | 0.142 | 0.125 | 0.133 | 0.115 |
| 5.38 | 0.112 | 0.114 | 0.119 | 0.109 | 0.112 | 0.103 |
| 5.62 | 0.091 | 0.105 | 0.107 | 0.109 | 0.095 | 0.090 |
| 5.88 | 0.096 | 0.113 | 0.098 | 0.106 | 0.078 | 0.076 |
| 6.12 | 0.106 | 0.116 | 0.092 | 0.093 | 0.066 | 0.067 |
| 6.38 | 0.122 | 0.104 | 0.085 | 0.076 | 0.057 | 0.064 |
| 6.62 | 0.083 | 0.073 | 0.064 | 0.064 | 0.051 | 0.063 |
| 6.88 | 0.048 | 0.049 | 0.046 | 0.057 | 0.050 | 0.062 |
| 7.12 | 0.037 | 0.040 | 0.043 | 0.053 | 0.053 | 0.064 |
| 7.38 | 0.036 | 0.041 | 0.048 | 0.056 | 0.058 | 0.066 |
| 7.62 | 0.036 | 0.051 | 0.054 | 0.061 | 0.059 | 0.065 |
| 7.88 | 0.058 | 0.066 | 0.059 | 0.059 | 0.059 | 0.064 |
| 8.12 | 0.074 | 0.072 | 0.056 | 0.054 | 0.062 | 0.062 |
| 8.38 | 0.064 | 0.064 | 0.048 | 0.055 | 0.065 | 0.063 |
| 8.62 | 0.061 | 0.049 | 0.044 | 0.059 | 0.071 | 0.068 |
| 8.88 | 0.048 | 0.041 | 0.047 | 0.063 | 0.076 | 0.074 |
| 9.12 | 0.044 | 0.045 | 0.058 | 0.076 | 0.078 | 0.075 |
| 9.38 | 0.040 | 0.061 | 0.079 | 0.094 | 0.086 | 0.073 |
| 9.62 | 0.057 | 0.091 | 0.105 | 0.104 | 0.096 | 0.080 |
| 9.88 | 0.080 | 0.122 | 0.116 | 0.103 | 0.102 | 0.087 |
| 10.12 | 0.146 | 0.124 | 0.106 | 0.103 | 0.110 | 0.084 |
| 10.38 | 0.148 | 0.103 | 0.094 | 0.103 | 0.113 | 0.081 |
| 10.62 | 0.082 | 0.085 | 0.090 | 0.106 | 0.111 | 0.078 |
| 10.88 | 0.078 | 0.070 | 0.097 | 0.113 | 0.104 | 0.068 |
| 11.12 | 0.069 | 0.069 | 0.111 | 0.113 | 0.085 | 0.057 |
| 11.38 | 0.059 | 0.080 | 0.128 | 0.095 | 0.063 | 0.051 |
| 11.62 | 0.067 | 0.105 | 0.133 | 0.071 | 0.047 | 0.045 |
| 11.88 | 0.087 | 0.140 | 0.108 | 0.051 | 0.036 | 0.035 |
| 12.12 | 0.133 | 0.131 | 0.068 | 0.035 | 0.031 | 0.028 |
| 12.38 | 0.184 | 0.080 | 0.037 | 0.023 | 0.026 | 0.023 |
| 12.62 | 0.114 | 0.039 | 0.020 | 0.016 | 0.019 | 0.020 |
| 12.88 | 0.044 | 0.019 | 0.012 | 0.012 | 0.015 | 0.018 |
| 13.12 | 0.017 | 0.010 | 0.008 | 0.009 | 0.012 | 0.016 |
| 13.38 | 0.010 | 0.005 | 0.006 | 0.008 | 0.010 | 0.013 |
| 13.62 | 0.003 | 0.003 | 0.004 | 0.006 | 0.010 | 0.011 |
| 13.88 | 0.001 | 0.002 | 0.004 | 0.005 | 0.008 | 0.010 |
| 14.12 | 0.000 | 0.002 | 0.003 | 0.005 | 0.006 | 0.009 |
| 14.38 | 0.000 | 0.001 | 0.003 | 0.004 | 0.006 | 0.008 |
| 14.62 | 0.000 | 0.001 | 0.002 | 0.004 | 0.005 | 0.007 |
| 14.88 | 0.000 | 0.001 | 0.002 | 0.004 | 0.005 | 0.006 |
| 15.12 | 0.000 | 0.001 | 0.002 | 0.003 | 0.005 | 0.006 |
| 15.38 | 0.000 | 0.001 | 0.002 | 0.003 | 0.004 | 0.005 |
| 15.62 | 0.000 | 0.001 | 0.002 | 0.003 | 0.004 | 0.005 |
| 15.88 | 0.000 | 0.001 | 0.002 | 0.003 | 0.004 | 0.004 |

The spectrum of Fe in 1/THz, smoothed by a Gaussian of σ = 0.15 THz, up to 15.9 THz and without the empty rows:

| THz | Harmonic | 300 K | 600 K | 900 K | 1200 K | 1500 K |
| --- | --- | --- | --- | --- | --- | --- |
| 0.12 | 0.011 | 0.000 | 0.000 | 0.000 | 0.001 | 0.007 |
| 0.38 | 0.001 | 0.000 | 0.000 | 0.000 | 0.002 | 0.011 |
| 0.62 | 0.000 | 0.000 | 0.000 | 0.001 | 0.004 | 0.016 |
| 0.88 | 0.000 | 0.000 | 0.001 | 0.002 | 0.007 | 0.025 |
| 1.12 | 0.000 | 0.001 | 0.002 | 0.005 | 0.017 | 0.044 |
| 1.38 | 0.000 | 0.003 | 0.006 | 0.017 | 0.036 | 0.071 |
| 1.62 | 0.004 | 0.021 | 0.024 | 0.045 | 0.058 | 0.099 |
| 1.88 | 0.042 | 0.052 | 0.049 | 0.068 | 0.081 | 0.133 |
| 2.12 | 0.058 | 0.059 | 0.071 | 0.080 | 0.116 | 0.166 |
| 2.38 | 0.059 | 0.051 | 0.096 | 0.112 | 0.161 | 0.184 |
| 2.62 | 0.067 | 0.072 | 0.137 | 0.173 | 0.188 | 0.182 |
| 2.88 | 0.151 | 0.138 | 0.189 | 0.206 | 0.189 | 0.174 |
| 3.12 | 0.242 | 0.198 | 0.193 | 0.183 | 0.190 | 0.176 |
| 3.38 | 0.211 | 0.175 | 0.165 | 0.177 | 0.195 | 0.173 |
| 3.62 | 0.128 | 0.152 | 0.180 | 0.189 | 0.180 | 0.162 |
| 3.88 | 0.160 | 0.205 | 0.214 | 0.169 | 0.154 | 0.161 |
| 4.12 | 0.244 | 0.231 | 0.189 | 0.144 | 0.151 | 0.165 |
| 4.38 | 0.208 | 0.163 | 0.130 | 0.139 | 0.172 | 0.160 |
| 4.62 | 0.093 | 0.118 | 0.120 | 0.152 | 0.174 | 0.143 |
| 4.88 | 0.129 | 0.134 | 0.148 | 0.159 | 0.147 | 0.126 |
| 5.12 | 0.130 | 0.140 | 0.153 | 0.145 | 0.123 | 0.107 |
| 5.38 | 0.111 | 0.122 | 0.136 | 0.123 | 0.110 | 0.092 |
| 5.62 | 0.089 | 0.126 | 0.132 | 0.106 | 0.101 | 0.086 |
| 5.88 | 0.123 | 0.132 | 0.115 | 0.099 | 0.088 | 0.077 |
| 6.12 | 0.105 | 0.111 | 0.098 | 0.098 | 0.075 | 0.071 |
| 6.38 | 0.099 | 0.103 | 0.098 | 0.096 | 0.070 | 0.075 |
| 6.62 | 0.096 | 0.095 | 0.091 | 0.096 | 0.077 | 0.081 |
| 6.88 | 0.072 | 0.088 | 0.090 | 0.099 | 0.086 | 0.082 |
| 7.12 | 0.087 | 0.102 | 0.104 | 0.102 | 0.091 | 0.082 |
| 7.38 | 0.122 | 0.115 | 0.113 | 0.102 | 0.098 | 0.081 |
| 7.62 | 0.136 | 0.120 | 0.104 | 0.097 | 0.094 | 0.075 |
| 7.88 | 0.135 | 0.117 | 0.085 | 0.089 | 0.083 | 0.068 |
| 8.12 | 0.141 | 0.094 | 0.068 | 0.081 | 0.075 | 0.062 |
| 8.38 | 0.077 | 0.067 | 0.061 | 0.075 | 0.067 | 0.056 |
| 8.62 | 0.045 | 0.056 | 0.063 | 0.068 | 0.059 | 0.050 |
| 8.88 | 0.045 | 0.061 | 0.066 | 0.060 | 0.052 | 0.044 |
| 9.12 | 0.054 | 0.073 | 0.069 | 0.054 | 0.045 | 0.039 |
| 9.38 | 0.056 | 0.078 | 0.068 | 0.049 | 0.038 | 0.037 |
| 9.62 | 0.067 | 0.073 | 0.057 | 0.043 | 0.034 | 0.034 |
| 9.88 | 0.059 | 0.064 | 0.047 | 0.038 | 0.033 | 0.032 |
| 10.12 | 0.061 | 0.051 | 0.042 | 0.033 | 0.032 | 0.030 |
| 10.38 | 0.050 | 0.042 | 0.037 | 0.029 | 0.029 | 0.026 |
| 10.62 | 0.035 | 0.040 | 0.032 | 0.025 | 0.027 | 0.023 |
| 10.88 | 0.041 | 0.034 | 0.025 | 0.022 | 0.023 | 0.020 |
| 11.12 | 0.046 | 0.025 | 0.020 | 0.019 | 0.018 | 0.017 |
| 11.38 | 0.033 | 0.019 | 0.018 | 0.015 | 0.015 | 0.016 |
| 11.62 | 0.019 | 0.014 | 0.015 | 0.012 | 0.013 | 0.014 |
| 11.88 | 0.013 | 0.012 | 0.012 | 0.010 | 0.011 | 0.012 |
| 12.12 | 0.010 | 0.011 | 0.008 | 0.008 | 0.009 | 0.011 |
| 12.38 | 0.011 | 0.007 | 0.006 | 0.007 | 0.008 | 0.010 |
| 12.62 | 0.008 | 0.004 | 0.004 | 0.006 | 0.007 | 0.009 |
| 12.88 | 0.003 | 0.003 | 0.003 | 0.005 | 0.007 | 0.009 |
| 13.12 | 0.001 | 0.002 | 0.003 | 0.004 | 0.006 | 0.007 |
| 13.38 | 0.001 | 0.001 | 0.003 | 0.004 | 0.006 | 0.006 |
| 13.62 | 0.000 | 0.001 | 0.002 | 0.004 | 0.005 | 0.006 |
| 13.88 | 0.000 | 0.001 | 0.002 | 0.004 | 0.005 | 0.006 |
| 14.12 | 0.000 | 0.001 | 0.002 | 0.004 | 0.004 | 0.006 |
| 14.38 | 0.000 | 0.001 | 0.002 | 0.003 | 0.004 | 0.005 |
| 14.62 | 0.000 | 0.001 | 0.002 | 0.003 | 0.004 | 0.004 |
| 14.88 | 0.000 | 0.001 | 0.002 | 0.003 | 0.003 | 0.004 |
| 15.12 | 0.000 | 0.001 | 0.002 | 0.003 | 0.003 | 0.004 |
| 15.38 | 0.000 | 0.001 | 0.002 | 0.003 | 0.003 | 0.003 |
| 15.62 | 0.000 | 0.001 | 0.002 | 0.002 | 0.003 | 0.003 |
| 15.88 | 0.000 | 0.001 | 0.002 | 0.002 | 0.002 | 0.003 |

The spectrum of Ga in 1/THz, smoothed by a Gaussian of σ = 0.15 THz, up to 15.9 THz and without the empty rows:

| THz | Harmonic | 300 K | 600 K | 900 K | 1200 K | 1500 K |
| --- | --- | --- | --- | --- | --- | --- |
| 0.12 | 0.014 | 0.000 | 0.000 | 0.000 | 0.001 | 0.003 |
| 0.38 | 0.001 | 0.000 | 0.000 | 0.001 | 0.003 | 0.007 |
| 0.62 | 0.000 | 0.000 | 0.001 | 0.002 | 0.008 | 0.016 |
| 0.88 | 0.000 | 0.000 | 0.001 | 0.003 | 0.015 | 0.034 |
| 1.12 | 0.000 | 0.001 | 0.003 | 0.007 | 0.035 | 0.068 |
| 1.38 | 0.000 | 0.004 | 0.008 | 0.028 | 0.077 | 0.118 |
| 1.62 | 0.006 | 0.031 | 0.029 | 0.073 | 0.129 | 0.167 |
| 1.88 | 0.060 | 0.079 | 0.064 | 0.114 | 0.181 | 0.211 |
| 2.12 | 0.079 | 0.103 | 0.117 | 0.152 | 0.228 | 0.243 |
| 2.38 | 0.121 | 0.118 | 0.186 | 0.217 | 0.256 | 0.257 |
| 2.62 | 0.159 | 0.205 | 0.284 | 0.296 | 0.260 | 0.253 |
| 2.88 | 0.357 | 0.338 | 0.357 | 0.303 | 0.251 | 0.250 |
| 3.12 | 0.404 | 0.336 | 0.314 | 0.253 | 0.241 | 0.234 |
| 3.38 | 0.243 | 0.256 | 0.260 | 0.242 | 0.219 | 0.193 |
| 3.62 | 0.249 | 0.250 | 0.264 | 0.235 | 0.182 | 0.156 |
| 3.88 | 0.246 | 0.263 | 0.243 | 0.186 | 0.144 | 0.128 |
| 4.12 | 0.248 | 0.220 | 0.170 | 0.131 | 0.116 | 0.108 |
| 4.38 | 0.146 | 0.137 | 0.098 | 0.094 | 0.098 | 0.099 |
| 4.62 | 0.076 | 0.075 | 0.063 | 0.075 | 0.092 | 0.095 |
| 4.88 | 0.041 | 0.049 | 0.057 | 0.072 | 0.094 | 0.094 |
| 5.12 | 0.032 | 0.053 | 0.073 | 0.086 | 0.103 | 0.092 |
| 5.38 | 0.048 | 0.083 | 0.103 | 0.109 | 0.102 | 0.089 |
| 5.62 | 0.097 | 0.115 | 0.118 | 0.121 | 0.091 | 0.083 |
| 5.88 | 0.145 | 0.112 | 0.107 | 0.118 | 0.083 | 0.074 |
| 6.12 | 0.116 | 0.101 | 0.101 | 0.108 | 0.079 | 0.067 |
| 6.38 | 0.099 | 0.107 | 0.102 | 0.094 | 0.073 | 0.061 |
| 6.62 | 0.102 | 0.104 | 0.092 | 0.087 | 0.066 | 0.057 |
| 6.88 | 0.077 | 0.093 | 0.084 | 0.084 | 0.062 | 0.054 |
| 7.12 | 0.088 | 0.088 | 0.078 | 0.074 | 0.058 | 0.050 |
| 7.38 | 0.098 | 0.081 | 0.068 | 0.060 | 0.055 | 0.047 |
| 7.62 | 0.098 | 0.071 | 0.058 | 0.051 | 0.049 | 0.043 |
| 7.88 | 0.071 | 0.058 | 0.047 | 0.044 | 0.042 | 0.040 |
| 8.12 | 0.054 | 0.044 | 0.036 | 0.037 | 0.037 | 0.037 |
| 8.38 | 0.035 | 0.032 | 0.028 | 0.032 | 0.034 | 0.034 |
| 8.62 | 0.021 | 0.026 | 0.024 | 0.027 | 0.031 | 0.031 |
| 8.88 | 0.020 | 0.024 | 0.023 | 0.024 | 0.028 | 0.028 |
| 9.12 | 0.023 | 0.023 | 0.023 | 0.022 | 0.025 | 0.027 |
| 9.38 | 0.021 | 0.023 | 0.021 | 0.021 | 0.023 | 0.026 |
| 9.62 | 0.023 | 0.023 | 0.019 | 0.020 | 0.023 | 0.024 |
| 9.88 | 0.020 | 0.022 | 0.018 | 0.020 | 0.022 | 0.025 |
| 10.12 | 0.025 | 0.019 | 0.017 | 0.019 | 0.023 | 0.025 |
| 10.38 | 0.020 | 0.018 | 0.017 | 0.019 | 0.023 | 0.023 |
| 10.62 | 0.016 | 0.018 | 0.017 | 0.020 | 0.023 | 0.022 |
| 10.88 | 0.018 | 0.017 | 0.016 | 0.021 | 0.022 | 0.021 |
| 11.12 | 0.019 | 0.016 | 0.016 | 0.021 | 0.021 | 0.020 |
| 11.38 | 0.018 | 0.015 | 0.017 | 0.020 | 0.020 | 0.018 |
| 11.62 | 0.016 | 0.015 | 0.019 | 0.021 | 0.018 | 0.016 |
| 11.88 | 0.012 | 0.016 | 0.021 | 0.020 | 0.016 | 0.014 |
| 12.12 | 0.013 | 0.018 | 0.022 | 0.019 | 0.014 | 0.013 |
| 12.38 | 0.017 | 0.020 | 0.020 | 0.016 | 0.013 | 0.012 |
| 12.62 | 0.022 | 0.020 | 0.016 | 0.013 | 0.011 | 0.010 |
| 12.88 | 0.020 | 0.017 | 0.012 | 0.010 | 0.009 | 0.008 |
| 13.12 | 0.016 | 0.011 | 0.008 | 0.007 | 0.008 | 0.007 |
| 13.38 | 0.013 | 0.006 | 0.005 | 0.006 | 0.007 | 0.006 |
| 13.62 | 0.004 | 0.003 | 0.004 | 0.005 | 0.006 | 0.005 |
| 13.88 | 0.001 | 0.002 | 0.003 | 0.004 | 0.005 | 0.005 |
| 14.12 | 0.000 | 0.002 | 0.003 | 0.004 | 0.004 | 0.004 |
| 14.38 | 0.000 | 0.001 | 0.002 | 0.003 | 0.004 | 0.004 |
| 14.62 | 0.000 | 0.001 | 0.002 | 0.003 | 0.003 | 0.003 |
| 14.88 | 0.000 | 0.001 | 0.002 | 0.002 | 0.003 | 0.003 |
| 15.12 | 0.000 | 0.001 | 0.002 | 0.002 | 0.002 | 0.002 |
| 15.38 | 0.000 | 0.001 | 0.001 | 0.002 | 0.002 | 0.002 |
| 15.62 | 0.000 | 0.001 | 0.001 | 0.001 | 0.002 | 0.002 |
| 15.88 | 0.000 | 0.001 | 0.001 | 0.001 | 0.002 | 0.002 |

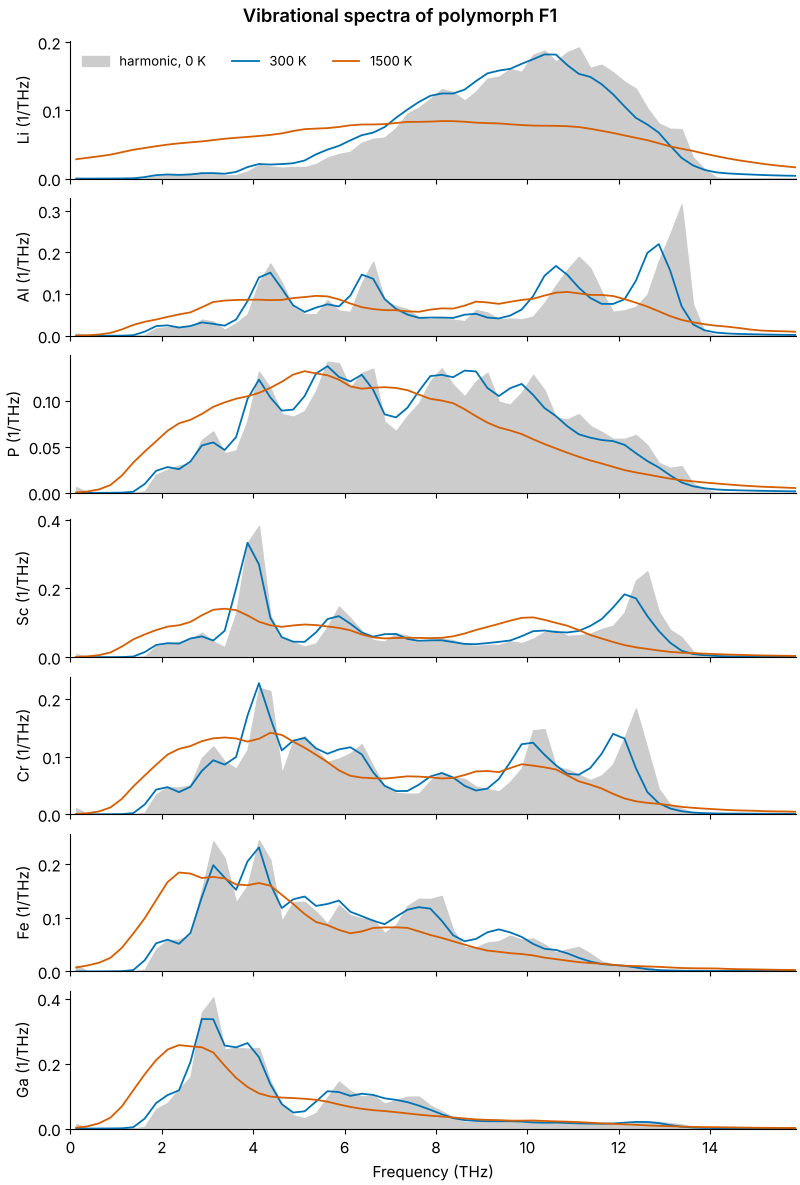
Each element's vibrational spectrum in polymorph F1, from its velocities at 300 and 1500 K, over the harmonic spectrum of the same box at 0 K (grey). Each curve has an area of 1.

Each element's mean frequency is the first moment of its spectrum before smoothing, from 0.2 THz to a quarter above the highest harmonic mode. Broad tails count in it, so it can rise while the peaks fall. The table has it in THz, with the error from the scatter between parts of the run, and its change from the harmonic one.

| Element | Harmonic | 300 K | 600 K | 900 K | 1200 K | 1500 K |
| --- | --- | --- | --- | --- | --- | --- |
| Li | 9.78 | 9.50 ± 0.02 (−2.9%) | 9.25 ± 0.01 (−5.4%) | 8.94 ± 0.02 (−8.6%) | 8.31 ± 0.03 (−15.0%) | 7.94 ± 0.03 (−18.8%) |
| Al | 8.99 | 8.74 ± 0.07 (−2.8%) | 8.65 ± 0.06 (−3.8%) | 8.44 ± 0.07 (−6.2%) | 8.29 ± 0.07 (−7.9%) | 8.01 ± 0.12 (−10.9%) |
| P | 7.64 | 7.52 ± 0.03 (−1.6%) | 7.34 ± 0.03 (−3.9%) | 7.20 ± 0.02 (−5.8%) | 6.89 ± 0.02 (−9.8%) | 6.59 ± 0.03 (−13.7%) |
| Sc | 7.73 | 7.54 ± 0.10 (−2.5%) | 7.37 ± 0.07 (−4.6%) | 7.24 ± 0.09 (−6.4%) | 6.95 ± 0.08 (−10.1%) | 6.69 ± 0.08 (−13.4%) |
| Cr | 7.32 | 7.18 ± 0.04 (−1.9%) | 7.07 ± 0.09 (−3.4%) | 6.85 ± 0.08 (−6.5%) | 6.69 ± 0.09 (−8.6%) | 6.32 ± 0.06 (−13.7%) |
| Fe | 5.87 | 5.87 ± 0.06 (+0.1%) | 5.65 ± 0.06 (−3.8%) | 5.51 ± 0.08 (−6.1%) | 5.30 ± 0.05 (−9.7%) | 5.02 ± 0.06 (−14.3%) |
| Ga | 5.01 | 4.96 ± 0.03 (−0.9%) | 4.84 ± 0.04 (−3.4%) | 4.81 ± 0.06 (−4.1%) | 4.58 ± 0.03 (−8.5%) | 4.41 ± 0.04 (−12.0%) |

## The melt of Li18ScAlCrGa2FeP12

Classical molecular dynamics of the melt in a learned interatomic potential, with diffusion from mean squared displacements and viscosity from the Green–Kubo relation. A melt has no memory of a polymorph, so this holds for the composition. The box holds 432 atoms for 82 ps, so the melt cannot part into two liquids or lose a gas as a real one might, and diffusion in so small a box is somewhat too slow. The nuclei are classical, and the potential has no explicit electrons.

A box of 432 atoms was melted at 2240 K and drawn out into a cube. Copies were run at 1.05, 1.2 and 1.35 times 1630 K, from which a slab of polymorph F1 showed signs of melting beside its melt in the runs on the crystal. The melting point may lie well below that. Each settled for 12 ps and was measured for 20 ps at zero pressure, and then ran for 50 ps at its mean volume with a weak thermostat. The time step was 2 fs.

A run is left out if it swelled to over 2.5 times the volume of the crystal at rest, as when something boils off, or if its volume drifted steadily by over 6% from the first three tenths of the measured stretch to the last three. So is any run hotter than one that swelled.

| T (K) | Volume over the crystal's | Drift (%) | Kept |
| --- | --- | --- | --- |
| 1710 | 1.19 ± 0.01 | -1.0 | yes |
| 1960 | 1.24 ± 0.01 | 0.5 | yes |
| 2200 | 1.30 ± 0.01 | -0.4 | yes |

### Density and heat capacity

The enthalpy is measured from the crystal at rest, whose volume is 16.34 Å³ per atom. Errors are from five blocks, and are doubled, since a melt's blocks are correlated. The density is 1.66054 × 22.662/V, where 22.662 is the mean atomic mass.

| T set (K) | T found (K) | Enthalpy (meV/atom) | V (Å³/atom) | Density (g/cm³) |
| --- | --- | --- | --- | --- |
| 1710 | 1687 | 701.1 ± 8.3 | 19.41 ± 0.15 | 1.939 ± 0.015 |
| 1960 | 1939 | 799.7 ± 16.0 | 20.21 ± 0.11 | 1.862 ± 0.010 |
| 2200 | 2234 | 919.8 ± 6.2 | 21.16 ± 0.13 | 1.779 ± 0.011 |

A melt that is still settling, or boiling, shows a drift. These are successive tenths of each measured stretch, as the enthalpy and V.

| Tenth | 1710 K | 1960 K | 2200 K |
| --- | --- | --- | --- |
| 1 | 705.6, 19.64 | 820.1, 19.79 | 912.0, 21.07 |
| 2 | 711.9, 19.72 | 819.0, 20.35 | 913.2, 21.16 |
| 3 | 708.8, 19.45 | 806.4, 20.42 | 917.2, 21.12 |
| 4 | 702.3, 19.26 | 788.6, 20.25 | 919.7, 21.05 |
| 5 | 702.1, 19.17 | 765.7, 19.74 | 932.1, 21.62 |
| 6 | 688.3, 19.35 | 777.0, 20.42 | 927.4, 21.20 |
| 7 | 697.4, 19.27 | 792.7, 20.23 | 915.8, 21.24 |
| 8 | 678.3, 19.32 | 811.3, 20.25 | 913.9, 20.83 |
| 9 | 712.1, 19.51 | 792.7, 20.21 | 918.8, 20.96 |
| 10 | 704.6, 19.40 | 823.4, 20.39 | 927.7, 21.33 |

A straight line's slope is Σ (T − T̄) y / Σ (T − T̄)², with the temperatures found, and its error is from the points' errors or their scatter, whichever is larger. With y = ln V the expansion is 23.61/149913 = 157 ± 18 × 10⁻⁶/K, and with y the enthalpy the heat capacity is 59948/149913 = 0.3999 meV/K per atom, or 4.64 ± 0.22 k.

### Structure

g(r) is the density of one element's atoms at a distance r from another's, over their mean density. It was gathered in steps of 0.05 Å, and is printed in steps of 0.1 Å from the first that isn't empty.

At 1710 K:

| r (Å) | Li–Li | Li–Al | Li–P | Li–Sc | Li–Cr | Li–Fe | Li–Ga | Al–Al | Al–P | Al–Sc | Al–Cr | Al–Fe | Al–Ga | P–P | P–Sc | P–Cr | P–Fe | P–Ga | Sc–Sc | Sc–Cr | Sc–Fe | Sc–Ga | Cr–Cr | Cr–Fe | Cr–Ga | Fe–Fe | Fe–Ga | Ga–Ga |
| --- | --- | --- | --- | --- | --- | --- | --- | --- | --- | --- | --- | --- | --- | --- | --- | --- | --- | --- | --- | --- | --- | --- | --- | --- | --- | --- | --- | --- |
| 1.85 | 0.01 | 0 | 0 | 0 | 0 | 0 | 0 | 0 | 0 | 0 | 0 | 0 | 0 | 0 | 0 | 0 | 0 | 0 | 0 | 0 | 0 | 0 | 0 | 0 | 0 | 0 | 0 | 0 |
| 1.95 | 0.04 | 0 | 0.05 | 0 | 0 | 0.01 | 0 | 0 | 0 | 0 | 0 | 0 | 0 | 0.05 | 0 | 0.04 | 0.21 | 0.02 | 0 | 0 | 0 | 0 | 0 | 0.10 | 0 | 0 | 0 | 0 |
| 2.05 | 0.09 | 0 | 0.28 | 0 | 0.01 | 0 | 0.01 | 0 | 0.36 | 0 | 0 | 0 | 0 | 0.28 | 0 | 0.34 | 1.29 | 0.28 | 0 | 0 | 0 | 0 | 0.34 | 0.09 | 0.05 | 0.17 | 0 | 0 |
| 2.15 | 0.20 | 0.04 | 0.88 | 0 | 0.04 | 0.06 | 0.06 | 0 | 2.27 | 0 | 0 | 0 | 0 | 0.69 | 0.02 | 1.55 | 3.89 | 1.53 | 0 | 0 | 0 | 0 | 0.96 | 0.72 | 0.04 | 0.63 | 0.24 | 0.04 |
| 2.25 | 0.38 | 0.06 | 1.73 | 0.01 | 0.10 | 0.23 | 0.23 | 0 | 5.06 | 0 | 0 | 0.07 | 0.07 | 0.72 | 0.42 | 4.17 | 5.72 | 3.11 | 0 | 0 | 0.07 | 0 | 1.04 | 2.04 | 0.14 | 4.53 | 1.06 | 0.18 |
| 2.35 | 0.58 | 0.23 | 2.51 | 0.03 | 0.22 | 0.36 | 0.43 | 0.14 | 6.93 | 0 | 0.14 | 1.07 | 0.23 | 0.54 | 1.81 | 5.80 | 5.52 | 4.20 | 0 | 0.20 | 0.13 | 0 | 2.40 | 3.40 | 0.36 | 7.26 | 2.01 | 0.78 |
| 2.45 | 0.85 | 0.49 | 2.81 | 0.12 | 0.45 | 0.61 | 0.79 | 0 | 5.43 | 0 | 0.67 | 1.78 | 0.34 | 0.31 | 3.88 | 5.75 | 4.60 | 3.54 | 0 | 0.12 | 0.37 | 0.06 | 2.46 | 6.40 | 0.92 | 10.62 | 2.86 | 1.23 |
| 2.55 | 1.04 | 0.82 | 2.74 | 0.22 | 0.67 | 0.93 | 1.16 | 0.11 | 3.49 | 0 | 0.85 | 1.31 | 0.45 | 0.19 | 5.49 | 4.41 | 2.80 | 2.59 | 0 | 0.17 | 1.08 | 0.34 | 4.23 | 6.48 | 1.23 | 10.50 | 2.90 | 1.76 |
| 2.65 | 1.29 | 1.24 | 2.47 | 0.45 | 1.00 | 1.00 | 1.40 | 0.62 | 2.05 | 0.32 | 1.69 | 1.27 | 0.63 | 0.12 | 5.64 | 2.92 | 1.86 | 1.80 | 0 | 0.53 | 1.27 | 0.71 | 7.28 | 6.56 | 1.71 | 10.47 | 2.54 | 1.34 |
| 2.75 | 1.37 | 1.48 | 2.07 | 0.78 | 1.27 | 1.15 | 1.56 | 0.39 | 1.32 | 0.78 | 1.57 | 1.56 | 0.64 | 0.07 | 4.37 | 1.95 | 1.13 | 1.12 | 0 | 0.34 | 1.86 | 1.37 | 6.84 | 8.42 | 1.47 | 8.70 | 1.94 | 1.57 |
| 2.85 | 1.42 | 1.70 | 1.75 | 1.07 | 1.26 | 1.19 | 1.68 | 1.00 | 0.75 | 1.14 | 2.02 | 1.23 | 0.68 | 0.07 | 3.17 | 1.26 | 0.79 | 0.93 | 0.18 | 1.18 | 2.01 | 1.19 | 6.22 | 6.06 | 1.67 | 7.10 | 1.49 | 1.61 |
| 2.95 | 1.45 | 1.66 | 1.43 | 1.28 | 1.26 | 1.28 | 1.58 | 1.61 | 0.53 | 1.70 | 1.67 | 0.77 | 1.08 | 0.11 | 1.94 | 0.80 | 0.50 | 0.63 | 0.17 | 1.19 | 3.24 | 1.58 | 4.94 | 5.23 | 1.15 | 5.79 | 1.32 | 1.02 |
| 3.05 | 1.44 | 1.62 | 1.15 | 1.43 | 1.32 | 1.18 | 1.68 | 1.19 | 0.29 | 1.99 | 2.28 | 0.48 | 0.58 | 0.15 | 1.30 | 0.63 | 0.37 | 0.53 | 0.48 | 2.35 | 3.10 | 1.63 | 5.10 | 4.53 | 1.06 | 3.99 | 1.02 | 0.72 |
| 3.15 | 1.38 | 1.67 | 0.95 | 1.61 | 1.25 | 1.01 | 1.48 | 1.05 | 0.31 | 2.57 | 1.64 | 0.67 | 0.69 | 0.20 | 0.93 | 0.47 | 0.29 | 0.48 | 1.34 | 2.52 | 2.45 | 1.44 | 4.19 | 3.59 | 0.93 | 3.14 | 0.91 | 0.99 |
| 3.25 | 1.32 | 1.44 | 0.81 | 1.59 | 1.12 | 1.06 | 1.38 | 1.62 | 0.30 | 1.91 | 1.68 | 0.60 | 0.88 | 0.30 | 0.68 | 0.38 | 0.30 | 0.47 | 0.98 | 2.39 | 2.03 | 2.25 | 3.16 | 3.30 | 0.93 | 2.96 | 0.65 | 0.77 |
| 3.35 | 1.21 | 1.30 | 0.73 | 1.54 | 0.99 | 0.94 | 1.28 | 1.39 | 0.25 | 2.55 | 1.46 | 0.33 | 0.48 | 0.42 | 0.47 | 0.33 | 0.31 | 0.49 | 1.72 | 1.75 | 1.58 | 1.37 | 2.91 | 2.31 | 0.66 | 2.17 | 0.72 | 0.78 |
| 3.45 | 1.15 | 1.28 | 0.69 | 1.45 | 0.99 | 0.82 | 1.28 | 1.37 | 0.19 | 1.93 | 1.09 | 0.69 | 0.66 | 0.62 | 0.38 | 0.36 | 0.35 | 0.50 | 1.62 | 1.90 | 1.63 | 1.29 | 2.25 | 2.24 | 0.65 | 1.93 | 0.82 | 0.68 |
| 3.55 | 1.07 | 1.17 | 0.64 | 1.38 | 0.92 | 0.84 | 1.12 | 1.06 | 0.25 | 1.41 | 1.41 | 0.47 | 0.57 | 0.84 | 0.39 | 0.38 | 0.38 | 0.52 | 1.71 | 1.77 | 1.32 | 0.87 | 1.53 | 1.71 | 0.55 | 1.94 | 0.71 | 0.87 |
| 3.65 | 1.01 | 1.11 | 0.62 | 1.24 | 0.80 | 0.78 | 1.04 | 0.89 | 0.28 | 1.25 | 0.89 | 0.50 | 0.64 | 1.08 | 0.30 | 0.42 | 0.47 | 0.57 | 1.73 | 1.67 | 0.81 | 0.81 | 1.73 | 1.31 | 0.61 | 1.56 | 0.54 | 0.93 |
| 3.75 | 0.94 | 1.07 | 0.61 | 1.21 | 0.78 | 0.75 | 0.97 | 0.74 | 0.38 | 1.03 | 0.79 | 0.66 | 0.70 | 1.35 | 0.26 | 0.42 | 0.51 | 0.59 | 1.27 | 1.27 | 1.08 | 1.04 | 2.05 | 1.50 | 0.74 | 1.64 | 0.74 | 0.85 |
| 3.85 | 0.92 | 0.97 | 0.62 | 1.04 | 0.78 | 0.77 | 0.97 | 1.05 | 0.32 | 0.95 | 1.00 | 0.48 | 0.65 | 1.58 | 0.27 | 0.48 | 0.59 | 0.62 | 0.90 | 0.85 | 0.88 | 0.74 | 1.71 | 1.75 | 0.59 | 2.10 | 0.68 | 0.71 |
| 3.95 | 0.91 | 1.12 | 0.64 | 0.97 | 0.77 | 0.72 | 0.98 | 1.33 | 0.39 | 1.24 | 1.12 | 0.54 | 0.90 | 1.78 | 0.31 | 0.51 | 0.67 | 0.73 | 0.76 | 0.97 | 0.83 | 0.75 | 1.71 | 2.02 | 0.78 | 1.52 | 0.63 | 0.76 |
| 4.05 | 0.90 | 1.05 | 0.66 | 0.99 | 0.77 | 0.83 | 0.99 | 1.17 | 0.41 | 0.93 | 0.90 | 0.59 | 0.68 | 1.91 | 0.31 | 0.63 | 0.79 | 0.73 | 0.90 | 0.70 | 0.72 | 0.75 | 2.08 | 2.26 | 0.75 | 2.16 | 1.00 | 0.86 |
| 4.15 | 0.92 | 1.08 | 0.70 | 0.94 | 0.81 | 0.86 | 0.99 | 1.17 | 0.48 | 0.62 | 1.01 | 0.58 | 0.68 | 1.93 | 0.31 | 0.70 | 0.83 | 0.81 | 0.65 | 0.75 | 0.78 | 0.93 | 1.94 | 2.24 | 0.73 | 2.19 | 0.80 | 0.84 |
| 4.25 | 0.94 | 1.15 | 0.72 | 0.88 | 0.86 | 0.93 | 0.99 | 1.07 | 0.49 | 1.06 | 1.19 | 0.74 | 0.91 | 1.85 | 0.35 | 0.82 | 0.87 | 0.85 | 0.57 | 0.59 | 0.96 | 0.73 | 1.81 | 2.61 | 0.79 | 2.88 | 0.96 | 0.62 |
| 4.35 | 0.98 | 1.18 | 0.77 | 0.96 | 0.94 | 1.02 | 1.03 | 1.33 | 0.62 | 0.84 | 1.45 | 0.86 | 0.71 | 1.81 | 0.47 | 0.83 | 1.03 | 0.91 | 0.35 | 1.06 | 0.88 | 0.62 | 1.88 | 2.01 | 0.71 | 2.93 | 0.93 | 0.77 |
| 4.45 | 1.00 | 1.16 | 0.84 | 0.99 | 1.00 | 0.98 | 1.06 | 1.12 | 0.74 | 1.10 | 1.01 | 0.77 | 0.85 | 1.68 | 0.48 | 0.92 | 1.17 | 0.88 | 0.22 | 0.82 | 1.16 | 0.66 | 2.77 | 2.78 | 0.86 | 2.58 | 0.85 | 0.68 |
| 4.55 | 1.02 | 1.19 | 0.87 | 1.06 | 1.02 | 1.00 | 1.03 | 1.18 | 0.79 | 1.07 | 1.07 | 0.91 | 0.90 | 1.60 | 0.54 | 1.06 | 1.18 | 0.98 | 0.57 | 1.00 | 0.97 | 0.71 | 2.29 | 2.45 | 0.88 | 3.00 | 0.94 | 0.78 |
| 4.65 | 1.05 | 1.08 | 0.92 | 1.18 | 1.05 | 1.07 | 1.06 | 0.79 | 0.90 | 0.96 | 1.23 | 0.79 | 0.75 | 1.42 | 0.72 | 1.11 | 1.18 | 1.01 | 0.38 | 1.17 | 1.25 | 0.87 | 1.89 | 2.33 | 0.80 | 2.37 | 0.97 | 0.80 |
| 4.75 | 1.03 | 1.11 | 0.99 | 1.24 | 1.07 | 1.03 | 1.03 | 0.66 | 1.05 | 1.10 | 0.99 | 0.87 | 0.70 | 1.32 | 0.75 | 1.17 | 1.24 | 1.10 | 0.85 | 1.18 | 1.03 | 0.80 | 2.04 | 2.15 | 0.88 | 1.58 | 0.90 | 0.92 |
| 4.85 | 1.05 | 1.04 | 1.04 | 1.26 | 1.03 | 1.05 | 1.05 | 0.44 | 1.10 | 1.07 | 0.73 | 0.68 | 0.77 | 1.16 | 0.91 | 1.18 | 1.25 | 1.10 | 0.63 | 1.12 | 1.26 | 0.91 | 1.67 | 2.30 | 0.96 | 1.58 | 0.93 | 0.76 |
| 4.95 | 1.04 | 1.02 | 1.06 | 1.21 | 0.99 | 0.95 | 1.02 | 0.39 | 1.22 | 0.88 | 0.94 | 0.76 | 0.80 | 1.11 | 0.95 | 1.23 | 1.25 | 1.12 | 0.85 | 1.36 | 1.01 | 0.92 | 1.42 | 1.88 | 0.88 | 1.85 | 0.86 | 0.98 |
| 5.05 | 1.03 | 0.94 | 1.10 | 1.15 | 0.97 | 0.95 | 1.02 | 0.52 | 1.22 | 0.64 | 0.74 | 0.51 | 0.73 | 1.01 | 1.07 | 1.29 | 1.32 | 1.12 | 0.73 | 1.08 | 0.86 | 0.79 | 1.72 | 1.48 | 0.82 | 1.43 | 0.89 | 0.86 |
| 5.15 | 1.04 | 0.91 | 1.12 | 1.11 | 0.96 | 0.94 | 0.95 | 0.70 | 1.23 | 0.69 | 0.60 | 0.63 | 0.77 | 0.90 | 1.16 | 1.22 | 1.24 | 1.13 | 0.81 | 1.03 | 0.94 | 0.82 | 1.34 | 1.55 | 0.95 | 1.06 | 0.80 | 0.85 |
| 5.25 | 1.01 | 0.89 | 1.12 | 1.06 | 0.93 | 0.89 | 0.97 | 0.35 | 1.25 | 0.65 | 0.60 | 0.77 | 0.83 | 0.83 | 1.20 | 1.25 | 1.18 | 1.13 | 0.65 | 0.83 | 0.81 | 0.67 | 1.48 | 1.84 | 0.84 | 1.37 | 0.91 | 0.89 |
| 5.35 | 1.00 | 0.84 | 1.11 | 1.03 | 0.90 | 0.87 | 0.91 | 0.86 | 1.30 | 0.62 | 0.58 | 0.58 | 0.89 | 0.78 | 1.24 | 1.21 | 1.18 | 1.14 | 0.78 | 0.70 | 0.78 | 0.76 | 1.45 | 1.35 | 0.74 | 1.55 | 0.80 | 0.98 |
| 5.45 | 0.98 | 0.86 | 1.12 | 0.98 | 0.89 | 0.83 | 0.96 | 0.62 | 1.27 | 0.61 | 0.70 | 0.85 | 0.84 | 0.76 | 1.29 | 1.11 | 1.18 | 1.16 | 0.42 | 0.85 | 0.71 | 1.04 | 1.35 | 1.80 | 0.78 | 1.62 | 0.84 | 1.00 |
| 5.55 | 0.98 | 0.91 | 1.10 | 0.95 | 0.94 | 0.89 | 0.96 | 0.84 | 1.29 | 0.59 | 1.00 | 0.90 | 0.80 | 0.72 | 1.24 | 1.20 | 1.16 | 1.16 | 0.29 | 0.69 | 0.71 | 0.85 | 0.79 | 1.34 | 0.75 | 1.44 | 0.74 | 1.03 |
| 5.65 | 0.96 | 0.88 | 1.09 | 0.94 | 0.88 | 0.93 | 0.96 | 0.93 | 1.22 | 0.57 | 1.00 | 0.78 | 1.11 | 0.72 | 1.23 | 1.14 | 1.13 | 1.10 | 0.44 | 0.84 | 0.81 | 0.91 | 1.07 | 1.54 | 0.84 | 1.49 | 0.85 | 1.03 |
| 5.75 | 0.96 | 0.89 | 1.07 | 0.90 | 0.92 | 0.89 | 1.00 | 0.81 | 1.23 | 0.70 | 0.95 | 0.95 | 1.02 | 0.69 | 1.26 | 1.12 | 1.06 | 1.12 | 0.23 | 0.85 | 0.75 | 0.87 | 1.35 | 1.68 | 0.91 | 1.26 | 0.89 | 0.98 |
| 5.85 | 0.96 | 0.88 | 1.06 | 0.91 | 0.83 | 0.90 | 0.97 | 0.82 | 1.24 | 0.72 | 0.76 | 0.89 | 0.97 | 0.70 | 1.20 | 1.09 | 1.10 | 1.08 | 0.50 | 0.54 | 0.87 | 0.92 | 1.06 | 1.70 | 0.85 | 1.34 | 0.85 | 0.93 |
| 5.95 | 0.97 | 0.92 | 1.07 | 0.90 | 0.91 | 0.91 | 0.95 | 0.96 | 1.17 | 0.65 | 0.76 | 0.87 | 1.34 | 0.71 | 1.17 | 1.15 | 1.07 | 1.07 | 0.59 | 0.82 | 1.05 | 0.99 | 1.03 | 1.83 | 0.83 | 1.63 | 0.79 | 1.05 |

At 1960 K:

| r (Å) | Li–Li | Li–Al | Li–P | Li–Sc | Li–Cr | Li–Fe | Li–Ga | Al–Al | Al–P | Al–Sc | Al–Cr | Al–Fe | Al–Ga | P–P | P–Sc | P–Cr | P–Fe | P–Ga | Sc–Sc | Sc–Cr | Sc–Fe | Sc–Ga | Cr–Cr | Cr–Fe | Cr–Ga | Fe–Fe | Fe–Ga | Ga–Ga |
| --- | --- | --- | --- | --- | --- | --- | --- | --- | --- | --- | --- | --- | --- | --- | --- | --- | --- | --- | --- | --- | --- | --- | --- | --- | --- | --- | --- | --- |
| 1.75 | 0.01 | 0 | 0 | 0 | 0 | 0 | 0 | 0 | 0 | 0 | 0 | 0 | 0 | 0 | 0 | 0 | 0 | 0 | 0 | 0 | 0 | 0 | 0 | 0 | 0 | 0 | 0 | 0 |
| 1.85 | 0.02 | 0 | 0.01 | 0 | 0 | 0.01 | 0 | 0 | 0 | 0 | 0 | 0 | 0 | 0 | 0 | 0.01 | 0.01 | 0 | 0 | 0 | 0 | 0 | 0 | 0 | 0 | 0 | 0 | 0 |
| 1.95 | 0.05 | 0 | 0.10 | 0 | 0.01 | 0.02 | 0.01 | 0 | 0.01 | 0 | 0 | 0 | 0 | 0.10 | 0 | 0.07 | 0.24 | 0.03 | 0 | 0 | 0 | 0 | 0.21 | 0.10 | 0 | 0.21 | 0 | 0 |
| 2.05 | 0.12 | 0.01 | 0.39 | 0 | 0.01 | 0.03 | 0.03 | 0 | 0.56 | 0 | 0 | 0.09 | 0 | 0.42 | 0.01 | 0.53 | 1.75 | 0.34 | 0 | 0 | 0 | 0 | 0.55 | 0.45 | 0 | 0 | 0 | 0 |
| 2.15 | 0.26 | 0.05 | 1.00 | 0 | 0.06 | 0.18 | 0.11 | 0 | 2.73 | 0 | 0.16 | 0.33 | 0.13 | 0.77 | 0.12 | 1.96 | 3.82 | 1.40 | 0 | 0 | 0.09 | 0 | 0.83 | 0.91 | 0.12 | 0.33 | 0.41 | 0 |
| 2.25 | 0.41 | 0.15 | 1.82 | 0.04 | 0.13 | 0.29 | 0.31 | 0 | 4.88 | 0 | 0.15 | 0.53 | 0.15 | 0.85 | 0.71 | 3.83 | 5.36 | 2.60 | 0 | 0 | 0.08 | 0 | 1.36 | 0.75 | 0.34 | 1.50 | 0.95 | 0.26 |
| 2.35 | 0.60 | 0.35 | 2.41 | 0.07 | 0.37 | 0.61 | 0.59 | 0.14 | 5.92 | 0.07 | 0.28 | 1.60 | 0.31 | 0.65 | 2.09 | 5.26 | 5.33 | 3.11 | 0 | 0 | 0.21 | 0 | 0.99 | 1.90 | 1.11 | 2.65 | 1.88 | 0.87 |
| 2.45 | 0.85 | 0.55 | 2.67 | 0.11 | 0.56 | 0.82 | 0.94 | 0 | 4.91 | 0 | 0.63 | 2.57 | 0.54 | 0.42 | 4.02 | 5.00 | 3.84 | 3.04 | 0 | 0.13 | 0.58 | 0.10 | 1.02 | 2.76 | 1.41 | 2.43 | 2.47 | 1.26 |
| 2.55 | 1.06 | 0.95 | 2.63 | 0.30 | 0.85 | 1.15 | 1.23 | 0.47 | 3.17 | 0.23 | 1.24 | 2.32 | 0.83 | 0.23 | 5.31 | 3.90 | 2.76 | 2.43 | 0 | 0.23 | 1.29 | 0.27 | 2.14 | 2.77 | 2.07 | 2.63 | 3.06 | 1.39 |
| 2.65 | 1.15 | 1.19 | 2.35 | 0.47 | 1.05 | 1.26 | 1.45 | 0.33 | 2.05 | 0.22 | 1.92 | 2.41 | 0.66 | 0.17 | 5.13 | 2.85 | 1.72 | 1.77 | 0.11 | 0.27 | 1.97 | 0.69 | 1.76 | 3.74 | 2.01 | 2.31 | 2.79 | 1.23 |
| 2.75 | 1.28 | 1.40 | 1.99 | 0.72 | 1.37 | 1.38 | 1.55 | 0.51 | 1.24 | 0.77 | 1.93 | 1.94 | 1.05 | 0.13 | 4.19 | 2.01 | 1.17 | 1.23 | 0.20 | 0.92 | 2.09 | 0.79 | 3.17 | 3.57 | 2.37 | 2.24 | 2.04 | 1.48 |
| 2.85 | 1.35 | 1.54 | 1.68 | 1.02 | 1.29 | 1.47 | 1.58 | 0.85 | 0.81 | 1.23 | 2.01 | 1.71 | 0.97 | 0.11 | 2.90 | 1.40 | 0.89 | 0.99 | 0.19 | 1.10 | 2.46 | 1.37 | 2.29 | 3.18 | 2.21 | 2.10 | 1.68 | 1.30 |
| 2.95 | 1.38 | 1.62 | 1.40 | 1.27 | 1.26 | 1.40 | 1.55 | 1.15 | 0.59 | 1.55 | 2.08 | 2.14 | 1.20 | 0.13 | 2.27 | 0.94 | 0.59 | 0.76 | 0.79 | 2.34 | 2.89 | 1.57 | 3.19 | 3.67 | 1.42 | 1.52 | 1.55 | 1.35 |
| 3.05 | 1.35 | 1.62 | 1.18 | 1.39 | 1.48 | 1.35 | 1.47 | 0.74 | 0.45 | 1.79 | 1.33 | 1.53 | 1.02 | 0.18 | 1.31 | 0.66 | 0.38 | 0.69 | 1.07 | 2.86 | 2.32 | 1.39 | 1.83 | 2.32 | 1.62 | 1.33 | 1.23 | 0.95 |
| 3.15 | 1.31 | 1.58 | 1.01 | 1.60 | 1.28 | 1.17 | 1.42 | 0.85 | 0.41 | 2.22 | 1.75 | 1.52 | 0.97 | 0.23 | 1.02 | 0.51 | 0.33 | 0.60 | 1.63 | 2.45 | 2.02 | 1.52 | 2.03 | 1.75 | 1.28 | 1.17 | 1.22 | 1.01 |
| 3.25 | 1.25 | 1.38 | 0.87 | 1.46 | 1.28 | 1.18 | 1.27 | 1.17 | 0.30 | 1.83 | 1.35 | 0.98 | 1.06 | 0.33 | 0.72 | 0.46 | 0.37 | 0.59 | 1.96 | 2.19 | 2.48 | 0.99 | 1.32 | 1.53 | 1.41 | 0.95 | 0.95 | 1.02 |
| 3.35 | 1.18 | 1.34 | 0.81 | 1.38 | 1.16 | 1.07 | 1.18 | 0.35 | 0.34 | 1.47 | 1.27 | 1.27 | 0.79 | 0.43 | 0.54 | 0.44 | 0.37 | 0.59 | 1.51 | 1.79 | 1.95 | 1.18 | 1.65 | 1.17 | 0.71 | 0.68 | 0.91 | 0.89 |
| 3.45 | 1.12 | 1.31 | 0.75 | 1.43 | 1.03 | 1.01 | 1.15 | 0.33 | 0.30 | 1.49 | 0.84 | 0.97 | 0.60 | 0.62 | 0.48 | 0.35 | 0.43 | 0.59 | 2.14 | 2.21 | 1.75 | 1.40 | 1.23 | 0.97 | 1.04 | 0.91 | 0.84 | 1.01 |
| 3.55 | 1.10 | 1.18 | 0.69 | 1.34 | 1.10 | 0.99 | 1.09 | 0.73 | 0.36 | 1.77 | 1.10 | 0.73 | 0.77 | 0.81 | 0.38 | 0.34 | 0.33 | 0.57 | 2.20 | 1.53 | 1.01 | 0.87 | 0.98 | 0.74 | 0.89 | 0.92 | 0.69 | 0.60 |
| 3.65 | 1.00 | 1.05 | 0.67 | 1.22 | 0.94 | 0.90 | 1.07 | 0.63 | 0.44 | 0.98 | 0.87 | 0.70 | 0.90 | 1.02 | 0.33 | 0.41 | 0.40 | 0.58 | 1.74 | 1.19 | 1.54 | 0.98 | 0.75 | 0.78 | 0.88 | 0.58 | 0.91 | 0.78 |
| 3.75 | 1.00 | 1.06 | 0.65 | 1.15 | 0.98 | 0.86 | 0.99 | 0.60 | 0.42 | 1.13 | 0.85 | 1.13 | 0.84 | 1.27 | 0.32 | 0.40 | 0.52 | 0.65 | 1.48 | 1.15 | 1.15 | 0.87 | 0.77 | 0.85 | 0.77 | 0.60 | 0.70 | 0.75 |
| 3.85 | 0.93 | 1.02 | 0.64 | 1.08 | 1.01 | 0.95 | 1.02 | 0.67 | 0.43 | 0.86 | 0.99 | 0.81 | 0.70 | 1.40 | 0.31 | 0.50 | 0.51 | 0.75 | 1.56 | 1.22 | 0.99 | 0.90 | 0.73 | 0.57 | 0.82 | 0.47 | 0.82 | 0.75 |
| 3.95 | 0.95 | 1.04 | 0.68 | 1.02 | 0.87 | 0.96 | 0.92 | 0.74 | 0.52 | 1.02 | 1.04 | 0.77 | 0.78 | 1.58 | 0.36 | 0.50 | 0.58 | 0.76 | 1.69 | 0.94 | 0.84 | 0.73 | 0.84 | 0.81 | 0.77 | 0.54 | 0.77 | 0.88 |
| 4.05 | 0.92 | 1.07 | 0.72 | 0.96 | 0.91 | 0.96 | 0.99 | 0.70 | 0.57 | 1.34 | 0.73 | 1.04 | 0.73 | 1.71 | 0.37 | 0.61 | 0.64 | 0.79 | 0.89 | 0.87 | 0.80 | 0.93 | 0.71 | 0.82 | 0.69 | 0.52 | 0.94 | 0.87 |
| 4.15 | 0.95 | 1.05 | 0.73 | 0.93 | 0.96 | 1.05 | 0.96 | 0.63 | 0.58 | 0.79 | 0.85 | 0.78 | 0.75 | 1.75 | 0.42 | 0.68 | 0.72 | 0.87 | 1.35 | 0.92 | 0.87 | 0.56 | 1.03 | 0.87 | 0.97 | 0.67 | 0.93 | 0.76 |
| 4.25 | 0.95 | 1.06 | 0.75 | 0.95 | 0.96 | 0.98 | 0.97 | 0.81 | 0.65 | 1.05 | 0.92 | 0.75 | 0.65 | 1.75 | 0.50 | 0.74 | 0.77 | 0.83 | 1.28 | 0.90 | 1.03 | 0.79 | 0.72 | 0.81 | 0.92 | 0.43 | 0.83 | 0.70 |
| 4.35 | 0.97 | 1.08 | 0.80 | 1.00 | 1.05 | 1.08 | 0.99 | 0.90 | 0.73 | 0.80 | 1.14 | 1.00 | 0.74 | 1.70 | 0.50 | 0.79 | 0.89 | 0.93 | 1.31 | 0.96 | 1.00 | 0.94 | 0.82 | 1.12 | 0.87 | 0.69 | 0.97 | 0.82 |
| 4.45 | 1.00 | 1.07 | 0.84 | 0.96 | 1.08 | 1.10 | 1.02 | 0.55 | 0.78 | 1.11 | 0.97 | 0.90 | 0.81 | 1.59 | 0.51 | 0.79 | 0.95 | 1.02 | 0.66 | 1.26 | 0.88 | 0.74 | 0.98 | 1.21 | 0.96 | 0.70 | 1.11 | 0.90 |
| 4.55 | 1.01 | 1.19 | 0.89 | 1.09 | 1.10 | 1.09 | 1.01 | 0.86 | 0.81 | 0.84 | 1.10 | 0.82 | 0.77 | 1.54 | 0.63 | 0.90 | 1.02 | 0.96 | 0.78 | 1.08 | 1.21 | 0.74 | 0.86 | 0.80 | 0.80 | 0.89 | 1.03 | 0.67 |
| 4.65 | 1.03 | 1.13 | 0.93 | 1.08 | 1.11 | 1.07 | 1.03 | 0.68 | 0.91 | 0.86 | 0.77 | 0.95 | 0.82 | 1.41 | 0.74 | 0.98 | 1.04 | 1.06 | 1.14 | 1.09 | 1.37 | 0.93 | 1.00 | 0.96 | 1.02 | 0.40 | 0.89 | 0.94 |
| 4.75 | 1.04 | 1.11 | 0.98 | 1.09 | 1.04 | 1.07 | 1.02 | 0.55 | 0.98 | 0.96 | 0.63 | 0.73 | 0.90 | 1.30 | 0.82 | 0.98 | 1.03 | 1.10 | 1.13 | 1.08 | 1.20 | 1.08 | 1.13 | 0.80 | 0.97 | 0.69 | 1.03 | 0.88 |
| 4.85 | 1.03 | 1.04 | 1.00 | 1.14 | 1.08 | 1.08 | 1.03 | 0.65 | 1.06 | 1.05 | 0.89 | 0.62 | 0.77 | 1.22 | 0.90 | 1.03 | 1.15 | 1.10 | 1.05 | 1.28 | 1.35 | 0.68 | 1.18 | 1.05 | 0.98 | 0.75 | 0.68 | 0.78 |
| 4.95 | 1.02 | 1.01 | 1.05 | 1.13 | 1.03 | 1.03 | 1.02 | 0.82 | 1.11 | 0.82 | 0.68 | 0.69 | 0.86 | 1.12 | 0.94 | 1.10 | 1.13 | 1.12 | 1.26 | 1.13 | 1.05 | 1.08 | 0.91 | 0.88 | 0.95 | 0.44 | 1.02 | 0.77 |
| 5.05 | 1.03 | 0.99 | 1.07 | 1.09 | 1.05 | 0.99 | 0.99 | 0.76 | 1.14 | 0.74 | 0.79 | 0.77 | 0.83 | 1.05 | 1.04 | 1.16 | 1.18 | 1.10 | 1.45 | 1.36 | 1.06 | 0.90 | 0.79 | 0.68 | 0.90 | 0.51 | 0.73 | 0.79 |
| 5.15 | 1.03 | 0.96 | 1.08 | 1.09 | 1.02 | 1.00 | 0.99 | 0.70 | 1.16 | 0.55 | 0.74 | 0.86 | 0.95 | 0.95 | 1.07 | 1.09 | 1.21 | 1.16 | 1.28 | 1.06 | 1.15 | 0.84 | 0.79 | 0.77 | 0.89 | 0.58 | 0.93 | 0.81 |
| 5.25 | 1.01 | 0.90 | 1.09 | 1.00 | 1.00 | 0.96 | 1.01 | 0.81 | 1.22 | 0.64 | 0.89 | 0.78 | 1.10 | 0.92 | 1.14 | 1.20 | 1.18 | 1.13 | 1.38 | 0.95 | 0.95 | 0.87 | 0.62 | 0.76 | 0.99 | 0.64 | 0.99 | 0.96 |
| 5.35 | 0.99 | 0.90 | 1.08 | 0.97 | 0.97 | 0.95 | 1.00 | 0.84 | 1.21 | 0.69 | 0.77 | 0.77 | 0.90 | 0.87 | 1.23 | 1.15 | 1.14 | 1.14 | 1.05 | 1.00 | 0.90 | 0.82 | 0.95 | 0.59 | 0.89 | 0.57 | 1.03 | 0.94 |
| 5.45 | 0.98 | 0.89 | 1.08 | 0.89 | 0.95 | 0.96 | 0.99 | 1.01 | 1.24 | 0.66 | 0.67 | 0.86 | 0.92 | 0.83 | 1.17 | 1.17 | 1.14 | 1.09 | 0.68 | 1.03 | 0.87 | 0.91 | 0.47 | 0.79 | 0.90 | 0.55 | 1.06 | 0.81 |
| 5.55 | 0.98 | 0.91 | 1.09 | 0.95 | 0.95 | 0.97 | 0.98 | 0.53 | 1.19 | 0.78 | 0.55 | 0.73 | 0.86 | 0.81 | 1.28 | 1.14 | 1.15 | 1.11 | 1.05 | 0.80 | 0.89 | 0.76 | 0.78 | 0.91 | 0.92 | 0.53 | 0.96 | 0.99 |
| 5.65 | 0.97 | 0.95 | 1.07 | 0.88 | 0.95 | 0.98 | 0.97 | 0.68 | 1.23 | 0.75 | 0.86 | 0.76 | 1.10 | 0.78 | 1.18 | 1.11 | 1.08 | 1.04 | 0.89 | 0.79 | 0.81 | 0.81 | 1.06 | 0.68 | 1.03 | 0.68 | 0.82 | 0.85 |
| 5.75 | 0.97 | 0.90 | 1.08 | 0.87 | 0.93 | 0.95 | 0.99 | 0.72 | 1.16 | 0.58 | 1.04 | 0.93 | 1.09 | 0.79 | 1.27 | 1.11 | 1.04 | 1.06 | 1.03 | 0.81 | 0.89 | 0.81 | 0.51 | 0.73 | 0.83 | 0.82 | 0.92 | 0.73 |
| 5.85 | 0.98 | 0.95 | 1.06 | 0.88 | 0.90 | 0.98 | 0.99 | 0.79 | 1.16 | 0.86 | 0.99 | 1.00 | 1.04 | 0.78 | 1.18 | 1.10 | 1.04 | 1.04 | 0.94 | 0.77 | 1.16 | 0.91 | 0.59 | 0.69 | 0.93 | 0.86 | 1.02 | 0.98 |
| 5.95 | 0.95 | 0.99 | 1.05 | 0.89 | 0.98 | 0.95 | 0.97 | 0.83 | 1.13 | 0.82 | 0.84 | 0.95 | 1.14 | 0.77 | 1.24 | 1.04 | 1.09 | 1.08 | 0.98 | 0.88 | 1.00 | 0.93 | 0.98 | 0.74 | 0.93 | 0.74 | 0.92 | 0.97 |

At 2200 K:

| r (Å) | Li–Li | Li–Al | Li–P | Li–Sc | Li–Cr | Li–Fe | Li–Ga | Al–Al | Al–P | Al–Sc | Al–Cr | Al–Fe | Al–Ga | P–P | P–Sc | P–Cr | P–Fe | P–Ga | Sc–Sc | Sc–Cr | Sc–Fe | Sc–Ga | Cr–Cr | Cr–Fe | Cr–Ga | Fe–Fe | Fe–Ga | Ga–Ga |
| --- | --- | --- | --- | --- | --- | --- | --- | --- | --- | --- | --- | --- | --- | --- | --- | --- | --- | --- | --- | --- | --- | --- | --- | --- | --- | --- | --- | --- |
| 1.75 | 0.01 | 0 | 0 | 0 | 0 | 0 | 0 | 0 | 0 | 0 | 0 | 0 | 0 | 0 | 0 | 0 | 0 | 0 | 0 | 0 | 0 | 0 | 0.26 | 0 | 0 | 0 | 0 | 0 |
| 1.85 | 0.03 | 0 | 0.02 | 0 | 0.01 | 0.01 | 0 | 0 | 0 | 0 | 0 | 0 | 0 | 0.01 | 0 | 0.01 | 0.05 | 0 | 0 | 0 | 0 | 0 | 0 | 0 | 0 | 0 | 0 | 0 |
| 1.95 | 0.07 | 0.01 | 0.13 | 0 | 0 | 0.02 | 0 | 0 | 0.07 | 0 | 0 | 0 | 0 | 0.16 | 0 | 0.05 | 0.31 | 0.02 | 0 | 0 | 0 | 0 | 0.43 | 0.43 | 0 | 0.22 | 0 | 0 |
| 2.05 | 0.15 | 0.03 | 0.47 | 0.01 | 0.02 | 0.06 | 0.03 | 0 | 0.73 | 0 | 0 | 0 | 0 | 0.52 | 0.02 | 0.72 | 1.98 | 0.30 | 0 | 0 | 0 | 0 | 0.38 | 0.19 | 0 | 0 | 0.24 | 0 |
| 2.15 | 0.27 | 0.04 | 1.14 | 0.01 | 0.08 | 0.19 | 0.14 | 0 | 2.51 | 0 | 0 | 0.17 | 0 | 0.88 | 0.13 | 2.02 | 3.98 | 1.22 | 0 | 0 | 0.09 | 0 | 0.51 | 0.88 | 0.09 | 1.21 | 0.43 | 0.09 |
| 2.25 | 0.42 | 0.16 | 1.79 | 0.03 | 0.20 | 0.41 | 0.37 | 0.16 | 4.69 | 0 | 0.16 | 1.11 | 0.36 | 0.97 | 0.72 | 3.94 | 5.07 | 2.28 | 0 | 0 | 0.08 | 0 | 0.94 | 1.26 | 0.36 | 2.37 | 1.39 | 0.59 |
| 2.35 | 0.63 | 0.41 | 2.36 | 0.06 | 0.39 | 0.62 | 0.65 | 0 | 5.43 | 0 | 0.65 | 1.54 | 0.73 | 0.68 | 2.35 | 5.02 | 4.98 | 2.95 | 0 | 0.07 | 0.22 | 0.04 | 1.89 | 1.39 | 0.81 | 3.09 | 1.74 | 0.80 |
| 2.45 | 0.82 | 0.71 | 2.54 | 0.16 | 0.59 | 0.89 | 0.97 | 0.14 | 4.43 | 0 | 1.08 | 2.42 | 1.11 | 0.51 | 4.45 | 4.79 | 3.70 | 2.58 | 0 | 0.07 | 0.81 | 0.30 | 1.34 | 1.95 | 1.28 | 2.94 | 2.60 | 1.48 |
| 2.55 | 0.96 | 0.92 | 2.47 | 0.30 | 0.81 | 1.11 | 1.21 | 0.75 | 3.13 | 0.25 | 1.12 | 1.93 | 1.12 | 0.32 | 5.20 | 3.90 | 2.75 | 2.26 | 0 | 0.37 | 1.00 | 0.40 | 2.12 | 2.74 | 1.89 | 3.09 | 2.64 | 2.02 |
| 2.65 | 1.16 | 1.26 | 2.25 | 0.52 | 1.09 | 1.50 | 1.39 | 0.46 | 1.99 | 0.46 | 1.20 | 1.90 | 1.38 | 0.23 | 5.06 | 3.02 | 1.87 | 1.76 | 0.11 | 0.46 | 1.89 | 0.84 | 3.13 | 2.42 | 1.72 | 2.90 | 2.05 | 1.73 |
| 2.75 | 1.23 | 1.43 | 1.93 | 0.80 | 1.20 | 1.37 | 1.44 | 1.39 | 1.33 | 0.69 | 1.76 | 2.25 | 1.60 | 0.16 | 4.00 | 1.99 | 1.16 | 1.35 | 0.21 | 0.91 | 2.45 | 1.12 | 2.57 | 2.24 | 2.38 | 2.02 | 2.33 | 1.66 |
| 2.85 | 1.29 | 1.40 | 1.64 | 1.08 | 1.31 | 1.45 | 1.51 | 1.19 | 0.88 | 1.34 | 1.30 | 2.00 | 1.39 | 0.16 | 2.93 | 1.55 | 0.84 | 1.05 | 0.10 | 1.63 | 2.28 | 1.46 | 2.39 | 2.29 | 1.87 | 2.19 | 1.59 | 1.72 |
| 2.95 | 1.30 | 1.52 | 1.40 | 1.21 | 1.43 | 1.40 | 1.44 | 1.39 | 0.71 | 1.62 | 1.67 | 1.39 | 1.04 | 0.18 | 2.27 | 0.93 | 0.73 | 0.88 | 0.28 | 1.63 | 2.23 | 1.35 | 2.78 | 1.63 | 1.76 | 1.11 | 1.35 | 1.28 |
| 3.05 | 1.30 | 1.46 | 1.21 | 1.32 | 1.40 | 1.35 | 1.50 | 1.57 | 0.53 | 1.48 | 1.22 | 0.96 | 1.28 | 0.22 | 1.43 | 0.82 | 0.48 | 0.69 | 0.95 | 2.17 | 2.53 | 1.77 | 2.09 | 2.17 | 1.35 | 1.14 | 1.28 | 1.70 |
| 3.15 | 1.29 | 1.43 | 1.04 | 1.51 | 1.34 | 1.36 | 1.38 | 0.81 | 0.45 | 1.55 | 0.98 | 1.22 | 0.98 | 0.28 | 1.01 | 0.52 | 0.40 | 0.68 | 1.45 | 2.03 | 2.00 | 1.44 | 2.60 | 1.67 | 1.22 | 1.30 | 1.08 | 1.40 |
| 3.25 | 1.26 | 1.39 | 0.91 | 1.48 | 1.28 | 1.20 | 1.23 | 1.15 | 0.42 | 1.68 | 1.45 | 1.07 | 1.19 | 0.37 | 0.79 | 0.50 | 0.44 | 0.61 | 1.00 | 1.92 | 2.33 | 1.66 | 1.76 | 1.87 | 0.99 | 0.84 | 0.77 | 1.17 |
| 3.35 | 1.20 | 1.32 | 0.84 | 1.39 | 1.20 | 1.12 | 1.20 | 0.79 | 0.37 | 1.77 | 0.97 | 1.04 | 0.94 | 0.45 | 0.58 | 0.51 | 0.37 | 0.64 | 1.72 | 1.26 | 1.33 | 1.75 | 1.30 | 1.22 | 1.03 | 0.72 | 0.94 | 1.15 |
| 3.45 | 1.12 | 1.26 | 0.77 | 1.39 | 1.05 | 1.02 | 1.09 | 1.16 | 0.42 | 1.50 | 1.09 | 1.12 | 0.63 | 0.62 | 0.52 | 0.45 | 0.35 | 0.61 | 1.36 | 2.24 | 1.43 | 1.39 | 1.08 | 0.78 | 0.98 | 0.62 | 0.94 | 1.11 |
| 3.55 | 1.10 | 1.07 | 0.74 | 1.24 | 1.08 | 0.99 | 1.07 | 0.96 | 0.38 | 0.99 | 1.06 | 0.80 | 0.91 | 0.78 | 0.48 | 0.43 | 0.38 | 0.63 | 1.79 | 1.12 | 1.19 | 0.90 | 0.84 | 1.02 | 0.69 | 0.84 | 0.66 | 0.83 |
| 3.65 | 1.04 | 1.11 | 0.70 | 1.14 | 0.99 | 0.92 | 1.05 | 0.48 | 0.42 | 1.30 | 0.88 | 0.96 | 0.67 | 0.91 | 0.41 | 0.41 | 0.38 | 0.65 | 2.37 | 1.16 | 1.19 | 0.99 | 1.09 | 0.88 | 0.72 | 1.46 | 0.61 | 0.97 |
| 3.75 | 1.00 | 1.13 | 0.70 | 1.10 | 1.00 | 0.92 | 0.98 | 0.86 | 0.44 | 0.98 | 0.66 | 0.98 | 1.06 | 1.11 | 0.35 | 0.48 | 0.55 | 0.68 | 1.55 | 1.64 | 1.18 | 1.28 | 0.57 | 0.84 | 0.79 | 0.34 | 0.85 | 0.89 |
| 3.85 | 0.98 | 1.05 | 0.71 | 1.04 | 0.92 | 0.91 | 0.98 | 1.03 | 0.47 | 1.23 | 0.79 | 0.77 | 0.91 | 1.32 | 0.36 | 0.48 | 0.51 | 0.74 | 1.32 | 0.82 | 0.93 | 1.09 | 0.98 | 0.60 | 0.68 | 0.60 | 0.72 | 1.01 |
| 3.95 | 0.97 | 1.02 | 0.69 | 1.05 | 0.95 | 0.94 | 0.93 | 0.67 | 0.51 | 1.06 | 0.47 | 0.93 | 0.87 | 1.44 | 0.37 | 0.59 | 0.65 | 0.76 | 1.82 | 1.01 | 0.83 | 0.86 | 0.98 | 0.70 | 0.78 | 0.62 | 0.92 | 0.84 |
| 4.05 | 0.95 | 1.07 | 0.73 | 1.04 | 1.00 | 1.01 | 0.90 | 0.84 | 0.58 | 0.67 | 0.89 | 0.59 | 0.79 | 1.55 | 0.38 | 0.59 | 0.64 | 0.89 | 0.69 | 0.74 | 1.16 | 0.80 | 0.64 | 0.69 | 0.88 | 0.49 | 0.86 | 1.05 |
| 4.15 | 0.93 | 1.07 | 0.73 | 0.97 | 0.91 | 1.01 | 0.93 | 0.98 | 0.64 | 0.87 | 0.82 | 1.22 | 0.68 | 1.61 | 0.47 | 0.64 | 0.67 | 0.88 | 1.18 | 0.77 | 0.84 | 0.90 | 0.80 | 1.24 | 1.09 | 0.70 | 0.91 | 0.94 |
| 4.25 | 0.96 | 1.08 | 0.79 | 1.00 | 1.02 | 1.04 | 0.96 | 1.03 | 0.62 | 0.76 | 0.99 | 0.87 | 0.75 | 1.61 | 0.48 | 0.69 | 0.81 | 0.92 | 0.85 | 1.01 | 1.21 | 0.83 | 1.34 | 1.10 | 0.82 | 0.72 | 0.87 | 0.84 |
| 4.35 | 0.97 | 1.10 | 0.84 | 0.95 | 1.15 | 1.08 | 0.96 | 1.15 | 0.67 | 0.86 | 0.75 | 0.83 | 0.94 | 1.64 | 0.54 | 0.75 | 0.86 | 0.95 | 0.90 | 0.86 | 0.83 | 0.94 | 1.32 | 1.22 | 0.81 | 0.69 | 0.76 | 0.94 |
| 4.45 | 0.98 | 1.09 | 0.86 | 1.08 | 1.10 | 1.08 | 0.98 | 0.65 | 0.83 | 1.08 | 0.92 | 0.63 | 0.75 | 1.56 | 0.60 | 0.82 | 0.93 | 1.00 | 1.02 | 0.77 | 0.82 | 0.86 | 1.23 | 1.02 | 0.82 | 0.66 | 0.95 | 0.87 |
| 4.55 | 0.99 | 1.10 | 0.89 | 1.13 | 1.17 | 1.12 | 1.01 | 0.78 | 0.83 | 1.04 | 0.59 | 0.98 | 1.01 | 1.50 | 0.66 | 0.85 | 0.99 | 1.02 | 0.82 | 0.66 | 1.09 | 0.74 | 0.97 | 1.33 | 0.88 | 0.82 | 0.89 | 0.99 |
| 4.65 | 1.03 | 1.00 | 0.92 | 1.09 | 1.13 | 1.19 | 1.00 | 0.60 | 0.96 | 0.82 | 0.99 | 0.82 | 0.77 | 1.43 | 0.67 | 0.85 | 1.01 | 1.08 | 1.09 | 0.95 | 1.16 | 0.88 | 1.01 | 0.88 | 0.92 | 1.04 | 0.89 | 0.91 |
| 4.75 | 1.03 | 1.07 | 0.96 | 1.11 | 1.09 | 1.10 | 0.97 | 0.97 | 0.95 | 0.88 | 0.68 | 0.86 | 0.99 | 1.35 | 0.80 | 0.96 | 1.03 | 1.07 | 1.54 | 1.00 | 0.97 | 1.10 | 1.11 | 0.72 | 0.75 | 0.54 | 0.81 | 1.03 |
| 4.85 | 1.04 | 1.04 | 0.99 | 1.15 | 1.13 | 1.11 | 1.01 | 0.89 | 1.08 | 0.89 | 0.84 | 0.67 | 0.82 | 1.22 | 0.80 | 1.11 | 1.08 | 1.02 | 1.44 | 1.00 | 1.03 | 0.95 | 0.97 | 0.79 | 1.17 | 0.89 | 0.97 | 0.81 |
| 4.95 | 1.01 | 1.01 | 1.03 | 1.17 | 1.09 | 1.03 | 0.99 | 0.76 | 1.02 | 0.86 | 0.94 | 0.69 | 0.91 | 1.13 | 0.93 | 1.01 | 1.15 | 1.10 | 1.05 | 0.91 | 1.02 | 0.87 | 0.89 | 0.87 | 0.82 | 0.83 | 0.84 | 0.90 |
| 5.05 | 1.02 | 1.02 | 1.04 | 1.05 | 1.04 | 0.99 | 1.00 | 0.70 | 1.05 | 1.00 | 0.69 | 0.60 | 1.06 | 1.10 | 1.00 | 1.02 | 1.05 | 1.11 | 1.07 | 0.81 | 0.88 | 0.97 | 0.95 | 0.89 | 0.93 | 0.76 | 0.90 | 0.84 |
| 5.15 | 1.02 | 0.97 | 1.05 | 1.10 | 1.03 | 1.01 | 1.01 | 0.73 | 1.18 | 0.96 | 0.61 | 0.67 | 0.88 | 1.03 | 1.02 | 1.12 | 1.18 | 1.09 | 1.16 | 1.23 | 0.98 | 0.94 | 0.58 | 0.72 | 0.75 | 0.70 | 0.98 | 0.98 |
| 5.25 | 1.00 | 0.94 | 1.07 | 1.04 | 1.01 | 0.97 | 0.99 | 0.59 | 1.07 | 0.82 | 0.85 | 0.85 | 0.92 | 0.96 | 1.12 | 1.03 | 1.08 | 1.12 | 1.14 | 0.85 | 0.90 | 1.01 | 0.85 | 0.91 | 0.98 | 0.56 | 0.90 | 1.13 |
| 5.35 | 0.98 | 0.91 | 1.08 | 1.00 | 0.96 | 0.94 | 0.99 | 0.74 | 1.14 | 0.81 | 0.75 | 0.75 | 0.85 | 0.93 | 1.05 | 1.16 | 1.14 | 1.11 | 0.62 | 0.76 | 0.92 | 1.03 | 0.59 | 0.75 | 0.83 | 0.73 | 0.92 | 1.01 |
| 5.45 | 0.99 | 0.92 | 1.07 | 0.95 | 0.92 | 0.97 | 0.99 | 1.00 | 1.14 | 0.82 | 0.75 | 0.62 | 0.80 | 0.89 | 1.12 | 1.10 | 1.12 | 1.06 | 0.71 | 0.69 | 0.82 | 1.03 | 0.79 | 0.83 | 0.92 | 0.71 | 0.85 | 1.03 |
| 5.55 | 0.99 | 0.97 | 1.07 | 0.97 | 0.98 | 0.96 | 1.00 | 0.86 | 1.15 | 0.75 | 0.94 | 0.75 | 0.96 | 0.86 | 1.16 | 1.10 | 1.12 | 1.06 | 0.68 | 0.83 | 0.67 | 0.95 | 0.68 | 0.92 | 0.91 | 0.95 | 1.12 | 0.94 |
| 5.65 | 0.98 | 0.94 | 1.07 | 0.89 | 0.97 | 0.91 | 0.98 | 0.86 | 1.14 | 0.71 | 0.81 | 0.64 | 0.90 | 0.83 | 1.14 | 1.10 | 1.09 | 1.04 | 0.83 | 0.57 | 1.05 | 1.00 | 0.96 | 0.64 | 0.91 | 0.76 | 0.90 | 0.98 |
| 5.75 | 0.97 | 0.89 | 1.08 | 0.90 | 0.96 | 0.99 | 0.98 | 0.81 | 1.18 | 0.92 | 0.92 | 0.92 | 1.00 | 0.83 | 1.09 | 1.15 | 1.07 | 1.10 | 0.98 | 0.65 | 0.82 | 0.90 | 0.64 | 0.92 | 0.95 | 0.93 | 1.01 | 1.01 |
| 5.85 | 0.97 | 0.93 | 1.06 | 0.93 | 0.93 | 0.89 | 0.97 | 0.83 | 1.15 | 0.80 | 1.00 | 0.86 | 0.90 | 0.80 | 1.17 | 1.09 | 1.12 | 1.04 | 0.80 | 0.83 | 1.08 | 0.89 | 0.83 | 0.99 | 0.90 | 1.30 | 0.89 | 1.04 |
| 5.95 | 0.97 | 0.94 | 1.06 | 0.91 | 0.93 | 0.93 | 1.02 | 0.59 | 1.12 | 1.01 | 0.98 | 1.08 | 1.01 | 0.84 | 1.12 | 1.15 | 1.06 | 1.00 | 0.78 | 0.70 | 0.95 | 0.90 | 1.03 | 0.78 | 0.90 | 0.94 | 0.90 | 0.97 |

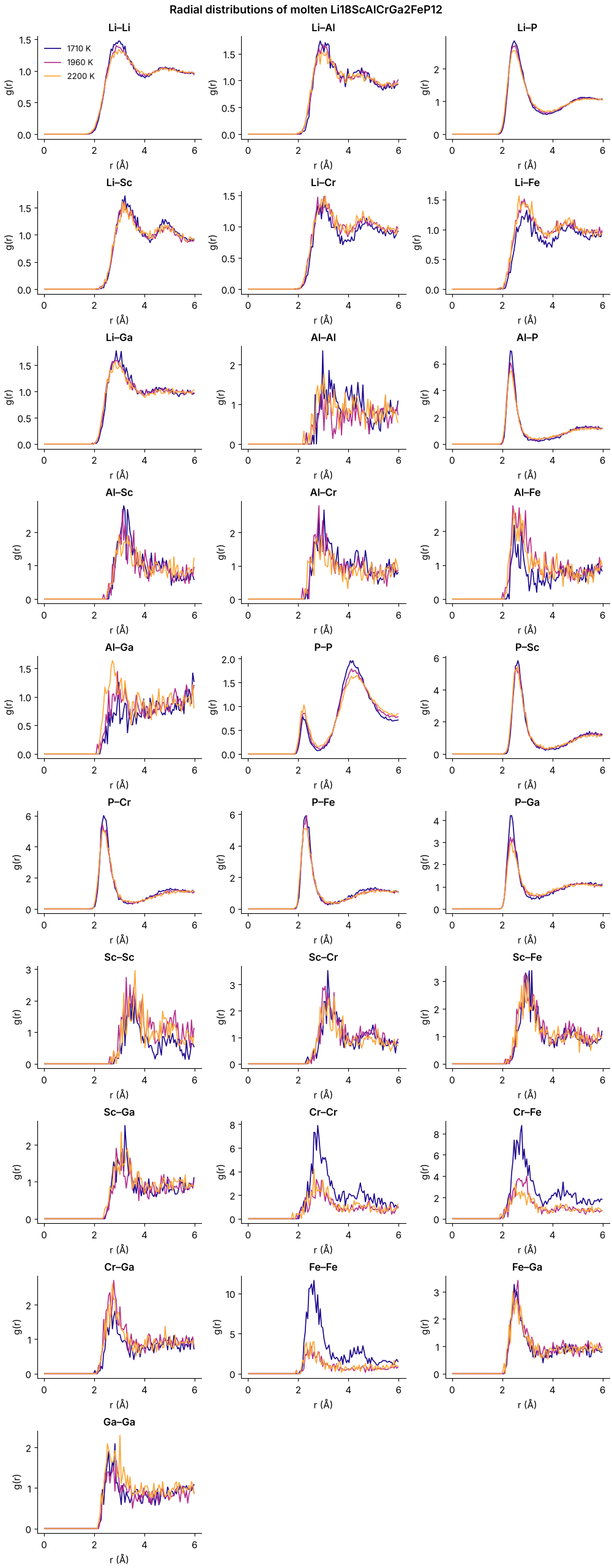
The radial distribution of each pair of elements in molten Li18ScAlCrGa2FeP12, at 1710, 1960 and 2200 K.

The number of neighbours is the integral of 4πr²ρ g(r) out to the minimum after the first peak, on the finer steps. A peak under 0.8 doesn't count, and a pair is left out unless g(r), smoothed, then falls to under 1 and under 0.6 of the peak within the range gathered.

| T (K) | Pair | Peak (Å) | Height | Minimum (Å) | Of the second round the first | Of the first round the second |
| --- | --- | --- | --- | --- | --- | --- |
| 1710 | Li–Al | 2.88 | 1.7 | 5.15 | 0.85 | 15.27 |
| 1960 | Li–Al | 2.98 | 1.7 | 5.35 | 0.89 | 16.07 |
| 1710 | Li–P | 2.48 | 2.8 | 3.80 | 4.15 | 6.23 |
| 1960 | Li–P | 2.53 | 2.7 | 3.85 | 4.13 | 6.20 |
| 2200 | Li–P | 2.53 | 2.5 | 3.75 | 3.77 | 5.66 |
| 1710 | Li–Sc | 3.23 | 1.7 | 4.25 | 0.42 | 7.55 |
| 1960 | Li–Sc | 3.18 | 1.6 | 5.70 | 1.03 | 18.57 |
| 1710 | Li–Cr | 2.98 | 1.4 | 3.80 | 0.25 | 4.51 |
| 1710 | Li–Ga | 2.88 | 1.8 | 4.00 | 0.76 | 6.83 |
| 1710 | Al–Al | 2.98 | 2.3 | 3.75 | 0.24 | 0.24 |
| 1960 | Al–Al | 3.28 | 1.3 | 3.45 | 0.11 | 0.11 |
| 2200 | Al–Al | 3.03 | 1.8 | 3.65 | 0.19 | 0.19 |
| 1710 | Al–P | 2.33 | 7.0 | 3.50 | 3.89 | 0.32 |
| 1960 | Al–P | 2.33 | 6.1 | 3.30 | 3.51 | 0.29 |
| 2200 | Al–P | 2.38 | 5.4 | 3.40 | 3.38 | 0.28 |
| 1710 | Al–Sc | 3.18 | 2.8 | 4.15 | 0.45 | 0.45 |
| 1960 | Al–Sc | 3.12 | 2.7 | 5.20 | 0.75 | 0.75 |
| 2200 | Al–Sc | 3.33 | 1.9 | 5.65 | 0.88 | 0.88 |
| 1710 | Al–Cr | 3.03 | 2.7 | 3.75 | 0.33 | 0.33 |
| 1960 | Al–Cr | 2.83 | 2.8 | 4.75 | 0.60 | 0.60 |
| 2200 | Al–Cr | 2.73 | 1.9 | 4.00 | 0.29 | 0.29 |
| 1710 | Al–Fe | 2.48 | 2.2 | 3.40 | 0.15 | 0.15 |
| 1960 | Al–Fe | 2.43 | 2.8 | 3.60 | 0.32 | 0.32 |
| 2200 | Al–Fe | 2.48 | 2.6 | 4.45 | 0.47 | 0.47 |
| 1960 | Al–Ga | 2.93 | 1.4 | 3.50 | 0.31 | 0.15 |
| 2200 | Al–Ga | 2.73 | 1.6 | 4.15 | 0.64 | 0.32 |
| 1710 | P–P | 4.08 | 2.0 | 5.85 | 13.85 | 13.85 |
| 1960 | P–P | 2.23 | 0.9 | 2.90 | 0.43 | 0.43 |
| 2200 | P–P | 2.23 | 1.0 | 2.85 | 0.48 | 0.48 |
| 1710 | P–Sc | 2.62 | 5.8 | 3.75 | 0.42 | 5.08 |
| 1960 | P–Sc | 2.53 | 5.4 | 3.85 | 0.42 | 5.03 |
| 2200 | P–Sc | 2.62 | 5.5 | 3.80 | 0.41 | 4.91 |
| 1710 | P–Cr | 2.38 | 6.0 | 3.45 | 0.36 | 4.27 |
| 1960 | P–Cr | 2.33 | 5.4 | 3.55 | 0.34 | 4.09 |
| 2200 | P–Cr | 2.33 | 5.1 | 3.65 | 0.34 | 4.13 |
| 1710 | P–Fe | 2.33 | 5.9 | 3.20 | 0.30 | 3.63 |
| 1960 | P–Fe | 2.33 | 5.9 | 3.20 | 0.28 | 3.39 |
| 2200 | P–Fe | 2.23 | 5.1 | 3.45 | 0.29 | 3.47 |
| 1710 | P–Ga | 2.38 | 4.2 | 3.30 | 0.48 | 2.90 |
| 1960 | P–Ga | 2.33 | 3.2 | 3.40 | 0.46 | 2.78 |
| 2200 | P–Ga | 2.38 | 3.0 | 3.50 | 0.46 | 2.73 |
| 1710 | Sc–Sc | 3.53 | 2.1 | 4.45 | 0.36 | 0.36 |
| 1960 | Sc–Sc | 3.43 | 2.5 | 4.50 | 0.55 | 0.55 |
| 2200 | Sc–Sc | 3.62 | 3.0 | 4.30 | 0.41 | 0.41 |
| 1710 | Sc–Cr | 3.18 | 3.5 | 4.20 | 0.46 | 0.46 |
| 1960 | Sc–Cr | 3.08 | 2.9 | 4.15 | 0.46 | 0.46 |
| 2200 | Sc–Cr | 3.23 | 2.5 | 4.50 | 0.49 | 0.49 |
| 1710 | Sc–Fe | 3.08 | 3.4 | 4.10 | 0.49 | 0.49 |
| 1960 | Sc–Fe | 2.93 | 3.2 | 4.05 | 0.49 | 0.49 |
| 2200 | Sc–Fe | 3.03 | 3.2 | 3.95 | 0.41 | 0.41 |
| 1710 | Sc–Ga | 3.23 | 2.5 | 4.40 | 0.85 | 0.43 |
| 1960 | Sc–Ga | 2.88 | 1.9 | 4.20 | 0.66 | 0.33 |
| 2200 | Sc–Ga | 3.33 | 1.9 | 4.60 | 0.97 | 0.48 |
| 1960 | Cr–Cr | 2.73 | 3.3 | 3.90 | 0.43 | 0.43 |
| 2200 | Cr–Cr | 2.62 | 4.2 | 4.10 | 0.48 | 0.48 |
| 1960 | Cr–Fe | 2.68 | 3.8 | 3.90 | 0.50 | 0.50 |
| 2200 | Cr–Fe | 2.53 | 3.3 | 3.85 | 0.39 | 0.39 |
| 1710 | Cr–Ga | 2.68 | 1.9 | 3.65 | 0.43 | 0.21 |
| 1960 | Cr–Ga | 2.78 | 2.7 | 4.05 | 0.75 | 0.38 |
| 2200 | Cr–Ga | 2.73 | 2.6 | 3.80 | 0.58 | 0.29 |
| 1960 | Fe–Fe | 2.53 | 3.4 | 3.90 | 0.36 | 0.36 |
| 2200 | Fe–Fe | 2.62 | 4.0 | 3.50 | 0.30 | 0.30 |
| 1710 | Fe–Ga | 2.48 | 3.3 | 3.65 | 0.59 | 0.30 |
| 1960 | Fe–Ga | 2.62 | 3.4 | 3.80 | 0.69 | 0.34 |
| 2200 | Fe–Ga | 2.43 | 3.0 | 3.60 | 0.56 | 0.28 |
| 1710 | Ga–Ga | 2.83 | 2.1 | 4.35 | 0.77 | 0.77 |
| 1960 | Ga–Ga | 2.88 | 1.7 | 3.60 | 0.43 | 0.43 |
| 2200 | Ga–Ga | 2.53 | 2.1 | 4.25 | 0.83 | 0.83 |

The same integral, out to about a covalent bond's length, shows bonds between elements that were given negative nominal charges, which those charges don't allow for. The crystal's are counted for as many atoms. All runs began from one melt, so any beyond the crystal's may have formed while that was made.

| T (K) | Pair | Within (Å) | Bonds in the box |
| --- | --- | --- | --- |
| crystal at rest | P–P | 2.45 | 0.0 |
| 1710 | P–P | 2.45 | 19.0 |
| 1960 | P–P | 2.45 | 22.3 |
| 2200 | P–P | 2.45 | 24.4 |

### Diffusion

The mean squared displacement of Li, in Å²:

| Time (ps) | 1710 K | 1960 K | 2200 K |
| --- | --- | --- | --- |
| 0.1 | 1.64 | 2.09 | 2.54 |
| 0.2 | 2.94 | 3.94 | 4.94 |
| 0.3 | 4.17 | 5.73 | 7.31 |
| 0.4 | 5.37 | 7.51 | 9.68 |
| 0.7 | 8.88 | 12.74 | 16.80 |
| 1.2 | 14.66 | 21.31 | 28.61 |
| 1.9 | 22.65 | 33.23 | 45.19 |
| 3.1 | 36.23 | 53.84 | 74.00 |
| 5.0 | 57.36 | 85.68 | 119.79 |
| 7.5 | 86.06 | 126.66 | 180.14 |
| 10.0 | 114.17 | 167.39 | 239.66 |
| 12.5 | 142.46 | 208.01 | 299.14 |
| 15.0 | 171.87 | 252.12 | 362.19 |
| 17.5 | 199.89 | 294.02 | 422.19 |
| 20.0 | 228.79 | 336.19 | 489.33 |

The mean squared displacement of Al, in Å²:

| Time (ps) | 1710 K | 1960 K | 2200 K |
| --- | --- | --- | --- |
| 0.1 | 0.49 | 0.66 | 0.82 |
| 0.2 | 0.83 | 1.29 | 1.71 |
| 0.3 | 1.10 | 1.82 | 2.48 |
| 0.4 | 1.33 | 2.33 | 3.20 |
| 0.7 | 1.96 | 3.79 | 5.33 |
| 1.2 | 2.91 | 6.10 | 8.94 |
| 1.9 | 4.14 | 9.33 | 13.61 |
| 3.1 | 6.37 | 14.79 | 20.82 |
| 5.0 | 9.70 | 23.37 | 32.49 |
| 7.5 | 14.30 | 35.11 | 48.85 |
| 10.0 | 19.40 | 46.72 | 67.71 |
| 12.5 | 24.61 | 58.55 | 85.39 |
| 15.0 | 30.10 | 70.54 | 103.16 |
| 17.5 | 36.53 | 85.36 | 122.19 |
| 20.0 | 42.36 | 101.46 | 143.21 |

The mean squared displacement of P, in Å²:

| Time (ps) | 1710 K | 1960 K | 2200 K |
| --- | --- | --- | --- |
| 0.1 | 0.55 | 0.72 | 0.86 |
| 0.2 | 0.96 | 1.40 | 1.80 |
| 0.3 | 1.28 | 1.97 | 2.64 |
| 0.4 | 1.56 | 2.52 | 3.46 |
| 0.7 | 2.30 | 4.04 | 5.79 |
| 1.2 | 3.47 | 6.42 | 9.54 |
| 1.9 | 5.04 | 9.63 | 14.63 |
| 3.1 | 7.77 | 15.11 | 23.02 |
| 5.0 | 12.11 | 23.54 | 36.06 |
| 7.5 | 18.05 | 34.42 | 53.26 |
| 10.0 | 24.13 | 45.81 | 70.26 |
| 12.5 | 30.47 | 56.19 | 88.28 |
| 15.0 | 36.93 | 67.06 | 105.95 |
| 17.5 | 43.75 | 77.43 | 123.67 |
| 20.0 | 50.98 | 87.30 | 138.46 |

The mean squared displacement of Sc, in Å²:

| Time (ps) | 1710 K | 1960 K | 2200 K |
| --- | --- | --- | --- |
| 0.1 | 0.40 | 0.52 | 0.59 |
| 0.2 | 0.71 | 1.01 | 1.21 |
| 0.3 | 0.94 | 1.44 | 1.78 |
| 0.4 | 1.15 | 1.84 | 2.33 |
| 0.7 | 1.71 | 3.01 | 4.02 |
| 1.2 | 2.56 | 4.82 | 6.77 |
| 1.9 | 3.71 | 7.43 | 10.44 |
| 3.1 | 5.78 | 11.91 | 16.16 |
| 5.0 | 9.11 | 18.84 | 24.24 |
| 7.5 | 13.94 | 27.80 | 34.86 |
| 10.0 | 19.66 | 36.73 | 46.53 |
| 12.5 | 25.63 | 44.87 | 59.85 |
| 15.0 | 31.03 | 56.53 | 74.81 |
| 17.5 | 37.31 | 64.01 | 88.62 |
| 20.0 | 39.69 | 77.56 | 102.15 |

The mean squared displacement of Cr, in Å²:

| Time (ps) | 1710 K | 1960 K | 2200 K |
| --- | --- | --- | --- |
| 0.1 | 0.42 | 0.53 | 0.64 |
| 0.2 | 0.86 | 1.20 | 1.53 |
| 0.3 | 1.18 | 1.79 | 2.36 |
| 0.4 | 1.46 | 2.32 | 3.14 |
| 0.7 | 2.25 | 3.81 | 5.42 |
| 1.2 | 3.57 | 6.21 | 9.20 |
| 1.9 | 5.27 | 9.37 | 14.57 |
| 3.1 | 8.35 | 14.55 | 23.75 |
| 5.0 | 12.64 | 22.38 | 38.24 |
| 7.5 | 17.72 | 32.07 | 54.95 |
| 10.0 | 22.84 | 42.26 | 72.14 |
| 12.5 | 28.51 | 53.60 | 85.59 |
| 15.0 | 33.95 | 63.14 | 97.31 |
| 17.5 | 38.83 | 75.28 | 111.68 |
| 20.0 | 43.50 | 90.58 | 129.82 |

The mean squared displacement of Fe, in Å²:

| Time (ps) | 1710 K | 1960 K | 2200 K |
| --- | --- | --- | --- |
| 0.1 | 0.40 | 0.51 | 0.61 |
| 0.2 | 0.82 | 1.20 | 1.52 |
| 0.3 | 1.13 | 1.77 | 2.35 |
| 0.4 | 1.40 | 2.29 | 3.12 |
| 0.7 | 2.14 | 3.74 | 5.33 |
| 1.2 | 3.25 | 6.08 | 8.99 |
| 1.9 | 4.89 | 9.37 | 13.94 |
| 3.1 | 7.69 | 15.31 | 21.94 |
| 5.0 | 12.02 | 25.07 | 34.11 |
| 7.5 | 17.61 | 38.65 | 51.56 |
| 10.0 | 23.43 | 50.61 | 69.24 |
| 12.5 | 29.77 | 61.04 | 89.60 |
| 15.0 | 36.09 | 71.21 | 107.07 |
| 17.5 | 42.93 | 77.26 | 126.81 |
| 20.0 | 51.78 | 84.02 | 143.10 |

The mean squared displacement of Ga, in Å²:

| Time (ps) | 1710 K | 1960 K | 2200 K |
| --- | --- | --- | --- |
| 0.1 | 0.41 | 0.52 | 0.60 |
| 0.2 | 1.10 | 1.48 | 1.77 |
| 0.3 | 1.71 | 2.48 | 3.09 |
| 0.4 | 2.24 | 3.43 | 4.44 |
| 0.7 | 3.65 | 6.07 | 8.45 |
| 1.2 | 5.94 | 10.33 | 15.17 |
| 1.9 | 9.18 | 16.31 | 24.75 |
| 3.1 | 14.76 | 26.37 | 40.45 |
| 5.0 | 22.83 | 42.73 | 64.77 |
| 7.5 | 33.84 | 62.58 | 95.93 |
| 10.0 | 45.15 | 83.15 | 125.76 |
| 12.5 | 56.57 | 103.77 | 156.29 |
| 15.0 | 68.19 | 122.94 | 187.64 |
| 17.5 | 81.03 | 140.03 | 218.13 |
| 20.0 | 94.19 | 153.93 | 249.89 |

D is a sixth of the slope between a tenth and four tenths of the run, with an error from resampling the atoms. The table has it in 10⁻⁵ cm²/s, which is a tenth of an Å²/ps.

| Element | 1710 K | 1960 K | 2200 K |
| --- | --- | --- | --- |
| Li | 19.04 ± 0.85 | 27.88 ± 1.35 | 40.84 ± 1.73 |
| Al | 3.65 ± 0.56 | 8.54 ± 1.42 | 12.25 ± 2.14 |
| P | 4.31 ± 0.26 | 7.11 ± 0.37 | 11.52 ± 0.55 |
| Sc | 3.57 ± 0.48 | 6.39 ± 1.26 | 8.80 ± 1.52 |
| Cr | 3.47 ± 0.56 | 7.43 ± 1.64 | 9.84 ± 2.03 |
| Fe | 4.35 ± 1.17 | 6.54 ± 1.10 | 12.27 ± 2.58 |
| Ga | 7.89 ± 0.94 | 12.58 ± 1.91 | 20.52 ± 2.03 |

### Viscosity

The viscosity is V/kT times the integral of a shear stress's correlation with itself. Five independent shear stresses were followed, each in two halves of the run, and the error is the standard error of those ten. The table has the integral in mPa s against its upper limit.

| Limit (ps) | 1710 K | 1960 K | 2200 K |
| --- | --- | --- | --- |
| 0.2 | 1.45 ± 0.08 | 1.15 ± 0.07 | 0.80 ± 0.04 |
| 0.4 | 1.89 ± 0.18 | 1.39 ± 0.12 | 0.89 ± 0.06 |
| 0.6 | 2.13 ± 0.25 | 1.42 ± 0.17 | 0.87 ± 0.08 |
| 0.8 | 2.34 ± 0.32 | 1.45 ± 0.23 | 0.84 ± 0.11 |
| 1.0 | 2.47 ± 0.38 | 1.44 ± 0.26 | 0.84 ± 0.13 |
| 1.2 | 2.52 ± 0.44 | 1.45 ± 0.22 | 0.92 ± 0.15 |
| 1.4 | 2.56 ± 0.47 | 1.41 ± 0.20 | 0.97 ± 0.16 |
| 1.6 | 2.61 ± 0.48 | 1.34 ± 0.16 | 0.99 ± 0.17 |
| 1.8 | 2.68 ± 0.50 | 1.26 ± 0.16 | 1.02 ± 0.17 |
| 2.0 | 2.86 ± 0.50 | 1.13 ± 0.16 | 1.07 ± 0.20 |
| 2.2 | 2.95 ± 0.49 | 1.12 ± 0.15 | 1.11 ± 0.21 |
| 2.4 | 2.96 ± 0.48 | 1.16 ± 0.18 | 1.13 ± 0.22 |
| 2.6 | 2.96 ± 0.50 | 1.22 ± 0.21 | 1.11 ± 0.22 |
| 2.8 | 3.05 ± 0.54 | 1.24 ± 0.26 | 1.16 ± 0.23 |
| 3.0 | 3.11 ± 0.58 | 1.26 ± 0.34 | 1.12 ± 0.26 |
| 3.2 | 3.11 ± 0.61 | 1.38 ± 0.41 | 1.11 ± 0.28 |
| 3.4 | 3.06 ± 0.61 | 1.45 ± 0.45 | 1.20 ± 0.29 |
| 3.6 | 3.07 ± 0.64 | 1.42 ± 0.48 | 1.26 ± 0.29 |
| 3.8 | 3.08 ± 0.69 | 1.40 ± 0.49 | 1.27 ± 0.28 |
| 4.0 | 3.16 ± 0.71 | 1.32 ± 0.47 | 1.32 ± 0.28 |

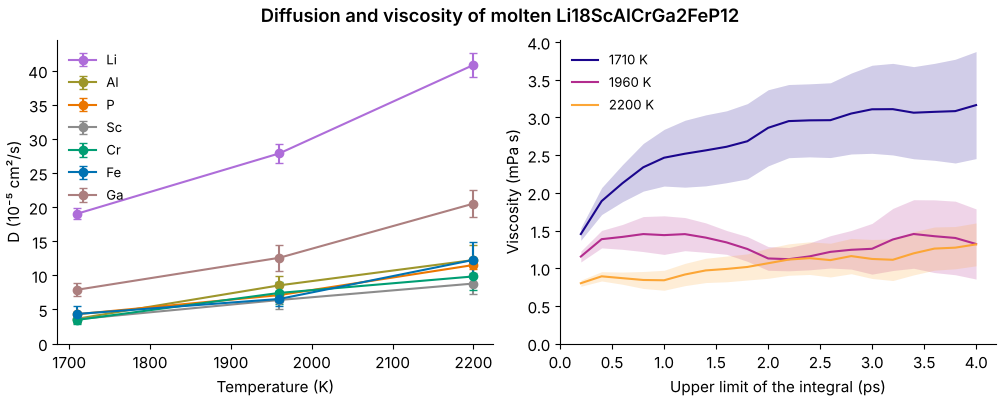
Each element's diffusion coefficient in molten Li18ScAlCrGa2FeP12 against temperature (left), and the Green–Kubo integral of its shear stress with its standard error (right). Its noise grows with the limit, so a viscosity is read from the first stretch that rises by under 15%, if there is one, and leaves out any later drift.

Noise grows with the limit, so the value taken is the mean over the first stretch, from 0.6, 1, 1.4 or 2 ps to twice that, in which the integral rises by under 15%. Half that stretch's change is added to its error in quadrature. Failing such a stretch the last is used, and gives only a lower limit if the rise is larger than the error. At 1710 K it is 3.04 ± 0.60 mPa s, from 2 to 4 ps. At 1960 K it is 1.44 ± 0.22 mPa s, from 0.6 to 1.2 ps. At 2200 K it is 0.87 ± 0.12 mPa s, from 0.6 to 1.2 ps.

## Ion migration in Li18ScAlCrGa2FeP12, polymorph F1

Barriers to a vacancy's hops by the climbing-image nudged elastic band, and its diffusion by molecular dynamics, in a learned interatomic potential that is given the cell's charge. It asks whether any ion moves easily enough to conduct. Only single vacancies are followed. Interstitials, the cost of making a vacancy, its trapping by dopants, grain boundaries and electronic conduction are left out, and the nuclei are classical. Runs with vacancies were made only for Li, which needn't be the most mobile ion. No barrier was checked in DFT.

Polymorph F1 has several orderings. Only F1-1 was run, and it stands for orderings that have 100% of the weight at 300 K. No run is long enough for the orderings to come to equilibrium, so each keeps the one that it began with unless atoms are seen to move.

### The cell

The hops below are between the numbered atoms of the cell as the potential relaxed it.

Relaxed again in the learned potential, the cell has 36 atoms, with a = 5.789, b = 10.897 and c = 10.897 Å, α = 107.0°, β = 105.4° and γ = 105.4°. Its volume is 16.337 Å³ per atom, 0.3% less than in r²SCAN+rVV10. This is the smallest cell with its shortest edges, and all directions below refer to it.

(This table is printed above, under “Molecular dynamics of Li18ScAlCrGa2FeP12, polymorph F1”.)

For Sc, 1 distinct hop of 5.79 Å was tried. No band converged in three tries of up to 400 steps, so there is no barrier to give.

With no vacancies put in, no diffusion of Sc through the framework was resolved in 40 ps at up to 1500 K.

For Al, 1 distinct hop of 5.79 Å was tried. No band converged in three tries of up to 400 steps, so there is no barrier to give.

With no vacancies put in, no diffusion of Al through the framework was resolved in 40 ps at up to 1500 K.

For Cr, 1 distinct hop of 5.79 Å was tried. No band converged in three tries of up to 400 steps, so there is no barrier to give.

With no vacancies put in, no diffusion of Cr through the framework was resolved in 40 ps at up to 1500 K.

For Ga, 3 distinct hops of 5.79 to 5.84 Å were tried. No band converged in three tries of up to 400 steps, so there is no barrier to give.

With no vacancies put in, no diffusion of Ga through the framework was resolved in 40 ps at up to 1500 K.

### Hops of an Li vacancy

Taking out one Li ion leaves a cell of charge -1, by the nominal charges, and that was given to the potential. The box was 2×2×2 cells, with 288 sites and a width of 10.4 Å. All energies are differences at one charge. In C2 the cell's 18 Li sites are of 12 kinds, with 164 distinct hops of up to 6.5 Å. The shortest, and any others needed to join the sites, were calculated, 21 in all. A longer hop, or a way through another element's sites, can be easier, so the barriers below are upper bounds in that respect.

For each hop both ends were relaxed, and a band of seven images between them was relaxed with its highest image climbing to the saddle, until no nudged force was over 0.03 eV/Å. Each band follows, with the moving ion's fractional coordinates. Energies are measured from the lowest point of all the bands, which is the vacancy's lowest form and can lie between two sites. A band can settle on a ridge or fail to converge, so those that failed, and those within 0.25 eV of the highest crossing, were tried twice more from other starts. The lowest is kept.

Hop 1 takes the ion from the site of atom 15 in cell [0 0 0] to that of atom 7. At the highest image its neighbours are P at 2.41, P at 2.42, Li at 2.78, Li at 2.83, P at 2.99, Li at 3.00 Å. The tries that converged had saddles at 0.337, 0.338 and 0.337 eV.

| Path (Å) | x | y | z | Energy (eV) |
| --- | --- | --- | --- | --- |
| 0.00 | 0.222 | 0.941 | 0.499 | 0.210 |
| 0.39 | 0.227 | 0.928 | 0.468 | 0.246 |
| 0.79 | 0.231 | 0.912 | 0.434 | 0.308 |
| 1.19 | 0.224 | 0.891 | 0.397 | 0.337 |
| 1.56 | 0.193 | 0.860 | 0.367 | 0.315 |
| 1.93 | 0.151 | 0.827 | 0.343 | 0.245 |
| 2.28 | 0.105 | 0.795 | 0.326 | 0.143 |
| 2.62 | 0.060 | 0.765 | 0.311 | 0.043 |
| 2.96 | 0.020 | 0.740 | 0.297 | 0.001 |

Hop 2 takes the ion from the site of atom 8 in cell [0 0 0] to that of atom 5. At the highest image its neighbours are P at 2.39, P at 2.39, Li at 2.83, Li at 2.91, Li at 2.94, Cr at 2.97 Å. The tries that converged had saddles at 0.459, 0.459 and 0.460 eV.

| Path (Å) | x | y | z | Energy (eV) |
| --- | --- | --- | --- | --- |
| 0.00 | 0.486 | 0.704 | 0.264 | 0.126 |
| 0.39 | 0.479 | 0.685 | 0.234 | 0.182 |
| 0.80 | 0.475 | 0.664 | 0.198 | 0.318 |
| 1.21 | 0.465 | 0.640 | 0.160 | 0.429 |
| 1.62 | 0.445 | 0.612 | 0.122 | 0.459 |
| 1.96 | 0.408 | 0.582 | 0.097 | 0.435 |
| 2.29 | 0.364 | 0.552 | 0.081 | 0.386 |
| 2.62 | 0.319 | 0.524 | 0.068 | 0.321 |
| 2.96 | 0.280 | 0.498 | 0.054 | 0.292 |

Hop 3 takes the ion from the site of atom 13 in cell [1 1 0] to that of atom 12. At the highest image its neighbours are P at 2.37, P at 2.39, Li at 2.89, Li at 2.93, Fe at 2.95, Li at 2.98 Å. The tries that converged had saddles at 0.541, 0.539 and 0.539 eV.

| Path (Å) | x | y | z | Energy (eV) |
| --- | --- | --- | --- | --- |
| 0.00 | 0.983 | 1.032 | 0.934 | 0.239 |
| 0.39 | 0.974 | 1.002 | 0.915 | 0.291 |
| 0.78 | 0.967 | 0.968 | 0.895 | 0.408 |
| 1.16 | 0.955 | 0.933 | 0.871 | 0.506 |
| 1.52 | 0.932 | 0.900 | 0.844 | 0.539 |
| 1.90 | 0.891 | 0.873 | 0.810 | 0.498 |
| 2.26 | 0.845 | 0.852 | 0.776 | 0.405 |
| 2.62 | 0.799 | 0.836 | 0.744 | 0.302 |
| 2.98 | 0.764 | 0.823 | 0.718 | 0.263 |

Hop 4 takes the ion from the site of atom 9 in cell [0 0 0] to that of atom 1. At the highest image its neighbours are P at 2.32, P at 2.32, Li at 3.07, Li at 3.14, Li at 3.19, Li at 3.20 Å. The tries that converged had saddles at 0.670, 0.669 and 0.671 eV.

| Path (Å) | x | y | z | Energy (eV) |
| --- | --- | --- | --- | --- |
| 0.00 | 0.224 | 0.618 | 0.845 | 0.338 |
| 0.45 | 0.189 | 0.588 | 0.815 | 0.420 |
| 0.89 | 0.150 | 0.551 | 0.779 | 0.590 |
| 1.32 | 0.113 | 0.515 | 0.744 | 0.669 |
| 1.62 | 0.089 | 0.490 | 0.718 | 0.620 |
| 1.92 | 0.066 | 0.465 | 0.692 | 0.503 |
| 2.22 | 0.044 | 0.441 | 0.667 | 0.371 |
| 2.52 | 0.026 | 0.419 | 0.643 | 0.278 |
| 2.81 | 0.012 | 0.403 | 0.626 | 0.255 |

Hop 5 takes the ion from the site of atom 9 in cell [1 0 0] to that of atom 4. At the highest image its neighbours are P at 2.34, P at 2.35, Li at 2.92, Li at 2.93, Fe at 2.97, Cr at 3.06 Å. The tries that converged had saddles at 0.401, 0.402 and 0.401 eV.

| Path (Å) | x | y | z | Energy (eV) |
| --- | --- | --- | --- | --- |
| 0.00 | 1.213 | 0.632 | 0.856 | 0.005 |
| 0.35 | 1.181 | 0.642 | 0.859 | 0.041 |
| 0.69 | 1.145 | 0.658 | 0.862 | 0.157 |
| 1.01 | 1.107 | 0.673 | 0.866 | 0.277 |
| 1.32 | 1.064 | 0.683 | 0.868 | 0.365 |
| 1.64 | 1.015 | 0.688 | 0.870 | 0.401 |
| 2.09 | 0.937 | 0.680 | 0.869 | 0.368 |
| 2.54 | 0.859 | 0.661 | 0.865 | 0.293 |
| 3.00 | 0.789 | 0.640 | 0.861 | 0.255 |

Hop 6 takes the ion from the site of atom 14 in cell [0 1 0] to that of atom 11. At the highest image its neighbours are P at 2.39, P at 2.40, Li at 2.88, Li at 2.88, Li at 2.90, Cr at 2.98 Å. The tries that converged had saddles at 0.371, 0.372 and 0.371 eV.

| Path (Å) | x | y | z | Energy (eV) |
| --- | --- | --- | --- | --- |
| 0.00 | 0.481 | 1.035 | 0.936 | 0.105 |
| 0.40 | 0.435 | 1.006 | 0.917 | 0.145 |
| 0.81 | 0.381 | 0.971 | 0.897 | 0.246 |
| 1.23 | 0.327 | 0.933 | 0.873 | 0.334 |
| 1.67 | 0.281 | 0.894 | 0.841 | 0.371 |
| 2.01 | 0.264 | 0.870 | 0.811 | 0.356 |
| 2.35 | 0.262 | 0.853 | 0.780 | 0.309 |
| 2.71 | 0.265 | 0.838 | 0.748 | 0.240 |
| 3.08 | 0.267 | 0.824 | 0.721 | 0.206 |

Hop 7 takes the ion from the site of atom 16 in cell [0 0 0] to that of atom 3. At the highest image its neighbours are P at 2.35, P at 2.39, Li at 2.98, Li at 3.10, Li at 3.11, Li at 3.21 Å. The tries that converged had saddles at 0.475, 0.476 and 0.475 eV.

| Path (Å) | x | y | z | Energy (eV) |
| --- | --- | --- | --- | --- |
| 0.00 | 0.713 | 0.297 | 0.196 | 0.239 |
| 0.31 | 0.673 | 0.296 | 0.196 | 0.265 |
| 0.61 | 0.620 | 0.294 | 0.189 | 0.348 |
| 0.92 | 0.566 | 0.292 | 0.182 | 0.433 |
| 1.23 | 0.512 | 0.290 | 0.175 | 0.475 |
| 1.62 | 0.445 | 0.290 | 0.172 | 0.424 |
| 2.02 | 0.382 | 0.291 | 0.175 | 0.287 |
| 2.40 | 0.326 | 0.294 | 0.183 | 0.152 |
| 2.78 | 0.281 | 0.297 | 0.190 | 0.104 |

Hop 8 takes the ion from the site of atom 18 in cell [0 0 0] to that of atom 16. At the highest image its neighbours are P at 2.34, P at 2.35, Li at 2.96, Li at 3.03, Li at 3.04, Cr at 3.15 Å. The tries that converged had saddles at 0.470, 0.473 and 0.474 eV.

| Path (Å) | x | y | z | Energy (eV) |
| --- | --- | --- | --- | --- |
| 0.00 | 0.761 | 0.150 | 0.358 | 0.104 |
| 0.33 | 0.763 | 0.156 | 0.342 | 0.128 |
| 0.66 | 0.769 | 0.163 | 0.317 | 0.221 |
| 1.00 | 0.773 | 0.173 | 0.293 | 0.332 |
| 1.34 | 0.773 | 0.187 | 0.271 | 0.427 |
| 1.68 | 0.769 | 0.207 | 0.252 | 0.470 |
| 2.10 | 0.760 | 0.235 | 0.237 | 0.420 |
| 2.52 | 0.751 | 0.265 | 0.223 | 0.304 |
| 2.95 | 0.747 | 0.287 | 0.207 | 0.254 |

Hop 9 takes the ion from the site of atom 15 in cell [1 0 0] to that of atom 10. At the highest image its neighbours are P at 2.35, P at 2.37, Li at 3.05, Li at 3.12, Li at 3.16, Li at 3.19 Å. The tries that converged had saddles at 0.351, 0.351 and 0.352 eV.

| Path (Å) | x | y | z | Energy (eV) |
| --- | --- | --- | --- | --- |
| 0.00 | 1.207 | 0.960 | 0.519 | 0.126 |
| 0.31 | 1.162 | 0.959 | 0.519 | 0.154 |
| 0.63 | 1.111 | 0.958 | 0.519 | 0.234 |
| 0.96 | 1.057 | 0.959 | 0.519 | 0.318 |
| 1.30 | 1.002 | 0.961 | 0.520 | 0.351 |
| 1.65 | 0.947 | 0.966 | 0.522 | 0.296 |
| 2.02 | 0.890 | 0.971 | 0.523 | 0.171 |
| 2.39 | 0.830 | 0.971 | 0.524 | 0.046 |
| 2.77 | 0.774 | 0.966 | 0.522 | 0.000 |

Hop 10 takes the ion from the site of atom 14 in cell [−1 0 0] to that of atom 13. At the highest image its neighbours are P at 2.33, P at 2.37, Li at 2.86, Li at 2.87, Fe at 2.96, Cr at 2.99 Å. The tries that converged had saddles at 0.524, 0.524 and 0.523 eV.

| Path (Å) | x | y | z | Energy (eV) |
| --- | --- | --- | --- | --- |
| 0.00 | -0.474 | 0.053 | 0.952 | 0.261 |
| 0.41 | -0.415 | 0.057 | 0.966 | 0.310 |
| 0.81 | -0.347 | 0.062 | 0.984 | 0.412 |
| 1.22 | -0.277 | 0.065 | 0.999 | 0.496 |
| 1.61 | -0.209 | 0.065 | 1.005 | 0.523 |
| 2.02 | -0.149 | 0.063 | 0.996 | 0.471 |
| 2.40 | -0.100 | 0.059 | 0.980 | 0.358 |
| 2.78 | -0.058 | 0.055 | 0.963 | 0.242 |
| 3.14 | -0.022 | 0.053 | 0.953 | 0.207 |

Hop 11 takes the ion from the site of atom 2 in cell [−1 0 0] to that of atom 1. At the highest image its neighbours are P at 2.31, P at 2.33, Li at 3.07, Li at 3.08, Ga at 3.14, Al at 3.16 Å. The tries that converged had saddles at 0.705, 0.704 and 0.704 eV.

| Path (Å) | x | y | z | Energy (eV) |
| --- | --- | --- | --- | --- |
| 0.00 | -0.479 | 0.389 | 0.610 | 0.338 |
| 0.38 | -0.434 | 0.386 | 0.603 | 0.388 |
| 0.75 | -0.380 | 0.384 | 0.596 | 0.522 |
| 1.12 | -0.320 | 0.383 | 0.595 | 0.653 |
| 1.48 | -0.260 | 0.383 | 0.597 | 0.704 |
| 1.85 | -0.195 | 0.384 | 0.601 | 0.632 |
| 2.21 | -0.133 | 0.385 | 0.605 | 0.487 |
| 2.57 | -0.074 | 0.386 | 0.609 | 0.355 |
| 2.92 | -0.026 | 0.387 | 0.610 | 0.312 |

Hop 12 takes the ion from the site of atom 8 in cell [−1 0 0] to that of atom 7. At the highest image its neighbours are P at 2.31, P at 2.36, Li at 2.83, Li at 2.87, Fe at 2.99, Cr at 3.01 Å. The tries that converged had saddles at 0.600, 0.600 and 0.601 eV.

| Path (Å) | x | y | z | Energy (eV) |
| --- | --- | --- | --- | --- |
| 0.00 | -0.484 | 0.717 | 0.279 | 0.210 |
| 0.40 | -0.442 | 0.716 | 0.270 | 0.261 |
| 0.81 | -0.393 | 0.713 | 0.253 | 0.406 |
| 1.22 | -0.338 | 0.712 | 0.238 | 0.543 |
| 1.64 | -0.272 | 0.711 | 0.231 | 0.600 |
| 2.03 | -0.205 | 0.713 | 0.238 | 0.561 |
| 2.41 | -0.138 | 0.715 | 0.251 | 0.454 |
| 2.80 | -0.074 | 0.718 | 0.268 | 0.336 |
| 3.19 | -0.022 | 0.719 | 0.278 | 0.291 |

Hop 13 takes the ion from the site of atom 6 in cell [0 0 0] to that of atom 5. At the highest image its neighbours are P at 2.32, P at 2.34, Li at 2.97, Li at 3.04, Li at 3.12, Li at 3.24 Å. The tries that converged had saddles at 0.334, 0.335 and 0.336 eV.

| Path (Å) | x | y | z | Energy (eV) |
| --- | --- | --- | --- | --- |
| 0.00 | 0.732 | 0.479 | 0.040 | 0.128 |
| 0.32 | 0.692 | 0.481 | 0.039 | 0.149 |
| 0.63 | 0.645 | 0.485 | 0.039 | 0.223 |
| 0.95 | 0.596 | 0.488 | 0.040 | 0.298 |
| 1.27 | 0.544 | 0.490 | 0.040 | 0.334 |
| 1.66 | 0.477 | 0.486 | 0.038 | 0.296 |
| 2.06 | 0.408 | 0.480 | 0.037 | 0.177 |
| 2.45 | 0.342 | 0.475 | 0.036 | 0.048 |
| 2.84 | 0.290 | 0.477 | 0.036 | 0.001 |

Hop 14 takes the ion from the site of atom 18 in cell [0 1 0] to that of atom 10. At the highest image its neighbours are P at 2.34, P at 2.35, Li at 2.80, Li at 2.87, Cr at 3.03, Li at 3.05 Å. The tries that converged had saddles at 0.486, 0.482 and 0.486 eV.

| Path (Å) | x | y | z | Energy (eV) |
| --- | --- | --- | --- | --- |
| 0.00 | 0.758 | 1.132 | 0.374 | 0.127 |
| 0.40 | 0.729 | 1.107 | 0.379 | 0.171 |
| 0.80 | 0.691 | 1.077 | 0.382 | 0.273 |
| 1.18 | 0.658 | 1.047 | 0.388 | 0.373 |
| 1.56 | 0.640 | 1.020 | 0.401 | 0.453 |
| 1.93 | 0.644 | 1.000 | 0.421 | 0.482 |
| 2.35 | 0.675 | 0.989 | 0.452 | 0.431 |
| 2.77 | 0.714 | 0.982 | 0.485 | 0.313 |
| 3.19 | 0.744 | 0.974 | 0.512 | 0.254 |

Hop 15 takes the ion from the site of atom 17 in cell [0 0 0] to that of atom 2. At the highest image its neighbours are P at 2.35, P at 2.35, Li at 3.01, Li at 3.02, Li at 3.14, Al at 3.20 Å. The tries that converged had saddles at 0.511, 0.512 and 0.512 eV.

| Path (Å) | x | y | z | Energy (eV) |
| --- | --- | --- | --- | --- |
| 0.00 | 0.268 | 0.153 | 0.380 | 0.313 |
| 0.29 | 0.294 | 0.173 | 0.396 | 0.335 |
| 0.59 | 0.327 | 0.198 | 0.415 | 0.404 |
| 0.88 | 0.358 | 0.224 | 0.436 | 0.475 |
| 1.18 | 0.389 | 0.251 | 0.458 | 0.511 |
| 1.61 | 0.427 | 0.288 | 0.493 | 0.444 |
| 2.05 | 0.459 | 0.324 | 0.530 | 0.256 |
| 2.49 | 0.477 | 0.354 | 0.568 | 0.072 |
| 2.93 | 0.489 | 0.378 | 0.599 | 0.005 |

Hop 16 takes the ion from the site of atom 12 in cell [0 0 0] to that of atom 4. At the highest image its neighbours are P at 2.40, P at 2.41, Li at 2.82, Fe at 2.84, Li at 2.85, Li at 2.92 Å. The tries that converged had saddles at 0.355, 0.356 and 0.355 eV.

| Path (Å) | x | y | z | Energy (eV) |
| --- | --- | --- | --- | --- |
| 0.00 | 0.751 | 0.800 | 0.712 | 0.005 |
| 0.42 | 0.781 | 0.793 | 0.736 | 0.056 |
| 0.85 | 0.825 | 0.789 | 0.769 | 0.199 |
| 1.28 | 0.863 | 0.780 | 0.802 | 0.314 |
| 1.73 | 0.882 | 0.761 | 0.831 | 0.355 |
| 2.09 | 0.863 | 0.735 | 0.842 | 0.344 |
| 2.45 | 0.830 | 0.706 | 0.847 | 0.308 |
| 2.82 | 0.789 | 0.677 | 0.848 | 0.260 |
| 3.20 | 0.759 | 0.652 | 0.853 | 0.240 |

Hop 17 takes the ion from the site of atom 6 in cell [0 0 1] to that of atom 4. At the highest image its neighbours are P at 2.40, P at 2.42, Li at 2.73, Li at 2.78, Fe at 3.03, P at 3.04 Å. The tries that converged had saddles at 0.179, 0.178 and 0.179 eV.

| Path (Å) | x | y | z | Energy (eV) |
| --- | --- | --- | --- | --- |
| 0.00 | 0.760 | 0.491 | 1.030 | 0.005 |
| 0.41 | 0.746 | 0.516 | 1.024 | 0.045 |
| 0.83 | 0.729 | 0.548 | 1.018 | 0.133 |
| 1.27 | 0.715 | 0.580 | 1.008 | 0.178 |
| 1.63 | 0.707 | 0.603 | 0.993 | 0.165 |
| 2.01 | 0.710 | 0.616 | 0.967 | 0.127 |
| 2.39 | 0.721 | 0.620 | 0.936 | 0.079 |
| 2.79 | 0.735 | 0.622 | 0.905 | 0.025 |
| 3.19 | 0.747 | 0.627 | 0.878 | 0.001 |

Hop 18 takes the ion from the site of atom 16 in cell [−1 0 0] to that of atom 3. At the highest image its neighbours are P at 2.28, P at 2.29, Li at 3.07, Ga at 3.11, Li at 3.12, Al at 3.16 Å. The tries that converged had saddles at 0.556, 0.556 and 0.550 eV.

| Path (Å) | x | y | z | Energy (eV) |
| --- | --- | --- | --- | --- |
| 0.00 | -0.225 | 0.300 | 0.194 | 0.240 |
| 0.34 | -0.174 | 0.311 | 0.197 | 0.280 |
| 0.68 | -0.117 | 0.320 | 0.198 | 0.378 |
| 1.03 | -0.057 | 0.323 | 0.199 | 0.492 |
| 1.39 | 0.004 | 0.325 | 0.199 | 0.550 |
| 1.78 | 0.070 | 0.326 | 0.200 | 0.484 |
| 2.19 | 0.136 | 0.325 | 0.199 | 0.316 |
| 2.60 | 0.193 | 0.315 | 0.197 | 0.162 |
| 3.02 | 0.233 | 0.299 | 0.192 | 0.105 |

Hop 19 takes the ion from the site of atom 9 in cell [0 0 0] to that of atom 4. At the highest image its neighbours are P at 2.33, P at 2.34, Li at 2.79, Fe at 2.81, Li at 2.90, Cr at 2.98 Å. The tries that converged had saddles at 0.447, 0.447 and 0.447 eV.

| Path (Å) | x | y | z | Energy (eV) |
| --- | --- | --- | --- | --- |
| 0.00 | 0.254 | 0.631 | 0.860 | 0.005 |
| 0.48 | 0.323 | 0.636 | 0.883 | 0.091 |
| 0.97 | 0.404 | 0.642 | 0.909 | 0.262 |
| 1.46 | 0.490 | 0.647 | 0.931 | 0.402 |
| 1.94 | 0.576 | 0.650 | 0.940 | 0.447 |
| 2.32 | 0.627 | 0.647 | 0.926 | 0.418 |
| 2.70 | 0.665 | 0.643 | 0.906 | 0.355 |
| 3.06 | 0.698 | 0.638 | 0.884 | 0.283 |
| 3.42 | 0.726 | 0.636 | 0.866 | 0.255 |

Hop 20 takes the ion from the site of atom 5 in cell [0 0 0] to that of atom 3. At the highest image its neighbours are P at 2.29, P at 2.29, Li at 3.06, Li at 3.08, Ga at 3.16, Li at 3.16 Å. The tries that converged had saddles at 0.535, 0.536 and 0.538 eV.

| Path (Å) | x | y | z | Energy (eV) |
| --- | --- | --- | --- | --- |
| 0.00 | 0.261 | 0.469 | 0.044 | 0.239 |
| 0.39 | 0.270 | 0.444 | 0.051 | 0.275 |
| 0.77 | 0.277 | 0.417 | 0.061 | 0.359 |
| 1.15 | 0.276 | 0.396 | 0.080 | 0.469 |
| 1.53 | 0.271 | 0.379 | 0.104 | 0.535 |
| 1.93 | 0.261 | 0.365 | 0.133 | 0.465 |
| 2.34 | 0.252 | 0.349 | 0.159 | 0.294 |
| 2.73 | 0.249 | 0.327 | 0.177 | 0.164 |
| 3.10 | 0.252 | 0.307 | 0.186 | 0.126 |

Hop 21 takes the ion from the site of atom 15 in cell [0 0 0] to that of atom 11. At the highest image its neighbours are P at 2.32, P at 2.34, Li at 3.02, Li at 3.03, Ga at 3.19, Li at 3.19 Å. The tries that converged had saddles at 0.340, 0.341 and 0.342 eV.

| Path (Å) | x | y | z | Energy (eV) |
| --- | --- | --- | --- | --- |
| 0.00 | 0.241 | 0.952 | 0.530 | 0.104 |
| 0.32 | 0.246 | 0.942 | 0.546 | 0.126 |
| 0.64 | 0.245 | 0.926 | 0.563 | 0.204 |
| 0.96 | 0.233 | 0.907 | 0.578 | 0.292 |
| 1.29 | 0.217 | 0.886 | 0.591 | 0.340 |
| 1.71 | 0.201 | 0.859 | 0.610 | 0.285 |
| 2.14 | 0.198 | 0.836 | 0.634 | 0.149 |
| 2.57 | 0.220 | 0.823 | 0.664 | 0.043 |
| 3.01 | 0.250 | 0.815 | 0.691 | 0.000 |

A hop's forward barrier is its saddle less its start, and its backward one the saddle less its end. The last column is the furthest that any other atom ends from where it began, which is large when the hop rearranges its surroundings.

| Hop | Length (Å) | Start (eV) | Saddle (eV) | End (eV) | Forward (eV) | Back (eV) | Steps | Others move (Å) |
| --- | --- | --- | --- | --- | --- | --- | --- | --- |
| 1 | 2.77 | 0.210 | 0.337 | 0.001 | 0.127 | 0.336 | 63 | 0.22 |
| 2 | 2.81 | 0.126 | 0.459 | 0.292 | 0.333 | 0.167 | 49 | 0.19 |
| 3 | 2.83 | 0.239 | 0.539 | 0.263 | 0.300 | 0.276 | 53 | 0.22 |
| 4 | 2.85 | 0.338 | 0.669 | 0.255 | 0.331 | 0.415 | 60 | 0.21 |
| 5 | 2.85 | 0.005 | 0.401 | 0.255 | 0.396 | 0.146 | 50 | 0.20 |
| 6 | 2.85 | 0.105 | 0.371 | 0.206 | 0.266 | 0.165 | 50 | 0.17 |
| 7 | 2.85 | 0.239 | 0.475 | 0.104 | 0.236 | 0.371 | 45 | 0.22 |
| 8 | 2.89 | 0.104 | 0.470 | 0.254 | 0.366 | 0.216 | 59 | 0.19 |
| 9 | 2.89 | 0.126 | 0.351 | 0.000 | 0.225 | 0.350 | 53 | 0.22 |
| 10 | 2.89 | 0.261 | 0.523 | 0.207 | 0.262 | 0.317 | 47 | 0.20 |
| 11 | 2.89 | 0.338 | 0.704 | 0.312 | 0.365 | 0.391 | 59 | 0.18 |
| 12 | 2.89 | 0.210 | 0.600 | 0.291 | 0.391 | 0.309 | 45 | 0.21 |
| 13 | 2.90 | 0.128 | 0.334 | 0.001 | 0.206 | 0.333 | 55 | 0.21 |
| 14 | 2.90 | 0.127 | 0.482 | 0.254 | 0.355 | 0.228 | 69 | 0.23 |
| 15 | 2.91 | 0.313 | 0.511 | 0.005 | 0.199 | 0.506 | 56 | 0.19 |
| 16 | 2.91 | 0.005 | 0.355 | 0.240 | 0.350 | 0.114 | 49 | 0.21 |
| 17 | 2.92 | 0.005 | 0.178 | 0.001 | 0.173 | 0.178 | 46 | 0.22 |
| 18 | 2.94 | 0.240 | 0.550 | 0.105 | 0.310 | 0.445 | 44 | 0.20 |
| 19 | 2.94 | 0.005 | 0.447 | 0.255 | 0.442 | 0.192 | 60 | 0.23 |
| 20 | 2.96 | 0.239 | 0.535 | 0.126 | 0.297 | 0.409 | 43 | 0.21 |
| 21 | 2.97 | 0.104 | 0.340 | 0.000 | 0.236 | 0.340 | 56 | 0.21 |

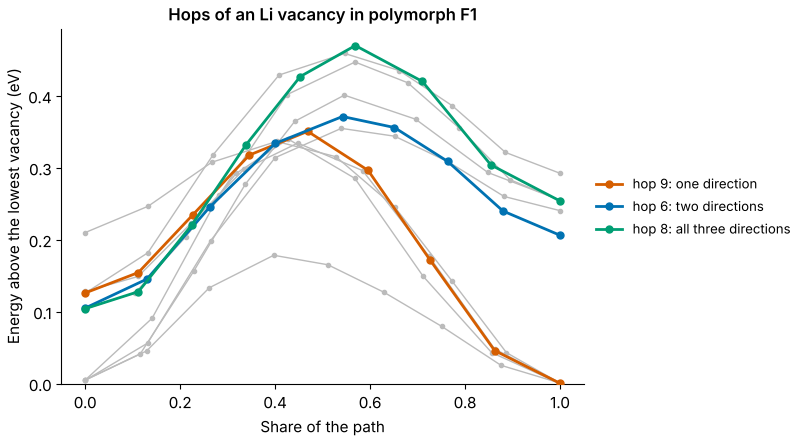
The energy along the ten lowest hops of an Li vacancy in polymorph F1, and 1 more that opens a way across, with a point for each image of the band. The coloured ones are those that first open a way across the crystal.

The ends also give a vacancy's energy on each kind of site. Where the lowest and highest differ, the vacancy can relax in more than one way.

| Atoms | Lowest end (eV) | Highest end (eV) |
| --- | --- | --- |
| 6 and 15 | 0.000 | 0.001 |
| 4 and 17 | 0.005 | 0.005 |
| 11 and 16 | 0.104 | 0.105 |
| 5 and 10 | 0.126 | 0.128 |
| 14 | 0.206 | 0.207 |
| 7 | 0.210 | 0.210 |
| 3 and 12 | 0.239 | 0.240 |
| 9 and 18 | 0.254 | 0.255 |
| 13 | 0.261 | 0.263 |
| 8 | 0.291 | 0.292 |
| 2 | 0.312 | 0.313 |
| 1 | 0.338 | 0.338 |

An easy hop may only rattle a vacancy between two sites. So the hops and their copies under the symmetry were added in order of their saddles, until they joined a site to its own image in another cell. That saddle, measured from the lowest vacancy, is the barrier to crossing the crystal.

| Crosses | Barrier (eV) | Set by hop |
| --- | --- | --- |
| along [1 0 0] | 0.351 | 9 |
| within the (0 1 −1) planes | 0.371 | 6 |
| in all three directions | 0.470 | 8 |

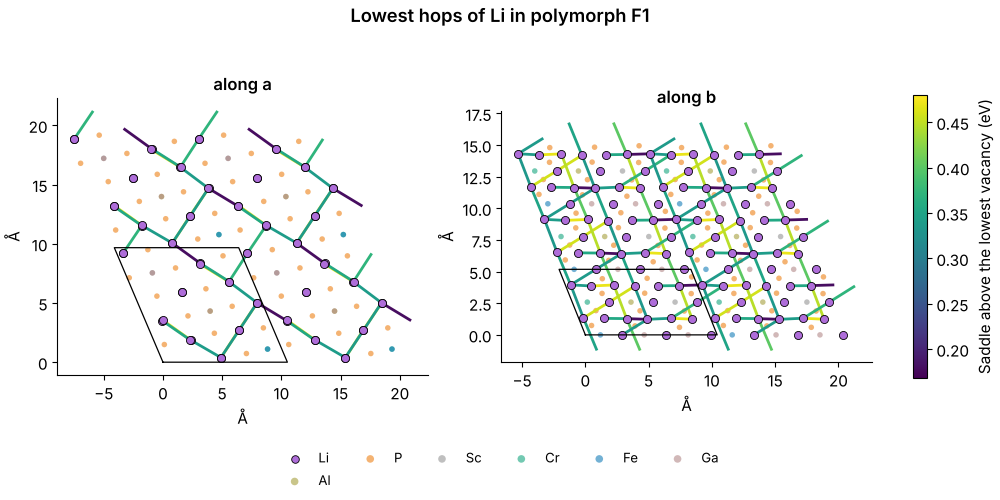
The Li sites of polymorph F1 (outlined) and the hops between them whose saddles lie at most 0.47 eV above the lowest vacancy, drawn as straight lines and coloured by that height. They cross the crystal in all three directions. The black outline is the smallest cell (a, b, c = 5.79, 10.90, 10.90 Å; α, β, γ = 107°, 105°, 105°), whose axes needn't be the conventional cell's. Hops that overlap in projection may lie at different depths.

A vacancy's strain and charge reach its images, so the limiting hops were found again in 4×2×2 cells (576 sites, 19.3 Å wide). The largest of the changes in a hop's forward barrier, its backward barrier and its saddle's height above the band's lowest point is taken as the error, or 0.01 eV if it's less.

| Hop | The band's energies in the larger box (eV) | Forward and back there (eV) | In the first box (eV) |
| --- | --- | --- | --- |
| 6 | 0.000, 0.045, 0.148, 0.233, 0.266, 0.251, 0.204, 0.133, 0.100 | 0.266, 0.165 | 0.266, 0.165 |
| 8 | 0.000, 0.023, 0.115, 0.227, 0.323, 0.365, 0.314, 0.196, 0.146 | 0.365, 0.219 | 0.366, 0.216 |
| 9 | 0.000, 0.024, 0.097, 0.174, 0.208, 0.164, 0.044, -0.081, -0.127 | 0.208, 0.335 | 0.225, 0.350 |

An Li vacancy crosses the crystal along [1 0 0] over 0.35 ± 0.02 eV, within the (0 1 −1) planes over 0.37 ± 0.01 eV and in all three directions over 0.47 ± 0.01 eV. The error is the change in the limiting hop's own barrier in a larger box,
  though a way in more directions may need an earlier row's hop too, and share its error. It leaves out any change in that hop's height above the lowest vacancy, and the potential's own error.

With no vacancies put in, the molecular dynamics of the perfect crystal resolved a D for Li at 900, 1200 and 1500 K. At 1500 K it was 1.2 × 10⁻⁴ cm²/s, with 215 of 216 atoms beyond 2 Å and 205 beyond 6 Å. Of the other atoms 1% went beyond 2 Å.

A check of the limiting hop in r²SCAN+rVV10 was run. It ended in another spin state than the crystal's, so its result is not used.

### Hops of an Fe vacancy

Taking out one Fe ion leaves a cell of charge -3, by the nominal charges, and that was given to the potential. The box was 2×2×2 cells, with 288 sites and a width of 10.4 Å. All energies are differences at one charge. In C2 the cell's 1 Fe site is of 1 kind, with 1 distinct hop of up to 6.5 Å. All were calculated. A longer hop, or a way through another element's sites, can be easier, so the barriers below are upper bounds in that respect.

For each hop both ends were relaxed, and a band of seven images between them was relaxed with its highest image climbing to the saddle, until no nudged force was over 0.03 eV/Å. Each band follows, with the moving ion's fractional coordinates. Energies are measured from the lowest point of all the bands, which is the vacancy's lowest form and can lie between two sites. A band can settle on a ridge or fail to converge, so those that failed, and those within 0.25 eV of the highest crossing, were tried twice more from other starts. The lowest is kept.

Hop 1 takes the ion from the site of atom 34 in cell [−1 0 0] to that of atom 34. At the highest image its neighbours are P at 2.26, P at 2.36, P at 2.38, Cr at 2.41, Li at 2.55, Li at 2.61 Å. The tries that converged had saddles at 3.497 and 3.481 eV.

| Path (Å) | x | y | z | Energy (eV) |
| --- | --- | --- | --- | --- |
| 0.00 | -1.000 | 0.886 | 0.114 | 0.000 |
| 1.03 | -0.871 | 0.900 | 0.180 | 1.120 |
| 2.06 | -0.722 | 0.916 | 0.256 | 2.101 |
| 3.08 | -0.612 | 0.918 | 0.267 | 3.283 |
| 4.09 | -0.566 | 0.912 | 0.237 | 3.481 |
| 5.67 | -0.474 | 0.895 | 0.147 | 2.401 |
| 7.23 | -0.396 | 0.818 | 0.115 | 2.898 |
| 8.79 | -0.180 | 0.843 | 0.112 | 2.181 |
| 10.35 | 0.000 | 0.886 | 0.114 | 0.000 |

A hop's forward barrier is its saddle less its start, and its backward one the saddle less its end. The last column is the furthest that any other atom ends from where it began, which is large when the hop rearranges its surroundings.

| Hop | Length (Å) | Start (eV) | Saddle (eV) | End (eV) | Forward (eV) | Back (eV) | Steps | Others move (Å) |
| --- | --- | --- | --- | --- | --- | --- | --- | --- |
| 1 | 5.79 | 0.000 | 3.481 | 0.000 | 3.481 | 3.481 | 91 | 0.27 |

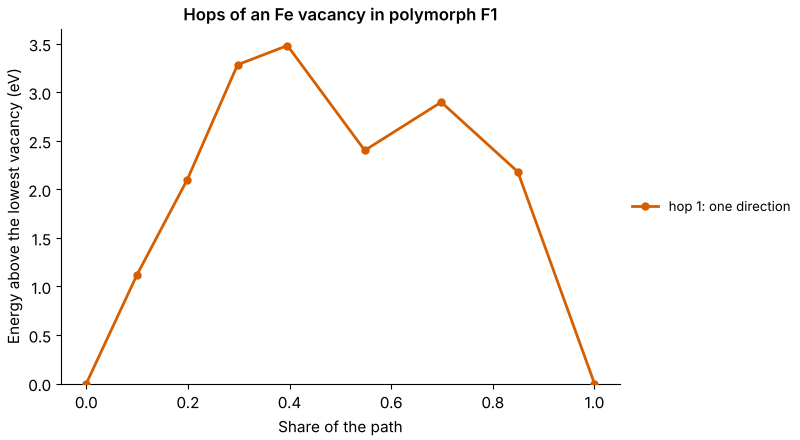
The energy along 1 hop of an Fe vacancy in polymorph F1, with a point for each image of the band.

The ends also give a vacancy's energy on each kind of site. Where the lowest and highest differ, the vacancy can relax in more than one way.

| Atoms | Lowest end (eV) | Highest end (eV) |
| --- | --- | --- |
| 34 | 0.000 | 0.000 |

An easy hop may only rattle a vacancy between two sites. So the hops and their copies under the symmetry were added in order of their saddles, until they joined a site to its own image in another cell. That saddle, measured from the lowest vacancy, is the barrier to crossing the crystal.

| Crosses | Barrier (eV) | Set by hop |
| --- | --- | --- |
| along [1 0 0] | 3.481 | 1 |

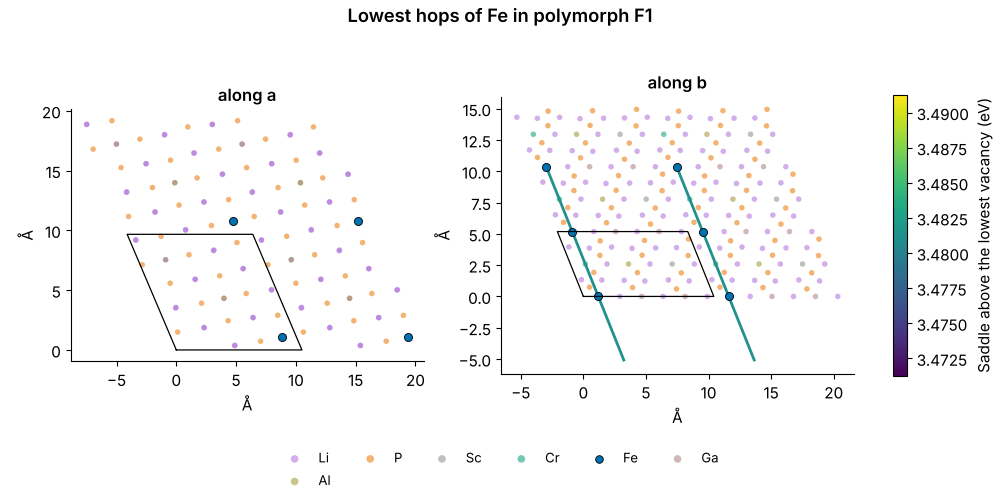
The Fe sites of polymorph F1 (outlined) and the hops between them whose saddles lie at most 3.48 eV above the lowest vacancy, drawn as straight lines and coloured by that height. They cross the crystal along [1 0 0]. The black outline is the smallest cell (a, b, c = 5.79, 10.90, 10.90 Å; α, β, γ = 107°, 105°, 105°), whose axes needn't be the conventional cell's. Hops that overlap in projection may lie at different depths.

A vacancy's strain and charge reach its images, so the limiting hop was found again in 4×2×2 cells (576 sites, 19.3 Å wide). The largest of the changes in a hop's forward barrier, its backward barrier and its saddle's height above the band's lowest point is taken as the error, or 0.01 eV if it's less.

| Hop | The band's energies in the larger box (eV) | Forward and back there (eV) | In the first box (eV) |
| --- | --- | --- | --- |
| 1 | 0.000, 2.291, 2.915, 2.446, 3.552, 3.400, 2.236, 1.300, 0.001 | 3.552, 3.551 | 3.481, 3.481 |

An Fe vacancy crosses the crystal along [1 0 0] over 3.48 ± 0.07 eV. The error is the change in the limiting hop's own barrier in a larger box,
  though a way in more directions may need an earlier row's hop too, and share its error. It leaves out any change in that hop's height above the lowest vacancy, and the potential's own error. No chain of the hops tried crosses it in another direction.

With no vacancies put in, no diffusion of Fe through the framework was resolved in 40 ps at up to 1500 K.

### Hops of a P vacancy

Taking out one P ion leaves a cell of charge +3, by the nominal charges, and that was given to the potential. The box was 2×2×2 cells, with 288 sites and a width of 10.4 Å. All energies are differences at one charge. In C2 the cell's 12 P sites are of 6 kinds, with 60 distinct hops of up to 6.5 Å. The shortest, and any others needed to join the sites, were calculated, 36 in all. A longer hop, or a way through another element's sites, can be easier, so the barriers below are upper bounds in that respect.

For each hop both ends were relaxed, and a band of seven images between them was relaxed with its highest image climbing to the saddle, until no nudged force was over 0.03 eV/Å. Each band follows, with the moving ion's fractional coordinates. Energies are measured from the lowest point of all the bands, which is the vacancy's lowest form and can lie between two sites. A band can settle on a ridge or fail to converge, so those that failed, and those within 0.25 eV of the highest crossing, were tried twice more from other starts. The lowest is kept.

Hop 1 takes the ion from the site of atom 26 in cell [0 0 −1] to that of atom 24. At the highest image its neighbours are Fe at 2.07, Cr at 2.14, Li at 2.99, Li at 3.02, Li at 3.04, Li at 3.14 Å. The tries that converged had saddles at 2.296, 2.296 and 2.297 eV.

| Path (Å) | x | y | z | Energy (eV) |
| --- | --- | --- | --- | --- |
| 0.00 | 0.632 | 0.844 | -0.080 | 0.452 |
| 0.67 | 0.657 | 0.854 | -0.048 | 0.732 |
| 1.33 | 0.693 | 0.869 | -0.003 | 1.455 |
| 2.00 | 0.721 | 0.884 | 0.053 | 2.105 |
| 2.66 | 0.746 | 0.896 | 0.116 | 2.296 |
| 3.31 | 0.773 | 0.905 | 0.176 | 1.988 |
| 3.97 | 0.809 | 0.912 | 0.229 | 1.277 |
| 4.63 | 0.844 | 0.920 | 0.275 | 0.653 |
| 5.29 | 0.870 | 0.926 | 0.308 | 0.416 |

Hop 2 takes the ion from the site of atom 26 in cell [0 0 −1] to that of atom 23. At the highest image its neighbours are Cr at 2.14, Li at 2.31, Li at 2.61, Li at 2.73, Li at 2.96, Li at 3.24 Å. The tries that converged had saddles at 2.663, 2.653 and 2.665 eV.

| Path (Å) | x | y | z | Energy (eV) |
| --- | --- | --- | --- | --- |
| 0.00 | 0.632 | 0.843 | -0.077 | 0.453 |
| 0.68 | 0.595 | 0.832 | -0.069 | 0.639 |
| 1.36 | 0.525 | 0.810 | -0.063 | 1.418 |
| 2.05 | 0.436 | 0.788 | -0.061 | 2.353 |
| 2.73 | 0.355 | 0.769 | -0.046 | 2.653 |
| 3.60 | 0.266 | 0.751 | -0.007 | 2.225 |
| 4.46 | 0.202 | 0.723 | 0.037 | 1.306 |
| 5.33 | 0.151 | 0.702 | 0.063 | 0.633 |
| 6.20 | 0.132 | 0.695 | 0.072 | 0.416 |

Hop 3 takes the ion from the site of atom 31 in cell [0 0 0] to that of atom 25. At the highest image its neighbours are Ga at 2.17, Al at 2.18, Li at 2.52, Li at 2.56, Li at 3.04, Li at 3.17 Å. The tries that converged had saddles at 3.079, 3.025 and 3.025 eV.

| Path (Å) | x | y | z | Energy (eV) |
| --- | --- | --- | --- | --- |
| 0.00 | 0.128 | 0.347 | 0.402 | 0.032 |
| 0.69 | 0.149 | 0.373 | 0.423 | 0.497 |
| 1.39 | 0.185 | 0.414 | 0.454 | 1.715 |
| 2.08 | 0.238 | 0.472 | 0.500 | 2.719 |
| 2.78 | 0.293 | 0.537 | 0.544 | 3.025 |
| 3.67 | 0.340 | 0.617 | 0.560 | 2.949 |
| 4.57 | 0.361 | 0.685 | 0.534 | 2.281 |
| 5.45 | 0.370 | 0.733 | 0.510 | 0.866 |
| 6.32 | 0.372 | 0.760 | 0.491 | 0.001 |

Hop 4 takes the ion from the site of atom 29 in cell [0 1 1] to that of atom 26. At the highest image its neighbours are Cr at 2.13, Li at 2.21, Li at 2.64, Li at 2.66, Li at 2.88, Fe at 2.91 Å. The tries that converged had saddles at 2.968, 2.968 and 2.968 eV.

| Path (Å) | x | y | z | Energy (eV) |
| --- | --- | --- | --- | --- |
| 0.00 | 0.365 | 1.077 | 1.154 | 0.415 |
| 0.70 | 0.393 | 1.058 | 1.139 | 0.639 |
| 1.39 | 0.452 | 1.040 | 1.118 | 1.516 |
| 2.07 | 0.541 | 1.034 | 1.106 | 2.551 |
| 2.75 | 0.633 | 1.022 | 1.092 | 2.968 |
| 3.53 | 0.675 | 0.980 | 1.049 | 2.599 |
| 4.30 | 0.657 | 0.922 | 0.994 | 1.687 |
| 5.07 | 0.638 | 0.871 | 0.947 | 0.671 |
| 5.82 | 0.635 | 0.846 | 0.923 | 0.416 |

Hop 5 takes the ion from the site of atom 24 in cell [0 0 0] to that of atom 23. At the highest image its neighbours are Cr at 2.11, Li at 2.20, Li at 2.90, Li at 2.93, Li at 3.14, Li at 3.34 Å. The tries that converged had saddles at 3.063, 3.046 and 3.066 eV.

| Path (Å) | x | y | z | Energy (eV) |
| --- | --- | --- | --- | --- |
| 0.00 | 0.868 | 0.925 | 0.305 | 0.452 |
| 0.72 | 0.824 | 0.907 | 0.290 | 0.643 |
| 1.43 | 0.741 | 0.870 | 0.263 | 1.494 |
| 2.15 | 0.637 | 0.832 | 0.233 | 2.609 |
| 2.88 | 0.516 | 0.802 | 0.202 | 3.046 |
| 3.63 | 0.385 | 0.779 | 0.166 | 2.543 |
| 4.39 | 0.268 | 0.745 | 0.125 | 1.469 |
| 5.15 | 0.179 | 0.712 | 0.092 | 0.669 |
| 5.90 | 0.132 | 0.695 | 0.075 | 0.452 |

Hop 6 takes the ion from the site of atom 25 in cell [0 0 0] to that of atom 20. At the highest image its neighbours are Al at 2.19, Li at 2.26, Li at 2.68, Li at 2.68, Ga at 3.02, Li at 3.23 Å. The tries that converged had saddles at 2.911, 2.936 and 2.909 eV.

| Path (Å) | x | y | z | Energy (eV) |
| --- | --- | --- | --- | --- |
| 0.00 | 0.381 | 0.744 | 0.490 | 0.001 |
| 0.82 | 0.414 | 0.732 | 0.504 | 0.302 |
| 1.65 | 0.462 | 0.710 | 0.533 | 1.476 |
| 2.48 | 0.515 | 0.680 | 0.570 | 2.462 |
| 3.31 | 0.602 | 0.652 | 0.608 | 2.909 |
| 3.98 | 0.697 | 0.642 | 0.621 | 2.457 |
| 4.65 | 0.770 | 0.626 | 0.624 | 1.235 |
| 5.31 | 0.823 | 0.607 | 0.630 | 0.257 |
| 5.99 | 0.852 | 0.598 | 0.639 | 0.033 |

Hop 7 takes the ion from the site of atom 26 in cell [−1 0 −1] to that of atom 23. At the highest image its neighbours are Fe at 2.15, Li at 2.27, Li at 2.76, Li at 2.86, Cr at 3.06, Li at 3.19 Å. The tries that converged had saddles at 2.676, 2.677 and 2.679 eV.

| Path (Å) | x | y | z | Energy (eV) |
| --- | --- | --- | --- | --- |
| 0.00 | -0.370 | 0.846 | -0.072 | 0.453 |
| 0.73 | -0.340 | 0.833 | -0.061 | 0.640 |
| 1.46 | -0.292 | 0.805 | -0.041 | 1.298 |
| 2.21 | -0.233 | 0.769 | -0.016 | 2.163 |
| 2.96 | -0.138 | 0.743 | 0.006 | 2.676 |
| 3.63 | -0.035 | 0.734 | 0.020 | 2.116 |
| 4.30 | 0.053 | 0.723 | 0.044 | 1.174 |
| 4.97 | 0.114 | 0.709 | 0.065 | 0.567 |
| 5.66 | 0.145 | 0.700 | 0.076 | 0.415 |

Hop 8 takes the ion from the site of atom 24 in cell [−1 0 0] to that of atom 23. At the highest image its neighbours are Fe at 2.14, Li at 2.23, Li at 2.67, Li at 2.68, Cr at 2.97, Li at 3.23 Å. The tries that converged had saddles at 2.923, 2.924 and 2.924 eV.

| Path (Å) | x | y | z | Energy (eV) |
| --- | --- | --- | --- | --- |
| 0.00 | -0.144 | 0.924 | 0.301 | 0.453 |
| 0.68 | -0.128 | 0.911 | 0.287 | 0.588 |
| 1.34 | -0.094 | 0.887 | 0.265 | 1.191 |
| 2.00 | -0.028 | 0.863 | 0.247 | 2.264 |
| 2.68 | 0.064 | 0.849 | 0.235 | 2.923 |
| 3.45 | 0.120 | 0.809 | 0.194 | 2.447 |
| 4.23 | 0.124 | 0.758 | 0.139 | 1.471 |
| 5.01 | 0.133 | 0.719 | 0.095 | 0.652 |
| 5.76 | 0.144 | 0.700 | 0.076 | 0.453 |

Hop 9 takes the ion from the site of atom 30 in cell [−1 0 0] to that of atom 27. At the highest image its neighbours are Ga at 2.26, Li at 2.43, Sc at 2.89, Sc at 2.96, Li at 3.06, Li at 3.25 Å.

| Path (Å) | x | y | z | Energy (eV) |
| --- | --- | --- | --- | --- |
| 0.00 | -0.363 | 0.175 | 0.577 | 0.206 |
| 0.83 | -0.346 | 0.170 | 0.583 | 0.394 |
| 1.67 | -0.285 | 0.156 | 0.601 | 1.165 |
| 2.50 | -0.206 | 0.135 | 0.624 | 2.278 |
| 3.34 | -0.120 | 0.109 | 0.654 | 2.645 |
| 4.13 | -0.049 | 0.074 | 0.679 | 2.430 |
| 4.94 | 0.017 | 0.047 | 0.700 | 1.621 |
| 5.76 | 0.075 | 0.029 | 0.721 | 0.536 |
| 6.59 | 0.115 | 0.019 | 0.736 | 0.226 |

Hop 10 takes the ion from the site of atom 31 in cell [0 0 0] to that of atom 20. At the highest image its neighbours are Al at 2.19, Li at 2.22, Li at 2.62, Li at 2.66, Ga at 2.82, Li at 3.20 Å. The tries that converged had saddles at 3.264, 3.264 and 3.264 eV.

| Path (Å) | x | y | z | Energy (eV) |
| --- | --- | --- | --- | --- |
| 0.00 | 0.150 | 0.362 | 0.406 | 0.001 |
| 0.71 | 0.186 | 0.373 | 0.417 | 0.263 |
| 1.42 | 0.260 | 0.385 | 0.435 | 1.448 |
| 2.14 | 0.364 | 0.394 | 0.450 | 2.729 |
| 2.86 | 0.481 | 0.410 | 0.464 | 3.264 |
| 3.74 | 0.616 | 0.470 | 0.519 | 2.932 |
| 4.63 | 0.720 | 0.530 | 0.574 | 1.860 |
| 5.52 | 0.802 | 0.573 | 0.616 | 0.397 |
| 6.43 | 0.850 | 0.594 | 0.639 | 0.001 |

Hop 11 takes the ion from the site of atom 25 in cell [1 0 0] to that of atom 20. At the highest image its neighbours are Ga at 2.21, Li at 2.38, Li at 2.61, Li at 2.88, Li at 2.92, Al at 3.08 Å. The tries that converged had saddles at 2.912, 2.910 and 2.912 eV.

| Path (Å) | x | y | z | Energy (eV) |
| --- | --- | --- | --- | --- |
| 0.00 | 1.353 | 0.744 | 0.490 | 0.000 |
| 0.73 | 1.326 | 0.737 | 0.500 | 0.272 |
| 1.47 | 1.283 | 0.729 | 0.519 | 1.310 |
| 2.21 | 1.210 | 0.726 | 0.542 | 2.418 |
| 2.94 | 1.115 | 0.717 | 0.555 | 2.910 |
| 3.82 | 1.015 | 0.683 | 0.580 | 2.379 |
| 4.70 | 0.954 | 0.640 | 0.609 | 1.086 |
| 5.59 | 0.899 | 0.607 | 0.632 | 0.206 |
| 6.48 | 0.877 | 0.598 | 0.639 | 0.032 |

Hop 12 takes the ion from the site of atom 28 in cell [−1 0 0] to that of atom 27. At the highest image its neighbours are Ga at 2.23, Li at 2.27, Sc at 2.89, Sc at 2.93, Li at 3.15, Li at 3.17 Å. The tries that converged had saddles at 2.754 and 2.754 eV.

| Path (Å) | x | y | z | Energy (eV) |
| --- | --- | --- | --- | --- |
| 0.00 | -0.116 | 0.261 | 0.981 | 0.206 |
| 0.77 | -0.101 | 0.245 | 0.966 | 0.451 |
| 1.53 | -0.068 | 0.220 | 0.938 | 1.308 |
| 2.30 | -0.028 | 0.192 | 0.906 | 2.363 |
| 3.06 | 0.009 | 0.155 | 0.865 | 2.754 |
| 3.87 | 0.043 | 0.107 | 0.827 | 2.399 |
| 4.67 | 0.073 | 0.069 | 0.793 | 1.355 |
| 5.48 | 0.099 | 0.037 | 0.761 | 0.475 |
| 6.29 | 0.116 | 0.019 | 0.739 | 0.206 |

Hop 13 takes the ion from the site of atom 29 in cell [1 1 1] to that of atom 26. At the highest image its neighbours are Fe at 2.13, Li at 2.22, Li at 2.72, Li at 2.83, Cr at 3.01, Li at 3.13 Å. The tries that converged had saddles at 2.948, 2.944 and 2.955 eV.

| Path (Å) | x | y | z | Energy (eV) |
| --- | --- | --- | --- | --- |
| 0.00 | 1.377 | 1.073 | 1.156 | 0.415 |
| 0.75 | 1.324 | 1.054 | 1.135 | 0.628 |
| 1.52 | 1.234 | 1.018 | 1.095 | 1.409 |
| 2.28 | 1.124 | 0.971 | 1.043 | 2.386 |
| 3.06 | 0.987 | 0.933 | 1.002 | 2.944 |
| 3.75 | 0.866 | 0.916 | 0.987 | 2.300 |
| 4.43 | 0.756 | 0.888 | 0.966 | 1.247 |
| 5.12 | 0.670 | 0.860 | 0.942 | 0.588 |
| 5.81 | 0.623 | 0.844 | 0.927 | 0.415 |

Hop 14 takes the ion from the site of atom 25 in cell [0 0 0] to that of atom 22. At the highest image its neighbours are Al at 2.18, Li at 2.26, Li at 2.61, Li at 2.87, Ga at 2.98, Li at 3.15 Å. The tries that converged had saddles at 3.367, 3.367 and 3.452 eV.

| Path (Å) | x | y | z | Energy (eV) |
| --- | --- | --- | --- | --- |
| 0.00 | 0.375 | 0.744 | 0.486 | 0.032 |
| 0.75 | 0.388 | 0.732 | 0.470 | 0.241 |
| 1.50 | 0.420 | 0.712 | 0.440 | 1.173 |
| 2.26 | 0.486 | 0.700 | 0.416 | 2.731 |
| 3.03 | 0.572 | 0.681 | 0.398 | 3.367 |
| 3.89 | 0.620 | 0.636 | 0.358 | 2.769 |
| 4.76 | 0.618 | 0.577 | 0.309 | 1.393 |
| 5.63 | 0.620 | 0.530 | 0.271 | 0.320 |
| 6.51 | 0.626 | 0.514 | 0.256 | 0.033 |

Hop 15 takes the ion from the site of atom 25 in cell [1 0 0] to that of atom 22. At the highest image its neighbours are Ga at 2.19, Li at 2.24, Li at 2.57, Li at 2.72, Al at 3.04, Li at 3.25 Å. The tries that converged had saddles at 3.153, 3.154 and 3.154 eV.

| Path (Å) | x | y | z | Energy (eV) |
| --- | --- | --- | --- | --- |
| 0.00 | 1.351 | 0.743 | 0.485 | 0.032 |
| 0.72 | 1.315 | 0.731 | 0.472 | 0.263 |
| 1.43 | 1.248 | 0.714 | 0.451 | 1.272 |
| 2.14 | 1.146 | 0.701 | 0.431 | 2.509 |
| 2.86 | 1.032 | 0.691 | 0.418 | 3.153 |
| 3.71 | 0.890 | 0.643 | 0.372 | 2.675 |
| 4.57 | 0.787 | 0.586 | 0.319 | 1.722 |
| 5.44 | 0.704 | 0.538 | 0.279 | 0.382 |
| 6.30 | 0.650 | 0.516 | 0.257 | 0.032 |

Hop 16 takes the ion from the site of atom 30 in cell [−1 0 0] to that of atom 21. At the highest image its neighbours are Ga at 2.23, Li at 2.24, Sc at 2.87, Sc at 2.89, Li at 3.14, Li at 3.18 Å.

| Path (Å) | x | y | z | Energy (eV) |
| --- | --- | --- | --- | --- |
| 0.00 | -0.363 | 0.177 | 0.577 | 0.227 |
| 0.80 | -0.312 | 0.195 | 0.596 | 0.511 |
| 1.59 | -0.221 | 0.223 | 0.627 | 1.506 |
| 2.37 | -0.117 | 0.255 | 0.664 | 2.610 |
| 3.14 | -0.001 | 0.293 | 0.710 | 2.996 |
| 3.94 | 0.122 | 0.340 | 0.750 | 2.577 |
| 4.73 | 0.227 | 0.376 | 0.780 | 1.446 |
| 5.51 | 0.316 | 0.406 | 0.807 | 0.482 |
| 6.28 | 0.364 | 0.423 | 0.823 | 0.226 |

Hop 17 takes the ion from the site of atom 27 in cell [0 0 0] to that of atom 21. At the highest image its neighbours are Ga at 2.25, Sc at 2.38, Li at 2.54, Li at 2.62, Li at 2.69, Li at 2.71 Å.

| Path (Å) | x | y | z | Energy (eV) |
| --- | --- | --- | --- | --- |
| 0.00 | 0.115 | 0.014 | 0.737 | 0.226 |
| 0.80 | 0.095 | 0.028 | 0.698 | 0.779 |
| 1.61 | 0.089 | 0.061 | 0.653 | 2.479 |
| 2.41 | 0.096 | 0.108 | 0.621 | 3.804 |
| 3.21 | 0.114 | 0.164 | 0.602 | 4.261 |
| 4.11 | 0.184 | 0.239 | 0.651 | 3.985 |
| 4.99 | 0.252 | 0.312 | 0.712 | 2.909 |
| 5.88 | 0.315 | 0.377 | 0.777 | 0.926 |
| 6.76 | 0.369 | 0.425 | 0.823 | 0.206 |

Hop 18 takes the ion from the site of atom 31 in cell [1 0 0] to that of atom 20. At the highest image its neighbours are Ga at 2.20, Li at 2.24, Li at 2.60, Li at 2.63, Al at 3.00, Li at 3.21 Å. The tries that converged had saddles at 3.282, 3.283 and 3.285 eV.

| Path (Å) | x | y | z | Energy (eV) |
| --- | --- | --- | --- | --- |
| 0.00 | 1.129 | 0.361 | 0.406 | 0.000 |
| 0.88 | 1.117 | 0.383 | 0.428 | 0.388 |
| 1.77 | 1.115 | 0.425 | 0.473 | 1.798 |
| 2.67 | 1.125 | 0.481 | 0.535 | 2.856 |
| 3.55 | 1.086 | 0.531 | 0.590 | 3.282 |
| 4.27 | 0.994 | 0.543 | 0.601 | 2.655 |
| 4.99 | 0.919 | 0.562 | 0.611 | 1.375 |
| 5.71 | 0.886 | 0.582 | 0.626 | 0.293 |
| 6.45 | 0.872 | 0.595 | 0.639 | 0.001 |

Hop 19 takes the ion from the site of atom 30 in cell [0 0 0] to that of atom 27. At the highest image its neighbours are Sc at 2.39, Li at 2.53, Li at 2.61, Li at 2.62, Li at 2.62, Li at 2.74 Å. The tries that converged had saddles at 3.149, 3.149 and 3.148 eV.

| Path (Å) | x | y | z | Energy (eV) |
| --- | --- | --- | --- | --- |
| 0.00 | 0.627 | 0.175 | 0.577 | 0.206 |
| 1.03 | 0.630 | 0.174 | 0.574 | 0.283 |
| 2.07 | 0.578 | 0.152 | 0.575 | 0.602 |
| 3.11 | 0.430 | 0.094 | 0.568 | 2.055 |
| 4.16 | 0.286 | 0.041 | 0.571 | 3.148 |
| 5.46 | 0.189 | 0.032 | 0.649 | 1.959 |
| 6.75 | 0.137 | 0.023 | 0.728 | 0.756 |
| 8.06 | 0.130 | 0.020 | 0.736 | 0.644 |
| 9.38 | 0.126 | 0.019 | 0.735 | 0.226 |

Hop 20 takes the ion from the site of atom 28 in cell [−1 0 −1] to that of atom 22. At the highest image its neighbours are Li at 2.30, Li at 2.32, Ga at 2.73, Li at 2.77, Li at 2.78, Li at 2.98 Å.

| Path (Å) | x | y | z | Energy (eV) |
| --- | --- | --- | --- | --- |
| 0.00 | -0.110 | 0.264 | -0.015 | 0.032 |
| 0.82 | -0.070 | 0.281 | -0.004 | 0.260 |
| 1.63 | 0.010 | 0.312 | 0.021 | 1.123 |
| 2.45 | 0.132 | 0.351 | 0.063 | 2.748 |
| 3.27 | 0.260 | 0.394 | 0.116 | 3.912 |
| 4.08 | 0.385 | 0.439 | 0.173 | 2.705 |
| 4.89 | 0.511 | 0.475 | 0.215 | 1.298 |
| 5.71 | 0.595 | 0.500 | 0.242 | 0.396 |
| 6.53 | 0.626 | 0.510 | 0.250 | 0.206 |

Hop 21 takes the ion from the site of atom 26 in cell [0 0 0] to that of atom 21. At the highest image its neighbours are Li at 2.35, Li at 2.36, Li at 2.47, Li at 2.55, Li at 2.83, Fe at 3.07 Å.

| Path (Å) | x | y | z | Energy (eV) |
| --- | --- | --- | --- | --- |
| 0.00 | 0.630 | 0.845 | 0.928 | 0.226 |
| 0.77 | 0.630 | 0.833 | 0.931 | 0.381 |
| 1.54 | 0.620 | 0.787 | 0.938 | 1.074 |
| 2.29 | 0.613 | 0.729 | 0.950 | 2.065 |
| 3.03 | 0.608 | 0.667 | 0.954 | 2.872 |
| 3.76 | 0.573 | 0.599 | 0.916 | 3.603 |
| 4.68 | 0.493 | 0.517 | 0.869 | 2.139 |
| 5.59 | 0.401 | 0.453 | 0.837 | 0.740 |
| 6.50 | 0.367 | 0.425 | 0.823 | 0.415 |

Hop 22 takes the ion from the site of atom 30 in cell [0 0 0] to that of atom 21. At the highest image its neighbours are Li at 2.22, Sc at 2.33, Li at 2.44, Li at 2.59, Ga at 2.89, Li at 3.09 Å.

| Path (Å) | x | y | z | Energy (eV) |
| --- | --- | --- | --- | --- |
| 0.00 | 0.629 | 0.178 | 0.579 | 0.226 |
| 0.89 | 0.634 | 0.208 | 0.604 | 0.617 |
| 1.79 | 0.659 | 0.270 | 0.657 | 2.128 |
| 2.68 | 0.688 | 0.342 | 0.720 | 3.466 |
| 3.57 | 0.647 | 0.398 | 0.771 | 4.142 |
| 4.29 | 0.557 | 0.411 | 0.784 | 3.096 |
| 5.01 | 0.461 | 0.413 | 0.797 | 1.373 |
| 5.73 | 0.393 | 0.415 | 0.813 | 0.379 |
| 6.44 | 0.371 | 0.421 | 0.821 | 0.226 |

Hop 23 takes the ion from the site of atom 31 in cell [1 0 1] to that of atom 28. At the highest image its neighbours are Li at 2.25, Li at 2.28, Li at 2.59, Li at 2.60, Ga at 2.70, Li at 3.02 Å.

| Path (Å) | x | y | z | Energy (eV) |
| --- | --- | --- | --- | --- |
| 0.00 | 1.134 | 0.358 | 1.401 | 0.206 |
| 0.80 | 1.113 | 0.356 | 1.370 | 0.553 |
| 1.62 | 1.082 | 0.359 | 1.313 | 1.704 |
| 2.44 | 1.044 | 0.362 | 1.245 | 3.094 |
| 3.26 | 0.984 | 0.339 | 1.171 | 3.804 |
| 3.95 | 0.946 | 0.311 | 1.109 | 2.957 |
| 4.62 | 0.911 | 0.287 | 1.049 | 1.170 |
| 5.30 | 0.895 | 0.271 | 1.007 | 0.185 |
| 5.97 | 0.885 | 0.263 | 0.986 | 0.000 |

Hop 24 takes the ion from the site of atom 28 in cell [0 0 0] to that of atom 27. At the highest image its neighbours are Sc at 2.37, Li at 2.40, Li at 2.48, Li at 2.75, Li at 2.75, Li at 3.02 Å.

| Path (Å) | x | y | z | Energy (eV) |
| --- | --- | --- | --- | --- |
| 0.00 | 0.874 | 0.261 | 0.980 | 0.206 |
| 0.91 | 0.879 | 0.260 | 0.981 | 0.384 |
| 1.81 | 0.844 | 0.231 | 0.968 | 0.791 |
| 2.71 | 0.746 | 0.165 | 0.927 | 1.807 |
| 3.60 | 0.635 | 0.098 | 0.876 | 2.927 |
| 4.48 | 0.490 | 0.050 | 0.840 | 3.784 |
| 5.58 | 0.320 | 0.042 | 0.804 | 2.194 |
| 6.68 | 0.192 | 0.033 | 0.764 | 0.578 |
| 7.78 | 0.126 | 0.020 | 0.739 | 0.206 |

Hop 25 takes the ion from the site of atom 25 in cell [0 0 0] to that of atom 23. At the highest image its neighbours are Li at 2.23, Li at 2.24, Li at 2.70, Li at 2.79, Cr at 2.95, Fe at 3.02 Å.

| Path (Å) | x | y | z | Energy (eV) |
| --- | --- | --- | --- | --- |
| 0.00 | 0.363 | 0.745 | 0.482 | 0.452 |
| 0.72 | 0.344 | 0.738 | 0.447 | 0.732 |
| 1.43 | 0.314 | 0.728 | 0.398 | 1.515 |
| 2.14 | 0.283 | 0.730 | 0.343 | 2.753 |
| 2.85 | 0.267 | 0.749 | 0.292 | 3.734 |
| 3.59 | 0.247 | 0.757 | 0.234 | 2.597 |
| 4.31 | 0.208 | 0.734 | 0.168 | 1.326 |
| 5.04 | 0.170 | 0.713 | 0.112 | 0.342 |
| 5.75 | 0.146 | 0.702 | 0.080 | 0.032 |

Hop 26 takes the ion from the site of atom 30 in cell [0 1 0] to that of atom 24. At the highest image its neighbours are Li at 2.25, Li at 2.30, Li at 2.62, Li at 2.64, Cr at 2.74, Li at 2.99 Å.

| Path (Å) | x | y | z | Energy (eV) |
| --- | --- | --- | --- | --- |
| 0.00 | 0.640 | 1.176 | 0.576 | 0.452 |
| 0.95 | 0.649 | 1.155 | 0.557 | 0.775 |
| 1.91 | 0.656 | 1.107 | 0.502 | 2.334 |
| 2.87 | 0.637 | 1.049 | 0.422 | 3.959 |
| 3.57 | 0.672 | 1.009 | 0.379 | 3.238 |
| 4.27 | 0.734 | 0.981 | 0.352 | 2.356 |
| 4.98 | 0.792 | 0.958 | 0.328 | 1.253 |
| 5.68 | 0.836 | 0.937 | 0.310 | 0.386 |
| 6.37 | 0.856 | 0.926 | 0.303 | 0.227 |

Hop 27 takes the ion from the site of atom 30 in cell [0 0 0] to that of atom 20. At the highest image its neighbours are Li at 2.22, Li at 2.28, Li at 2.72, Li at 2.76, Sc at 2.83, Al at 3.06 Å.

| Path (Å) | x | y | z | Energy (eV) |
| --- | --- | --- | --- | --- |
| 0.00 | 0.639 | 0.183 | 0.578 | 0.001 |
| 0.69 | 0.660 | 0.214 | 0.582 | 0.264 |
| 1.37 | 0.683 | 0.260 | 0.589 | 1.108 |
| 2.05 | 0.699 | 0.311 | 0.591 | 2.502 |
| 2.72 | 0.712 | 0.362 | 0.583 | 3.653 |
| 3.52 | 0.750 | 0.436 | 0.587 | 2.704 |
| 4.30 | 0.803 | 0.505 | 0.614 | 1.485 |
| 5.10 | 0.842 | 0.563 | 0.633 | 0.512 |
| 5.88 | 0.862 | 0.592 | 0.640 | 0.227 |

Hop 28 takes the ion from the site of atom 28 in cell [0 1 0] to that of atom 26. At the highest image its neighbours are Li at 2.33, Li at 2.48, Sc at 2.60, Li at 2.66, Cr at 2.66, Li at 3.02 Å. The tries that converged had saddles at 3.186 and 3.185 eV.

| Path (Å) | x | y | z | Energy (eV) |
| --- | --- | --- | --- | --- |
| 0.00 | 0.879 | 1.257 | 0.981 | 0.416 |
| 0.84 | 0.856 | 1.220 | 0.975 | 0.708 |
| 1.67 | 0.814 | 1.171 | 0.969 | 1.556 |
| 2.50 | 0.754 | 1.120 | 0.975 | 2.768 |
| 3.34 | 0.698 | 1.069 | 0.982 | 3.185 |
| 4.28 | 0.687 | 0.999 | 0.980 | 2.525 |
| 5.22 | 0.657 | 0.919 | 0.952 | 1.167 |
| 6.15 | 0.635 | 0.862 | 0.934 | 0.412 |
| 7.10 | 0.630 | 0.847 | 0.930 | 0.206 |

Hop 29 takes the ion from the site of atom 28 in cell [0 0 −1] to that of atom 22. At the highest image its neighbours are Ga at 2.31, Li at 2.39, Li at 2.40, Li at 2.72, Sc at 2.79, Li at 2.93 Å. The tries that converged had saddles at 3.095, 3.091 and 3.090 eV.

| Path (Å) | x | y | z | Energy (eV) |
| --- | --- | --- | --- | --- |
| 0.00 | 0.885 | 0.264 | -0.017 | 0.032 |
| 0.89 | 0.879 | 0.271 | -0.010 | 0.200 |
| 1.77 | 0.859 | 0.294 | 0.016 | 1.012 |
| 2.65 | 0.819 | 0.335 | 0.060 | 2.409 |
| 3.53 | 0.772 | 0.375 | 0.103 | 3.090 |
| 4.52 | 0.704 | 0.420 | 0.138 | 2.622 |
| 5.51 | 0.672 | 0.463 | 0.186 | 1.614 |
| 6.48 | 0.641 | 0.499 | 0.236 | 0.409 |
| 7.45 | 0.634 | 0.512 | 0.252 | 0.206 |

Hop 30 takes the ion from the site of atom 21 in cell [1 0 0] to that of atom 20. At the highest image its neighbours are Li at 2.23, Li at 2.27, Ga at 2.70, Li at 2.74, Li at 2.75, Li at 2.89 Å.

| Path (Å) | x | y | z | Energy (eV) |
| --- | --- | --- | --- | --- |
| 0.00 | 1.364 | 0.424 | 0.824 | 0.000 |
| 0.81 | 1.344 | 0.429 | 0.815 | 0.227 |
| 1.61 | 1.297 | 0.438 | 0.792 | 1.059 |
| 2.41 | 1.225 | 0.463 | 0.761 | 2.873 |
| 3.21 | 1.161 | 0.496 | 0.724 | 4.422 |
| 4.10 | 1.078 | 0.533 | 0.692 | 3.500 |
| 5.00 | 0.979 | 0.559 | 0.667 | 2.072 |
| 5.90 | 0.896 | 0.582 | 0.646 | 0.548 |
| 6.81 | 0.866 | 0.594 | 0.642 | 0.226 |

Hop 31 takes the ion from the site of atom 22 in cell [0 0 1] to that of atom 21. At the highest image its neighbours are Li at 2.31, Li at 2.40, Li at 2.47, Li at 2.53, Li at 2.71, Sc at 2.74 Å. The tries that converged had saddles at 3.042 and 3.042 eV.

| Path (Å) | x | y | z | Energy (eV) |
| --- | --- | --- | --- | --- |
| 0.00 | 0.632 | 0.512 | 1.251 | 0.226 |
| 0.72 | 0.630 | 0.511 | 1.250 | 0.343 |
| 1.43 | 0.628 | 0.511 | 1.247 | 0.605 |
| 2.14 | 0.625 | 0.509 | 1.236 | 0.817 |
| 2.86 | 0.614 | 0.498 | 1.196 | 1.503 |
| 3.58 | 0.585 | 0.479 | 1.135 | 2.584 |
| 4.29 | 0.543 | 0.457 | 1.075 | 3.042 |
| 6.23 | 0.425 | 0.429 | 0.925 | 1.622 |
| 8.16 | 0.367 | 0.424 | 0.825 | 0.032 |

Hop 32 takes the ion from the site of atom 31 in cell [1 0 0] to that of atom 29. At the highest image its neighbours are Li at 2.28, Li at 2.30, Li at 2.67, Li at 2.73, Li at 2.73, Cr at 2.84 Å.

| Path (Å) | x | y | z | Energy (eV) |
| --- | --- | --- | --- | --- |
| 0.00 | 1.135 | 0.360 | 0.405 | 0.416 |
| 0.83 | 1.107 | 0.351 | 0.394 | 0.614 |
| 1.66 | 1.027 | 0.318 | 0.368 | 1.578 |
| 2.49 | 0.913 | 0.267 | 0.329 | 2.796 |
| 3.32 | 0.809 | 0.200 | 0.278 | 3.803 |
| 4.20 | 0.680 | 0.145 | 0.230 | 2.809 |
| 5.09 | 0.548 | 0.112 | 0.197 | 1.680 |
| 5.97 | 0.430 | 0.083 | 0.169 | 0.327 |
| 6.85 | 0.372 | 0.072 | 0.154 | 0.001 |

Hop 33 takes the ion from the site of atom 31 in cell [1 1 0] to that of atom 24. At the highest image its neighbours are Li at 2.29, Li at 2.31, Li at 2.43, Li at 2.47, Li at 2.74, Li at 3.23 Å.

| Path (Å) | x | y | z | Energy (eV) |
| --- | --- | --- | --- | --- |
| 0.00 | 1.136 | 1.358 | 0.404 | 0.453 |
| 0.87 | 1.120 | 1.328 | 0.390 | 0.788 |
| 1.73 | 1.083 | 1.259 | 0.360 | 2.513 |
| 2.59 | 1.036 | 1.181 | 0.319 | 3.739 |
| 3.34 | 0.974 | 1.111 | 0.275 | 2.866 |
| 4.09 | 0.924 | 1.045 | 0.273 | 1.957 |
| 4.82 | 0.891 | 0.987 | 0.286 | 0.978 |
| 5.56 | 0.864 | 0.938 | 0.295 | 0.168 |
| 6.28 | 0.856 | 0.923 | 0.299 | 0.001 |

Hop 34 takes the ion from the site of atom 21 in cell [0 0 0] to that of atom 20. At the highest image its neighbours are Li at 2.25, Li at 2.26, Li at 2.72, Sc at 2.76, Li at 2.77, Li at 3.00 Å. The tries that converged had saddles at 3.462, 3.466 and 3.466 eV.

| Path (Å) | x | y | z | Energy (eV) |
| --- | --- | --- | --- | --- |
| 0.00 | 0.365 | 0.424 | 0.823 | 0.001 |
| 0.78 | 0.384 | 0.432 | 0.811 | 0.197 |
| 1.58 | 0.442 | 0.455 | 0.788 | 1.227 |
| 2.37 | 0.517 | 0.483 | 0.758 | 2.586 |
| 3.18 | 0.586 | 0.509 | 0.728 | 3.462 |
| 4.03 | 0.678 | 0.537 | 0.699 | 2.703 |
| 4.88 | 0.771 | 0.563 | 0.673 | 1.552 |
| 5.73 | 0.838 | 0.584 | 0.649 | 0.473 |
| 6.57 | 0.864 | 0.597 | 0.641 | 0.226 |

Hop 35 takes the ion from the site of atom 31 in cell [0 0 0] to that of atom 29. At the highest image its neighbours are Li at 2.24, Li at 2.28, Li at 2.68, Li at 2.77, Li at 2.80, Li at 2.83 Å.

| Path (Å) | x | y | z | Energy (eV) |
| --- | --- | --- | --- | --- |
| 0.00 | 0.138 | 0.359 | 0.405 | 0.416 |
| 0.87 | 0.156 | 0.342 | 0.386 | 0.745 |
| 1.74 | 0.198 | 0.304 | 0.355 | 1.862 |
| 2.62 | 0.253 | 0.267 | 0.319 | 3.012 |
| 3.50 | 0.294 | 0.215 | 0.276 | 3.868 |
| 4.30 | 0.303 | 0.162 | 0.233 | 3.089 |
| 5.10 | 0.332 | 0.115 | 0.195 | 1.386 |
| 5.91 | 0.359 | 0.082 | 0.165 | 0.223 |
| 6.71 | 0.369 | 0.072 | 0.152 | 0.000 |

Hop 36 takes the ion from the site of atom 30 in cell [1 1 0] to that of atom 24. At the highest image its neighbours are Li at 2.28, Li at 2.33, Sc at 2.67, Li at 2.80, Li at 2.83, Li at 2.84 Å. The tries that converged had saddles at 3.244, 3.244 and 3.244 eV.

| Path (Å) | x | y | z | Energy (eV) |
| --- | --- | --- | --- | --- |
| 0.00 | 1.634 | 1.176 | 0.577 | 0.451 |
| 0.86 | 1.576 | 1.157 | 0.559 | 0.764 |
| 1.71 | 1.463 | 1.124 | 0.522 | 1.852 |
| 2.56 | 1.338 | 1.083 | 0.488 | 2.817 |
| 3.39 | 1.218 | 1.042 | 0.455 | 3.244 |
| 4.22 | 1.099 | 0.998 | 0.399 | 2.658 |
| 5.04 | 0.976 | 0.960 | 0.348 | 1.365 |
| 5.86 | 0.884 | 0.932 | 0.311 | 0.394 |
| 6.67 | 0.856 | 0.923 | 0.300 | 0.226 |

A hop's forward barrier is its saddle less its start, and its backward one the saddle less its end. The last column is the furthest that any other atom ends from where it began, which is large when the hop rearranges its surroundings.

| Hop | Length (Å) | Start (eV) | Saddle (eV) | End (eV) | Forward (eV) | Back (eV) | Steps | Others move (Å) |
| --- | --- | --- | --- | --- | --- | --- | --- | --- |
| 1 | 3.65 | 0.452 | 2.296 | 0.416 | 1.844 | 1.880 | 93 | 0.56 |
| 2 | 3.81 | 0.453 | 2.653 | 0.416 | 2.200 | 2.237 | 157 | 0.40 |
| 3 | 3.82 | 0.032 | 3.025 | 0.001 | 2.994 | 3.025 | 80 | 0.37 |
| 4 | 3.84 | 0.415 | 2.968 | 0.416 | 2.553 | 2.552 | 88 | 0.40 |
| 5 | 3.85 | 0.452 | 3.046 | 0.452 | 2.594 | 2.594 | 110 | 0.38 |
| 6 | 3.91 | 0.001 | 2.909 | 0.033 | 2.908 | 2.876 | 130 | 0.38 |
| 7 | 3.92 | 0.453 | 2.676 | 0.415 | 2.223 | 2.261 | 59 | 0.51 |
| 8 | 3.93 | 0.453 | 2.923 | 0.453 | 2.471 | 2.471 | 71 | 0.48 |
| 9 | 3.94 | 0.206 | 2.645 | 0.226 | 2.439 | 2.419 | 108 | 0.46 |
| 10 | 3.95 | 0.001 | 3.264 | 0.001 | 3.263 | 3.263 | 120 | 0.39 |
| 11 | 3.96 | 0.000 | 2.910 | 0.032 | 2.909 | 2.878 | 93 | 0.44 |
| 12 | 3.96 | 0.206 | 2.754 | 0.206 | 2.548 | 2.548 | 90 | 0.43 |
| 13 | 3.97 | 0.415 | 2.944 | 0.415 | 2.529 | 2.528 | 71 | 0.55 |
| 14 | 3.98 | 0.032 | 3.367 | 0.033 | 3.335 | 3.334 | 181 | 0.28 |
| 15 | 3.98 | 0.032 | 3.153 | 0.032 | 3.121 | 3.121 | 93 | 0.46 |
| 16 | 3.99 | 0.227 | 2.996 | 0.226 | 2.769 | 2.770 | 70 | 0.34 |
| 17 | 4.00 | 0.226 | 4.261 | 0.206 | 4.034 | 4.055 | 101 | 0.45 |
| 18 | 4.03 | 0.000 | 3.282 | 0.001 | 3.282 | 3.282 | 90 | 0.43 |
| 19 | 4.12 | 0.206 | 3.148 | 0.226 | 2.942 | 2.922 | 112 | 0.64 |
| 20 | 4.13 | 0.032 | 3.912 | 0.206 | 3.880 | 3.706 | 85 | 0.41 |
| 21 | 4.14 | 0.226 | 3.603 | 0.415 | 3.378 | 3.188 | 92 | 0.42 |
| 22 | 4.14 | 0.226 | 4.142 | 0.226 | 3.916 | 3.916 | 105 | 0.45 |
| 23 | 4.14 | 0.206 | 3.804 | 0.000 | 3.599 | 3.804 | 89 | 0.41 |
| 24 | 4.16 | 0.206 | 3.784 | 0.206 | 3.578 | 3.578 | 124 | 0.55 |
| 25 | 4.17 | 0.452 | 3.734 | 0.032 | 3.282 | 3.703 | 66 | 0.37 |
| 26 | 4.17 | 0.452 | 3.959 | 0.227 | 3.507 | 3.732 | 90 | 0.38 |
| 27 | 4.19 | 0.001 | 3.653 | 0.227 | 3.652 | 3.426 | 93 | 0.39 |
| 28 | 4.20 | 0.416 | 3.185 | 0.206 | 2.770 | 2.979 | 233 | 0.44 |
| 29 | 4.22 | 0.032 | 3.090 | 0.206 | 3.059 | 2.884 | 121 | 0.57 |
| 30 | 4.23 | 0.000 | 4.422 | 0.226 | 4.422 | 4.196 | 104 | 0.41 |
| 31 | 4.24 | 0.226 | 3.042 | 0.032 | 2.816 | 3.010 | 356 | 0.45 |
| 32 | 4.26 | 0.416 | 3.803 | 0.001 | 3.388 | 3.803 | 89 | 0.47 |
| 33 | 4.26 | 0.453 | 3.739 | 0.001 | 3.286 | 3.739 | 77 | 0.49 |
| 34 | 4.27 | 0.001 | 3.462 | 0.226 | 3.462 | 3.237 | 71 | 0.64 |
| 35 | 4.28 | 0.416 | 3.868 | 0.000 | 3.452 | 3.868 | 92 | 0.48 |
| 36 | 4.28 | 0.451 | 3.244 | 0.226 | 2.792 | 3.017 | 151 | 0.57 |

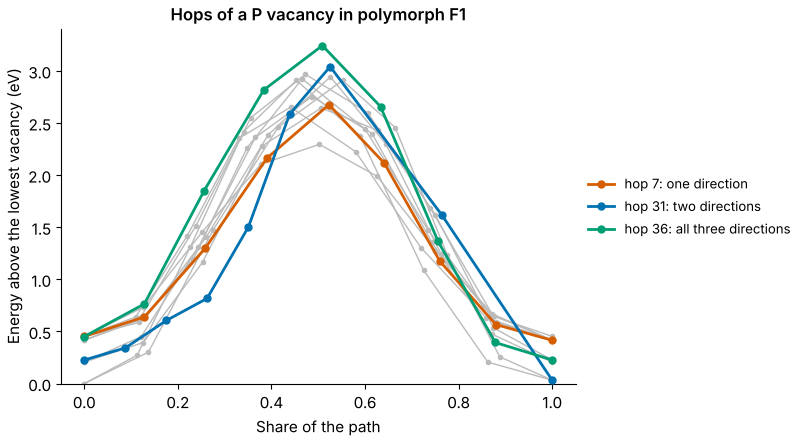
The energy along the ten lowest hops of a P vacancy in polymorph F1, and 2 more that open a way across, with a point for each image of the band. The coloured ones are those that first open a way across the crystal.

The ends also give a vacancy's energy on each kind of site. Where the lowest and highest differ, the vacancy can relax in more than one way.

| Atoms | Lowest end (eV) | Highest end (eV) |
| --- | --- | --- |
| 20 and 31 | 0.000 | 0.001 |
| 22 and 25 | 0.032 | 0.033 |
| 27 and 28 | 0.206 | 0.206 |
| 21 and 30 | 0.226 | 0.227 |
| 26 and 29 | 0.415 | 0.416 |
| 23 and 24 | 0.451 | 0.453 |

An easy hop may only rattle a vacancy between two sites. So the hops and their copies under the symmetry were added in order of their saddles, until they joined a site to its own image in another cell. That saddle, measured from the lowest vacancy, is the barrier to crossing the crystal.

| Crosses | Barrier (eV) | Set by hop |
| --- | --- | --- |
| along [1 0 0] | 2.676 | 7 |
| within the (0 1 −1) planes | 3.042 | 31 |
| in all three directions | 3.244 | 36 |

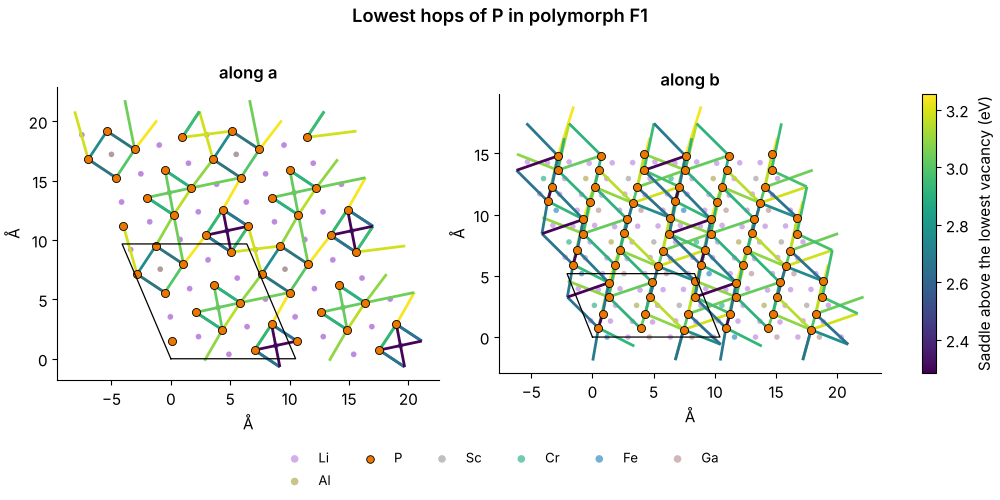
The P sites of polymorph F1 (outlined) and the hops between them whose saddles lie at most 3.24 eV above the lowest vacancy, drawn as straight lines and coloured by that height. They cross the crystal in all three directions. The black outline is the smallest cell (a, b, c = 5.79, 10.90, 10.90 Å; α, β, γ = 107°, 105°, 105°), whose axes needn't be the conventional cell's. Hops that overlap in projection may lie at different depths.

A vacancy's strain and charge reach its images, so the limiting hops were found again in 4×2×2 cells (576 sites, 19.3 Å wide). The largest of the changes in a hop's forward barrier, its backward barrier and its saddle's height above the band's lowest point is taken as the error, or 0.01 eV if it's less.

| Hop | The band's energies in the larger box (eV) | Forward and back there (eV) | In the first box (eV) |
| --- | --- | --- | --- |
| 7 | 0.000, 0.199, 0.891, 1.758, 2.259, 1.680, 0.719, 0.121, -0.033 | 2.259, 2.292 | 2.223, 2.261 |
| 31 | 0.000, 0.370, 1.423, 2.793, 2.435, 1.715, 0.786, 0.038, -0.199 | 2.793, 2.991 | 2.816, 3.010 |
| 36 | 0.000, 0.260, 1.261, 2.267, 2.690, 2.455, 1.182, 0.048, -0.226 | 2.690, 2.916 | 2.792, 3.017 |

A P vacancy crosses the crystal along [1 0 0] over 2.68 ± 0.04 eV, within the (0 1 −1) planes over 3.04 ± 0.02 eV and in all three directions over 3.24 ± 0.10 eV. The error is the change in the limiting hop's own barrier in a larger box,
  though a way in more directions may need an earlier row's hop too, and share its error. It leaves out any change in that hop's height above the lowest vacancy, and the potential's own error.

With no vacancies put in, no diffusion of P through the framework was resolved in 40 ps at up to 1500 K.

### Diffusion of Li with vacancies

A perfect crystal this small has no vacancies, so 4 of its 216 Li ions were taken out, the first at random and the rest far from it, and the cell was given a charge of -4. That stands for a doped sample whose dopants don't trap the vacancies. Each run had the lattice of the perfect crystal at its temperature, settled for 10 ps and was followed for 120 ps. D is a sixth of the slope of the mean squared displacement, between a tenth and four tenths of the run, with an error from resampling the ions. A hop is a move of over 1.8 Å in 2 ps. A run counts if under a tenth of the other atoms ended over 2 Å from where they began, and either D is over three times its error with ten ions beyond 2 Å, or over twice its error with five beyond 6 Å.

| Time (ps) | 480 K (Å²) | 730 K (Å²) | 990 K (Å²) | 1240 K (Å²) | 1500 K (Å²) |
| --- | --- | --- | --- | --- | --- |
| 0.1 | 0.151 | 0.281 | 0.522 | 0.943 | 1.333 |
| 0.2 | 0.166 | 0.302 | 0.640 | 1.488 | 2.305 |
| 0.3 | 0.162 | 0.308 | 0.712 | 1.922 | 3.143 |
| 0.6 | 0.164 | 0.319 | 0.880 | 3.072 | 5.455 |
| 1.1 | 0.162 | 0.344 | 1.162 | 4.973 | 9.307 |
| 2.0 | 0.174 | 0.398 | 1.642 | 8.328 | 16.166 |
| 3.6 | 0.182 | 0.460 | 2.456 | 14.268 | 28.309 |
| 6.6 | 0.198 | 0.574 | 3.968 | 25.545 | 51.344 |
| 12.0 | 0.228 | 0.772 | 6.677 | 45.874 | 92.812 |
| 18.0 | 0.253 | 1.000 | 9.755 | 68.513 | 136.769 |
| 24.0 | 0.288 | 1.202 | 12.778 | 90.753 | 183.188 |
| 30.0 | 0.306 | 1.403 | 16.074 | 112.319 | 230.668 |
| 36.0 | 0.325 | 1.607 | 19.267 | 133.817 | 279.450 |
| 42.0 | 0.354 | 1.818 | 22.408 | 155.242 | 326.055 |
| 48.0 | 0.383 | 2.002 | 25.670 | 175.513 | 374.068 |

The Nernst–Einstein conductivity is σ = n q² D / kT, which takes the ions to move independently. The second conductivity uses the displacement of all the ions together over 5 ps, which includes their correlations but is noisier, and counts hops that are later undone. Where under two ions went beyond 6 Å, the motion may be only local, and both are upper limits.

| T (K) | Hops | Ions beyond 2 Å | Beyond 6 Å | Other atoms moved (%) | D (cm²/s) | Principal values of D (cm²/s) | σ, independent (S/cm) | σ, together (S/cm) |
| --- | --- | --- | --- | --- | --- | --- | --- | --- |
| 480 | 26 | 11 | 0 | 0 | not resolved |  |  |  |
| 730 | 153 | 72 | 1 | 0 | at most 5.68e-7 ± 8.58e-8 | 7.88e-7, 6.06e-7, 3.11e-7 | 4.13e-2 | 1.04e-1 ± 2.26e-2 |
| 990 | 1286 | 186 | 117 | 0 | 8.81e-6 ± 5.38e-7 | 1.41e-5, 9.69e-6, 2.60e-6 | 4.62e-1 | 7.41e-1 ± 1.35e-1 |
| 1240 | 6047 | 212 | 202 | 1 | 6.01e-5 ± 2.55e-6 | 9.10e-5, 6.16e-5, 2.76e-5 | 2.45e0 | 3.72e0 ± 4.53e-1 |
| 1500 | 8910 | 212 | 210 | 0 | 1.31e-4 ± 5.56e-6 | 1.78e-4, 1.40e-4, 7.44e-5 | 4.30e0 | 7.87e0 ± 1.22e0 |

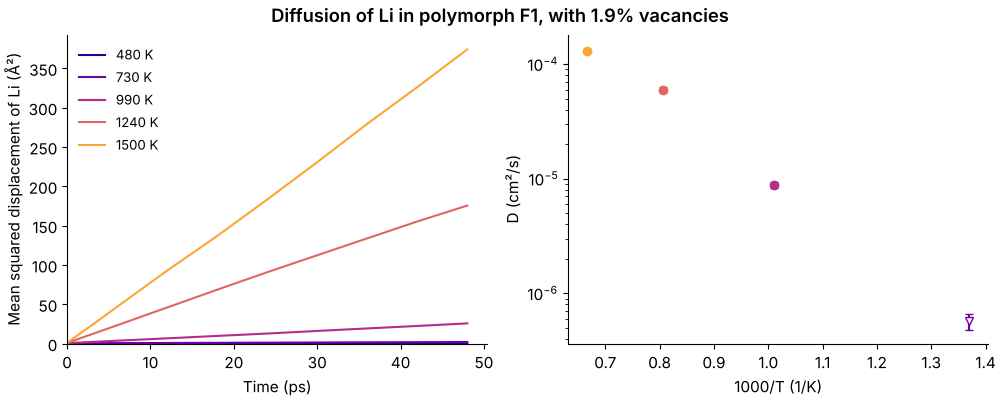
The mean squared displacement of Li in polymorph F1 with 1.9% of its sites empty, and its diffusion coefficient against inverse temperature in the runs with a resolved D and an intact framework. Open triangles are upper limits, from runs in which under two ions went 6 Å, and no line is fitted to them.

At 1500 K the slope is 7.849 Å²/ps, so D = 7.849/6 Å²/ps = 1.31 × 10⁻⁴ cm²/s. There n = 212/7992 Å³ = 2.65 × 10²² cm⁻³, q = e and kT = 0.1293 eV. So σ = 2.65 × 10²² × 1.602 × 10⁻¹⁹ × 1.31 × 10⁻⁴ / 0.1293 = 4.30 S/cm.

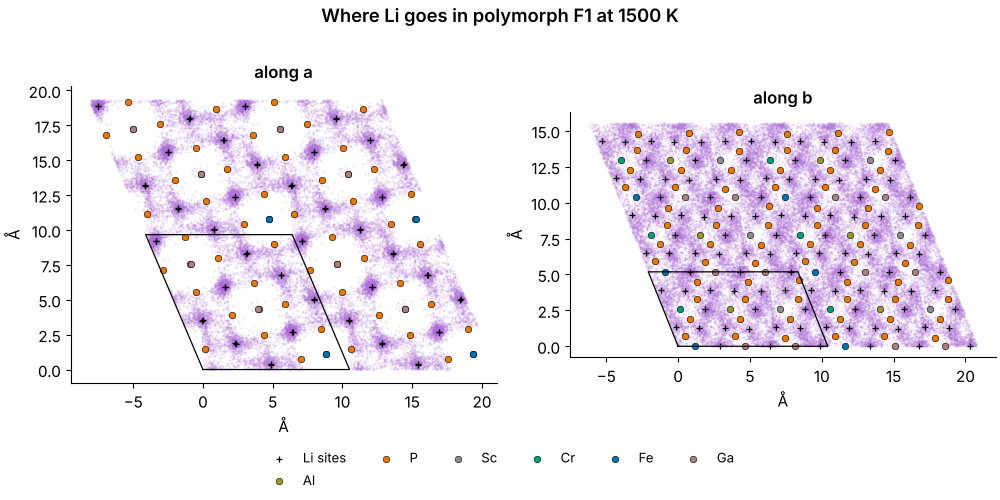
The positions that Li took in polymorph F1 at 1500 K (small dots), from 40 frames folded into one cell and repeated. Crosses are its sites at rest, and circles the other atoms.

With 4 vacancies on 216 Li sites (1.9%), Li has a D of 1.3 × 10⁻⁴ cm²/s at 1500 K, which by Nernst and Einstein is a conductivity of 4.3 S/cm. The runs don't lie on one Arrhenius line, so no activation energy is given. The number of vacancies was chosen and not calculated. The perfect crystal's D at 1500 K is 1.23 × 10⁻⁴/1.31 × 10⁻⁴ = 94% of that with vacancies at 1500 K. So there much of the motion needs no vacancy put in, and a colder crystal need not follow the same trend.

